# Simulated properties of Na9CaCu9Hg6Pd2Br36, polymorph F1 (part 1 of 4)

The nominal charges in Na9CaCu9Hg6Pd2Br36 are Na +1, Ca +2, Cu +1, Hg +2, Pd +2 and Br -1. A structure search gave the polymorphs and their orderings their names. “The learned potential” is the interatomic potential of that search. PET-MAD and PET-OMat are open learned potentials, and are named wherever they're used. Our DFT code, like VASP, is a plane-wave DFT code. These logs supplement a report on the compound, whose other calculations supply the inputs that aren't derived here.

F1-1, one ordering of polymorph F1, as relaxed in r²SCAN+rVV10 with no U, in fractional coordinates:
P1; a 11.907, b 12.246, c 14.121, α 106.2, β 105.1, γ 110.2
Na 0.879 0.068 0.849
Na 0.716 0.565 0.508
Na 0.377 0.573 0.842
Na 0.716 0.901 0.511
Na 0.737 0.236 0.517
Na 0.890 0.730 0.850
Na 0.556 0.063 0.171
Na 0.234 0.092 0.517
Na 0.568 0.411 0.182
Ca 0.550 0.737 0.181
Cu 0.884 0.476 0.015
Cu 0.239 0.807 0.697
Cu 0.541 0.174 0.876
Cu 0.419 0.237 0.330
Cu 0.191 0.794 0.208
Cu 0.349 0.552 0.463
Cu 0.181 0.447 0.167
Cu 0.180 0.106 0.172
Cu 0.187 0.688 0.942
Hg 0.194 0.398 0.975
Hg 0.559 0.401 0.693
Hg 0.918 0.896 0.328
Hg 0.916 0.229 0.332
Hg 0.980 0.595 0.366
Hg 0.210 0.063 0.984
Pd 0.553 0.068 0.684
Pd 0.546 0.732 0.675
Br 0.978 0.983 0.012
Br 0.774 0.138 0.682
Br 0.464 0.775 0.516
Br 0.984 0.994 0.529
Br 0.971 0.325 0.019
Br 0.783 0.478 0.681
Br 0.485 0.125 0.530
Br 0.998 0.333 0.529
Br 0.027 0.678 0.025
Br 0.770 0.805 0.677
Br 0.445 0.415 0.478
Br 0.005 0.678 0.559
Br 0.321 0.653 0.669
Br 0.136 0.826 0.360
Br 0.820 0.483 0.170
Br 0.315 0.670 0.220
Br 0.336 0.012 0.695
Br 0.109 0.125 0.325
Br 0.779 0.781 0.131
Br 0.325 0.011 0.219
Br 0.331 0.330 0.692
Br 0.132 0.463 0.333
Br 0.789 0.127 0.136
Br 0.304 0.323 0.185
Br 0.651 0.317 0.344
Br 0.451 0.486 0.015
Br 0.128 0.151 0.834
Br 0.660 0.383 0.895
Br 0.663 0.661 0.343
Br 0.425 0.800 0.017
Br 0.111 0.471 0.820
Br 0.625 0.682 0.831
Br 0.664 0.989 0.341
Br 0.463 0.159 0.017
Br 0.150 0.820 0.839
Br 0.622 0.016 0.842
Na has 6 Br at 2.83–3.06 Å; Ca has 6 Br at 2.85–2.91 Å; Cu has 3 or 4 Br at 2.37–2.81 Å; Hg has 2 to 5 Br at 2.47–3.21 Å (uncounted ones from 2.99); Pd has 4 Br at 2.48–2.50 Å.
By those neighbours, the Na polyhedra share corners and edges with one another and form a three-dimensional network; no two Ca share an anion; the Cu polyhedra share corners and edges with one another and form sheets; the Hg polyhedra share corners with one another and form isolated groups; no two Pd share an anion. All the bonds between cations and anions together form a three-dimensional network.

A calculation below may use another cell or other axes, or relax the structure again.

## Magnetism of Na9CaCu9Hg6Pd2Br36, polymorph F1

The report has this polymorph's magnetic study, which fixed its Hubbard U as follows.

Our DFT code, linear response in r²SCAN+U, polymorph F1, in a first state, with U in = Pd 4.0 eV, cell repeated 1×1×1
Crystal: 63 atoms, lattice volume = 1704.857 Å³
Pd (atom 55 and its equivalents): n₀ = 9.1560, χ₀ = -0.2134 eV⁻¹, χ = -0.1062 eV⁻¹, U = 4.731 eV
Pd (atom 56 and its equivalents): n₀ = 9.1451, χ₀ = -0.2029 eV⁻¹, χ = -0.1047 eV⁻¹, U = 4.626 eV

U by element, polymorph F1. The U used comes from the state before the last search, as the mean over that element's sites, and the last column is how far it moves when recalculated in that search's lowest state
element  U used (eV)  from             change (eV)
Pd       4.68         linear response  no usable value

## Charges and bonding of Na9CaCu9Hg6Pd2Br36 in polymorph F1

Values are for ordering F1-1 (P1) alone. It stands for 99% of this polymorph's weight at 300 K, which includes any orderings that have no DFT of their own.

Bader's analysis divides space at the surfaces across which the electron density has no gradient, so that each nucleus has a basin. The basins were found in the density of all electrons, rebuilt from the projector-augmented waves, with the weights of Yu and Trinkle in critic2. The smooth valence density was then added up in them, since a grid can't resolve the cusps at the nuclei.

The cell has 63 atoms, and these vectors in Å, which fix the axes x, y and z and all fractional coordinates: a₁ = (11.9071, 0.0079, 0.0624); a₂ = (-4.2266, 11.4932, 0.0010); a₃ = (-3.7440, -5.5718, 12.4239). The density is that of r²SCAN+rVV10 in VASP at 600 eV, on a 3×2×2 mesh of k-points, and is tabulated on a grid of 200×216×240 points.

```
       N       E                     dE             d eps       ncg     rms          rms(c)
DAV:   1    -0.997045392075E+03   -0.99705E+03   -0.14977E+01  7064   0.202E+01    0.101E+01
DAV:   2    -0.996581689697E+03    0.46370E+00   -0.81315E+00  7064   0.290E+01    0.739E+00
DAV:   3    -0.996370295154E+03    0.21139E+00   -0.26309E+00  6944   0.118E+01    0.223E+00
DAV:   4    -0.996361391104E+03    0.89041E-02   -0.62201E-01  8864   0.417E+00    0.168E+00
DAV:   5    -0.996369445318E+03   -0.80542E-02   -0.14991E-01  9168   0.114E+00    0.126E+00
DAV:   6    -0.996366149149E+03    0.32962E-02   -0.23491E-02  7864   0.123E+00    0.972E-01
DAV:   7    -0.996362431194E+03    0.37180E-02   -0.36220E-02  8864   0.940E-01    0.380E-01
DAV:   8    -0.996361656046E+03    0.77515E-03   -0.12211E-02  8472   0.595E-01    0.251E-01
DAV:   9    -0.996361469879E+03    0.18617E-03   -0.30091E-03  8992   0.214E-01    0.170E-01
DAV:  10    -0.996361298926E+03    0.17095E-03   -0.80703E-04  8272   0.109E-01    0.111E-01
DAV:  11    -0.996361148162E+03    0.15076E-03   -0.55899E-04  8528   0.118E-01    0.595E-02
DAV:  12    -0.996361082903E+03    0.65258E-04   -0.15395E-04  5960   0.820E-02    0.347E-02
DAV:  13    -0.996361059054E+03    0.23849E-04   -0.49103E-05  4392   0.394E-02    0.237E-02
DAV:  14    -0.996361050947E+03    0.81070E-05   -0.21655E-05  3904   0.261E-02
   1 F= -.99636105E+03 E0= -.99636105E+03  d E =-.121556E-22
```

This is critic2's table, with the atoms in order of atomic number. Volumes are in bohr³, each of 0.14818 Å³. The last column has the valence electrons in each basin, and the columns cp, ncp and mult, which label the sites, aren't used. Nor are Pop and Lap, the sums of the whole density and its Laplacian, which the cusps spoil.

```
* Integrated atomic properties
# Integrable properties 1 to 4
# Id   cp   ncp   Name  Z   mult     Volume            Pop             Lap          electrons
  1    1    1      Na   11  --   6.38614420E+01  1.02017497E+01  3.37791587E-01  6.13485281E+00
  2    2    2      Na   11  --   6.53924413E+01  1.02281875E+01  1.93559597E-01  6.12898620E+00
  3    3    3      Na   11  --   6.23715310E+01  1.00944854E+01 -1.68402291E-01  6.13618897E+00
  4    4    4      Na   11  --   6.35710648E+01  1.00745546E+01 -1.03948916E-01  6.13489968E+00
  5    5    5      Na   11  --   6.43837137E+01  1.01616309E+01 -6.26294059E-01  6.13186170E+00
  6    6    6      Na   11  --   6.57872397E+01  1.01709840E+01  3.25581419E-01  6.12882099E+00
  7    7    7      Na   11  --   6.22588320E+01  1.01393073E+01 -1.29060303E+00  6.13738159E+00
  8    8    8      Na   11  --   6.37070673E+01  1.02037623E+01 -1.08927539E+01  6.13253881E+00
  9    9    9      Na   11  --   6.30264407E+01  1.01080228E+01  4.55829667E-02  6.13491793E+00
  10   10   10     Ca   20  --   9.21493362E+01  1.82613717E+01  7.65801856E-01  8.45436490E+00
  11   11   11     Cu   29  --   1.07819761E+02  2.97726536E+01 -3.82009145E+00  1.04293661E+01
  12   12   12     Cu   29  --   1.09856839E+02  2.76970618E+01 -8.08782511E+00  1.04018500E+01
  13   13   13     Cu   29  --   1.03597935E+02  2.78609508E+01 -2.27021048E+00  1.04278164E+01
  14   14   14     Cu   29  --   1.00977051E+02  2.77044682E+01 -1.39890011E+00  1.04656349E+01
  15   15   15     Cu   29  --   1.06866874E+02  2.76262096E+01  4.02992270E+00  1.04393006E+01
  16   16   16     Cu   29  --   1.09037631E+02  2.81219470E+01 -2.36181189E-01  1.04420129E+01
  17   17   17     Cu   29  --   9.34612523E+01  2.82293368E+01 -4.21070179E+00  1.04213776E+01
  18   18   18     Cu   29  --   9.11266857E+01  2.88211550E+01  5.05977910E+00  1.04363104E+01
  19   19   19     Cu   29  --   1.04204030E+02  2.76633218E+01  2.52664648E-01  1.04652137E+01
  20   20   20     Br   35  --   2.44807996E+02  3.43713082E+01  6.37182539E-01  7.53188336E+00
  21   21   21     Br   35  --   2.56970353E+02  3.70641260E+01 -7.90997379E+00  7.55316565E+00
  22   22   22     Br   35  --   2.25761848E+02  3.46926451E+01 -2.56512762E+00  7.42848468E+00
  23   23   23     Br   35  --   2.64039969E+02  3.58245076E+01 -4.55021250E-01  7.46911199E+00
  24   24   24     Br   35  --   2.19296698E+02  3.49310192E+01  3.98611780E+00  7.45481868E+00
  25   25   25     Br   35  --   2.59814897E+02  3.42234917E+01  1.45639581E+00  7.54543842E+00
  26   26   26     Br   35  --   2.34370279E+02  4.21059234E+01  1.21997479E+01  7.51715222E+00
  27   27   27     Br   35  --   2.69305298E+02  3.59059108E+01 -5.72106150E-03  7.41094563E+00
  28   28   28     Br   35  --   2.25094937E+02  3.44966695E+01  7.91491691E-01  7.57644440E+00
  29   29   29     Br   35  --   2.52699617E+02  3.46928424E+01  2.04544398E+00  7.59651662E+00
  30   30   30     Br   35  --   2.19064102E+02  3.44243764E+01  5.39342042E+00  7.56310232E+00
  31   31   31     Br   35  --   2.49010695E+02  3.51623140E+01 -1.07144920E+00  7.43101712E+00
  32   32   32     Br   35  --   2.22905172E+02  3.48632875E+01 -2.37778204E+00  7.42842041E+00
  33   33   33     Br   35  --   2.34258452E+02  3.58979589E+01 -6.02070807E+00  7.51875566E+00
  34   34   34     Br   35  --   2.33387823E+02  3.58019048E+01 -4.54374518E+00  7.44963906E+00
  35   35   35     Br   35  --   2.28891959E+02  3.70847446E+01 -6.42698743E+00  7.60162996E+00
  36   36   36     Br   35  --   2.18953823E+02  3.41971390E+01 -1.12162139E+01  7.42799969E+00
  37   37   37     Br   35  --   2.34087093E+02  4.25404280E+01  5.34728264E-01  7.56956551E+00
  38   38   38     Br   35  --   2.56999762E+02  3.44945489E+01  2.89655585E-01  7.43460842E+00
  39   39   39     Br   35  --   2.15652484E+02  3.44529088E+01 -4.46437060E-01  7.55562219E+00
  40   40   40     Br   35  --   2.61205367E+02  3.82756510E+01  2.00798004E+01  7.48692533E+00
  41   41   41     Br   35  --   2.13321036E+02  3.56501413E+01  6.09257101E+00  7.48764213E+00
  42   42   42     Br   35  --   2.59721849E+02  3.42099496E+01  2.53509279E+00  7.41332984E+00
  43   43   43     Br   35  --   2.10093446E+02  3.46038788E+01  1.09146624E+00  7.55562499E+00
  44   44   44     Br   35  --   2.56935951E+02  3.46084044E+01  5.04783573E+00  7.76150856E+00
  45   45   45     Br   35  --   2.46711997E+02  3.51863819E+01 -1.58816409E+00  7.60616130E+00
  46   46   46     Br   35  --   2.59135766E+02  3.43150525E+01 -2.69506093E+00  7.48909038E+00
  47   47   47     Br   35  --   2.24503253E+02  3.59287170E+01 -4.44698176E+00  7.49516482E+00
  48   48   48     Br   35  --   2.72754169E+02  3.45586681E+01  4.66661127E+00  7.81301035E+00
  49   49   49     Br   35  --   2.63765313E+02  3.89546881E+01  1.02266379E+01  7.72885218E+00
  50   50   50     Br   35  --   2.47650448E+02  3.47499653E+01  2.09225467E-01  7.49586693E+00
  51   51   51     Br   35  --   2.46818782E+02  3.43224859E+01 -2.47478481E+00  7.51155167E+00
  52   52   52     Br   35  --   2.68878199E+02  3.70904572E+01 -1.06469360E+01  7.79978573E+00
  53   53   53     Br   35  --   2.36625290E+02  3.43684791E+01  5.80652543E-01  7.53831783E+00
  54   54   54     Br   35  --   2.30647105E+02  3.53135759E+01 -1.10861191E+00  7.53844453E+00
  55   55   55     Br   35  --   2.29867512E+02  3.44957006E+01 -8.20042374E-01  7.44804992E+00
  56   56   56     Pd   46  --   1.27333697E+02  4.47158625E+01  1.60511301E+00  1.75622767E+01
  57   57   57     Pd   46  --   1.26740473E+02  5.92172489E+01  1.23616739E+01  1.75533754E+01
  58   58   58     Hg   80  --   1.54514789E+02  8.64313587E+01  3.34801167E+00  1.93879256E+01
  59   59   59     Hg   80  --   1.51019159E+02  7.56161513E+01 -8.36019458E+00  1.92881698E+01
  60   60   60     Hg   80  --   1.61979739E+02  7.75428977E+01  5.34509843E+00  1.93314453E+01
  61   61   61     Hg   80  --   1.66748191E+02  7.57121748E+01 -3.81436140E-01  1.93440591E+01
  62   62   62     Hg   80  --   1.74860687E+02  7.81972080E+01 -2.97993904E+00  1.93438284E+01
  63   63   63     Hg   80  --   1.54289496E+02  7.85855775E+01  1.12572248E-01  1.93715755E+01
------------------------------------------------------------------------------------------------
  Sum                            1.15049521E+04  2.22301989E+03 -1.96961891E-12  5.80000000E+02
```

critic2 took 63.1 s, reading the grids included, with 16 threads (Intel(R) Xeon(R) Processor).

The basins hold 580.000 of the cell's 580 valence electrons, and fill 1704.86 of its 1704.86 Å³. An atom's charge is the valence count that the calculation gives it, less the electrons N in its basin. Its radius is that of a sphere of the basin's volume.

| Site | Atoms | Fractional position | Valence | N | Charge (e) | Volume (Å³) | Radius (Å) |
| --- | --- | --- | --- | --- | --- | --- | --- |
| Na1 | 1 | 0.879 0.068 0.849 | 7 | 6.135 | +0.865 | 9.46 | 1.31 |
| Na2 | 1 | 0.716 0.565 0.508 | 7 | 6.129 | +0.871 | 9.69 | 1.32 |
| Na3 | 1 | 0.377 0.573 0.842 | 7 | 6.136 | +0.864 | 9.24 | 1.30 |
| Na4 | 1 | 0.716 0.901 0.511 | 7 | 6.135 | +0.865 | 9.42 | 1.31 |
| Na5 | 1 | 0.737 0.236 0.517 | 7 | 6.132 | +0.868 | 9.54 | 1.32 |
| Na6 | 1 | 0.890 0.730 0.850 | 7 | 6.129 | +0.871 | 9.75 | 1.33 |
| Na7 | 1 | 0.556 0.063 0.171 | 7 | 6.137 | +0.863 | 9.23 | 1.30 |
| Na8 | 1 | 0.234 0.092 0.517 | 7 | 6.133 | +0.867 | 9.44 | 1.31 |
| Na9 | 1 | 0.568 0.411 0.182 | 7 | 6.135 | +0.865 | 9.34 | 1.31 |
| Ca | 1 | 0.550 0.737 0.181 | 10 | 8.454 | +1.546 | 13.66 | 1.48 |
| Cu1 | 1 | 0.884 0.476 0.015 | 11 | 10.429 | +0.571 | 15.98 | 1.56 |
| Cu2 | 1 | 0.239 0.807 0.697 | 11 | 10.402 | +0.598 | 16.28 | 1.57 |
| Cu3 | 1 | 0.541 0.174 0.876 | 11 | 10.428 | +0.572 | 15.35 | 1.54 |
| Cu4 | 1 | 0.419 0.237 0.330 | 11 | 10.466 | +0.534 | 14.96 | 1.53 |
| Cu5 | 1 | 0.191 0.794 0.208 | 11 | 10.439 | +0.561 | 15.84 | 1.56 |
| Cu6 | 1 | 0.349 0.552 0.463 | 11 | 10.442 | +0.558 | 16.16 | 1.57 |
| Cu7 | 1 | 0.181 0.447 0.167 | 11 | 10.421 | +0.579 | 13.85 | 1.49 |
| Cu8 | 1 | 0.180 0.106 0.172 | 11 | 10.436 | +0.564 | 13.50 | 1.48 |
| Cu9 | 1 | 0.187 0.688 0.942 | 11 | 10.465 | +0.535 | 15.44 | 1.54 |
| Hg1 | 1 | 0.194 0.398 0.975 | 20 | 19.388 | +0.612 | 22.90 | 1.76 |
| Hg2 | 1 | 0.559 0.401 0.693 | 20 | 19.288 | +0.712 | 22.38 | 1.75 |
| Hg3 | 1 | 0.918 0.896 0.328 | 20 | 19.331 | +0.669 | 24.00 | 1.79 |
| Hg4 | 1 | 0.916 0.229 0.332 | 20 | 19.344 | +0.656 | 24.71 | 1.81 |
| Hg5 | 1 | 0.980 0.595 0.366 | 20 | 19.344 | +0.656 | 25.91 | 1.84 |
| Hg6 | 1 | 0.210 0.063 0.984 | 20 | 19.372 | +0.628 | 22.86 | 1.76 |
| Pd1 | 1 | 0.553 0.068 0.684 | 18 | 17.562 | +0.438 | 18.87 | 1.65 |
| Pd2 | 1 | 0.546 0.732 0.675 | 18 | 17.553 | +0.447 | 18.78 | 1.65 |
| Br1 | 1 | 0.978 0.983 0.012 | 7 | 7.532 | -0.532 | 36.28 | 2.05 |
| Br2 | 1 | 0.774 0.138 0.682 | 7 | 7.553 | -0.553 | 38.08 | 2.09 |
| Br3 | 1 | 0.464 0.775 0.516 | 7 | 7.428 | -0.428 | 33.45 | 2.00 |
| Br4 | 1 | 0.984 0.994 0.529 | 7 | 7.469 | -0.469 | 39.13 | 2.11 |
| Br5 | 1 | 0.971 0.325 0.019 | 7 | 7.455 | -0.455 | 32.50 | 1.98 |
| Br6 | 1 | 0.783 0.478 0.681 | 7 | 7.545 | -0.545 | 38.50 | 2.09 |
| Br7 | 1 | 0.485 0.125 0.530 | 7 | 7.517 | -0.517 | 34.73 | 2.02 |
| Br8 | 1 | 0.998 0.333 0.529 | 7 | 7.411 | -0.411 | 39.91 | 2.12 |
| Br9 | 1 | 0.027 0.678 0.025 | 7 | 7.576 | -0.576 | 33.36 | 2.00 |
| Br10 | 1 | 0.770 0.805 0.677 | 7 | 7.596 | -0.596 | 37.45 | 2.08 |
| Br11 | 1 | 0.445 0.415 0.478 | 7 | 7.563 | -0.563 | 32.46 | 1.98 |
| Br12 | 1 | 0.005 0.678 0.559 | 7 | 7.431 | -0.431 | 36.90 | 2.07 |
| Br13 | 1 | 0.321 0.653 0.669 | 7 | 7.428 | -0.428 | 33.03 | 1.99 |
| Br14 | 1 | 0.136 0.826 0.360 | 7 | 7.519 | -0.519 | 34.71 | 2.02 |
| Br15 | 1 | 0.820 0.483 0.170 | 7 | 7.450 | -0.450 | 34.58 | 2.02 |
| Br16 | 1 | 0.315 0.670 0.220 | 7 | 7.602 | -0.602 | 33.92 | 2.01 |
| Br17 | 1 | 0.336 0.012 0.695 | 7 | 7.428 | -0.428 | 32.45 | 1.98 |
| Br18 | 1 | 0.109 0.125 0.325 | 7 | 7.570 | -0.570 | 34.69 | 2.02 |
| Br19 | 1 | 0.779 0.781 0.131 | 7 | 7.435 | -0.435 | 38.08 | 2.09 |
| Br20 | 1 | 0.325 0.011 0.219 | 7 | 7.556 | -0.556 | 31.96 | 1.97 |
| Br21 | 1 | 0.331 0.330 0.692 | 7 | 7.487 | -0.487 | 38.71 | 2.10 |
| Br22 | 1 | 0.132 0.463 0.333 | 7 | 7.488 | -0.488 | 31.61 | 1.96 |
| Br23 | 1 | 0.789 0.127 0.136 | 7 | 7.413 | -0.413 | 38.49 | 2.09 |
| Br24 | 1 | 0.304 0.323 0.185 | 7 | 7.556 | -0.556 | 31.13 | 1.95 |
| Br25 | 1 | 0.651 0.317 0.344 | 7 | 7.761 | -0.761 | 38.07 | 2.09 |
| Br26 | 1 | 0.451 0.486 0.015 | 7 | 7.606 | -0.606 | 36.56 | 2.06 |
| Br27 | 1 | 0.128 0.150 0.834 | 7 | 7.489 | -0.489 | 38.40 | 2.09 |
| Br28 | 1 | 0.660 0.383 0.895 | 7 | 7.495 | -0.495 | 33.27 | 2.00 |
| Br29 | 1 | 0.663 0.661 0.343 | 7 | 7.813 | -0.813 | 40.42 | 2.13 |
| Br30 | 1 | 0.425 0.800 0.017 | 7 | 7.729 | -0.729 | 39.09 | 2.11 |
| Br31 | 1 | 0.111 0.471 0.820 | 7 | 7.496 | -0.496 | 36.70 | 2.06 |
| Br32 | 1 | 0.625 0.682 0.831 | 7 | 7.512 | -0.512 | 36.57 | 2.06 |
| Br33 | 1 | 0.664 0.989 0.341 | 7 | 7.800 | -0.800 | 39.84 | 2.12 |
| Br34 | 1 | 0.463 0.159 0.017 | 7 | 7.538 | -0.538 | 35.06 | 2.03 |
| Br35 | 1 | 0.150 0.820 0.839 | 7 | 7.538 | -0.538 | 34.18 | 2.01 |
| Br36 | 1 | 0.622 0.016 0.842 | 7 | 7.448 | -0.448 | 34.06 | 2.01 |

For an error bar the charges were found again in r²SCAN with lighter settings: 500 eV, a 1×1×1 mesh, a grid of 180×180×200 points and no rVV10.

```
* Integrated atomic properties
# Integrable properties 1 to 4
# Id   cp   ncp   Name  Z   mult     Volume            Pop             Lap          electrons
  1    1    1      Na   11  --   6.40260596E+01  1.01846587E+01 -1.69876135E-01  6.13373707E+00
  2    2    2      Na   11  --   6.54631525E+01  1.00600429E+01 -2.28367013E-01  6.12771794E+00
  3    3    3      Na   11  --   6.24872408E+01  1.00879518E+01 -9.59046235E-01  6.13515912E+00
  4    4    4      Na   11  --   6.36354103E+01  1.02998378E+01 -1.15460818E+00  6.13366709E+00
  5    5    5      Na   11  --   6.44946551E+01  1.00390726E+01 -2.09319997E-01  6.13078079E+00
  6    6    6      Na   11  --   6.59891867E+01  1.01261380E+01  1.88047755E-01  6.12777511E+00
  7    7    7      Na   11  --   6.23772418E+01  1.01090777E+01  2.13100603E-01  6.13620856E+00
  8    8    8      Na   11  --   6.38848140E+01  1.00372072E+01  1.09663966E+00  6.13160372E+00
  9    9    9      Na   11  --   6.31379127E+01  1.01408942E+01 -6.17964041E-01  6.13355098E+00
  10   10   10     Ca   20  --   9.23449047E+01  1.80321520E+01 -3.65665862E-01  8.45438081E+00
  11   11   11     Cu   29  --   1.07808823E+02  2.88226102E+01  1.27493894E+00  1.04240383E+01
  12   12   12     Cu   29  --   1.09818087E+02  2.76036349E+01  1.63675338E+00  1.03977570E+01
  13   13   13     Cu   29  --   1.03064987E+02  2.93468800E+01 -4.67062108E-01  1.04194281E+01
  14   14   14     Cu   29  --   1.00907955E+02  2.74677558E+01  4.60325916E-01  1.04612338E+01
  15   15   15     Cu   29  --   1.06517085E+02  2.71931514E+01  9.49015087E-01  1.04368489E+01
  16   16   16     Cu   29  --   1.08874538E+02  2.72167791E+01  8.93118953E-02  1.04378802E+01
  17   17   17     Cu   29  --   9.30366213E+01  2.73733846E+01 -8.30588369E+00  1.04129815E+01
  18   18   18     Cu   29  --   9.08813151E+01  2.75103066E+01 -1.48944005E+00  1.04278219E+01
  19   19   19     Cu   29  --   1.03979778E+02  2.73415758E+01  1.75163887E+00  1.04628886E+01
  20   20   20     Br   35  --   2.44926550E+02  3.44188532E+01  9.71520256E+00  7.53450295E+00
  21   21   21     Br   35  --   2.57006564E+02  3.42224160E+01  5.18335930E+00  7.55664351E+00
  22   22   22     Br   35  --   2.25592482E+02  3.40248691E+01 -6.68422553E-01  7.42923894E+00
  23   23   23     Br   35  --   2.64113023E+02  3.58831285E+01  9.90096501E+00  7.46939376E+00
  24   24   24     Br   35  --   2.19637250E+02  3.50193291E+01 -1.98530525E+00  7.45874397E+00
  25   25   25     Br   35  --   2.59668738E+02  3.81346695E+01 -1.68431752E+01  7.54340859E+00
  26   26   26     Br   35  --   2.34274534E+02  3.41399017E+01 -4.01942884E-01  7.51804553E+00
  27   27   27     Br   35  --   2.69383162E+02  3.79719311E+01  2.65044085E+00  7.41316588E+00
  28   28   28     Br   35  --   2.25271778E+02  4.44102271E+01 -7.73512216E+00  7.58074316E+00
  29   29   29     Br   35  --   2.52687428E+02  3.41521585E+01  9.38742133E+00  7.60022703E+00
  30   30   30     Br   35  --   2.18960099E+02  3.40744317E+01 -3.25256138E-01  7.56636088E+00
  31   31   31     Br   35  --   2.49231284E+02  4.20234140E+01 -1.44719483E+01  7.43534612E+00
  32   32   32     Br   35  --   2.23162307E+02  3.47149783E+01 -3.41672447E+00  7.43311745E+00
  33   33   33     Br   35  --   2.34477894E+02  3.42320302E+01  1.56878010E+00  7.52378549E+00
  34   34   34     Br   35  --   2.33416918E+02  3.46519034E+01  8.00907781E-01  7.45204100E+00
  35   35   35     Br   35  --   2.29226601E+02  3.48385516E+01 -1.58688340E+00  7.60977747E+00
  36   36   36     Br   35  --   2.19271471E+02  3.45658952E+01 -1.77505769E+00  7.43474975E+00
  37   37   37     Br   35  --   2.34347717E+02  3.43048045E+01 -1.18964715E+00  7.57316229E+00
  38   38   38     Br   35  --   2.57051081E+02  3.40987595E+01 -3.69994007E+00  7.43611219E+00
  39   39   39     Br   35  --   2.15699684E+02  3.46480307E+01  1.85331146E+00  7.56238287E+00
  40   40   40     Br   35  --   2.61039476E+02  3.40119801E+01  4.41450860E+00  7.48395823E+00
  41   41   41     Br   35  --   2.13677187E+02  3.40071901E+01 -2.39696499E+00  7.49069063E+00
  42   42   42     Br   35  --   2.59842060E+02  3.52043545E+01  3.16396844E+00  7.41721101E+00
  43   43   43     Br   35  --   2.10054402E+02  3.67477726E+01  1.63193502E+00  7.56239086E+00
  44   44   44     Br   35  --   2.57041773E+02  3.51901398E+01 -2.29223026E+00  7.76423107E+00
  45   45   45     Br   35  --   2.46794855E+02  3.45540338E+01 -3.25249916E+00  7.60843369E+00
  46   46   46     Br   35  --   2.59201040E+02  3.69917022E+01  2.74546890E-01  7.49383761E+00
  47   47   47     Br   35  --   2.24454229E+02  5.62729265E+01  2.08227690E+01  7.50027865E+00
  48   48   48     Br   35  --   2.72659743E+02  3.44174539E+01 -1.15114768E+01  7.81458612E+00
  49   49   49     Br   35  --   2.63735193E+02  3.42590329E+01  1.10356932E+00  7.73019658E+00
  50   50   50     Br   35  --   2.47849410E+02  4.32582685E+01 -4.93130461E-01  7.50295092E+00
  51   51   51     Br   35  --   2.46691457E+02  3.41519500E+01 -1.51061460E+01  7.51305547E+00
  52   52   52     Br   35  --   2.68796134E+02  3.53800803E+01  4.32736731E-01  7.80164259E+00
  53   53   53     Br   35  --   2.36701788E+02  3.41036608E+01 -4.52066299E-01  7.53929614E+00
  54   54   54     Br   35  --   2.30586510E+02  3.48300096E+01 -2.37178639E-01  7.54463567E+00
  55   55   55     Br   35  --   2.29906971E+02  3.44292794E+01 -2.79620924E+00  7.44969928E+00
  56   56   56     Pd   46  --   1.27122725E+02  4.39308703E+01  1.51545415E+00  1.75542304E+01
  57   57   57     Pd   46  --   1.26588915E+02  4.43131197E+01  1.62410673E+00  1.75454718E+01
  58   58   58     Hg   80  --   1.54290907E+02  7.76707190E+01  7.81159506E+00  1.93835441E+01
  59   59   59     Hg   80  --   1.50840028E+02  7.50418377E+01 -5.19968247E+00  1.92799399E+01
  60   60   60     Hg   80  --   1.61900861E+02  7.43993484E+01 -3.28591575E-01  1.93248030E+01
  61   61   61     Hg   80  --   1.66582083E+02  7.75528030E+01  4.15519569E+00  1.93386006E+01
  62   62   62     Hg   80  --   1.74433713E+02  8.25045913E+01  1.46431738E+01  1.93354810E+01
  63   63   63     Hg   80  --   1.54024351E+02  7.52297149E+01  1.81911453E+00  1.93644261E+01
------------------------------------------------------------------------------------------------
  Sum                            1.15049521E+04  2.21197623E+03 -2.24371632E-11  5.80000000E+02
```

critic2 took 45.0 s, reading the grids included, with 16 threads (Intel(R) Xeon(R) Processor).

Then they were found with those settings in the hybrid HSE06.

```
       N       E                     dE             d eps       ncg     rms          rms(c)
DAV:   1    -0.200269837076E+03   -0.20027E+03   -0.73532E+00   960   0.173E+01    0.376E+00
DAV:   2    -0.200361467722E+03   -0.91631E-01   -0.26376E+00   816   0.109E+01    0.443E+00
DAV:   3    -0.200361345117E+03    0.12260E-03   -0.69187E-01  1088   0.387E+00    0.377E+00
DAV:   4    -0.200363477646E+03   -0.21325E-02   -0.14145E-01   816   0.118E+00    0.302E+00
DAV:   5    -0.200355725454E+03    0.77522E-02   -0.30302E-02   656   0.111E+00    0.203E+00
DAV:   6    -0.200353906689E+03    0.18188E-02   -0.17138E-02   800   0.389E-01    0.140E+00
DAV:   7    -0.200352546584E+03    0.13601E-02   -0.11349E-03   352   0.210E-01    0.104E+00
DAV:   8    -0.200351723833E+03    0.82275E-03   -0.15631E-03   352   0.154E-01    0.759E-01
DAV:   9    -0.200351353289E+03    0.37054E-03   -0.88154E-04   352   0.148E-01    0.571E-01
DAV:  10    -0.200351179273E+03    0.17402E-03   -0.81243E-04   352   0.131E-01    0.418E-01
DAV:  11    -0.200351102365E+03    0.76909E-04   -0.57925E-04   352   0.116E-01    0.309E-01
DAV:  12    -0.200351078020E+03    0.24344E-04   -0.48884E-04   352   0.951E-02    0.229E-01
DAV:  13    -0.200351079462E+03   -0.14414E-05   -0.36497E-04   352   0.880E-02    0.169E-01
DAV:  14    -0.200351091197E+03   -0.11735E-04   -0.29233E-04   352   0.718E-02
   1 F= -.20035109E+03 E0= -.20035109E+03  d E =-.668484E-32
```

```
* Integrated atomic properties
# Integrable properties 1 to 4
# Id   cp   ncp   Name  Z   mult     Volume            Pop             Lap          electrons
  1    1    1      Na   11  --   6.42710339E+01  1.01884347E+01 -1.55884694E-01  6.13768359E+00
  2    2    2      Na   11  --   6.57492654E+01  1.00638660E+01 -2.63873957E-01  6.13134911E+00
  3    3    3      Na   11  --   6.27391888E+01  1.00918875E+01 -9.32162550E-01  6.13898651E+00
  4    4    4      Na   11  --   6.38963973E+01  1.03037935E+01 -1.08825097E+00  6.13766908E+00
  5    5    5      Na   11  --   6.47834931E+01  1.00429035E+01 -1.71980332E-01  6.13466123E+00
  6    6    6      Na   11  --   6.62604495E+01  1.01297673E+01  3.52510580E-02  6.13116354E+00
  7    7    7      Na   11  --   6.26047420E+01  1.01133175E+01  1.07908976E-01  6.14015614E+00
  8    8    8      Na   11  --   6.41355318E+01  1.00409062E+01  1.11871106E+00  6.13521163E+00
  9    9    9      Na   11  --   6.34044974E+01  1.01449670E+01 -6.88726414E-01  6.13749330E+00
  10   10   10     Ca   20  --   9.21180959E+01  1.80221060E+01 -3.46932610E-01  8.44458853E+00
  11   11   11     Cu   29  --   1.07123779E+02  2.88611415E+01  1.77713638E+00  1.04621989E+01
  12   12   12     Cu   29  --   1.09260125E+02  2.76505893E+01  1.59711973E+00  1.04439565E+01
  13   13   13     Cu   29  --   1.02500348E+02  2.93876573E+01 -5.52949244E-01  1.04593427E+01
  14   14   14     Cu   29  --   9.99068160E+01  2.74865977E+01  3.50425458E-01  1.04797642E+01
  15   15   15     Cu   29  --   1.05604693E+02  2.72212637E+01  9.99455437E-01  1.04643903E+01
  16   16   16     Cu   29  --   1.07833311E+02  2.72453279E+01  2.00642357E-01  1.04671297E+01
  17   17   17     Cu   29  --   9.28505966E+01  2.74136042E+01 -8.15537407E+00  1.04529968E+01
  18   18   18     Cu   29  --   9.07625693E+01  2.75500854E+01 -2.57681918E+00  1.04674307E+01
  19   19   19     Cu   29  --   1.03212614E+02  2.73666139E+01  2.38900775E+00  1.04879561E+01
  20   20   20     Br   35  --   2.44840723E+02  3.44112786E+01  1.09333940E+01  7.52736096E+00
  21   21   21     Br   35  --   2.56472342E+02  3.42106663E+01  4.70692581E+00  7.54632903E+00
  22   22   22     Br   35  --   2.25934796E+02  3.40199894E+01 -6.04975352E-01  7.42408599E+00
  23   23   23     Br   35  --   2.64486233E+02  3.58891290E+01  9.52781005E+00  7.47601672E+00
  24   24   24     Br   35  --   2.20074263E+02  3.50129831E+01 -1.35368041E+00  7.45241733E+00
  25   25   25     Br   35  --   2.59901391E+02  3.81369655E+01 -1.68342891E+01  7.54579907E+00
  26   26   26     Br   35  --   2.34350226E+02  3.41346752E+01 -3.91411433E-01  7.51367860E+00
  27   27   27     Br   35  --   2.69814354E+02  3.79785356E+01  2.76027931E+00  7.42008586E+00
  28   28   28     Br   35  --   2.26092998E+02  4.44066968E+01 -9.55035129E+00  7.57610399E+00
  29   29   29     Br   35  --   2.52207311E+02  3.41432039E+01  9.42663480E+00  7.59166460E+00
  30   30   30     Br   35  --   2.19929776E+02  3.40784118E+01 -4.18805852E-01  7.56929560E+00
  31   31   31     Br   35  --   2.49922435E+02  4.20272178E+01 -1.39597057E+01  7.43904245E+00
  32   32   32     Br   35  --   2.23440829E+02  3.47091275E+01 -3.03091453E+00  7.42666509E+00
  33   33   33     Br   35  --   2.35367583E+02  3.42382094E+01  1.36695049E+00  7.52949777E+00
  34   34   34     Br   35  --   2.34182938E+02  3.46557883E+01  5.42072102E-01  7.45551760E+00
  35   35   35     Br   35  --   2.30218940E+02  3.48391096E+01 -1.81990568E+00  7.60988597E+00
  36   36   36     Br   35  --   2.19438124E+02  3.45578386E+01 -1.81484079E+00  7.42688807E+00
  37   37   37     Br   35  --   2.35334771E+02  3.43128009E+01 -1.36323824E+00  7.58102210E+00
  38   38   38     Br   35  --   2.57685605E+02  3.41062141E+01 -3.31570033E+00  7.44404284E+00
  39   39   39     Br   35  --   2.16666015E+02  3.46456376E+01  1.75102816E+00  7.55922749E+00
  40   40   40     Br   35  --   2.61264488E+02  3.40163421E+01  3.90883822E+00  7.48831190E+00
  41   41   41     Br   35  --   2.14750303E+02  3.40128832E+01 -3.29465515E+00  7.49574211E+00
  42   42   42     Br   35  --   2.60453608E+02  3.52107379E+01  3.03444635E+00  7.42399850E+00
  43   43   43     Br   35  --   2.10944887E+02  3.67475240E+01  1.50430353E+00  7.56183607E+00
  44   44   44     Br   35  --   2.57465495E+02  3.51911844E+01 -3.84613928E-01  7.76444793E+00
  45   45   45     Br   35  --   2.46667166E+02  3.45502660E+01 -2.33523199E+00  7.60576472E+00
  46   46   46     Br   35  --   2.59486285E+02  3.69945027E+01  6.84481378E-01  7.49828617E+00
  47   47   47     Br   35  --   2.25632404E+02  5.62791823E+01  1.61147583E+01  7.50605747E+00
  48   48   48     Br   35  --   2.73023060E+02  3.44196155E+01 -8.46831327E+00  7.81707399E+00
  49   49   49     Br   35  --   2.64294496E+02  3.42608910E+01  1.06068988E+00  7.73150164E+00
  50   50   50     Br   35  --   2.48390900E+02  4.32580311E+01 -8.78024370E-01  7.50298524E+00
  51   51   51     Br   35  --   2.46480667E+02  3.41481964E+01 -1.16792733E+01  7.50940878E+00
  52   52   52     Br   35  --   2.69061408E+02  3.53836127E+01 -7.03617407E-01  7.80564422E+00
  53   53   53     Br   35  --   2.36975331E+02  3.41012333E+01 -1.17841813E+00  7.53724441E+00
  54   54   54     Br   35  --   2.31386375E+02  3.48322102E+01 -1.26367184E-01  7.54646836E+00
  55   55   55     Br   35  --   2.30135414E+02  3.44225921E+01 -2.22441701E+00  7.44351991E+00
  56   56   56     Pd   46  --   1.26358892E+02  4.39047066E+01  1.44351071E+00  1.75287265E+01
  57   57   57     Pd   46  --   1.25911984E+02  4.42945758E+01  1.40168580E+00  1.75241487E+01
  58   58   58     Hg   80  --   1.52019421E+02  7.75990833E+01  7.91118202E+00  1.93130450E+01
  59   59   59     Hg   80  --   1.49535055E+02  7.50083884E+01 -4.59806042E+00  1.92468318E+01
  60   60   60     Hg   80  --   1.60440511E+02  7.43661680E+01  1.05066886E+00  1.92923275E+01
  61   61   61     Hg   80  --   1.65093011E+02  7.75218838E+01  2.03004287E+00  1.93084452E+01
  62   62   62     Hg   80  --   1.72208943E+02  8.24561155E+01  1.24651736E+01  1.92875372E+01
  63   63   63     Hg   80  --   1.51592834E+02  7.51563330E+01  3.06123040E+00  1.92918910E+01
------------------------------------------------------------------------------------------------
  Sum                            1.15049521E+04  2.21197557E+03  3.01714209E-11  5.80000000E+02
```

The error bar is the root of the sum of the squares of the two changes in each element's mean. It covers the settings and the choice between these two functionals, and not the choice of how to divide space.

| Element | First run (e) | Lighter settings (e) | HSE06 (e) | ± |
| --- | --- | --- | --- | --- |
| Na | +0.867 | +0.868 | +0.864 | 0.004 |
| Ca | +1.546 | +1.546 | +1.555 | 0.010 |
| Cu | +0.563 | +0.569 | +0.535 | 0.034 |
| Hg | +0.655 | +0.662 | +0.710 | 0.048 |
| Pd | +0.442 | +0.450 | +0.474 | 0.025 |
| Br | -0.534 | -0.537 | -0.538 | 0.003 |

Hirshfeld's rule divides space otherwise. It shares the density at each point among the atoms in proportion to their free, neutral densities, and usually gives smaller charges. Here it was applied to the smooth valence density of the first run.

```
* Integrated atomic properties
# Integrable properties 1 to 4
# Id   cp   ncp   Name  Z   mult     Volume            Pop             Lap          electrons
  1    1    1      Na   11  --   1.59696134E+02  1.09496337E+01  1.56616596E+00  6.86722193E+00
  2    2    2      Na   11  --   1.57812507E+02  1.09628830E+01  1.50453446E+00  6.84897078E+00
  3    3    3      Na   11  --   1.55366076E+02  1.08445568E+01  1.56001786E+00  6.87017367E+00
  4    4    4      Na   11  --   1.55505766E+02  1.08089597E+01  1.48036644E+00  6.85428062E+00
  5    5    5      Na   11  --   1.59539297E+02  1.09014665E+01  1.54364693E+00  6.85660959E+00
  6    6    6      Na   11  --   1.63893975E+02  1.09071168E+01  1.54632577E+00  6.84977886E+00
  7    7    7      Na   11  --   1.51206253E+02  1.08797839E+01  1.48741599E+00  6.86216787E+00
  8    8    8      Na   11  --   1.60004236E+02  1.09599313E+01  1.63863171E+00  6.87285487E+00
  9    9    9      Na   11  --   1.49497611E+02  1.08459788E+01  1.48132508E+00  6.85727534E+00
  10   10   10     Ca   20  --   2.27917352E+02  1.96503632E+01  2.92622934E+00  9.80497714E+00
  11   11   11     Cu   29  --   1.45450350E+02  3.02154059E+01  1.36881007E-01  1.08652098E+01
  12   12   12     Cu   29  --   1.50600734E+02  2.81484699E+01  2.14074345E-01  1.08466130E+01
  13   13   13     Cu   29  --   1.38897394E+02  2.83144993E+01  2.29470579E-01  1.08756523E+01
  14   14   14     Cu   29  --   1.27274499E+02  2.80936898E+01  1.16287387E-01  1.08498507E+01
  15   15   15     Cu   29  --   1.42841396E+02  2.80634699E+01  1.52439651E-01  1.08700030E+01
  16   16   16     Cu   29  --   1.44324198E+02  2.85576332E+01  1.99103839E-01  1.08717990E+01
  17   17   17     Cu   29  --   1.25268623E+02  2.86703981E+01  1.73809463E-01  1.08570426E+01
  18   18   18     Cu   29  --   1.22074202E+02  2.92540087E+01  1.81837162E-01  1.08637111E+01
  19   19   19     Cu   29  --   1.34238351E+02  2.80829825E+01  1.09660325E-01  1.08792602E+01
  20   20   20     Br   35  --   2.05172151E+02  3.39776561E+01 -4.81550521E-01  7.14668062E+00
  21   21   21     Br   35  --   2.11241185E+02  3.66774359E+01 -5.40198639E-01  7.17737204E+00
  22   22   22     Br   35  --   1.97888516E+02  3.43963040E+01 -1.60693163E-01  7.14082429E+00
  23   23   23     Br   35  --   2.23569191E+02  3.54858059E+01 -4.84453846E-01  7.13973209E+00
  24   24   24     Br   35  --   1.89380242E+02  3.45682216E+01 -2.49128490E-01  7.09975675E+00
  25   25   25     Br   35  --   2.11705310E+02  3.38044649E+01 -6.51291325E-01  7.13680787E+00
  26   26   26     Br   35  --   1.97205618E+02  4.17569395E+01 -4.93259946E-01  7.17775874E+00
  27   27   27     Br   35  --   2.34010214E+02  3.56423159E+01 -3.16918178E-01  7.15523329E+00
  28   28   28     Br   35  --   1.85769653E+02  3.40512978E+01 -3.13629112E-01  7.13851952E+00
  29   29   29     Br   35  --   2.00494143E+02  3.42404649E+01 -6.95417370E-01  7.15610558E+00
  30   30   30     Br   35  --   1.82736508E+02  3.40111845E+01 -3.60682707E-01  7.15760452E+00
  31   31   31     Br   35  --   2.12678347E+02  3.48509781E+01 -3.41823257E-01  7.12745893E+00
  32   32   32     Br   35  --   1.93775147E+02  3.45517829E+01 -1.95559501E-01  7.12542395E+00
  33   33   33     Br   35  --   2.00288724E+02  3.55452928E+01 -3.65836810E-01  7.17297375E+00
  34   34   34     Br   35  --   2.00705628E+02  3.54862940E+01 -3.17780754E-01  7.14216376E+00
  35   35   35     Br   35  --   1.86180624E+02  3.66122108E+01 -6.09780882E-01  7.13921665E+00
  36   36   36     Br   35  --   1.92020483E+02  3.38769180E+01 -1.57542446E-01  7.11601768E+00
  37   37   37     Br   35  --   1.96829374E+02  4.21718245E+01 -5.15509064E-01  7.20729257E+00
  38   38   38     Br   35  --   2.21123653E+02  3.41529521E+01 -5.13841859E-01  7.10366285E+00
  39   39   39     Br   35  --   1.79786300E+02  3.40092678E+01 -3.70097715E-01  7.11986080E+00
  40   40   40     Br   35  --   2.21766050E+02  3.79399470E+01 -4.90316671E-01  7.16027298E+00
  41   41   41     Br   35  --   1.86844436E+02  3.53132161E+01 -2.33625685E-01  7.15641537E+00
  42   42   42     Br   35  --   2.26337546E+02  3.39429867E+01 -3.14641337E-01  7.15442862E+00
  43   43   43     Br   35  --   1.75600083E+02  3.41858579E+01 -4.34495459E-01  7.14493409E+00
  44   44   44     Br   35  --   1.97353504E+02  3.40475687E+01 -8.97294194E-01  7.21130903E+00
  45   45   45     Br   35  --   1.99450013E+02  3.46998643E+01 -8.41678679E-01  7.13247894E+00
  46   46   46     Br   35  --   2.21913822E+02  3.39972075E+01 -4.36140442E-01  7.17804476E+00
  47   47   47     Br   35  --   1.93072219E+02  3.55890125E+01 -2.02531617E-01  7.16146066E+00
  48   48   48     Br   35  --   2.04770231E+02  3.39574216E+01 -1.11883198E+00  7.22514967E+00
  49   49   49     Br   35  --   2.04122025E+02  3.83906829E+01 -9.34942722E-01  7.17758174E+00
  50   50   50     Br   35  --   2.12143256E+02  3.43958674E+01 -3.66771805E-01  7.14910203E+00
  51   51   51     Br   35  --   2.06229618E+02  3.39806699E+01 -4.49407149E-01  7.17905654E+00
  52   52   52     Br   35  --   2.01938209E+02  3.64905081E+01 -1.14424406E+00  7.21340011E+00
  53   53   53     Br   35  --   1.95584322E+02  3.39608651E+01 -4.85040364E-01  7.14001269E+00
  54   54   54     Br   35  --   1.91088451E+02  3.49136220E+01 -4.28384883E-01  7.14563596E+00
  55   55   55     Br   35  --   1.99984163E+02  3.41945596E+01 -1.94979260E-01  7.15518762E+00
  56   56   56     Pd   46  --   1.34812600E+02  4.48448997E+01 -6.44373529E-01  1.76766638E+01
  57   57   57     Pd   46  --   1.33855611E+02  5.93483614E+01 -6.21750339E-01  1.76699021E+01
  58   58   58     Hg   80  --   1.73994492E+02  8.66964425E+01 -8.44775465E-03  1.96432047E+01
  59   59   59     Hg   80  --   1.76894769E+02  7.59482411E+01  7.72233651E-02  1.96100103E+01
  60   60   60     Hg   80  --   1.85197726E+02  7.78280609E+01 -5.52185524E-02  1.96063487E+01
  61   61   61     Hg   80  --   1.92409788E+02  7.60066095E+01  6.32533259E-03  1.96270753E+01
  62   62   62     Hg   80  --   1.99511902E+02  7.84988158E+01  4.89037397E-02  1.96344026E+01
  63   63   63     Hg   80  --   1.76107341E+02  7.88677607E+01  5.74363495E-02  1.96440035E+01
------------------------------------------------------------------------------------------------
  Sum                            1.15049521E+04  2.22301989E+03 -7.68704413E-10  5.80000000E+02
```

critic2 took 120.3 s, reading the grids included, with 16 threads (Intel(R) Xeon(R) Processor).

| Element | Valence | Mean N | Hirshfeld charge (e) | Bader charge (e) |
| --- | --- | --- | --- | --- |
| Na | 7 | 6.860 | +0.140 | +0.867 |
| Ca | 10 | 9.805 | +0.195 | +1.546 |
| Cu | 11 | 10.864 | +0.136 | +0.563 |
| Hg | 20 | 19.627 | +0.373 | +0.655 |
| Pd | 18 | 17.673 | +0.327 | +0.442 |
| Br | 7 | 7.155 | -0.155 | -0.534 |

The nominal charges are oxidation states that were assumed with the composition, and not calculated, so they need not be this structure's. Against them the mean Bader charges are Na +0.87 for +1 (87%), Ca +1.55 for +2 (77%), Cu +0.56 for +1 (56%), Hg +0.66 for +2 (33%), Pd +0.44 for +2 (22%) and Br -0.53 for -1 (53%).

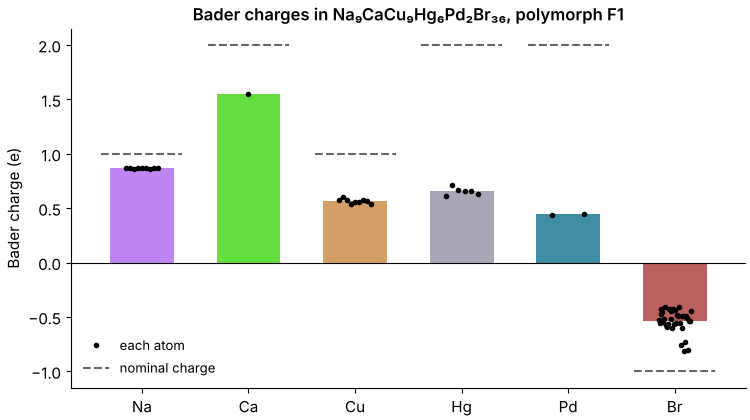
The Bader charge of each atom (dots) and each element's mean (bars), with the assumed nominal charges (dashed).

Neighbours are pairs with no third atom in the sphere that they span, and within 1.2 times either atom's nearest distance, with each distance scaled by the two covalent radii. A contact with under a fifth of the density of the densest one between the same elements is left out, as is one whose line dips twice. Along each pair's straight line the density of all electrons was interpolated, and its least value found. That lies close to the bond critical point of an unbent bond. It is low where closed shells touch, and higher where electrons are shared. Its place divides the distance into two radii.

| Pair | Distance (Å) | In the cell | Least density (e/Å³) | First radius (Å) | Second radius (Å) |
| --- | --- | --- | --- | --- | --- |
| Pd1–Br2 | 2.477 | 1 | 0.498 | 1.16 | 1.31 |
| Pd2–Br3 | 2.477 | 1 | 0.501 | 1.16 | 1.31 |
| Pd2–Br13 | 2.483 | 1 | 0.494 | 1.17 | 1.32 |
| Pd2–Br32 | 2.483 | 1 | 0.488 | 1.17 | 1.32 |
| Pd1–Br7 | 2.487 | 1 | 0.486 | 1.17 | 1.32 |
| Pd2–Br10 | 2.498 | 1 | 0.472 | 1.17 | 1.32 |
| Pd1–Br17 | 2.500 | 1 | 0.474 | 1.17 | 1.33 |
| Pd1–Br36 | 2.503 | 1 | 0.474 | 1.18 | 1.33 |
| Cu3–Br28 | 2.366 | 1 | 0.461 | 1.06 | 1.30 |
| Cu6–Br11 | 2.367 | 1 | 0.456 | 1.07 | 1.30 |
| Cu5–Br14 | 2.377 | 1 | 0.448 | 1.07 | 1.31 |
| Cu6–Br3 | 2.379 | 1 | 0.451 | 1.07 | 1.31 |
| Cu2–Br13 | 2.383 | 1 | 0.445 | 1.07 | 1.31 |
| Cu2–Br17 | 2.390 | 1 | 0.439 | 1.08 | 1.31 |
| Cu6–Br22 | 2.390 | 1 | 0.439 | 1.08 | 1.31 |
| Cu1–Br28 | 2.396 | 1 | 0.432 | 1.08 | 1.32 |
| Cu4–Br11 | 2.409 | 1 | 0.422 | 1.08 | 1.32 |
| Cu1–Br9 | 2.412 | 1 | 0.418 | 1.09 | 1.33 |
| Cu7–Br16 | 2.412 | 1 | 0.421 | 1.09 | 1.33 |
| Cu1–Br5 | 2.413 | 1 | 0.416 | 1.09 | 1.33 |
| Cu7–Br5 | 2.414 | 1 | 0.424 | 1.09 | 1.33 |
| Cu9–Br31 | 2.418 | 1 | 0.418 | 1.09 | 1.33 |
| Cu3–Br34 | 2.422 | 1 | 0.407 | 1.09 | 1.33 |
| Cu5–Br9 | 2.424 | 1 | 0.408 | 1.09 | 1.33 |
| Cu3–Br36 | 2.427 | 1 | 0.410 | 1.09 | 1.33 |
| Cu4–Br20 | 2.439 | 1 | 0.396 | 1.10 | 1.34 |
| Cu8–Br1 | 2.439 | 1 | 0.399 | 1.10 | 1.34 |
| Cu9–Br30 | 2.448 | 1 | 0.389 | 1.10 | 1.35 |
| Cu8–Br20 | 2.452 | 1 | 0.391 | 1.10 | 1.35 |
| Cu5–Br16 | 2.459 | 1 | 0.378 | 1.11 | 1.35 |
| Cu7–Br24 | 2.466 | 1 | 0.375 | 1.11 | 1.36 |
| Cu9–Br9 | 2.474 | 1 | 0.371 | 1.09 | 1.39 |
| Cu8–Br24 | 2.480 | 1 | 0.368 | 1.12 | 1.36 |
| Cu1–Br15 | 2.489 | 1 | 0.355 | 1.12 | 1.37 |
| Cu2–Br35 | 2.490 | 1 | 0.357 | 1.10 | 1.39 |
| Cu8–Br18 | 2.493 | 1 | 0.353 | 1.10 | 1.40 |
| Cu5–Br20 | 2.514 | 1 | 0.336 | 1.13 | 1.38 |
| Cu9–Br35 | 2.518 | 1 | 0.339 | 1.11 | 1.41 |
| Cu4–Br25 | 2.527 | 1 | 0.337 | 1.11 | 1.42 |
| Cu7–Br22 | 2.529 | 1 | 0.329 | 1.11 | 1.42 |
| Cu2–Br12 | 2.550 | 1 | 0.316 | 1.15 | 1.40 |
| Cu3–Br17 | 2.652 | 1 | 0.265 | 1.17 | 1.49 |
| Cu4–Br24 | 2.808 | 1 | 0.197 | 1.26 | 1.54 |
| Hg4–Br23 | 2.468 | 1 | 0.582 | 1.23 | 1.23 |
| Hg4–Br8 | 2.469 | 1 | 0.582 | 1.23 | 1.23 |
| Hg3–Br19 | 2.502 | 1 | 0.542 | 1.25 | 1.25 |
| Hg3–Br4 | 2.526 | 1 | 0.521 | 1.24 | 1.29 |
| Hg5–Br12 | 2.528 | 1 | 0.514 | 1.26 | 1.26 |
| Hg2–Br21 | 2.541 | 1 | 0.505 | 1.25 | 1.30 |
| Hg5–Br15 | 2.544 | 1 | 0.497 | 1.25 | 1.30 |
| Hg2–Br6 | 2.578 | 1 | 0.469 | 1.26 | 1.31 |
| Hg6–Br34 | 2.682 | 1 | 0.380 | 1.31 | 1.37 |
| Hg1–Br31 | 2.684 | 1 | 0.377 | 1.32 | 1.37 |
| Hg1–Br26 | 2.702 | 1 | 0.365 | 1.32 | 1.38 |
| Hg6–Br27 | 2.738 | 1 | 0.339 | 1.34 | 1.40 |
| Hg6–Br1 | 2.778 | 1 | 0.321 | 1.36 | 1.42 |
| Hg1–Br5 | 2.784 | 1 | 0.317 | 1.36 | 1.42 |
| Hg6–Br35 | 2.815 | 1 | 0.292 | 1.38 | 1.44 |
| Hg1–Br27 | 2.817 | 1 | 0.291 | 1.38 | 1.44 |
| Hg5–Br14 | 2.834 | 1 | 0.278 | 1.39 | 1.45 |
| Hg5–Br22 | 2.853 | 1 | 0.269 | 1.40 | 1.46 |
| Hg2–Br28 | 2.887 | 1 | 0.251 | 1.41 | 1.47 |
| Hg3–Br18 | 2.959 | 1 | 0.221 | 1.45 | 1.51 |
| Hg3–Br14 | 2.970 | 1 | 0.217 | 1.46 | 1.51 |
| Cu7–Hg1 | 2.667 | 1 | 0.292 | 1.23 | 1.44 |
| Cu8–Hg6 | 2.708 | 1 | 0.266 | 1.25 | 1.46 |
| Cu3–Pd1 | 2.737 | 1 | 0.226 | 1.26 | 1.48 |
| Cu6–Pd2 | 2.901 | 1 | 0.174 | 1.36 | 1.54 |
| Cu4–Cu8 | 2.684 | 1 | 0.198 | 1.34 | 1.34 |
| Ca–Br33 | 2.852 | 1 | 0.182 | 1.28 | 1.57 |
| Ca–Br30 | 2.858 | 1 | 0.185 | 1.26 | 1.60 |
| Ca–Br16 | 2.874 | 1 | 0.174 | 1.26 | 1.61 |
| Ca–Br26 | 2.888 | 1 | 0.172 | 1.27 | 1.62 |
| Ca–Br29 | 2.889 | 1 | 0.169 | 1.30 | 1.59 |
| Ca–Br19 | 2.911 | 1 | 0.165 | 1.28 | 1.63 |
| Na7–Br23 | 2.828 | 1 | 0.100 | 1.13 | 1.70 |
| Na8–Br7 | 2.831 | 1 | 0.096 | 1.13 | 1.70 |
| Na8–Br21 | 2.845 | 1 | 0.093 | 1.14 | 1.71 |
| Na3–Br32 | 2.855 | 1 | 0.091 | 1.14 | 1.71 |
| Na5–Br8 | 2.862 | 1 | 0.093 | 1.12 | 1.75 |
| Na1–Br2 | 2.865 | 1 | 0.089 | 1.15 | 1.72 |
| Na1–Br36 | 2.866 | 1 | 0.090 | 1.12 | 1.75 |
| Na8–Br4 | 2.868 | 1 | 0.088 | 1.15 | 1.72 |
| Na3–Br31 | 2.869 | 1 | 0.091 | 1.12 | 1.75 |
| Na9–Br29 | 2.870 | 1 | 0.088 | 1.15 | 1.72 |
| Na1–Br27 | 2.876 | 1 | 0.090 | 1.12 | 1.75 |
| Na9–Br15 | 2.882 | 1 | 0.084 | 1.15 | 1.73 |
| Na9–Br34 | 2.884 | 1 | 0.086 | 1.12 | 1.76 |
| Na3–Br13 | 2.889 | 1 | 0.084 | 1.13 | 1.76 |
| Na4–Br3 | 2.896 | 1 | 0.084 | 1.13 | 1.77 |
| Na7–Br34 | 2.897 | 1 | 0.082 | 1.16 | 1.74 |
| Na7–Br30 | 2.898 | 1 | 0.082 | 1.16 | 1.74 |
| Na7–Br20 | 2.898 | 1 | 0.082 | 1.16 | 1.74 |
| Na3–Br21 | 2.900 | 1 | 0.081 | 1.16 | 1.74 |
| Na4–Br4 | 2.904 | 1 | 0.081 | 1.16 | 1.74 |
| Na4–Br33 | 2.905 | 1 | 0.081 | 1.16 | 1.74 |
| Na6–Br6 | 2.905 | 1 | 0.081 | 1.13 | 1.77 |
| Na2–Br29 | 2.910 | 1 | 0.079 | 1.16 | 1.75 |
| Na5–Br7 | 2.910 | 1 | 0.081 | 1.13 | 1.78 |
| Na6–Br1 | 2.910 | 1 | 0.081 | 1.13 | 1.78 |
| Na5–Br2 | 2.912 | 1 | 0.081 | 1.14 | 1.78 |
| Na3–Br30 | 2.922 | 1 | 0.078 | 1.14 | 1.78 |
| Na1–Br1 | 2.924 | 1 | 0.079 | 1.14 | 1.78 |
| Na4–Br10 | 2.927 | 1 | 0.077 | 1.14 | 1.79 |
| Na9–Br25 | 2.929 | 1 | 0.077 | 1.14 | 1.79 |
| Na4–Br2 | 2.933 | 1 | 0.079 | 1.14 | 1.79 |
| Na6–Br32 | 2.935 | 1 | 0.077 | 1.14 | 1.79 |
| Na7–Br33 | 2.936 | 1 | 0.076 | 1.15 | 1.79 |
| Na8–Br18 | 2.940 | 1 | 0.076 | 1.15 | 1.79 |
| Na6–Br9 | 2.944 | 1 | 0.073 | 1.15 | 1.80 |
| Na2–Br25 | 2.946 | 1 | 0.075 | 1.15 | 1.80 |
| Na4–Br29 | 2.948 | 1 | 0.074 | 1.15 | 1.80 |
| Na2–Br11 | 2.949 | 1 | 0.076 | 1.15 | 1.80 |
| Na9–Br26 | 2.951 | 1 | 0.072 | 1.15 | 1.80 |
| Na2–Br10 | 2.955 | 1 | 0.073 | 1.15 | 1.80 |
| Na5–Br25 | 2.958 | 1 | 0.072 | 1.15 | 1.80 |
| Na7–Br25 | 2.964 | 1 | 0.071 | 1.16 | 1.81 |
| Na2–Br6 | 2.965 | 1 | 0.073 | 1.16 | 1.81 |
| Na9–Br24 | 2.967 | 1 | 0.070 | 1.16 | 1.81 |
| Na6–Br35 | 2.969 | 1 | 0.070 | 1.16 | 1.81 |
| Na5–Br6 | 2.973 | 1 | 0.068 | 1.16 | 1.81 |
| Na3–Br26 | 2.974 | 1 | 0.069 | 1.16 | 1.81 |
| Na1–Br5 | 2.981 | 1 | 0.066 | 1.16 | 1.82 |
| Na5–Br33 | 2.988 | 1 | 0.065 | 1.17 | 1.82 |
| Na8–Br14 | 2.989 | 1 | 0.067 | 1.17 | 1.82 |
| Na1–Br10 | 3.022 | 1 | 0.062 | 1.18 | 1.84 |
| Na2–Br12 | 3.024 | 1 | 0.061 | 1.18 | 1.84 |
| Na6–Br10 | 3.035 | 1 | 0.062 | 1.18 | 1.85 |
| Na8–Br17 | 3.062 | 1 | 0.056 | 1.19 | 1.87 |
| Na3–Cu9 | 3.445 | 1 | 0.042 | 1.34 | 2.10 |
| Na8–Hg3 | 3.461 | 1 | 0.039 | 1.32 | 2.15 |
| Na7–Ca | 4.018 | 1 | 0.033 | 1.41 | 2.61 |
| Na9–Ca | 4.070 | 1 | 0.034 | 1.42 | 2.65 |

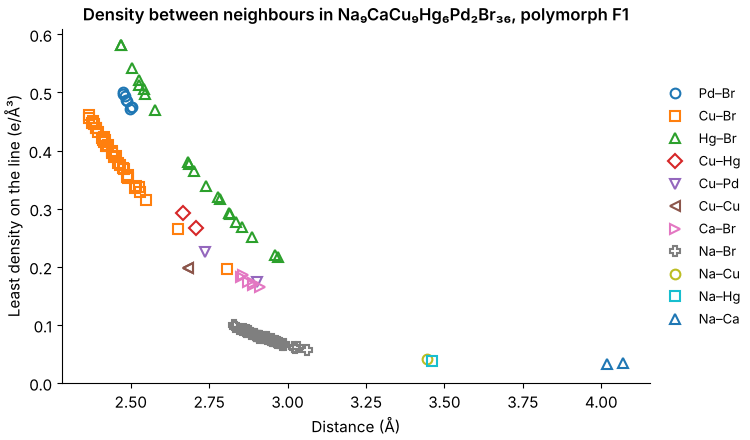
The least electron density on the straight line between each pair of neighbours, against their distance.

This is the density in e/Å³ along the densest contact of each pair of elements, against the share of the way from the first atom to the second.

| Share | Pd–Br, 2.48 Å | Cu–Br, 2.37 Å | Hg–Br, 2.47 Å | Cu–Hg, 2.67 Å | Cu–Pd, 2.74 Å | Cu–Cu, 2.68 Å | Ca–Br, 2.86 Å | Na–Br, 2.83 Å | Na–Cu, 3.44 Å | Na–Hg, 3.46 Å | Na–Ca, 4.07 Å |
| --- | --- | --- | --- | --- | --- | --- | --- | --- | --- | --- | --- |
| 0.15 | 16.1 | 26.4 | 32.6 | 17.9 | 16.9 | 18.1 | 5.69 | 6.36 | 3.08 | 3.02 | 1.47 |
| 0.20 | 9.39 | 10.1 | 13.7 | 5.96 | 5.42 | 5.95 | 3.58 | 2.09 | 0.799 | 0.78 | 0.313 |
| 0.25 | 4.67 | 3.75 | 6.47 | 2.13 | 1.88 | 2.08 | 1.78 | 0.7 | 0.224 | 0.218 | 0.0828 |
| 0.30 | 2.16 | 1.54 | 2.99 | 0.926 | 0.791 | 0.866 | 0.806 | 0.258 | 0.0788 | 0.0753 | 0.039 |
| 0.35 | 1.08 | 0.777 | 1.49 | 0.505 | 0.415 | 0.44 | 0.376 | 0.124 | 0.0453 | 0.0421 | 0.0338 |
| 0.40 | 0.653 | 0.519 | 0.871 | 0.343 | 0.271 | 0.275 | 0.217 | 0.0997 | 0.0422 | 0.0391 | 0.036 |
| 0.45 | 0.514 | 0.461 | 0.637 | 0.294 | 0.228 | 0.213 | 0.185 | 0.124 | 0.0485 | 0.0467 | 0.0392 |
| 0.50 | 0.512 | 0.512 | 0.582 | 0.308 | 0.238 | 0.198 | 0.222 | 0.182 | 0.0601 | 0.0629 | 0.0416 |
| 0.55 | 0.594 | 0.64 | 0.635 | 0.391 | 0.303 | 0.217 | 0.309 | 0.281 | 0.0772 | 0.0937 | 0.0431 |
| 0.60 | 0.753 | 0.841 | 0.773 | 0.602 | 0.467 | 0.281 | 0.456 | 0.439 | 0.106 | 0.155 | 0.0453 |
| 0.65 | 0.994 | 1.13 | 0.995 | 1.08 | 0.848 | 0.448 | 0.689 | 0.686 | 0.16 | 0.287 | 0.0558 |
| 0.70 | 1.35 | 1.56 | 1.34 | 2.2 | 1.75 | 0.863 | 1.03 | 1.04 | 0.277 | 0.612 | 0.104 |
| 0.75 | 2.13 | 2.55 | 2.12 | 4.88 | 3.87 | 2.05 | 1.54 | 1.58 | 0.617 | 1.5 | 0.3 |
| 0.80 | 5.33 | 6.73 | 5.38 | 10.9 | 8.42 | 5.86 | 2.9 | 3.04 | 1.81 | 4.16 | 0.998 |
| 0.85 | 21.8 | 26.7 | 22.1 | 24.9 | 14.9 | 17.9 | 11 | 11.6 | 7.03 | 11.8 | 2.98 |

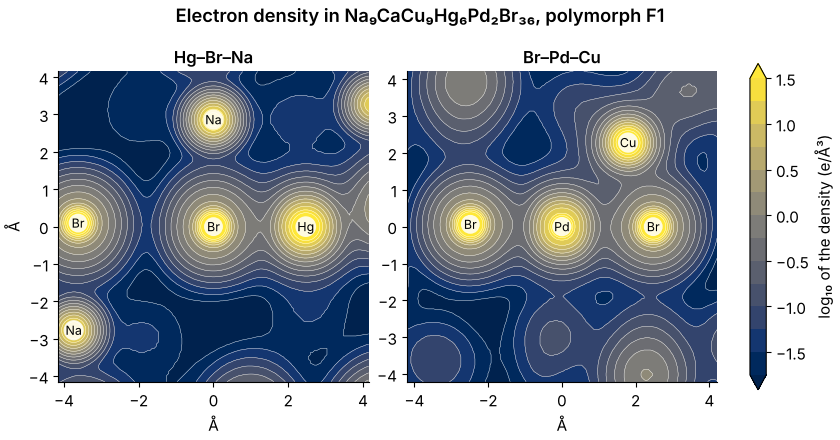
The density of all electrons in planes through Hg–Br–Na and Br–Pd–Cu, with contours a quarter of a decade apart. Atoms within 0.35 Å of a plane are labelled.

The electron localisation function, ELF, is near 1 where electrons pair, 0.5 in a uniform gas, and near 0 between closed shells. It was found from the smooth valence orbitals on a grid of 72×80×90 points, so it is only qualitative near a nucleus, and means nothing inside the cores. These are its values along the same lines.

| Share | Pd–Br | Cu–Br | Hg–Br | Cu–Hg | Cu–Pd | Cu–Cu | Ca–Br | Na–Br | Na–Cu | Na–Hg | Na–Ca |
| --- | --- | --- | --- | --- | --- | --- | --- | --- | --- | --- | --- |
| 0.25 | 0.50 | 0.12 | 0.54 | 0.20 | 0.20 | 0.19 | 0.84 | 0.31 | 0.16 | 0.15 | 0.02 |
| 0.30 | 0.35 | 0.16 | 0.44 | 0.23 | 0.20 | 0.20 | 0.68 | 0.12 | 0.02 | 0.02 | 0.01 |
| 0.35 | 0.21 | 0.14 | 0.33 | 0.22 | 0.16 | 0.17 | 0.29 | 0.03 | 0.01 | 0.01 | 0.02 |
| 0.40 | 0.15 | 0.14 | 0.25 | 0.23 | 0.14 | 0.15 | 0.09 | 0.03 | 0.02 | 0.02 | 0.03 |
| 0.45 | 0.22 | 0.26 | 0.26 | 0.24 | 0.14 | 0.16 | 0.11 | 0.25 | 0.05 | 0.05 | 0.04 |
| 0.50 | 0.42 | 0.51 | 0.40 | 0.23 | 0.16 | 0.17 | 0.37 | 0.63 | 0.08 | 0.08 | 0.04 |
| 0.55 | 0.65 | 0.73 | 0.60 | 0.24 | 0.20 | 0.18 | 0.71 | 0.83 | 0.10 | 0.13 | 0.04 |
| 0.60 | 0.79 | 0.83 | 0.74 | 0.29 | 0.27 | 0.18 | 0.84 | 0.87 | 0.12 | 0.19 | 0.03 |
| 0.65 | 0.83 | 0.87 | 0.79 | 0.36 | 0.37 | 0.18 | 0.88 | 0.90 | 0.14 | 0.24 | 0.02 |
| 0.70 | 0.82 | 0.86 | 0.79 | 0.46 | 0.52 | 0.21 | 0.89 | 0.90 | 0.15 | 0.32 | 0.05 |
| 0.75 | 0.78 | 0.83 | 0.74 | 0.54 | 0.63 | 0.19 | 0.88 | 0.89 | 0.19 | 0.42 | 0.38 |

| Pair | Mean ELF where the density is least |
| --- | --- |
| Pd–Br | 0.27 |
| Cu–Br | 0.22 |
| Hg–Br | 0.27 |
| Cu–Hg | 0.23 |
| Cu–Pd | 0.14 |
| Cu–Cu | 0.17 |
| Ca–Br | 0.09 |
| Na–Br | 0.02 |
| Na–Cu | 0.02 |
| Na–Hg | 0.01 |
| Na–Ca | 0.02 |

Its maxima above 0.6 that lie over 0.45 Å from every nucleus mark bonding pairs, lone pairs, or the closed outer shell of an anion or a cation. One this close to a heavy atom can lie inside its core. In a void with almost no density the function is unreliable. Those over 0.5 Å beyond the nearest atom's covalent radius aren't listed. This is the highest beside each site.

| Nearest site | ELF | Fractional position | Distance (Å) | Next nearest | Its distance (Å) |
| --- | --- | --- | --- | --- | --- |
| Br3 | 0.92 | 0.417 0.812 0.533 | 0.88 | Cu6 | 2.80 |
| Br17 | 0.92 | 0.292 0.025 0.644 | 0.86 | Na8 | 2.23 |
| Br13 | 0.92 | 0.319 0.612 0.711 | 0.88 | Na3 | 2.05 |
| Br36 | 0.92 | 0.556 0.950 0.833 | 0.87 | Cu3 | 2.71 |
| Br19 | 0.92 | 0.806 0.838 0.111 | 0.81 | Hg3 | 2.77 |
| Br28 | 0.92 | 0.625 0.425 0.922 | 0.85 | Cu3 | 2.71 |
| Br8 | 0.92 | 0.042 0.300 0.556 | 0.83 | Hg4 | 2.84 |
| Br12 | 0.91 | 0.986 0.612 0.567 | 0.80 | Hg5 | 2.76 |
| Br23 | 0.91 | 0.806 0.188 0.122 | 0.80 | Hg4 | 2.73 |
| Br15 | 0.91 | 0.806 0.412 0.167 | 0.80 | Hg5 | 2.73 |
| Br4 | 0.91 | 0.000 0.938 0.544 | 0.84 | Hg3 | 2.79 |
| Br20 | 0.91 | 0.375 0.012 0.189 | 0.82 | Na7 | 2.12 |
| Br9 | 0.91 | 0.986 0.712 0.000 | 0.82 | Na6 | 2.23 |
| Br31 | 0.91 | 0.028 0.438 0.800 | 0.86 | Cu9 | 2.76 |
| Br34 | 0.91 | 0.486 0.112 0.044 | 0.85 | Na7 | 2.10 |
| Br21 | 0.91 | 0.333 0.288 0.733 | 0.88 | Hg2 | 2.85 |
| Br35 | 0.91 | 0.069 0.788 0.811 | 0.83 | Na6 | 2.27 |
| Br32 | 0.91 | 0.556 0.650 0.844 | 0.88 | Na3 | 1.99 |
| Br7 | 0.91 | 0.403 0.100 0.511 | 0.86 | Na8 | 2.01 |
| Br2 | 0.91 | 0.819 0.150 0.744 | 0.85 | Na1 | 2.11 |
| Br27 | 0.91 | 0.181 0.162 0.800 | 0.88 | Hg6 | 3.15 |
| Br16 | 0.91 | 0.347 0.700 0.289 | 0.86 | Cu5 | 2.68 |
| Br6 | 0.91 | 0.806 0.425 0.689 | 0.80 | Na5 | 2.54 |
| Br5 | 0.91 | 0.944 0.250 0.978 | 0.83 | Na1 | 2.16 |
| Br11 | 0.91 | 0.528 0.462 0.500 | 0.86 | Na2 | 2.11 |
| Br1 | 0.91 | 0.958 0.038 0.000 | 0.83 | Na1 | 2.28 |
| Br10 | 0.91 | 0.764 0.825 0.622 | 0.86 | Na4 | 2.09 |
| Br14 | 0.91 | 0.194 0.875 0.422 | 0.85 | Na8 | 2.43 |
| Br22 | 0.91 | 0.083 0.388 0.322 | 0.85 | Hg4 | 2.32 |
| Br24 | 0.91 | 0.375 0.350 0.178 | 0.84 | Na9 | 2.14 |
| Br26 | 0.90 | 0.444 0.488 0.956 | 0.83 | Na3 | 2.27 |
| Br18 | 0.90 | 0.167 0.162 0.389 | 0.85 | Na8 | 2.29 |
| Br30 | 0.90 | 0.444 0.812 0.967 | 0.84 | Na3 | 2.67 |
| Br25 | 0.89 | 0.653 0.262 0.289 | 0.88 | Na7 | 2.20 |
| Br29 | 0.89 | 0.736 0.675 0.344 | 0.82 | Hg3 | 2.94 |
| Br33 | 0.89 | 0.736 0.025 0.344 | 0.80 | Hg4 | 2.76 |
| Ca | 0.87 | 0.528 0.688 0.144 | 0.59 | Br26 | 2.30 |
| Pd1 | 0.72 | 0.597 0.075 0.711 | 0.52 | Br36 | 2.15 |
| Pd2 | 0.71 | 0.528 0.712 0.700 | 0.53 | Br32 | 2.11 |
| Hg1 | 0.60 | 0.181 0.412 0.944 | 0.53 | Br31 | 2.16 |
| Hg6 | 0.60 | 0.194 0.075 0.956 | 0.48 | Br27 | 2.26 |
| Hg5 | 0.60 | 0.944 0.575 0.333 | 0.46 | Br15 | 2.09 |
| Hg3 | 0.60 | 0.875 0.875 0.300 | 0.48 | Br19 | 2.11 |

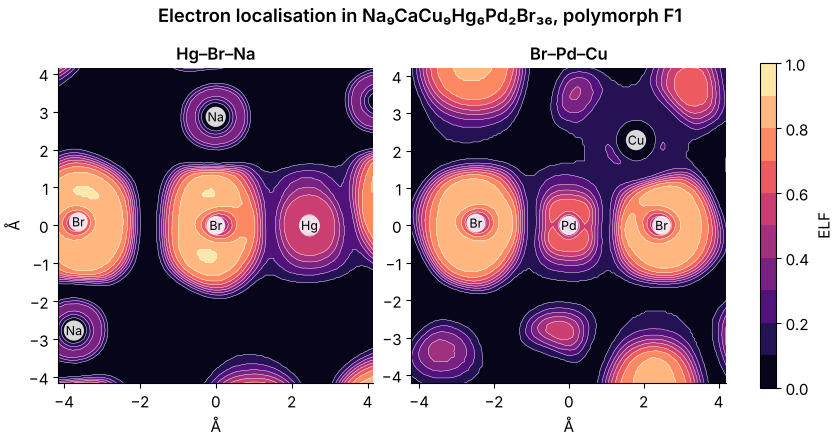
The electron localisation function of the valence electrons in planes through Hg–Br–Na and Br–Pd–Cu. Atoms within 0.35 Å of a plane are labelled, and values inside their cores mean nothing. Any specks or ragged edges where the density is low are numerical noise.

VASP averages an electron's electrostatic energy in the smooth density over a small sphere round each nucleus. Between atoms of one element, a lower energy tends to bind the core electrons more tightly. It isn't a core level, which also feels exchange and correlation, and the true shape of the atom's own shells inside its sphere. So calculated core levels can split by more or less. These are VASP's values in eV, with the atoms in order of atomic number.

```
 average (electrostatic) potential at core
       1 -52.2132       2 -52.3521       3 -52.0915       4 -52.1558       5 -52.1840
       6 -52.4127       7 -52.1077       8 -52.1885       9 -52.2473      10-102.4609
      11 -61.6969      12 -61.9744      13 -61.8152      14 -61.8683      15 -61.5622
      16 -61.7589      17 -62.5056      18 -62.4517      19 -61.4504      20 -68.9716
      21 -68.7261      22 -69.0434      23 -68.8701      24 -69.3376      25 -68.9959
      26 -68.8786      27 -68.6639      28 -69.0657      29 -69.0250      30 -68.9262
      31 -69.0923      32 -69.2080      33 -68.8679      34 -68.9779      35 -68.9064
      36 -69.3265      37 -68.5623      38 -68.9910      39 -69.2311      40 -68.6751
      41 -69.0603      42 -68.6446      43 -69.1839      44 -68.5813      45 -68.9444
      46 -68.7276      47 -68.7952      48 -68.3796      49 -68.5153      50 -68.7534
      51 -68.8636      52 -68.4363      53 -69.0609      54 -69.0246      55 -68.9331
      56-101.0255      57-101.1114      58 -99.3898      59 -99.3485      60 -99.5580
      61 -99.4308      62 -99.4265      63 -99.3816
```

| Site | Energy at the core (eV) | Below the element's mean (eV) | Madelung potential of the Bader charges (V) | Of the nominal charges (V) |
| --- | --- | --- | --- | --- |
| Na1 | -52.213 | 0.00 | -6.65 | -9.14 |
| Na2 | -52.352 | +0.14 | -6.04 | -7.62 |
| Na3 | -52.092 | -0.13 | -6.76 | -9.65 |
| Na4 | -52.156 | -0.06 | -6.31 | -7.98 |
| Na5 | -52.184 | -0.03 | -6.65 | -8.85 |
| Na6 | -52.413 | +0.20 | -6.65 | -9.67 |
| Na7 | -52.108 | -0.11 | -6.31 | -8.24 |
| Na8 | -52.188 | -0.03 | -6.83 | -8.90 |
| Na9 | -52.247 | +0.03 | -5.99 | -7.61 |
| Ca | -102.461 | 0.00 | -9.56 | -12.82 |
| Cu1 | -61.697 | -0.20 | -5.85 | -11.11 |
| Cu2 | -61.974 | +0.08 | -6.35 | -11.81 |
| Cu3 | -61.815 | -0.08 | -5.75 | -9.52 |
| Cu4 | -61.868 | -0.03 | -4.31 | -7.66 |
| Cu5 | -61.562 | -0.34 | -5.72 | -9.70 |
| Cu6 | -61.759 | -0.14 | -5.25 | -8.06 |
| Cu7 | -62.506 | +0.61 | -4.58 | -6.52 |
| Cu8 | -62.452 | +0.55 | -4.54 | -6.47 |
| Cu9 | -61.450 | -0.45 | -5.14 | -9.98 |
| Hg1 | -99.390 | -0.03 | -3.94 | -12.13 |
| Hg2 | -99.349 | -0.07 | -5.61 | -13.99 |
| Hg3 | -99.558 | +0.14 | -4.74 | -12.76 |
| Hg4 | -99.431 | +0.01 | -5.39 | -13.98 |
| Hg5 | -99.427 | 0.00 | -5.30 | -13.58 |
| Hg6 | -99.382 | -0.04 | -4.45 | -12.65 |
| Pd1 | -101.025 | -0.04 | -4.36 | -14.14 |
| Pd2 | -101.111 | +0.04 | -4.30 | -14.18 |
| Br1 | -68.972 | +0.08 | +4.70 | +8.41 |
| Br2 | -68.726 | -0.17 | +4.58 | +8.46 |
| Br3 | -69.043 | +0.15 | +3.76 | +10.70 |
| Br4 | -68.870 | -0.03 | +3.83 | +7.45 |
| Br5 | -69.338 | +0.44 | +4.47 | +9.44 |
| Br6 | -68.996 | +0.10 | +5.01 | +8.03 |
| Br7 | -68.879 | -0.02 | +4.51 | +10.11 |
| Br8 | -68.664 | -0.23 | +2.56 | +6.24 |
| Br9 | -69.066 | +0.17 | +5.26 | +8.58 |
| Br10 | -69.025 | +0.13 | +5.67 | +9.34 |
| Br11 | -68.926 | +0.03 | +5.50 | +10.72 |
| Br12 | -69.092 | +0.20 | +3.43 | +7.41 |
| Br13 | -69.208 | +0.31 | +3.43 | +8.57 |
| Br14 | -68.868 | -0.03 | +4.36 | +9.86 |
| Br15 | -68.978 | +0.08 | +3.98 | +8.83 |
| Br16 | -68.906 | +0.01 | +6.22 | +10.60 |
| Br17 | -69.326 | +0.43 | +3.41 | +8.87 |
| Br18 | -68.562 | -0.33 | +4.67 | +9.75 |
| Br19 | -68.991 | +0.10 | +3.91 | +8.25 |
| Br20 | -69.231 | +0.34 | +5.60 | +10.22 |
| Br21 | -68.675 | -0.22 | +3.66 | +7.01 |
| Br22 | -69.060 | +0.16 | +4.06 | +10.16 |
| Br23 | -68.645 | -0.25 | +2.87 | +6.97 |
| Br24 | -69.184 | +0.29 | +6.10 | +12.09 |
| Br25 | -68.581 | -0.31 | +7.49 | +9.97 |
| Br26 | -68.944 | +0.05 | +6.24 | +9.73 |
| Br27 | -68.728 | -0.17 | +3.44 | +7.71 |
| Br28 | -68.795 | -0.10 | +3.90 | +8.04 |
| Br29 | -68.380 | -0.52 | +8.34 | +10.73 |
| Br30 | -68.515 | -0.38 | +6.99 | +8.61 |
| Br31 | -68.753 | -0.14 | +3.60 | +6.56 |
| Br32 | -68.864 | -0.03 | +4.09 | +8.44 |
| Br33 | -68.436 | -0.46 | +7.97 | +10.36 |
| Br34 | -69.061 | +0.17 | +5.01 | +9.05 |
| Br35 | -69.025 | +0.13 | +4.36 | +7.45 |
| Br36 | -68.933 | +0.04 | +3.37 | +8.83 |

The Madelung potentials are Ewald sums over point charges at the other nuclei. A higher one binds electrons more tightly, but it leaves out the atom's own charge and the shapes of its neighbours, so it need not follow small shifts. Their energy, E = ½ Σ qV, is -1.68 eV per atom with the Bader charges and -5.72 with the nominal ones.

## Elastic constants of Na9CaCu9Hg6Pd2Br36, polymorph F1

The elastic tensor says how hard the crystal is to deform in each way, and so whether it is mechanically stable, how stiff a polycrystal or a film of it would be, and how fast sound travels in it. It is found here by straining the cell a little, relaxing the atoms and reading the stress.

The values are for this polymorph's structure F1-1.

### The set-up

The calculations are in VASP, with the projector augmented-wave method, plane waves up to 600 eV and r²SCAN+rVV10. The cell has 63 atoms, and its k-mesh is 2×2×2, centred on Γ. There is no spin polarisation or spin–orbit coupling. Every distorted cell keeps that mesh and the same Fourier grids, of which the finer is 300×320×360, so that the errors of the grids cancel between cells. VASP calculates one fixed geometry at a time, which is called a point, and a quasi-Newton optimiser outside it moves the atoms between points, with a first guess at the curvatures that it corrects as it goes. The first point of a run starts from rough orbitals in PBE.

These settings move the minimum a little, so the cell was relaxed again, from where an earlier relaxation had ended, and then the atoms alone. The points' volumes were 1704.86, 1670.99, 1704.24, 1703.89, 1704.71, 1704.71, 1704.71, 1704.71, 1704.71, 1704.71, 1704.71, 1704.71, 1704.71, 1704.71, 1704.71 and 1704.71 Å³. The second is a deliberate change, which tests the stress against the energy. A soft crystal's stress depends strongly on where its atoms sit, so the limit on forces is 3 meV/Å, or 6 after eight points. VASP's input for the last of these points was:

```
ENCUT = 600
PREC = Normal
LASPH = True
GGA_COMPAT = False
LMAXMIX = 6
LREAL = False
ISIF = 2
ALGO = Normal
EDIFF = 3.15e-06
NELM = 100
NELMIN = 14
NBANDS = 347
ISMEAR = 0
SIGMA = 0.03
NGXF = 300
NGYF = 320
NGZF = 360
NGX = 80
NGY = 80
NGZ = 90
AMIX = 0.4
AMIX_MAG = 0.6
BMIX_MAG = 0.3
AMIN = 0.1
METAGGA = R2SCAN
LUSE_VDW = True
IVDW_NL = 2
BPARAM = 11.95
CPARAM = 0.0093
```

At the first point the electrons settled in these cycles, whose columns are the step, the energy in eV, its change, the change of the band energy, the number of evaluations, and the residuals of the orbitals and of the density:

```
DAV:   1    -0.997132809245E+03   -0.99713E+03   -0.15249E+01  7845   0.186E+01    0.974E+00
DAV:   2    -0.996700212220E+03    0.43260E+00   -0.80294E+00  7380   0.271E+01    0.878E+00
DAV:   3    -0.996430555563E+03    0.26966E+00   -0.57260E+00  7200   0.125E+01    0.300E+00
DAV:   4    -0.996360632892E+03    0.69923E-01   -0.51346E-01  9375   0.462E+00    0.189E+00
DAV:   5    -0.996359272233E+03    0.13607E-02   -0.19916E-01  9960   0.143E+00    0.126E+00
DAV:   6    -0.996357396342E+03    0.18759E-02   -0.18941E-02  8730   0.106E+00    0.925E-01
DAV:   7    -0.996353542140E+03    0.38542E-02   -0.24223E-02  8910   0.108E+00    0.408E-01
DAV:   8    -0.996352196339E+03    0.13458E-02   -0.12507E-02  9750   0.679E-01    0.214E-01
DAV:   9    -0.996352291771E+03   -0.95432E-04   -0.43310E-03  9330   0.185E-01    0.164E-01
DAV:  10    -0.996352135927E+03    0.15584E-03   -0.61358E-04  9465   0.107E-01    0.101E-01
DAV:  11    -0.996351955457E+03    0.18047E-03   -0.35113E-04  9135   0.104E-01    0.611E-02
DAV:  12    -0.996351872383E+03    0.83074E-04   -0.93011E-05  6990   0.692E-02    0.300E-02
DAV:  13    -0.996351848423E+03    0.23960E-04   -0.67759E-05  7035   0.329E-02    0.156E-02
DAV:  14    -0.996351840219E+03    0.82041E-05   -0.15325E-05  5565   0.203E-02    0.109E-02
DAV:  15    -0.996351838073E+03    0.21464E-05   -0.47969E-06  4275   0.130E-02
```

For each point the next listing has VASP's last cycle, its energy in eV and its stress, and then the largest force. The stress is in kbar, in the order xx, yy, zz, xy, yz, zx, and is positive in compression. Below, stresses are multiplied by −0.1, to be in GPa and positive in tension, and are put in the order xx, yy, zz, yz, xz, xy.

```
point 1
DAV:  15    -0.996351838073E+03    0.21464E-05   -0.47969E-06  4275   0.130E-02
   1 F= -.99635184E+03 E0= -.99635184E+03  d E =-.328854E-16
  in kB      -1.63469    -1.82551    -1.65554    -0.04373    -0.01429    -0.03382
  largest force 30.4 meV/Å
point 2
DAV:  14    -0.996307807889E+03    0.30565E-06   -0.10685E-05  4920   0.182E-02
   1 F= -.99630781E+03 E0= -.99630781E+03  d E =-.244304E-16
  in kB       2.71476     2.47442     2.76292    -0.02255    -0.03879    -0.05990
  largest force 32.3 meV/Å
point 3
DAV:  15    -0.996354064300E+03    0.30749E-05   -0.17342E-05  4995   0.258E-02
   1 F= -.99635406E+03 E0= -.99635406E+03  d E =-.108023E-15
  in kB      -1.63227    -1.59157    -1.62845    -0.01725     0.04968    -0.01102
  largest force 18.4 meV/Å
point 4
DAV:  10    -0.996354232339E+03   -0.58860E-06   -0.22795E-05  7605   0.282E-02
   1 F= -.99635423E+03 E0= -.99635423E+03  d E =-.122097E-15
  in kB      -1.40210    -1.32267    -1.40542     0.00811     0.02465    -0.00572
  largest force 12.6 meV/Å
point 5
DAV:  11    -0.996354073125E+03    0.18193E-05   -0.24384E-05  6420   0.406E-02
   1 F= -.99635407E+03 E0= -.99635407E+03  d E =-.363196E-16
  in kB      -1.64759    -1.61412    -1.63768     0.00742    -0.01308     0.00325
  largest force 10.4 meV/Å
point 6
DAV:   5    -0.996354072092E+03   -0.28900E-07   -0.68896E-07  3240   0.564E-03
   1 F= -.99635407E+03 E0= -.99635407E+03  d E =-.174712E-16
  in kB      -1.62347    -1.58758    -1.61125     0.00696    -0.01199     0.00229
  largest force 11.6 meV/Å
point 7
DAV:  12    -0.996354248789E+03    0.18929E-05   -0.10221E-05  5835   0.150E-02
   1 F= -.99635425E+03 E0= -.99635425E+03  d E =-.234664E-17
  in kB      -1.57442    -1.49776    -1.61077     0.03928     0.03436     0.00577
  largest force 28.7 meV/Å
point 8
DAV:  15    -0.996339912444E+03    0.12282E-05   -0.11025E-05  5700   0.253E-02
   1 F= -.99633991E+03 E0= -.99633991E+03  d E =-.114520E-18
  in kB      -1.47512    -1.13276    -1.87959     0.15456     0.16098     0.02500
  largest force 82.6 meV/Å
point 9
DAV:  14    -0.996353437012E+03    0.60740E-06   -0.14273E-05  6735   0.206E-02
   1 F= -.99635344E+03 E0= -.99635344E+03  d E =-.485672E-19
  in kB      -1.50797    -1.39978    -1.57189     0.07662     0.04687    -0.00841
  largest force 20.6 meV/Å
point 10
DAV:  14    -0.996354289596E+03   -0.20780E-06   -0.83944E-07  3240   0.442E-03
   1 F= -.99635429E+03 E0= -.99635429E+03  d E =-.561527E-20
  in kB      -1.57109    -1.47706    -1.62835     0.05081     0.03415     0.00003
  largest force 8.3 meV/Å
point 11
DAV:  14    -0.996354421041E+03   -0.19674E-07   -0.48804E-07  3240   0.321E-03
   1 F= -.99635442E+03 E0= -.99635442E+03  d E =-.104637E-20
  in kB      -1.56484    -1.47339    -1.64110     0.05038     0.01593    -0.00387
  largest force 12.0 meV/Å
point 12
DAV:  14    -0.996354458951E+03   -0.11991E-07   -0.33911E-07  3240   0.266E-03
   1 F= -.99635446E+03 E0= -.99635446E+03  d E =-.154690E-21
  in kB      -1.57920    -1.48499    -1.62597     0.06475    -0.00619    -0.00177
  largest force 8.4 meV/Å
point 13
DAV:  14    -0.996354540065E+03    0.55152E-08   -0.20682E-07  3240   0.224E-03
   1 F= -.99635454E+03 E0= -.99635454E+03  d E =-.365224E-22
  in kB      -1.57641    -1.48346    -1.60654     0.05494     0.00219    -0.00171
  largest force 5.7 meV/Å
point 14
DAV:  14    -0.996354553729E+03    0.55297E-09   -0.19798E-07  3240   0.216E-03
   1 F= -.99635455E+03 E0= -.99635455E+03  d E =-.190330E-22
  in kB      -1.57564    -1.49211    -1.61687     0.04611     0.00359     0.00191
  largest force 6.5 meV/Å
point 15
DAV:  14    -0.996354581781E+03   -0.17259E-07   -0.94397E-08  3240   0.133E-03
   1 F= -.99635458E+03 E0= -.99635458E+03  d E =-.130454E-22
  in kB      -1.57830    -1.49305    -1.60901     0.04824     0.00561    -0.00034
  largest force 5.9 meV/Å
point 16
DAV:  14    -0.996354581781E+03   -0.34925E-09   -0.36790E-09  3240   0.249E-04
   1 F= -.99635458E+03 E0= -.99635458E+03  d E =-.915842E-23
  in kB      -1.57773    -1.49244    -1.60841     0.04821     0.00571    -0.00018
  largest force 3.5 meV/Å
```

The last point's cell, and its atoms' positions in Å and forces in eV/Å, follow. The atoms are in the order 9 Na, 1 Ca, 9 Cu, 36 Br, 2 Pd and 6 Hg.

```
  volume of cell :     1704.71
      direct lattice vectors                 reciprocal lattice vectors
    11.905470696 -0.009091062  0.000266418     0.084017716  0.030878509  0.038523010
    -4.227014565 11.495598356  0.004599029     0.000065567  0.086998455  0.038672967
    -3.677530444 -5.534655978 12.456960926    -0.000001821 -0.000032780  0.080261300

 POSITION                                       TOTAL-FORCE (eV/Angst)
 -----------------------------------------------------------------------------------
      7.04946     -3.93021     10.57498        -0.000460     -0.000315      0.000117
      4.25874      3.67510      6.32525         0.000798      0.001139     -0.000277
     -1.03061      1.92175     10.49484         0.000320     -0.000523     -0.000021
      2.84048      7.53053      6.36898        -0.001526      0.000422      0.001681
      5.86868     -0.14902      6.43738        -0.000161     -0.000307      0.000145
      4.38507      3.67699     10.59247         0.000273      0.001057     -0.000358
      5.72174     -0.22077      2.12970         0.000410      0.001690      0.000171
      0.48967     -1.79905      6.44133        -0.000920     -0.000520      0.002215
      4.36457      3.71571      2.26304         0.000125      0.000332     -0.000118
      2.76174      7.46343      2.26061        -0.000051      0.000067     -0.000112
      8.46117      5.37951      0.18865         0.000045      0.000133     -0.000033
     -3.12951      5.39866      8.68304         0.000097     -0.000015     -0.000098
      2.47079     -2.87367     10.91056        -0.000062      0.000193      0.000028
      2.76665      0.92178      4.09890        -0.000003     -0.000098     -0.000241
     -1.83374      7.98546      2.58544        -0.000108      0.000030      0.000141
      0.11922      3.77615      5.77507        -0.000116      0.000005     -0.000194
     -0.34906      4.19479      2.09093         0.000022     -0.000154     -0.000190
      1.05180      0.25115      2.14538         0.000220      0.000020     -0.000450
     -4.15623      2.70638     11.75958         0.000084      0.000120     -0.000132
      7.43957     11.22151      0.15195        -0.000094      0.000175     -0.000018
      6.12454     -2.18953      8.49757        -0.000342      0.000069      0.000011
      0.35304      6.05129      6.43295        -0.000325      0.000020     -0.000117
      5.58354      8.44751      6.58775        -0.000220     -0.000092      0.000183
     10.11831      3.62838      0.22814        -0.000040      0.000080     -0.000300
      4.79869      1.72257      8.48771        -0.000040      0.000117      0.000009
      3.29853     -1.49221      6.60912        -0.000122     -0.000028     -0.000126
      8.53923      0.85709      6.60713        -0.000422     -0.000022     -0.000179
     -2.65001      7.66139      0.32436        -0.000091      0.000072     -0.000341
      3.28087      5.49876      8.43179        -0.000075      0.000234     -0.000171
      1.78888      2.11122      5.95436         0.000107     -0.000123     -0.000326
     -4.85550      4.65688      6.96814         0.000248     -0.000178      0.000179
     -1.39879      3.79743      8.32965         0.000264     -0.000040     -0.000208
     -3.18324      7.51156      4.48559         0.000218     -0.000096     -0.000231
      7.08790      4.65536      2.12816         0.000409     -0.000366      0.000142
      0.10348      6.47772      2.71955         0.000013      0.000213     -0.000117
      1.39406     -3.72562      8.64968        -0.000128     -0.000090     -0.000302
     -0.42788     -0.36316      4.04984        -0.000122     -0.000091     -0.000069
      5.48521      8.27997      1.63618         0.000059      0.000237      0.000014
      3.01858     -1.08617      2.72327         0.000206      0.000076     -0.000043
      0.00089     -0.05242      8.63254         0.000207     -0.000293      0.000032
     -1.61635      3.47944      4.15673         0.000033      0.000038     -0.000065
      8.35287      0.72618      1.70648        -0.000008      0.000124      0.000125
      1.57973      2.67213      2.30548         0.000073      0.000008     -0.000200
      5.14565      1.74358      4.27956         0.000151     -0.000050     -0.000033
      3.25850      5.50650      0.19437         0.000070      0.000004     -0.000023
     -2.17936     -2.87671     10.38560        -0.000027      0.000059     -0.000222
      2.96207     -0.56939     11.14407         0.000133     -0.000080     -0.000409
      3.82476      5.69165      4.27506        -0.000305      0.000255     -0.000051
      1.61861      9.10767      0.21949         0.000079      0.000117     -0.000229
     -3.69091      0.88621     10.23186         0.000183      0.000061     -0.000288
      1.49735      3.23589     10.35607        -0.000042      0.000010      0.000072
      2.45983      9.48071      4.25319        -0.000063      0.000113     -0.000131
      4.77734      1.73345      0.21633        -0.000051      0.000219     -0.000157
     -4.76350      4.77617     10.45822        -0.000033      0.000051     -0.000169
      4.23869     -4.48399     10.48511         0.000169     -0.000124      0.000021
      3.78780     -3.01166      8.51489         0.002336      0.000866      0.000446
      0.92422      4.66912      8.40941        -0.001980      0.001608      0.002337
     -2.95012     -0.83062     12.15927         0.000447      0.000336      0.000616
      2.41096      0.75790      8.64392         0.000405     -0.000077     -0.000788
      5.93759      8.47336      4.08820         0.001036     -0.002797     -0.000405
      8.71759      0.78202      4.14626         0.001009     -0.001400      0.000194
      7.81339      4.82355      4.56302        -0.002226     -0.002607     -0.000842
     -1.38138     -4.72395     12.24036        -0.000085      0.000117     -0.000097
 -----------------------------------------------------------------------------------
    total drift:                               -0.004965     -0.004011     -0.015040
```

This is the unstrained structure of polymorph F1. Reduced by its symmetry, with the conventional cell in Å and degrees and one atom of each site, it is:

```
P1; a 11.905, b 12.248, c 14.119, α 106.1, β 105.1, γ 110.2
Na 0.878 0.068 0.849
Na 0.715 0.565 0.508
Na 0.377 0.573 0.842
Na 0.717 0.902 0.511
Na 0.736 0.236 0.517
Na 0.890 0.730 0.850
Na 0.556 0.064 0.171
Na 0.234 0.093 0.517
Na 0.569 0.411 0.182
Ca 0.550 0.737 0.181
Cu 0.884 0.476 0.015
Cu 0.238 0.805 0.697
Cu 0.539 0.172 0.876
Cu 0.419 0.239 0.329
Cu 0.192 0.795 0.207
Cu 0.349 0.552 0.463
Cu 0.181 0.446 0.168
Cu 0.179 0.105 0.172
Cu 0.187 0.690 0.944
Hg 0.195 0.398 0.976
Hg 0.559 0.400 0.694
Hg 0.918 0.896 0.328
Hg 0.916 0.229 0.333
Hg 0.981 0.597 0.366
Hg 0.210 0.062 0.983
Pd 0.553 0.068 0.684
Pd 0.546 0.731 0.675
Br 0.977 0.983 0.012
Br 0.774 0.139 0.682
Br 0.464 0.775 0.516
Br 0.984 0.990 0.528
Br 0.971 0.325 0.018
Br 0.783 0.478 0.681
Br 0.486 0.126 0.530
Br 0.998 0.331 0.530
Br 0.026 0.679 0.026
Br 0.770 0.805 0.677
Br 0.445 0.414 0.478
Br 0.004 0.674 0.559
Br 0.321 0.652 0.668
Br 0.137 0.827 0.360
Br 0.821 0.488 0.171
Br 0.313 0.669 0.218
Br 0.335 0.010 0.694
Br 0.109 0.125 0.325
Br 0.780 0.784 0.131
Br 0.325 0.011 0.219
Br 0.331 0.329 0.693
Br 0.132 0.463 0.334
Br 0.790 0.130 0.137
Br 0.304 0.322 0.185
Br 0.651 0.318 0.343
Br 0.451 0.487 0.015
Br 0.128 0.151 0.834
Br 0.661 0.382 0.894
Br 0.662 0.661 0.343
Br 0.426 0.801 0.017
Br 0.111 0.473 0.821
Br 0.625 0.682 0.831
Br 0.663 0.989 0.341
Br 0.463 0.159 0.017
Br 0.150 0.820 0.839
Br 0.622 0.016 0.842
Na has 6 Br at 2.83–3.07 Å; Ca has 6 Br at 2.85–2.91 Å; Cu has 3 or 4 Br at 2.36–2.77 Å; Hg has 2 to 5 Br at 2.47–3.22 Å; Pd has 4 Br at 2.48–2.50 Å.
```

Tensors and directions refer to the frame that has x along a and y in the plane of a and b. In it the conventional cell's vectors, in Å, are:

```
a = 11.9055 -0.0091 0.0003
b = -4.2270 11.4956 0.0046
c = -3.6775 -5.5347 12.4570
```

### The strained cells

Hooke's law in Voigt's notation is σ = C ε, where the indices 1 to 6 stand for xx, yy, zz, yz, xz and xy, and a shear is the engineering strain, twice the tensor's entry. The symmetry of this cell leaves 21 independent constants. Each strain gives six stresses, and 6 strains fix them all. Each is taken with both signs, and half the difference of the two stresses is used, which cancels the stress at rest and the term of second order. In each run the first point has the atoms carried along by the strain, and the later ones relax them at a fixed cell. The last geometry is calculated again, from its own orbitals, since the stress settles later than the energy. The forces' change between such repeats is their noise, and can take them a little over the limit.

Strain 1 is ε₁ = 1%.

```
point 1
DAV:  25    -0.996318684566E+03    0.21200E-05   -0.28719E-05  6525   0.178E-02
   1 F= -.99631868E+03 E0= -.99631868E+03  d E =-.186483E-20
  in kB      -7.98345    -3.81423    -4.37752    -0.42751     0.06227     0.00323
  largest force 146.2 meV/Å
point 2
DAV:  12    -0.996335957499E+03    0.84151E-06   -0.10816E-05  5040   0.194E-02
   1 F= -.99633596E+03 E0= -.99633596E+03  d E =-.285349E-21
  in kB      -4.57160    -2.97069    -3.17619    -0.09192    -0.00069     0.05931
  largest force 18.8 meV/Å
point 3
DAV:  10    -0.996336612392E+03    0.24019E-06   -0.23618E-05  7125   0.265E-02
   1 F= -.99633661E+03 E0= -.99633661E+03  d E =-.520090E-23
  in kB      -4.75543    -3.03380    -3.11488    -0.14018     0.05288     0.03238
  largest force 18.6 meV/Å
point 4
DAV:  13    -0.996336309812E+03    0.83633E-06   -0.12449E-05  5610   0.138E-02
   1 F= -.99633631E+03 E0= -.99633631E+03  d E =-.403440E-23
  in kB      -4.73488    -2.88263    -2.98584    -0.20478     0.09524    -0.01147
  largest force 15.1 meV/Å
point 5
DAV:  18    -0.996336308634E+03    0.65408E-06   -0.83968E-07  3600   0.464E-03
   1 F= -.99633631E+03 E0= -.99633631E+03  d E =-.990632E-17
  in kB      -4.73851    -2.88837    -2.98882    -0.20390     0.09624    -0.01145
  largest force 15.3 meV/Å
point 6
DAV:  11    -0.996336557096E+03    0.14203E-05   -0.23049E-05  6120   0.334E-02
   1 F= -.99633656E+03 E0= -.99633656E+03  d E =-.369956E-20
  in kB      -4.60049    -2.91259    -3.06029    -0.17471     0.03540     0.00405
  largest force 16.3 meV/Å
point 7
DAV:  11    -0.996336386050E+03    0.55012E-06   -0.31200E-05  6795   0.314E-02
   1 F= -.99633639E+03 E0= -.99633639E+03  d E =-.769951E-23
  in kB      -4.59474    -2.91743    -3.00058    -0.17940     0.03293     0.01523
  largest force 16.4 meV/Å
point 8
DAV:  12    -0.996335915456E+03   -0.38701E-06   -0.58105E-06  4890   0.941E-03
   1 F= -.99633592E+03 E0= -.99633592E+03  d E =-.778039E-25
  in kB      -4.75388    -3.01395    -3.07967    -0.20216     0.04504     0.02363
  largest force 12.5 meV/Å
point 9
DAV:  14    -0.996336630032E+03   -0.15780E-06   -0.15287E-06  3615   0.487E-03
   1 F= -.99633663E+03 E0= -.99633663E+03  d E =-.146841E-24
  in kB      -4.72944    -2.98792    -3.04199    -0.19020     0.04923     0.01278
  largest force 8.3 meV/Å
point 10
DAV:  14    -0.996336707660E+03   -0.66939E-09   -0.66075E-07  3240   0.363E-03
   1 F= -.99633671E+03 E0= -.99633671E+03  d E =-.504984E-24
  in kB      -4.74679    -2.95127    -3.02886    -0.18943     0.07028     0.00116
  largest force 11.7 meV/Å
point 11
DAV:  14    -0.996336799892E+03   -0.38897E-07   -0.32034E-07  3240   0.226E-03
   1 F= -.99633680E+03 E0= -.99633680E+03  d E =-.484239E-24
  in kB      -4.71455    -2.96413    -3.05016    -0.18239     0.05522     0.00929
  largest force 7.6 meV/Å
point 12
DAV:  17    -0.996336797373E+03   -0.69512E-06   -0.39441E-06  4185   0.151E-02
   1 F= -.99633680E+03 E0= -.99633680E+03  d E =-.709602E-17
  in kB      -4.72777    -2.97676    -3.06395    -0.18231     0.05565     0.00944
  largest force 4.7 meV/Å
point 13
DAV:   9    -0.996336856919E+03    0.30938E-05   -0.20458E-05  6705   0.201E-02
   1 F= -.99633686E+03 E0= -.99633686E+03  d E =-.527210E-20
  in kB      -4.67555    -2.91722    -3.00925    -0.16633     0.06073     0.00634
  largest force 13.4 meV/Å
point 14
DAV:  14    -0.996330749944E+03    0.10311E-06   -0.17610E-05  5880   0.281E-02
   1 F= -.99633075E+03 E0= -.99633075E+03  d E =-.367619E-22
  in kB      -4.53149    -2.63473    -3.04720    -0.06833     0.08380    -0.02301
  largest force 36.0 meV/Å
point 15
DAV:  14    -0.996336615101E+03    0.27337E-05   -0.17423E-05  7050   0.230E-02
   1 F= -.99633662E+03 E0= -.99633662E+03  d E =-.105690E-23
  in kB      -4.64770    -2.87044    -2.98592    -0.14468     0.06605     0.00140
  largest force 18.0 meV/Å
point 16
DAV:  14    -0.996336859633E+03   -0.22432E-06   -0.72785E-07  3240   0.437E-03
   1 F= -.99633686E+03 E0= -.99633686E+03  d E =-.266353E-24
  in kB      -4.64689    -2.88744    -3.00023    -0.16261     0.05957     0.00520
  largest force 6.2 meV/Å
point 17
DAV:  14    -0.996336818416E+03    0.40120E-07   -0.28793E-07  3240   0.249E-03
   1 F= -.99633682E+03 E0= -.99633682E+03  d E =-.315336E-24
  in kB      -4.65023    -2.88064    -3.00804    -0.16111     0.06304    -0.00131
  largest force 8.5 meV/Å
point 18
DAV:  14    -0.996336870307E+03   -0.40192E-07   -0.29952E-07  3240   0.232E-03
   1 F= -.99633687E+03 E0= -.99633687E+03  d E =-.230846E-24
  in kB      -4.65613    -2.89342    -3.01467    -0.16246     0.06273     0.00090
  largest force 4.2 meV/Å
point 19
DAV:  14    -0.996336861030E+03   -0.58601E-07   -0.37519E-07  3240   0.290E-03
   1 F= -.99633686E+03 E0= -.99633686E+03  d E =-.302530E-24
  in kB      -4.65210    -2.89637    -3.02136    -0.17060     0.06256     0.00137
  largest force 5.3 meV/Å
point 20
DAV:  14    -0.996336865335E+03   -0.31985E-07   -0.15398E-07  3240   0.162E-03
   1 F= -.99633687E+03 E0= -.99633687E+03  d E =-.266935E-24
  in kB      -4.66275    -2.89090    -3.01620    -0.16500     0.06521     0.00263
  largest force 7.3 meV/Å
point 21
DAV:  14    -0.996336878845E+03   -0.40745E-08   -0.36787E-07  3240   0.275E-03
   1 F= -.99633688E+03 E0= -.99633688E+03  d E =-.234704E-24
  in kB      -4.66133    -2.89576    -3.01603    -0.16240     0.06356    -0.00210
  largest force 4.3 meV/Å
point 22
DAV:  14    -0.996336878869E+03   -0.26630E-08   -0.71564E-09  3240   0.376E-04
   1 F= -.99633688E+03 E0= -.99633688E+03  d E =-.237123E-24
  in kB      -4.66460    -2.89918    -3.01921    -0.16234     0.06352    -0.00200
  largest force 2.6 meV/Å
```

The last point's cell, positions and forces are:

```
  volume of cell :     1721.76
      direct lattice vectors                 reciprocal lattice vectors
    12.024525400 -0.009091100  0.000266400     0.083185858  0.030878509  0.038523010
    -4.269284700 11.495598400  0.004599000     0.000064918  0.086998455  0.038672968
    -3.714305700 -5.534656000 12.456960900    -0.000001803 -0.000032779  0.080261300

 POSITION                                       TOTAL-FORCE (eV/Angst)
 -----------------------------------------------------------------------------------
      7.10134     -3.93289     10.58467         0.000133      0.000566      0.000515
      4.31940      3.67858      6.32388        -0.000235      0.000226      0.000086
     -1.04310      1.92408     10.49231        -0.000344     -0.001119     -0.001416
      2.87651      7.53343      6.36881        -0.000215      0.000322      0.000573
      5.91478     -0.14538      6.44040         0.000011      0.000188     -0.000236
      4.41239      3.67752     10.60396        -0.000649      0.000704      0.000190
      5.77228     -0.21548      2.12525        -0.000235      0.001915     -0.000500
      0.49738     -1.80064      6.43905         0.001145     -0.001705     -0.001504
      4.42512      3.72760      2.25201        -0.000065      0.000059      0.000169
      2.77506      7.46281      2.26107         0.000067      0.000032      0.000091
      8.53178      5.36635      0.21090        -0.000088      0.000096      0.000135
     -3.16701      5.39420      8.69812        -0.000022      0.000050      0.000149
      2.49114     -2.87251     10.91571         0.000027      0.000125     -0.000171
      2.79905      0.92937      4.09160         0.000079      0.000074      0.000143
     -1.83656      7.98598      2.57078        -0.000032      0.000129      0.000142
      0.17368      3.78952      5.73836        -0.000046     -0.000081     -0.000051
     -0.33924      4.19157      2.08956         0.000164      0.000094      0.000001
      1.06765      0.25641      2.14891        -0.000096      0.000159      0.000044
     -4.20665      2.70932     11.75862        -0.000006      0.000136      0.000061
      7.52317     11.22472      0.15883        -0.000088      0.000276     -0.000016
      6.16123     -2.19689      8.49547         0.000148     -0.000045     -0.000261
      0.36553      6.05209      6.43267         0.000179     -0.000171      0.000330
      5.65119      8.43899      6.56942        -0.000010     -0.000474      0.000322
     10.22359      3.64145      0.23819         0.000080     -0.000128      0.000101
      4.82586      1.72106      8.49685        -0.000096      0.000350     -0.000091
      3.32338     -1.48925      6.61719         0.000066      0.000151      0.000206
      8.61185      0.84450      6.59786         0.000211      0.000231      0.000255
     -2.66932      7.64851      0.31583        -0.000068      0.000224      0.000205
      3.28904      5.49133      8.43047        -0.000150      0.000087      0.000046
      1.82614      2.11674      5.94986         0.000047      0.000150      0.000204
     -4.88050      4.65256      6.96756        -0.000326     -0.000129      0.000332
     -1.40794      3.81897      8.34698        -0.000208      0.000069      0.000077
     -3.21621      7.52209      4.45909         0.000072      0.000468      0.000338
      7.17440      4.64084      2.15504         0.000002      0.000046      0.000007
      0.10325      6.48234      2.71709         0.000133      0.000109      0.000301
      1.42271     -3.72714      8.65390        -0.000060     -0.000092      0.000109
     -0.43370     -0.36332      4.04123         0.000046      0.000420      0.000343
      5.51416      8.26703      1.63017         0.000232     -0.000215     -0.000284
      3.04302     -1.07754      2.71447        -0.000082      0.000045      0.000096
      0.02265     -0.04732      8.63179         0.000157      0.000024     -0.000015
     -1.60072      3.46612      4.16227        -0.000119      0.000266      0.000064
      8.42746      0.71549      1.70416         0.000095      0.000236     -0.000063
      1.60045      2.67963      2.29897         0.000043      0.000161      0.000210
      5.18323      1.74049      4.27463        -0.000015      0.000249      0.000224
      3.26829      5.50632      0.19149         0.000103      0.000008      0.000090
     -2.23006     -2.88218     10.39003         0.000197     -0.000091     -0.000031
      2.98830     -0.56796     11.16392         0.000022      0.000204      0.000220
      3.84596      5.69034      4.27010        -0.000182     -0.000175      0.000244
      1.61418      9.10254      0.22154         0.000211      0.000242     -0.000006
     -3.71493      0.89292     10.23162        -0.000201     -0.000063      0.000008
      1.50130      3.23616     10.35479         0.000036      0.000124     -0.000023
      2.47837      9.48291      4.25268        -0.000220     -0.000005      0.000191
      4.80882      1.73564      0.20629         0.000024      0.000201     -0.000152
     -4.82182      4.77767     10.46336        -0.000043      0.000220     -0.000190
      4.27427     -4.46999     10.49524         0.000174     -0.000335     -0.000117
      3.81937     -3.01039      8.52014         0.000433     -0.000358     -0.001188
      0.92549      4.67303      8.41236        -0.000528     -0.000952     -0.001279
     -2.98785     -0.82807     12.15903         0.000278     -0.000361      0.000260
      2.43626      0.75492      8.65608         0.000032      0.000024     -0.000080
      6.00556      8.46668      4.07201         0.000254     -0.001337      0.000274
      8.80599      0.76065      4.14023         0.000752     -0.000701      0.000006
      7.97616      4.81859      4.57738        -0.001420     -0.001068     -0.000184
     -1.39936     -4.71972     12.24229         0.000195      0.000145      0.000498
 -----------------------------------------------------------------------------------
    total drift:                               -0.008950     -0.016558     -0.014048
```

Strain 1 reversed is ε₁ = −1%.

```
point 1
DAV:  13    -0.996317818539E+03    0.30137E-05   -0.10447E-05  5190   0.189E-02
   1 F= -.99631782E+03 E0= -.99631782E+03  d E =-.241244E-14
  in kB       5.40904     0.88048     1.24260     0.66487    -0.06820    -0.00163
  largest force 164.7 meV/Å
point 2
DAV:  12    -0.996336082747E+03   -0.18204E-07   -0.19866E-05  6780   0.189E-02
   1 F= -.99633608E+03 E0= -.99633608E+03  d E =-.839297E-14
  in kB       1.62679    -0.05801    -0.13829     0.17773     0.01808    -0.05304
  largest force 16.0 meV/Å
point 3
DAV:  12    -0.996336433932E+03    0.13150E-05   -0.12754E-05  5985   0.211E-02
   1 F= -.99633643E+03 E0= -.99633643E+03  d E =-.158205E-16
  in kB       1.55030    -0.14493    -0.15646     0.18721    -0.04350    -0.06234
  largest force 17.9 meV/Å
point 4
DAV:  11    -0.996336620691E+03   -0.76415E-06   -0.29323E-05  7860   0.360E-02
   1 F= -.99633662E+03 E0= -.99633662E+03  d E =-.543624E-18
  in kB       1.68135    -0.06109    -0.08382     0.22246    -0.06804    -0.02601
  largest force 23.5 meV/Å
point 5
DAV:  17    -0.996331400396E+03   -0.91719E-06   -0.74423E-06  4800   0.100E-02
   1 F= -.99633140E+03 E0= -.99633140E+03  d E =-.585382E-20
  in kB       1.69600    -0.11671    -0.18353     0.33364    -0.07742     0.10068
  largest force 45.9 meV/Å
point 6
DAV:  14    -0.996336354428E+03    0.17135E-05   -0.28474E-06  4440   0.803E-03
   1 F= -.99633635E+03 E0= -.99633635E+03  d E =-.257991E-18
  in kB       1.73115    -0.03368    -0.03867     0.30385    -0.04043     0.03221
  largest force 53.9 meV/Å
point 7
DAV:  14    -0.996336858927E+03    0.23810E-06   -0.15699E-06  3300   0.755E-03
   1 F= -.99633686E+03 E0= -.99633686E+03  d E =-.192298E-18
  in kB       1.71095    -0.08080    -0.07207     0.25032    -0.05653    -0.01299
  largest force 13.0 meV/Å
point 8
DAV:  14    -0.996337016288E+03   -0.12456E-07   -0.33272E-07  3240   0.252E-03
   1 F= -.99633702E+03 E0= -.99633702E+03  d E =-.316439E-18
  in kB       1.75452    -0.04992    -0.03701     0.27265    -0.04426    -0.00930
  largest force 10.9 meV/Å
point 9
DAV:  16    -0.996337016183E+03    0.15957E-05   -0.19997E-06  3600   0.728E-03
   1 F= -.99633702E+03 E0= -.99633702E+03  d E =-.204448E-11
  in kB       1.74938    -0.05511    -0.04252     0.27288    -0.04447    -0.00978
  largest force 12.7 meV/Å
point 10
DAV:  12    -0.996337292535E+03    0.13758E-05   -0.43928E-06  4665   0.123E-02
   1 F= -.99633729E+03 E0= -.99633729E+03  d E =-.410920E-15
  in kB       1.75522    -0.02923    -0.07617     0.24559    -0.04567    -0.02136
  largest force 8.7 meV/Å
point 11
DAV:  12    -0.996337043255E+03    0.86284E-06   -0.52822E-06  4710   0.127E-02
   1 F= -.99633704E+03 E0= -.99633704E+03  d E =-.138124E-16
  in kB       1.69734    -0.06518    -0.14335     0.23672    -0.04004    -0.03033
  largest force 11.4 meV/Å
point 12
DAV:  12    -0.996337350723E+03    0.31021E-05   -0.88997E-06  6105   0.195E-02
   1 F= -.99633735E+03 E0= -.99633735E+03  d E =-.170750E-17
  in kB       1.69971    -0.07699    -0.12393     0.24900    -0.03879    -0.02248
  largest force 48.7 meV/Å
point 13
DAV:  14    -0.996336500949E+03   -0.88156E-07   -0.13098E-06  3465   0.486E-03
   1 F= -.99633650E+03 E0= -.99633650E+03  d E =-.290878E-17
  in kB       1.69060    -0.05002    -0.10991     0.26244    -0.03065    -0.00017
  largest force 27.8 meV/Å
point 14
DAV:  14    -0.996337353172E+03   -0.35652E-07   -0.58349E-07  3240   0.394E-03
   1 F= -.99633735E+03 E0= -.99633735E+03  d E =-.156683E-17
  in kB       1.74491    -0.03431    -0.07935     0.25064    -0.03760    -0.02205
  largest force 9.2 meV/Å
point 15
DAV:  16    -0.996337356119E+03    0.23128E-05   -0.19673E-06  3600   0.722E-03
   1 F= -.99633736E+03 E0= -.99633736E+03  d E =-.671275E-12
  in kB       1.71003    -0.06811    -0.11318     0.25029    -0.03633    -0.02315
  largest force 6.4 meV/Å
point 16
DAV:  14    -0.996337334960E+03   -0.77518E-07   -0.50948E-07  3240   0.380E-03
   1 F= -.99633733E+03 E0= -.99633733E+03  d E =-.972292E-14
  in kB       1.72779    -0.05755    -0.08431     0.24791    -0.04482    -0.02063
  largest force 6.4 meV/Å
point 17
DAV:  14    -0.996337312755E+03   -0.52663E-07   -0.41682E-07  3240   0.280E-03
   1 F= -.99633731E+03 E0= -.99633731E+03  d E =-.353601E-15
  in kB       1.73730    -0.03810    -0.06858     0.23803    -0.04292    -0.02331
  largest force 7.6 meV/Å
point 18
DAV:  14    -0.996337347325E+03    0.38708E-08   -0.61087E-07  3240   0.349E-03
   1 F= -.99633735E+03 E0= -.99633735E+03  d E =-.195134E-16
  in kB       1.73775    -0.03739    -0.08959     0.24884    -0.04059    -0.01823
  largest force 14.1 meV/Å
point 19
DAV:  14    -0.996337151465E+03    0.24302E-07   -0.55619E-07  3240   0.335E-03
   1 F= -.99633715E+03 E0= -.99633715E+03  d E =-.336032E-17
  in kB       1.74465    -0.06315    -0.12822     0.25912    -0.03642    -0.01484
  largest force 21.3 meV/Å
point 20
DAV:  14    -0.996337362978E+03   -0.56811E-07   -0.48886E-07  3240   0.312E-03
   1 F= -.99633736E+03 E0= -.99633736E+03  d E =-.127047E-17
  in kB       1.73561    -0.04217    -0.09102     0.24764    -0.03899    -0.01944
  largest force 12.8 meV/Å
point 21
DAV:  14    -0.996337338366E+03   -0.45475E-07   -0.22799E-07  3240   0.227E-03
   1 F= -.99633734E+03 E0= -.99633734E+03  d E =-.107404E-17
  in kB       1.73305    -0.05993    -0.09710     0.23899    -0.04508    -0.01868
  largest force 5.2 meV/Å
point 22
DAV:  14    -0.996337338394E+03   -0.20809E-08   -0.44988E-09  3240   0.267E-04
   1 F= -.99633734E+03 E0= -.99633734E+03  d E =-.107378E-17
  in kB       1.73538    -0.05743    -0.09483     0.23906    -0.04509    -0.01870
  largest force 4.5 meV/Å
```

The last point's cell, positions and forces are:

```
  volume of cell :     1687.66
      direct lattice vectors                 reciprocal lattice vectors
    11.786416000 -0.009091100  0.000266400     0.084866380  0.030878510  0.038523010
    -4.184744500 11.495598400  0.004599000     0.000066230  0.086998455  0.038672968
    -3.640755100 -5.534656000 12.456960900    -0.000001839 -0.000032779  0.080261300

 POSITION                                       TOTAL-FORCE (eV/Angst)
 -----------------------------------------------------------------------------------
      6.99190     -3.93484     10.56202         0.000648      0.000593      0.000921
      4.18884      3.66795      6.32681         0.000125      0.000663      0.000163
     -1.01684      1.92293     10.50243        -0.001316     -0.002470     -0.000005
      2.80258      7.53123      6.36750         0.001711      0.000867      0.000282
      5.82314     -0.13865      6.44883        -0.000075      0.000104      0.000137
      4.35307      3.68002     10.58922        -0.000548     -0.000162     -0.000381
      5.66812     -0.22578      2.14242         0.000170     -0.000008     -0.000564
      0.47478     -1.77099      6.44608         0.000047     -0.001788     -0.001054
      4.31837      3.71037      2.26698        -0.001380     -0.001340      0.000294
      2.74504      7.46710      2.26198        -0.000236      0.000222     -0.000053
      8.39638      5.39176      0.16296         0.000204     -0.000082      0.000073
     -3.09684      5.40507      8.65807        -0.000290     -0.000030     -0.000018
      2.44307     -2.87580     10.89986         0.000225     -0.000189     -0.000614
      2.73286      0.91568      4.10387         0.000113     -0.000107      0.000440
     -1.83473      7.98221      2.60069        -0.000030      0.000007      0.000204
      0.05398      3.75620      5.82747         0.000263     -0.000070      0.000250
     -0.35463      4.19376      2.08916         0.000246     -0.000125     -0.000294
      1.03716      0.24638      2.13731         0.000073      0.000584      0.000060
     -4.10449      2.70820     11.75649        -0.000028      0.000341     -0.000220
      7.35289     11.22084      0.14462         0.000087      0.000196      0.000072
      6.08737     -2.18058      8.50100        -0.000034      0.000034     -0.000324
      0.34046      6.04916      6.43020        -0.000005     -0.000037     -0.000159
      5.52122      8.44821      6.60560         0.000284     -0.000421      0.000056
     10.01588      3.61244      0.21614         0.000087      0.000169     -0.000006
      4.76976      1.73243      8.48410         0.000137     -0.000013      0.000061
      3.27312     -1.48867      6.60309        -0.000090     -0.000033      0.000136
     -3.31212      0.87294      6.61440         0.000344     -0.000468     -0.000300
     -2.62799      7.67421      0.33150        -0.000085      0.000153      0.000165
      3.27187      5.50776      8.43159        -0.000232     -0.000234     -0.000393
      1.74426      2.09832      5.96068         0.000033     -0.000418      0.000657
     -4.82835      4.65413      6.96316        -0.000148     -0.000095     -0.000085
     -1.39023      3.77713      8.31108        -0.000363      0.000029      0.000261
     -3.14346      7.49978      4.51933         0.000454     -0.000028      0.000199
      7.00958      4.67764      2.10255         0.000311      0.000155      0.000588
      0.10188      6.47052      2.71792        -0.000183      0.000208      0.000014
      1.36466     -3.72192      8.63938        -0.000012     -0.000001     -0.000186
     -0.42456     -0.36997      4.04941        -0.000427     -0.000764     -0.000062
      5.45501      8.29083      1.64333         0.000177     -0.000153     -0.000126
      2.99185     -1.09610      2.73170        -0.000009     -0.000047     -0.000136
     -0.02143     -0.05623      8.64669        -0.000145      0.000080      0.000448
     -1.62551      3.48528      4.14966         0.000530     -0.000538     -0.000180
      8.27390      0.73688      1.70713        -0.000262     -0.000217     -0.000288
      1.56426      2.66411      2.31412         0.000405     -0.000089     -0.004470
      5.10501      1.74917      4.28603         0.000267     -0.000023      0.000343
      3.24821      5.50931      0.19842        -0.000001      0.000147     -0.000051
     -2.13203     -2.87373     10.37673        -0.000233      0.000003      0.003184
      2.94008     -0.57376     11.12289         0.000389     -0.000214      0.000173
      3.79875      5.69151      4.27869         0.000166      0.000246      0.000188
      1.62236      9.11719      0.21912        -0.000071      0.000206      0.000180
     -3.66481      0.88142     10.23256         0.000051      0.000619      0.000143
      1.49109      3.24053     10.36005         0.000137      0.000381      0.000350
      2.43854      9.48090      4.25763        -0.000184      0.000026     -0.000052
      4.74641      1.73030      0.22557         0.000037      0.000268     -0.000114
     -4.70533      4.77736     10.45006        -0.000018     -0.000075      0.000167
      4.19891     -4.49839     10.47196         0.000123     -0.000139      0.000036
      3.75572     -3.01058      8.50800        -0.000362      0.000401     -0.000203
      0.92161      4.66904      8.40790         0.000266      0.000696     -0.000511
     -2.90990     -0.83625     12.15551        -0.000296      0.000209      0.000793
      2.38564      0.76310      8.63586         0.000121      0.000065     -0.000558
      5.87987      8.45793      4.10445        -0.000775      0.001599     -0.000130
      8.63021      0.79045      4.15010        -0.000083      0.001549      0.000204
      7.66936      4.82164      4.54830        -0.000742      0.000848      0.000324
     -1.36367     -4.72659     12.23590         0.000433     -0.001292     -0.000025
 -----------------------------------------------------------------------------------
    total drift:                               -0.000025      0.014551      0.001275
```

Strain 2 is ε₂ = 1%.

```
point 1
DAV:  14    -0.996326208027E+03    0.17705E-05   -0.16674E-05  5895   0.211E-02
   1 F= -.99632621E+03 E0= -.99632621E+03  d E =-.311378E-15
  in kB      -3.88608    -6.78250    -4.03905     0.03732    -0.00978    -0.01774
  largest force 126.7 meV/Å
point 2
DAV:  12    -0.996338877972E+03    0.61178E-06   -0.21483E-05  6480   0.199E-02
   1 F= -.99633888E+03 E0= -.99633888E+03  d E =-.232072E-22
  in kB      -3.00482    -4.32020    -2.97609     0.02007    -0.01221     0.07220
  largest force 13.7 meV/Å
point 3
DAV:  17    -0.996338875546E+03   -0.16485E-05   -0.15901E-06  3600   0.699E-03
   1 F= -.99633888E+03 E0= -.99633888E+03  d E =-.585996E-18
  in kB      -3.01590    -4.33463    -2.98827     0.02003    -0.01455     0.07155
  largest force 13.9 meV/Å
point 4
DAV:  10    -0.996339055524E+03    0.77439E-06   -0.12563E-05  6030   0.221E-02
   1 F= -.99633906E+03 E0= -.99633906E+03  d E =-.735148E-22
  in kB      -3.04672    -4.45567    -3.07728    -0.00301    -0.00429     0.04805
  largest force 11.5 meV/Å
point 5
DAV:  10    -0.996339152718E+03   -0.12924E-05   -0.97552E-06  5940   0.208E-02
   1 F= -.99633915E+03 E0= -.99633915E+03  d E =-.937743E-23
  in kB      -3.01240    -4.37757    -3.06740    -0.00070     0.00437     0.05131
  largest force 17.4 meV/Å
point 6
DAV:  17    -0.996339149647E+03    0.56325E-06   -0.18164E-06  3600   0.656E-03
   1 F= -.99633915E+03 E0= -.99633915E+03  d E =-.269324E-21
  in kB      -2.95724    -4.32498    -3.01293    -0.00095     0.00211     0.05160
  largest force 9.2 meV/Å
point 7
DAV:  17    -0.996339149647E+03    0.56329E-06   -0.18164E-06  3600   0.656E-03
   1 F= -.99633915E+03 E0= -.99633915E+03  d E =-.269324E-21
  in kB      -2.95724    -4.32498    -3.01293    -0.00095     0.00211     0.05160
  largest force 9.2 meV/Å
point 8
DAV:  10    -0.996339237020E+03    0.17075E-05   -0.15219E-05  6435   0.252E-02
   1 F= -.99633924E+03 E0= -.99633924E+03  d E =-.209483E-23
  in kB      -3.05095    -4.38950    -3.07637    -0.00420     0.00398     0.03872
  largest force 17.7 meV/Å
point 9
DAV:  15    -0.996312369911E+03   -0.95385E-06   -0.22099E-05  7650   0.273E-02
   1 F= -.99631237E+03 E0= -.99631237E+03  d E =-.177489E-25
  in kB      -3.20640    -4.18316    -3.08327    -0.06408    -0.05782    -0.06028
  largest force 114.2 meV/Å
point 10
DAV:  15    -0.996338902524E+03    0.10068E-05   -0.18449E-05  6705   0.309E-02
   1 F= -.99633890E+03 E0= -.99633890E+03  d E =-.190005E-24
  in kB      -3.05778    -4.38468    -3.03837    -0.00666     0.00284     0.03156
  largest force 23.2 meV/Å
point 11
DAV:  14    -0.996339225528E+03   -0.28813E-08   -0.24657E-07  3240   0.233E-03
   1 F= -.99633923E+03 E0= -.99633923E+03  d E =-.788251E-24
  in kB      -2.99444    -4.32442    -3.00524    -0.00788     0.00381     0.03971
  largest force 7.6 meV/Å
point 12
DAV:  14    -0.996339238214E+03   -0.33237E-07   -0.11131E-07  3240   0.123E-03
   1 F= -.99633924E+03 E0= -.99633924E+03  d E =-.179471E-23
  in kB      -3.00883    -4.33792    -3.01921    -0.00921     0.00830     0.04145
  largest force 4.6 meV/Å
point 13
DAV:  17    -0.996339235853E+03   -0.20132E-05   -0.17283E-06  3600   0.647E-03
   1 F= -.99633924E+03 E0= -.99633924E+03  d E =-.475579E-18
  in kB      -2.97850    -4.30805    -2.98876    -0.00933     0.00715     0.04120
  largest force 4.0 meV/Å
point 14
DAV:  14    -0.996339227963E+03   -0.49768E-08   -0.38931E-07  3240   0.301E-03
   1 F= -.99633923E+03 E0= -.99633923E+03  d E =-.241003E-24
  in kB      -2.98977    -4.34634    -3.02509    -0.01369     0.00287     0.04809
  largest force 7.9 meV/Å
point 15
DAV:  14    -0.996339292596E+03   -0.45344E-07   -0.22500E-07  3240   0.212E-03
   1 F= -.99633929E+03 E0= -.99633929E+03  d E =-.758470E-24
  in kB      -3.00288    -4.35474    -3.03069    -0.01078     0.00492     0.04409
  largest force 4.4 meV/Å
point 16
DAV:  14    -0.996339292591E+03    0.10186E-09   -0.22354E-09  3240   0.188E-04
   1 F= -.99633929E+03 E0= -.99633929E+03  d E =-.297585E-23
  in kB      -3.00251    -4.35452    -3.03045    -0.01070     0.00479     0.04411
  largest force 1.6 meV/Å
```

The last point's cell, positions and forces are:

```
  volume of cell :     1721.76
      direct lattice vectors                 reciprocal lattice vectors
    11.905470700 -0.009182000  0.000266400     0.084017716  0.030572782  0.038523010
    -4.227014600 11.610554400  0.004599000     0.000065567  0.086137084  0.038672968
    -3.677530400 -5.590002600 12.456960900    -0.000001821 -0.000032455  0.080261300

 POSITION                                       TOTAL-FORCE (eV/Angst)
 -----------------------------------------------------------------------------------
      7.04988     -3.96748     10.58151         0.000114      0.000240     -0.000143
      4.26363      3.70620      6.31729         0.000020      0.000678     -0.000566
     -1.02932      1.93866     10.49798        -0.000061     -0.000702      0.000181
      2.83196      7.58894      6.36684        -0.001371      0.000647     -0.000439
      5.86201     -0.16389      6.44178         0.000201     -0.000387     -0.000336
      4.38388      3.72434     10.58787         0.000034      0.000114      0.000523
      5.72985     -0.24097      2.12661         0.000000     -0.000505     -0.000080
      0.47966     -1.82101      6.45880         0.000028     -0.000559     -0.000021
      4.36662      3.75002      2.26577        -0.000534     -0.001064      0.000997
      2.74881      7.52561      2.27096        -0.000001      0.000082      0.000070
      8.45867      5.44175      0.18938         0.000045      0.000046      0.000175
     -3.12872      5.46223      8.68769         0.000016     -0.000017     -0.000148
      2.49224     -2.90892     10.92578        -0.000167      0.000269     -0.000011
      2.76415      0.93717      4.07804        -0.000061     -0.000130      0.000025
     -1.83038      8.08229      2.56349        -0.000027      0.000126      0.000065
      0.15787      3.82454      5.75161        -0.000099      0.000153      0.000106
     -0.34468      4.23465      2.09527         0.000117      0.000144      0.000078
      1.05516      0.26137      2.15333         0.000130      0.000125      0.000083
     -4.16639      2.74064     11.75820         0.000285      0.000116      0.000093
      7.45232     11.34009      0.14861         0.000005      0.000061      0.000104
      6.12285     -2.23262      8.49101         0.000354      0.000191     -0.000205
      0.34205      6.09237      6.43861         0.000167     -0.000439      0.000101
      5.57769      8.53031      6.58197        -0.000485     -0.000213     -0.000073
     10.11677      3.68423      0.22548         0.000144     -0.000009      0.000125
      4.79373      1.74155      8.48458         0.000188      0.000218      0.000141
      3.28912     -1.50932      6.62937         0.000381      0.000045     -0.000131
      8.53044      0.86521      6.61222        -0.000584     -0.000359      0.000180
     -2.66633      7.73374      0.31157        -0.000137      0.000019     -0.000094
      3.27362      5.54354      8.42851         0.000066      0.000065     -0.000006
      1.78965      2.12819      5.94360         0.000202      0.000212     -0.000017
     -4.84726      4.72037      6.96025         0.000161      0.000161      0.000188
     -1.40728      3.84591      8.35219        -0.000033     -0.000023      0.000276
     -3.18168      7.60760      4.47074         0.000064      0.000061     -0.000147
      7.08724      4.72792      2.13382        -0.000127      0.000243     -0.000056
      0.08495      6.53298      2.70400         0.000286     -0.000038      0.000189
      1.39357     -3.77414      8.64969         0.000054     -0.000074      0.000174
     -0.43160     -0.37358      4.05300         0.000114     -0.000053      0.000026
      5.46743      8.37230      1.63610        -0.000188     -0.000035      0.000022
      3.01327     -1.09578      2.71857         0.000097     -0.000053      0.000001
      0.00287     -0.04282      8.63354        -0.000051      0.000032      0.000250
     -1.61127      3.51557      4.16321         0.000412      0.000170      0.000150
      8.35565      0.75183      1.71451        -0.000540     -0.000367     -0.000152
      1.57192      2.69012      2.29191        -0.000133      0.000130      0.000089
      5.13966      1.74559      4.27234         0.000160     -0.000197      0.000054
      3.25843      5.56387      0.20454         0.000018      0.000261      0.000246
     -2.17789     -2.90526     10.39762         0.000079      0.000109      0.000012
      2.97571     -0.59984     11.12888        -0.000041     -0.000163      0.000033
      3.81585      5.74261      4.27476        -0.000069      0.000364      0.000032
      1.61470      9.18052      0.23002         0.000437     -0.000018     -0.000028
     -3.69048      0.89825     10.25575         0.000160     -0.000032      0.000173
      1.49910      3.26097     10.34669        -0.000177      0.000009      0.000258
      2.46031      9.56310      4.25342         0.000000     -0.000149     -0.000057
      4.78507      1.74947      0.22151         0.000145     -0.000016     -0.000160
     -4.75693      4.82458     10.47024        -0.000040     -0.000032      0.000189
      4.24071     -4.53306     10.47646        -0.000177      0.000065      0.000049
      3.78418     -3.04992      8.51653        -0.000166     -0.001348     -0.000738
      0.91860      4.70619      8.41116        -0.000152      0.000313     -0.001420
     -2.94315     -0.84802     12.15821         0.000428      0.000208     -0.000055
      2.41155      0.76857      8.64599         0.000388      0.000158     -0.000163
      5.93234      8.57541      4.08360        -0.000465      0.000634     -0.000432
      8.72143      0.79949      4.15341        -0.000412     -0.000015      0.000109
      7.85329      4.91376      4.56133         0.000736      0.000631      0.000098
     -1.37124     -4.77112     12.23682         0.000061     -0.000100      0.000011
 -----------------------------------------------------------------------------------
    total drift:                               -0.007867     -0.006746      0.001646
```

Strain 2 reversed is ε₂ = −1%.

```
point 1
DAV:  14    -0.996323955873E+03    0.20708E-05   -0.86899E-06  4725   0.171E-02
   1 F= -.99632396E+03 E0= -.99632396E+03  d E =-.524769E-16
  in kB       0.80049     4.14307     0.92622     0.03446     0.04796     0.01819
  largest force 137.2 meV/Å
point 2
DAV:  16    -0.996338006020E+03    0.71857E-06   -0.19730E-05  6930   0.186E-02
   1 F= -.99633801E+03 E0= -.99633801E+03  d E =-.211561E-17
  in kB      -0.09181     1.52184    -0.16732     0.02499     0.02602    -0.10458
  largest force 17.9 meV/Å
point 3
DAV:  12    -0.996338152313E+03    0.11783E-06   -0.10203E-05  5085   0.177E-02
   1 F= -.99633815E+03 E0= -.99633815E+03  d E =-.100571E-17
  in kB      -0.15801     1.22596    -0.27828     0.04607     0.00837    -0.08596
  largest force 14.8 meV/Å
point 4
DAV:  10    -0.996337962971E+03   -0.87131E-06   -0.31441E-05  7800   0.394E-02
   1 F= -.99633796E+03 E0= -.99633796E+03  d E =-.374821E-18
  in kB      -0.24389     1.09133    -0.29861     0.03052     0.02194    -0.07158
  largest force 20.5 meV/Å
point 5
DAV:  17    -0.996337960170E+03    0.42695E-06   -0.15153E-06  3600   0.627E-03
   1 F= -.99633796E+03 E0= -.99633796E+03  d E =-.854500E-19
  in kB      -0.13672     1.19889    -0.19155     0.03116     0.02070    -0.07173
  largest force 13.4 meV/Å
point 6
DAV:  12    -0.996338435966E+03    0.14417E-05   -0.21078E-05  6435   0.201E-02
   1 F= -.99633844E+03 E0= -.99633844E+03  d E =-.217099E-15
  in kB       0.00042     1.49470    -0.09038     0.04550     0.01445    -0.06474
  largest force 18.6 meV/Å
point 7
DAV:  15    -0.996327329002E+03    0.37214E-06   -0.11596E-05  5790   0.241E-02
   1 F= -.99632733E+03 E0= -.99632733E+03  d E =-.373256E-17
  in kB      -0.00609     2.07472    -0.32206     0.12202    -0.00640    -0.05440
  largest force 69.8 meV/Å
point 8
DAV:  14    -0.996337814962E+03    0.12482E-05   -0.19296E-05  7920   0.242E-02
   1 F= -.99633781E+03 E0= -.99633781E+03  d E =-.470643E-18
  in kB      -0.06537     1.56391    -0.13161     0.08520    -0.00709    -0.04916
  largest force 15.7 meV/Å
point 9
DAV:  14    -0.996338496116E+03   -0.19476E-06   -0.16161E-06  3285   0.645E-03
   1 F= -.99633850E+03 E0= -.99633850E+03  d E =-.368821E-18
  in kB      -0.05001     1.49511    -0.13289     0.06119     0.01981    -0.06480
  largest force 7.8 meV/Å
point 10
DAV:  14    -0.996338488531E+03   -0.19572E-07   -0.33456E-07  3240   0.250E-03
   1 F= -.99633849E+03 E0= -.99633849E+03  d E =-.186867E-18
  in kB      -0.10253     1.47963    -0.16229     0.07063     0.00251    -0.04790
  largest force 11.2 meV/Å
point 11
DAV:  14    -0.996338580093E+03   -0.23851E-07   -0.18860E-07  3240   0.211E-03
   1 F= -.99633858E+03 E0= -.99633858E+03  d E =-.370994E-18
  in kB      -0.08986     1.49923    -0.12262     0.07059     0.02179    -0.05374
  largest force 9.0 meV/Å
point 12
DAV:  14    -0.996338581632E+03   -0.28100E-07   -0.23910E-07  3240   0.222E-03
   1 F= -.99633858E+03 E0= -.99633858E+03  d E =-.279593E-18
  in kB      -0.09228     1.42043    -0.17636     0.07649     0.01141    -0.05064
  largest force 8.6 meV/Å
point 13
DAV:  17    -0.996338580428E+03   -0.33164E-06   -0.12289E-06  3600   0.532E-03
   1 F= -.99633858E+03 E0= -.99633858E+03  d E =-.101247E-13
  in kB      -0.08567     1.42642    -0.17030     0.07668     0.01020    -0.05051
  largest force 7.9 meV/Å
point 14
DAV:  14    -0.996338511704E+03   -0.71872E-07   -0.54457E-07  3240   0.328E-03
   1 F= -.99633851E+03 E0= -.99633851E+03  d E =-.624307E-16
  in kB      -0.11074     1.41982    -0.11678     0.05414     0.00986    -0.05982
  largest force 14.8 meV/Å
point 15
DAV:  14    -0.996338675737E+03   -0.33018E-07   -0.24081E-07  3240   0.199E-03
   1 F= -.99633868E+03 E0= -.99633868E+03  d E =-.131383E-17
  in kB      -0.09529     1.44346    -0.13679     0.06482     0.01270    -0.05492
  largest force 4.4 meV/Å
point 16
DAV:  14    -0.996338675653E+03    0.21537E-08   -0.40812E-09  3240   0.248E-04
   1 F= -.99633868E+03 E0= -.99633868E+03  d E =-.380383E-18
  in kB      -0.09708     1.44149    -0.13860     0.06487     0.01269    -0.05490
  largest force 4.4 meV/Å
```

The last point's cell, positions and forces are:

```
  volume of cell :     1687.66
      direct lattice vectors                 reciprocal lattice vectors
    11.905470700 -0.009000200  0.000266400     0.084017716  0.031190414  0.038523010
    -4.227014600 11.380642400  0.004599000     0.000065567  0.087877227  0.038672967
    -3.677530400 -5.479309400 12.456960900    -0.000001821 -0.000033111  0.080261300

 POSITION                                       TOTAL-FORCE (eV/Angst)
 -----------------------------------------------------------------------------------
      7.05127     -3.88982     10.56656         0.000146      0.000020      0.000040
      4.25420      3.64739      6.33316        -0.000201      0.000281     -0.000096
     -1.02961      1.90698     10.49056        -0.002280      0.002019      0.000775
      2.85326      7.47295      6.37540         0.001089      0.000122      0.000251
      5.87742     -0.12767      6.44209         0.000101      0.000060     -0.000062
      4.38477      3.63864     10.59737         0.000740     -0.001198      0.000434
      5.71519     -0.21359      2.14272        -0.000098     -0.000466      0.000023
      0.49683     -1.77626      6.43751        -0.000253     -0.004393      0.000613
      4.36002      3.68295      2.25558        -0.000122      0.000232     -0.000440
      2.77561      7.40210      2.25074        -0.000174      0.000181      0.000021
      8.46210      5.31903      0.17876        -0.000106      0.000173     -0.000100
     -3.13161      5.33348      8.67488        -0.000001      0.000190     -0.000094
      2.45077     -2.83921     10.89958        -0.000003      0.000127      0.000053
      2.76840      0.90664      4.12110        -0.000084     -0.000096      0.000210
     -1.84280      7.88479      2.60760        -0.000042      0.000094      0.000214
      0.06279      3.72420      5.81089        -0.000044      0.000168     -0.000003
     -0.35490      4.15522      2.08559         0.000167      0.000092      0.000089
      1.04998      0.24031      2.13732         0.000048      0.000301     -0.000077
     -4.14691      2.67161     11.75966         0.000151      0.000262      0.000066
      7.42773     11.10804      0.15489        -0.000157     -0.000030     -0.000290
      6.12641     -2.14369      8.50572         0.000058     -0.000011     -0.000241
      0.36783      6.01001      6.42445         0.000196      0.000161     -0.000117
      5.59345      8.35676      6.59481        -0.000177     -0.000306      0.000155
     10.11838      3.57490      0.22844        -0.000077     -0.000112     -0.000159
      4.80207      1.70926      8.49306         0.000028      0.000211     -0.000054
      3.30707     -1.47148      6.59151         0.000171     -0.000011     -0.000213
      8.55416      0.84393      6.59982        -0.000040     -0.000220      0.000390
     -2.63389      7.59037      0.33513        -0.000321      0.000356     -0.000118
      3.28969      5.45659      8.43577         0.000011      0.000315      0.000041
      1.78492      2.10048      5.96293        -0.000114      0.000231     -0.000401
     -4.86048      4.58651      6.97275        -0.000332      0.000144      0.000023
     -1.38826      3.74918      8.30249         0.000278      0.000548     -0.000055
     -3.18232      7.40745      4.50465        -0.000083      0.000483      0.000403
      7.08690      4.58400      2.11553        -0.000620      0.000017      0.000190
      0.12139      6.42301      2.73245         0.000250      0.000095      0.000231
      1.39621     -3.67881      8.64952         0.000049      0.000132     -0.000003
     -0.42100     -0.35944      4.04772         0.000107      0.000358     -0.000147
      5.50436      8.18688      1.63735        -0.000249     -0.000202     -0.000249
      3.02206     -1.07858      2.72966         0.000212      0.000182      0.000203
     -0.00238     -0.05677      8.63330        -0.000325      0.000310      0.000330
     -1.62401      3.44258      4.14694         0.000196      0.000187     -0.000021
      8.34837      0.69673      1.69723        -0.000062     -0.000368     -0.000225
      1.58624      2.65429      2.31686        -0.000103      0.000479      0.001127
      5.15022      1.74110      4.28727        -0.000010      0.000378      0.000006
      3.25719      5.45057      0.18280        -0.000039      0.000346     -0.000001
     -2.18021     -2.84201     10.37581         0.000033      0.000195     -0.000857
      2.94623     -0.53810     11.15463        -0.000213      0.000141     -0.000120
      3.83367      5.63985      4.27403         0.000007      0.000192      0.000159
      1.62144      9.03342      0.20805         0.000208      0.000264      0.000027
     -3.68992      0.87823     10.20218         0.000051      0.000004     -0.000221
      1.49542      3.21526     10.36667        -0.000182      0.000190      0.000221
      2.45818      9.39442      4.25839        -0.000286      0.000060      0.000189
      4.77375      1.71075      0.21437        -0.000038      0.000074     -0.000089
     -4.76986      4.72965     10.44429         0.000036      0.000283     -0.000198
      4.23865     -4.43303     10.49408        -0.000062     -0.000042     -0.000131
      3.79201     -2.97069      8.51498         0.001366     -0.001679     -0.001401
      0.93086      4.63623      8.40839        -0.000542      0.000803      0.000667
     -2.96186     -0.80280     12.16159         0.000940      0.000171     -0.000298
      2.40918      0.75222      8.63589         0.000107      0.000515      0.000180
      5.95420      8.35752      4.09376         0.000440     -0.001431     -0.000065
      8.72209      0.75496      4.13677         0.000355     -0.000380     -0.000484
      7.76339      4.72152      4.55813        -0.000665     -0.000826      0.000009
     -1.39040     -4.67109     12.24240         0.000568     -0.000373     -0.000311
 -----------------------------------------------------------------------------------
    total drift:                                0.008606     -0.007104     -0.005665
```

Strain 3 is ε₃ = 1%.

```
point 1
DAV:  27    -0.996314414902E+03    0.25011E-05   -0.44474E-06  4845   0.822E-03
   1 F= -.99631441E+03 E0= -.99631441E+03  d E =-.238921E-14
  in kB      -4.39634    -3.97812    -8.80574    -0.08583     0.35881    -0.21228
  largest force 206.4 meV/Å
point 2
DAV:  12    -0.996335081949E+03    0.13567E-06   -0.17306E-05  4935   0.221E-02
   1 F= -.99633508E+03 E0= -.99633508E+03  d E =-.244862E-24
  in kB      -3.13992    -2.92464    -4.62879    -0.01280     0.08597    -0.08256
  largest force 32.5 meV/Å
point 3
DAV:  12    -0.996334834730E+03    0.67113E-07   -0.11649E-05  5160   0.156E-02
   1 F= -.99633483E+03 E0= -.99633483E+03  d E =-.105575E-27
  in kB      -2.96592    -2.98676    -4.51753    -0.02736    -0.00176    -0.04292
  largest force 46.2 meV/Å
point 4
DAV:  10    -0.996336131310E+03   -0.30216E-06   -0.17220E-05  6495   0.267E-02
   1 F= -.99633613E+03 E0= -.99633613E+03  d E =-.233576E-27
  in kB      -3.19697    -3.04907    -4.86708    -0.02441     0.09795    -0.08008
  largest force 8.7 meV/Å
point 5
DAV:  14    -0.996336008987E+03   -0.51339E-07   -0.86407E-07  3240   0.417E-03
   1 F= -.99633601E+03 E0= -.99633601E+03  d E =-.115639E-26
  in kB      -3.04280    -2.97675    -4.77605    -0.03879     0.06292    -0.09171
  largest force 17.9 meV/Å
point 6
DAV:  14    -0.996336326156E+03   -0.19296E-07   -0.62204E-07  3240   0.365E-03
   1 F= -.99633633E+03 E0= -.99633633E+03  d E =-.632814E-26
  in kB      -3.02493    -2.93550    -4.71816    -0.03416     0.06625    -0.09057
  largest force 6.9 meV/Å
point 7
DAV:  14    -0.996336293377E+03   -0.10870E-07   -0.37518E-07  3240   0.321E-03
   1 F= -.99633629E+03 E0= -.99633629E+03  d E =-.206880E-25
  in kB      -3.02702    -2.90837    -4.67462    -0.03509     0.07124    -0.09221
  largest force 7.4 meV/Å
point 8
DAV:  14    -0.996336353844E+03   -0.36162E-07   -0.30123E-07  3240   0.266E-03
   1 F= -.99633635E+03 E0= -.99633635E+03  d E =-.462367E-25
  in kB      -3.02578    -2.93790    -4.71456    -0.04098     0.06701    -0.09094
  largest force 5.6 meV/Å
point 9
DAV:  14    -0.996336374175E+03   -0.40571E-07   -0.25524E-07  3240   0.229E-03
   1 F= -.99633637E+03 E0= -.99633637E+03  d E =-.111363E-24
  in kB      -3.03033    -2.93081    -4.71828    -0.03770     0.06920    -0.09763
  largest force 4.2 meV/Å
point 10
DAV:  14    -0.996336374132E+03    0.34197E-08   -0.52117E-09  3240   0.266E-04
   1 F= -.99633637E+03 E0= -.99633637E+03  d E =-.119706E-24
  in kB      -3.02788    -2.92821    -4.71584    -0.03772     0.06925    -0.09749
  largest force 3.5 meV/Å
```

The last point's cell, positions and forces are:

```
  volume of cell :     1721.76
      direct lattice vectors                 reciprocal lattice vectors
    11.905470700 -0.009091100  0.000269100     0.084017716  0.030878509  0.038141594
    -4.227014600 11.495598400  0.004645000     0.000065567  0.086998455  0.038290067
    -3.677530400 -5.534656000 12.581530500    -0.000001821 -0.000032780  0.079466634

 POSITION                                       TOTAL-FORCE (eV/Angst)
 -----------------------------------------------------------------------------------
      7.05541     -3.93016     10.66616         0.000733      0.001038      0.000276
      4.25932      3.67470      6.37617        -0.001745     -0.001433      0.000959
     -1.02906      1.93167     10.62564        -0.001675      0.001585     -0.002672
      2.83324      7.52581      6.42500        -0.000022     -0.000149      0.000535
      5.86045     -0.15210      6.49458         0.000402      0.002146      0.001037
      4.38797      3.67519     10.69696        -0.000594      0.001093     -0.000087
      5.71678     -0.22253      2.16325         0.000012     -0.000737      0.000192
      0.47455     -1.76475      6.50112         0.002424     -0.001159      0.000191
      4.38251      3.71988      2.27730        -0.000255      0.000001     -0.000637
      2.74585      7.46148      2.29359        -0.000045     -0.000038      0.000075
      8.45716      5.37706      0.20967        -0.000011     -0.000172     -0.000142
     -3.13211      5.40244      8.77162         0.000062      0.000056      0.000145
      2.47151     -2.87201     11.02157         0.000184     -0.000019     -0.000170
      2.75722      0.94740      4.11151         0.000043     -0.000055      0.000241
     -1.85218      7.98335      2.60162        -0.000246      0.000096     -0.000011
      0.16354      3.78375      5.77867         0.000201      0.000304      0.000027
     -0.34594      4.18609      2.10785        -0.000132     -0.000165      0.000148
      1.05019      0.24057      2.14443         0.000141      0.000099      0.000038
     -4.15787      2.70852     11.86740         0.000104      0.000084     -0.000010
      7.44392     11.22333      0.14538         0.000018     -0.000110      0.000191
      6.12477     -2.19868      8.57067         0.000094      0.000076     -0.000185
      0.34272      6.02995      6.51159        -0.000090     -0.000139     -0.000097
      5.58284      8.44516      6.62596         0.000241      0.000186     -0.000037
     10.12120      3.62525      0.24010         0.000032     -0.000050      0.000270
      4.79400      1.72338      8.56423         0.000010      0.000171      0.000128
      3.29133     -1.50284      6.69751         0.000307     -0.000082      0.000582
      8.53836      0.85265      6.65069        -0.000056      0.000211     -0.000343
     -2.64442      7.66389      0.33069         0.000183      0.000049      0.000055
      3.27769      5.49234      8.50258        -0.000348     -0.000138      0.000150
      1.78819      2.08898      6.00416         0.000008     -0.000579      0.000027
     -4.83901      4.66505      7.02271         0.000031     -0.000007      0.000316
     -1.40478      3.79556      8.44162        -0.000011     -0.000054     -0.000122
     -3.18280      7.52842      4.52110        -0.000165     -0.000033      0.000039
      7.10528      4.67090      2.16935         0.000215      0.000086      0.000118
      0.08873      6.47214      2.74647        -0.000166      0.000250      0.000500
      1.38959     -3.71916      8.75106         0.000156      0.000205      0.000014
     -0.43135     -0.36588      4.06313         0.000250     -0.000256      0.000064
      5.47190      8.28004      1.67206        -0.000111      0.000298      0.000188
      3.01206     -1.08269      2.75688         0.000063     -0.000139     -0.000026
      0.01282     -0.04761      8.73962         0.000103      0.000098     -0.000190
     -1.60330      3.47667      4.19176        -0.000143      0.000034     -0.000049
      8.34954      0.73167      1.74694        -0.000048     -0.000076      0.000215
      1.58662      2.66417      2.32516        -0.000094     -0.000214     -0.001642
      5.14293      1.74629      4.31605         0.000023     -0.000372      0.000102
      3.25117      5.51282      0.21331         0.000191      0.000237     -0.000035
     -2.17281     -2.87693     10.51530         0.000149      0.000526      0.000902
      2.96863     -0.56771     11.27182        -0.000084     -0.000048      0.000165
      3.80951      5.68515      4.30979         0.000151      0.000173      0.000056
      1.60402      9.10365      0.24218        -0.000100     -0.000057      0.000168
     -3.68457      0.88019     10.35235         0.000266     -0.000415      0.000208
      1.50015      3.24409     10.45077        -0.000221      0.000103     -0.000344
      2.44977      9.47569      4.29560        -0.000182      0.000128      0.000157
      4.78517      1.73051      0.21559        -0.000093     -0.000411      0.000072
     -4.76218      4.77403     10.55279        -0.000003     -0.000164     -0.000075
      4.24046     -4.47519     10.58309         0.000073     -0.000114      0.000015
      3.78408     -3.01077      8.60957        -0.000955     -0.001080      0.000895
      0.92038      4.66095      8.49370         0.000831      0.000635     -0.001282
     -2.95276     -0.83239     12.29312        -0.000042     -0.000545     -0.000709
      2.41947      0.75247      8.74633        -0.000013     -0.000074     -0.000105
      5.93541      8.47189      4.12385         0.000885     -0.000638     -0.000977
      8.71708      0.78207      4.18804        -0.000092     -0.000461      0.000168
      7.83521      4.83351      4.61272        -0.000051     -0.001364      0.000380
     -1.36969     -4.73597     12.36495        -0.000794      0.001579     -0.000060
 -----------------------------------------------------------------------------------
    total drift:                                0.000963      0.003803      0.003592
```

Strain 3 reversed is ε₃ = −1%.

```
point 1
DAV:  14    -0.996313419302E+03   -0.30275E-05   -0.80624E-06  5040   0.171E-02
   1 F= -.99631342E+03 E0= -.99631342E+03  d E =-.714240E-16
  in kB       1.28009     1.03712     6.15659     0.17512    -0.39324     0.23648
  largest force 232.6 meV/Å
point 2
DAV:  12    -0.996336256071E+03    0.40594E-06   -0.23080E-05  6405   0.246E-02
   1 F= -.99633626E+03 E0= -.99633626E+03  d E =-.244820E-14
  in kB      -0.08840    -0.08586     1.85512     0.05615    -0.07083     0.08202
  largest force 16.1 meV/Å
point 3
DAV:  10    -0.996336694038E+03    0.16878E-05   -0.13398E-05  5085   0.293E-02
   1 F= -.99633669E+03 E0= -.99633669E+03  d E =-.273070E-15
  in kB      -0.10057    -0.07998     1.67833     0.04259    -0.07308     0.08200
  largest force 14.9 meV/Å
point 4
DAV:  11    -0.996336618412E+03    0.17548E-05   -0.13008E-05  5760   0.271E-02
   1 F= -.99633662E+03 E0= -.99633662E+03  d E =-.828958E-16
  in kB      -0.08417    -0.05872     1.69162     0.04431    -0.07163     0.11047
  largest force 14.8 meV/Å
point 5
DAV:  16    -0.996335378512E+03   -0.23164E-06   -0.15030E-05  5925   0.128E-02
   1 F= -.99633538E+03 E0= -.99633538E+03  d E =-.171554E-16
  in kB      -0.15504    -0.19797     1.58604     0.06045    -0.09117     0.17131
  largest force 20.8 meV/Å
point 6
DAV:  14    -0.996336714949E+03    0.15998E-06   -0.14896E-06  3510   0.576E-03
   1 F= -.99633671E+03 E0= -.99633671E+03  d E =-.174108E-16
  in kB      -0.10145    -0.10701     1.75849     0.05723    -0.08860     0.13526
  largest force 7.0 meV/Å
point 7
DAV:  14    -0.996336831121E+03   -0.22847E-08   -0.37515E-07  3240   0.270E-03
   1 F= -.99633683E+03 E0= -.99633683E+03  d E =-.205613E-16
  in kB      -0.09518    -0.11740     1.71230     0.06462    -0.08711     0.13851
  largest force 10.4 meV/Å
point 8
DAV:  14    -0.996336917185E+03   -0.38533E-07   -0.32309E-07  3240   0.236E-03
   1 F= -.99633692E+03 E0= -.99633692E+03  d E =-.240095E-16
  in kB      -0.10472    -0.12853     1.67592     0.06312    -0.09231     0.13602
  largest force 6.3 meV/Å
point 9
DAV:  14    -0.996336974178E+03   -0.17608E-07   -0.35067E-07  3240   0.236E-03
   1 F= -.99633697E+03 E0= -.99633697E+03  d E =-.379356E-16
  in kB      -0.08811    -0.08738     1.70876     0.07895    -0.08861     0.13895
  largest force 6.2 meV/Å
point 10
DAV:  14    -0.996336980402E+03    0.25147E-05   -0.10649E-05  4815   0.202E-02
   1 F= -.99633698E+03 E0= -.99633698E+03  d E =-.274067E-23
  in kB      -0.14379    -0.14010     1.65602     0.07809    -0.08741     0.13812
  largest force 6.2 meV/Å
point 11
DAV:   9    -0.996336954047E+03    0.23131E-05   -0.14564E-05  6495   0.174E-02
   1 F= -.99633695E+03 E0= -.99633695E+03  d E =-.127098E-11
  in kB      -0.07049    -0.08095     1.67796     0.07043    -0.08462     0.13159
  largest force 12.6 meV/Å
point 12
DAV:   8    -0.996337011137E+03   -0.72511E-06   -0.21540E-05  5595   0.173E-02
   1 F= -.99633701E+03 E0= -.99633701E+03  d E =-.434500E-12
  in kB      -0.06961    -0.07041     1.72349     0.06514    -0.08285     0.13289
  largest force 11.7 meV/Å
point 13
DAV:  11    -0.996336795891E+03    0.31447E-07   -0.24439E-05  8220   0.257E-02
   1 F= -.99633680E+03 E0= -.99633680E+03  d E =-.131447E-12
  in kB      -0.09043    -0.08841     1.76463     0.07367    -0.09051     0.14571
  largest force 29.5 meV/Å
point 14
DAV:  14    -0.996337041556E+03    0.53551E-08   -0.58724E-07  3240   0.391E-03
   1 F= -.99633704E+03 E0= -.99633704E+03  d E =-.826227E-13
  in kB      -0.06553    -0.07032     1.72657     0.07034    -0.08364     0.13499
  largest force 7.0 meV/Å
point 15
DAV:  14    -0.996336988557E+03   -0.52649E-07   -0.30886E-07  3240   0.245E-03
   1 F= -.99633699E+03 E0= -.99633699E+03  d E =-.494506E-13
  in kB      -0.08708    -0.08829     1.72338     0.07126    -0.08417     0.14250
  largest force 8.2 meV/Å
point 16
DAV:  14    -0.996337005337E+03    0.92550E-08   -0.22167E-07  3240   0.215E-03
   1 F= -.99633701E+03 E0= -.99633701E+03  d E =-.349730E-13
  in kB      -0.06198    -0.08118     1.70333     0.07187    -0.08172     0.13353
  largest force 8.3 meV/Å
point 17
DAV:  14    -0.996337001204E+03   -0.33440E-07   -0.28573E-07  3240   0.301E-03
   1 F= -.99633700E+03 E0= -.99633700E+03  d E =-.227837E-13
  in kB      -0.07630    -0.06859     1.71345     0.06798    -0.08024     0.13224
  largest force 11.2 meV/Å
point 18
DAV:  14    -0.996337039397E+03    0.32465E-07   -0.18280E-07  3240   0.224E-03
   1 F= -.99633704E+03 E0= -.99633704E+03  d E =-.162875E-13
  in kB      -0.07349    -0.07820     1.71562     0.06960    -0.08372     0.13353
  largest force 4.0 meV/Å
point 19
DAV:  14    -0.996337039407E+03    0.54133E-08   -0.40833E-09  3240   0.245E-04
   1 F= -.99633704E+03 E0= -.99633704E+03  d E =-.105952E-13
  in kB      -0.07346    -0.07831     1.71550     0.06964    -0.08393     0.13361
  largest force 3.8 meV/Å
```

The last point's cell, positions and forces are:

```
  volume of cell :     1687.66
      direct lattice vectors                 reciprocal lattice vectors
    11.905470700 -0.009091100  0.000263700     0.084017716  0.030878510  0.038912132
    -4.227014600 11.495598400  0.004553000     0.000065567  0.086998455  0.039063604
    -3.677530400 -5.534656000 12.332391300    -0.000001821 -0.000032779  0.081072021

 POSITION                                       TOTAL-FORCE (eV/Angst)
 -----------------------------------------------------------------------------------
      7.05072     -3.93273     10.47145        -0.000158     -0.000036     -0.000535
      4.25429      3.68035      6.27137         0.000252      0.000089     -0.000191
     -1.03529      1.90468     10.36826        -0.000192      0.000043     -0.000081
      2.85132      7.54634      6.32259         0.001034     -0.000064      0.000404
      5.88033     -0.13157      6.39120         0.000762      0.000787      0.001472
      4.36718      3.67858     10.50001        -0.000026      0.000048      0.000038
      5.72214     -0.22218      2.10892         0.000254     -0.000527     -0.000418
      0.50552     -1.82469      6.38596        -0.000465     -0.000562      0.003740
      4.35373      3.71859      2.24234        -0.000910     -0.000530      0.000443
      2.77715      7.47075      2.22937        -0.000056      0.000112     -0.000032
      8.47157      5.38020      0.15104        -0.000010      0.000024      0.000006
     -3.13089      5.39386      8.59468        -0.000007     -0.000007     -0.000063
      2.46609     -2.87790     10.79429        -0.000075     -0.000008     -0.000062
      2.77675      0.88946      4.09499        -0.000072      0.000051     -0.000163
     -1.81717      7.98353      2.57191        -0.000079     -0.000007     -0.000136
      0.04882      3.75965      5.77969         0.000047      0.000082     -0.000117
     -0.35370      4.20081      2.07054        -0.000033      0.000001     -0.000042
      1.05661      0.26730      2.14767        -0.000138      0.000033     -0.000138
     -4.15591      2.70841     11.65444        -0.000053      0.000020     -0.000109
      7.43532     11.22784      0.16069        -0.000126      0.000076     -0.000080
      6.12586     -2.17171      8.42651        -0.000146      0.000095     -0.000054
      0.37094      6.06346      6.35259        -0.000027      0.000035     -0.000105
      5.59184      8.44376      6.54966        -0.000172     -0.000149     -0.000215
     10.11606      3.62667      0.21152         0.000011      0.000023     -0.000117
      4.80039      1.73180      8.41415        -0.000102      0.000093      0.000042
      3.30726     -1.47505      6.51999        -0.000027      0.000169     -0.000142
      8.54856      0.85761      6.56024         0.000140     -0.000061     -0.000083
     -2.65669      7.65858      0.31939        -0.000081     -0.000003     -0.000057
      3.28521      5.50484      8.36298        -0.000124     -0.000060     -0.000208
      1.78415      2.13948      5.90080         0.000094      0.000281     -0.000200
     -4.86852      4.63992      6.91025         0.000007      0.000058     -0.000244
     -1.39322      3.79846      8.22230        -0.000043      0.000129     -0.000062
     -3.18061      7.48613      4.45375        -0.000068      0.000126     -0.000022
      7.07339      4.64329      2.07557        -0.000064      0.000070     -0.000130
      0.11887      6.48117      2.68799        -0.000043      0.000024     -0.000126
      1.40269     -3.73422      8.54531        -0.000167     -0.000019      0.000144
     -0.42225     -0.36441      4.03476        -0.000008      0.000080      0.000010
      5.49921      8.28154      1.60120        -0.000102     -0.000000     -0.000040
      3.02229     -1.09155      2.69067        -0.000011      0.000067     -0.000106
     -0.01197     -0.05581      8.52707        -0.000067      0.000061      0.000125
     -1.63522      3.47876      4.11245        -0.000016     -0.000055     -0.000200
      8.35048      0.71552      1.66394         0.000064     -0.000094     -0.000165
      1.57618      2.68376      2.28516        -0.000090     -0.000115     -0.000047
      5.14589      1.74497      4.24439        -0.000142     -0.000127     -0.000124
      3.26782      5.50406      0.17730        -0.000025      0.000058     -0.000052
     -2.18009     -2.87431     10.25668        -0.000049     -0.000028     -0.000085
      2.95728     -0.57339     11.00754         0.000055     -0.000074     -0.000208
      3.84343      5.70308      4.23969        -0.000061      0.000021     -0.000044
      1.63157      9.11564      0.19697        -0.000067     -0.000036     -0.000125
     -3.70079      0.89256     10.11723        -0.000108     -0.000015     -0.000038
      1.48890      3.22871     10.26749        -0.000088      0.000025     -0.000118
      2.46778      9.48680      4.21696        -0.000109      0.000059     -0.000086
      4.77309      1.73290      0.21706        -0.000054     -0.000003     -0.000034
     -4.77064      4.77769     10.36095        -0.000084      0.000017     -0.000042
      4.24163     -4.48884     10.38356        -0.000164      0.000127     -0.000026
      3.79539     -3.00927      8.41729         0.001097     -0.000673     -0.000654
      0.92783      4.67998      8.33156         0.000639      0.000143      0.000252
     -2.94468     -0.83080     12.02713         0.000034     -0.000070     -0.000330
      2.39989      0.77105      8.53594        -0.000018      0.000060      0.000049
      5.95176      8.45854      4.05274        -0.000138      0.000083     -0.000071
      8.72553      0.77087      4.10067        -0.000454     -0.000143     -0.000174
      7.77469      4.80190      4.50539         0.000902      0.000306      0.000073
     -1.38992     -4.71200     12.11640        -0.000073     -0.000113     -0.000098
 -----------------------------------------------------------------------------------
    total drift:                               -0.007638     -0.000897     -0.003128
```

Strain 4 is ε₄ = 1.5%.

```
point 1
DAV:  14    -0.996331785348E+03    0.24066E-05   -0.57618E-06  4470   0.159E-02
   1 F= -.99633179E+03 E0= -.99633179E+03  d E =-.651040E-20
  in kB      -1.46024    -1.47328    -0.96240    -0.00278    -2.79153     0.06324
  largest force 120.7 meV/Å
point 2
DAV:  11    -0.996343875372E+03   -0.12551E-06   -0.13916E-05  4755   0.163E-02
   1 F= -.99634388E+03 E0= -.99634388E+03  d E =-.371305E-16
  in kB      -1.61211    -1.50501    -1.50709     0.08219    -1.17769    -0.12611
  largest force 8.8 meV/Å
point 3
DAV:  10    -0.996344265607E+03    0.98343E-06   -0.23592E-05  7305   0.262E-02
   1 F= -.99634427E+03 E0= -.99634427E+03  d E =-.116154E-17
  in kB      -1.67043    -1.66011    -1.65359     0.11233    -1.20150    -0.09546
  largest force 12.4 meV/Å
point 4
DAV:  10    -0.996344237532E+03   -0.44581E-06   -0.16344E-05  6390   0.271E-02
   1 F= -.99634424E+03 E0= -.99634424E+03  d E =-.234582E-18
  in kB      -1.60454    -1.64232    -1.62548     0.09293    -1.20055    -0.09979
  largest force 14.5 meV/Å
point 5
DAV:  15    -0.996334264220E+03    0.15062E-05   -0.11015E-05  5685   0.234E-02
   1 F= -.99633426E+03 E0= -.99633426E+03  d E =-.180322E-17
  in kB      -1.34669    -1.57330    -1.77032    -0.14166    -1.13189    -0.17512
  largest force 54.7 meV/Å
point 6
DAV:  15    -0.996343626351E+03   -0.40571E-07   -0.93037E-06  5070   0.243E-02
   1 F= -.99634363E+03 E0= -.99634363E+03  d E =-.135147E-18
  in kB      -1.47160    -1.53418    -1.48140     0.02881    -1.16484    -0.12748
  largest force 13.1 meV/Å
point 7
DAV:  14    -0.996344222308E+03    0.29220E-07   -0.90520E-07  3315   0.519E-03
   1 F= -.99634422E+03 E0= -.99634422E+03  d E =-.253414E-19
  in kB      -1.48115    -1.49959    -1.50354     0.06432    -1.19518    -0.10931
  largest force 7.2 meV/Å
point 8
DAV:  14    -0.996344241808E+03   -0.29628E-07   -0.48181E-07  3240   0.297E-03
   1 F= -.99634424E+03 E0= -.99634424E+03  d E =-.373782E-19
  in kB      -1.49581    -1.49306    -1.49192     0.05651    -1.16809    -0.12002
  largest force 10.8 meV/Å
point 9
DAV:  14    -0.996344328018E+03   -0.40309E-07   -0.20123E-07  3240   0.194E-03
   1 F= -.99634433E+03 E0= -.99634433E+03  d E =-.215493E-19
  in kB      -1.49200    -1.50502    -1.49577     0.06514    -1.17104    -0.11413
  largest force 4.6 meV/Å
point 10
DAV:  14    -0.996344328053E+03   -0.50350E-08   -0.41274E-09  3240   0.223E-04
   1 F= -.99634433E+03 E0= -.99634433E+03  d E =-.189046E-19
  in kB      -1.49404    -1.50710    -1.49790     0.06514    -1.17105    -0.11412
  largest force 4.2 meV/Å
```

The last point's cell, positions and forces are:

```
  volume of cell :     1704.61
      direct lattice vectors                 reciprocal lattice vectors
    11.905470700 -0.009089100  0.000198200     0.084017716  0.030591308  0.038293575
    -4.227014600 11.495632900  0.090816000     0.000065567  0.086713285  0.038022618
    -3.677530400 -5.441228800 12.415451000    -0.000001821 -0.000634775  0.080266061

 POSITION                                       TOTAL-FORCE (eV/Angst)
 -----------------------------------------------------------------------------------
      7.04203     -3.85844     10.55608        -0.000950      0.000462      0.000554
      4.26665      3.71401      6.35440         0.001381      0.000677     -0.000457
     -1.03605      2.00553     10.50743         0.000713      0.001427      0.002686
      2.83960      7.57739      6.42179        -0.001351     -0.000962      0.000850
      5.86375     -0.10111      6.43431        -0.000607     -0.000063      0.000071
      4.38010      3.75043     10.61538         0.000759     -0.000638     -0.001364
      5.71690     -0.19896      2.12197         0.000337     -0.000324     -0.000222
      0.46969     -1.73832      6.45394        -0.001565     -0.000830      0.001911
      4.36148      3.74655      2.29192         0.000388     -0.001286     -0.000889
      2.75861      7.49675      2.31221         0.000242     -0.000326     -0.000299
      8.46886      5.38460      0.24085         0.000105     -0.000381     -0.000082
     -3.13513      5.46771      8.70791         0.000367     -0.000563      0.000366
      2.52841     -2.79741     10.91580         0.000332     -0.000212      0.000265
      2.76009      0.95087      4.10127         0.000513     -0.000377     -0.000290
     -1.83340      8.00782      2.65316         0.000403     -0.000241      0.000094
      0.14243      3.84522      5.79113        -0.000146     -0.000827     -0.000671
     -0.35118      4.21418      2.11482         0.000181     -0.000144      0.000206
      1.04753      0.26344      2.13772         0.000183      0.000120      0.000059
     -4.15476      2.81354     11.78427         0.000413     -0.000769     -0.000405
      7.44290     11.20441      0.23531        -0.000175     -0.000199      0.000101
      6.11799     -2.14195      8.47075         0.000448     -0.000333      0.000064
      0.34693      6.11492      6.46287         0.000045     -0.000606     -0.001211
      5.58641      8.46370      6.65355        -0.000058      0.000249     -0.000244
     10.12086      3.62872      0.25454         0.000021      0.000237      0.000312
      4.79743      1.77660      8.50690         0.000326     -0.000126      0.000239
      3.28386     -1.42341      6.59695        -0.000137     -0.000001     -0.000977
      8.54184      0.87796      6.61260        -0.000384      0.000662     -0.000661
     -2.64819      7.66647      0.39263         0.000591     -0.000409     -0.000202
      3.27770      5.55638      8.46736        -0.000132     -0.000017     -0.000386
      1.79156      2.16022      5.95703         0.000017      0.000077     -0.000510
     -4.85071      4.68251      7.00560         0.000063      0.000285     -0.000939
     -1.40492      3.86644      8.35138         0.000389     -0.000262      0.000170
     -3.17031      7.54037      4.56363        -0.000003     -0.000025     -0.000127
      7.09083      4.68067      2.17997         0.000243     -0.000169      0.001343
      0.10459      6.49304      2.75103        -0.000280     -0.000646     -0.000208
      1.38885     -3.65995      8.62670        -0.000059     -0.000913     -0.000595
     -0.42963     -0.34210      4.04458        -0.000293     -0.000748      0.000223
      5.48960      8.29957      1.70377        -0.000040      0.000273      0.000166
      3.01811     -1.06489      2.72353         0.000013      0.000104     -0.000437
     -0.00631      0.01925      8.64302         0.000402     -0.000611      0.000251
     -1.60268      3.49848      4.18844         0.000581     -0.000606      0.000084
      8.35094      0.74753      1.71233         0.000644      0.000139      0.000194
      1.57757      2.68151      2.31012         0.000565      0.000335      0.000877
      5.13950      1.76971      4.28854         0.000070     -0.000449     -0.000004
      3.25644      5.53394      0.24368        -0.000136     -0.000342      0.000303
     -2.19420     -2.77428     10.36098         0.000357     -0.000819      0.000508
      2.97462     -0.49047     11.14972         0.000006     -0.000083      0.000295
      3.81938      5.72164      4.31859        -0.000168     -0.001492     -0.000133
      1.61950      9.13857      0.27053        -0.000025     -0.000397     -0.000444
     -3.70227      0.99966     10.24344         0.000791      0.000443      0.000351
      1.49577      3.29581     10.38056         0.000329     -0.000590      0.000909
      2.45209      9.50905      4.31688         0.000502     -0.000817     -0.000105
      4.76753      1.76129      0.23118         0.000646     -0.000625     -0.000605
     -4.78055      4.87982     10.48869         0.000407     -0.000307      0.000121
      4.23314     -4.44359     10.45229         0.000192      0.000229      0.000893
      3.77798     -2.95452      8.49172        -0.002162      0.002032      0.000660
      0.92044      4.73018      8.43629        -0.001134      0.001336      0.000081
     -2.94201     -0.74087     12.14242        -0.000576      0.001567      0.000904
      2.40444      0.82408      8.64864         0.000571     -0.000679     -0.000229
      5.95320      8.47354      4.15498         0.000285      0.003462     -0.000435
      8.71526      0.79279      4.15182        -0.000301      0.001708     -0.000167
      7.85116      4.84444      4.60763        -0.003556      0.002213     -0.000544
     -1.37638     -4.63618     12.20010        -0.000582      0.002177     -0.002267
 -----------------------------------------------------------------------------------
    total drift:                               -0.001787     -0.004665      0.001114
```

Strain 4 reversed is ε₄ = −1.5%.

```
point 1
DAV:  16    -0.996331897978E+03    0.25345E-06   -0.39286E-06  3960   0.128E-02
   1 F= -.99633190E+03 E0= -.99633190E+03  d E =-.181915E-12
  in kB      -1.62831    -1.32674    -2.04875     0.08197     2.75570    -0.05196
  largest force 107.3 meV/Å
point 2
DAV:  11    -0.996343304127E+03    0.14870E-05   -0.27318E-05  6000   0.329E-02
   1 F= -.99634330E+03 E0= -.99634330E+03  d E =-.399120E-24
  in kB      -1.56533    -1.43605    -1.70160    -0.02365     1.17988     0.11223
  largest force 14.5 meV/Å
point 3
DAV:  12    -0.996343313517E+03    0.10636E-05   -0.79064E-06  4770   0.122E-02
   1 F= -.99634331E+03 E0= -.99634331E+03  d E =-.386338E-24
  in kB      -1.61144    -1.46655    -1.65636    -0.03694     1.21762     0.07243
  largest force 13.9 meV/Å
point 4
DAV:  12    -0.996342693609E+03    0.11703E-05   -0.70539E-06  4620   0.161E-02
   1 F= -.99634269E+03 E0= -.99634269E+03  d E =-.351980E-24
  in kB      -1.66753    -1.42379    -1.70661     0.01408     1.29625     0.07960
  largest force 13.0 meV/Å
point 5
DAV:  14    -0.996343660595E+03   -0.68452E-07   -0.17458E-06  3510   0.585E-03
   1 F= -.99634366E+03 E0= -.99634366E+03  d E =-.310683E-24
  in kB      -1.62414    -1.45047    -1.68920    -0.00570     1.27463     0.08463
  largest force 9.9 meV/Å
point 6
DAV:  14    -0.996343745245E+03    0.32567E-07   -0.30958E-07  3240   0.287E-03
   1 F= -.99634375E+03 E0= -.99634375E+03  d E =-.357432E-24
  in kB      -1.62775    -1.46305    -1.72747     0.00263     1.28174     0.09266
  largest force 13.5 meV/Å
point 7
DAV:  14    -0.996343846113E+03   -0.19179E-07   -0.27843E-07  3240   0.256E-03
   1 F= -.99634385E+03 E0= -.99634385E+03  d E =-.120980E-24
  in kB      -1.62980    -1.46059    -1.71510    -0.00575     1.24887     0.09181
  largest force 4.8 meV/Å
point 8
DAV:  14    -0.996343829459E+03   -0.24811E-07   -0.31597E-07  3240   0.263E-03
   1 F= -.99634383E+03 E0= -.99634383E+03  d E =-.692201E-25
  in kB      -1.63506    -1.47356    -1.71150    -0.01700     1.22902     0.08797
  largest force 10.3 meV/Å
point 9
DAV:  14    -0.996343882798E+03    0.32014E-08   -0.11190E-07  3240   0.155E-03
   1 F= -.99634388E+03 E0= -.99634388E+03  d E =-.119613E-24
  in kB      -1.62396    -1.46744    -1.71701    -0.01805     1.24579     0.08817
  largest force 4.1 meV/Å
point 10
DAV:  14    -0.996343884711E+03    0.21920E-05   -0.10597E-05  5385   0.170E-02
   1 F= -.99634388E+03 E0= -.99634388E+03  d E =-.166770E-20
  in kB      -1.64120    -1.48740    -1.73628    -0.01753     1.24211     0.08948
  largest force 4.1 meV/Å
point 11
DAV:   9    -0.996343880480E+03    0.26826E-05   -0.93774E-06  5985   0.166E-02
   1 F= -.99634388E+03 E0= -.99634388E+03  d E =-.369771E-21
  in kB      -1.63362    -1.48730    -1.71322    -0.02582     1.23803     0.08095
  largest force 12.0 meV/Å
point 12
DAV:  15    -0.996324847946E+03   -0.19645E-05   -0.25986E-05  7845   0.348E-02
   1 F= -.99632485E+03 E0= -.99632485E+03  d E =-.419084E-23
  in kB      -1.89028    -1.90884    -1.98580    -0.21127     1.10789    -0.05225
  largest force 84.5 meV/Å
point 13
DAV:  16    -0.996343677410E+03    0.36682E-06   -0.97845E-06  5160   0.167E-02
   1 F= -.99634368E+03 E0= -.99634368E+03  d E =-.240513E-22
  in kB      -1.65013    -1.53275    -1.69720    -0.04501     1.23541     0.06760
  largest force 13.7 meV/Å
point 14
DAV:  14    -0.996343861117E+03   -0.48836E-07   -0.38538E-07  3240   0.255E-03
   1 F= -.99634386E+03 E0= -.99634386E+03  d E =-.904439E-23
  in kB      -1.64035    -1.50593    -1.72319    -0.03399     1.23874     0.07739
  largest force 5.5 meV/Å
point 15
DAV:  14    -0.996343827837E+03   -0.41997E-07   -0.20618E-07  3240   0.177E-03
   1 F= -.99634383E+03 E0= -.99634383E+03  d E =-.497002E-23
  in kB      -1.65304    -1.52313    -1.72521    -0.04568     1.24728     0.07244
  largest force 10.0 meV/Å
point 16
DAV:  14    -0.996343868874E+03    0.69849E-08   -0.12822E-07  3240   0.138E-03
   1 F= -.99634387E+03 E0= -.99634387E+03  d E =-.222224E-23
  in kB      -1.64911    -1.51937    -1.73312    -0.03469     1.24027     0.07847
  largest force 6.6 meV/Å
point 17
DAV:  14    -0.996343843545E+03   -0.13068E-07   -0.22508E-07  3240   0.205E-03
   1 F= -.99634384E+03 E0= -.99634384E+03  d E =-.175426E-23
  in kB      -1.63037    -1.50053    -1.73674    -0.02533     1.23917     0.08695
  largest force 10.0 meV/Å
point 18
DAV:  14    -0.996343889998E+03   -0.20795E-07   -0.13797E-07  3240   0.167E-03
   1 F= -.99634389E+03 E0= -.99634389E+03  d E =-.968101E-24
  in kB      -1.63951    -1.51006    -1.73469    -0.03436     1.24049     0.08480
  largest force 2.3 meV/Å
point 19
DAV:  14    -0.996343890031E+03   -0.37689E-08   -0.49799E-09  3240   0.260E-04
   1 F= -.99634389E+03 E0= -.99634389E+03  d E =-.639358E-24
  in kB      -1.63790    -1.50833    -1.73305    -0.03425     1.24026     0.08486
  largest force 4.0 meV/Å
```

The last point's cell, positions and forces are:

```
  volume of cell :     1704.61
      direct lattice vectors                 reciprocal lattice vectors
    11.905470700 -0.009093100  0.000334600     0.084017716  0.031169185  0.038756779
    -4.227014600 11.495563900 -0.081618000     0.000065567  0.087293412  0.039327668
    -3.677530400 -5.628083200 12.498470800    -0.000001821  0.000569212  0.080265570

 POSITION                                       TOTAL-FORCE (eV/Angst)
 -----------------------------------------------------------------------------------
      7.05112     -4.00681     10.59730        -0.000178      0.000139      0.000335
      4.25553      3.63476      6.29920        -0.000293      0.000207     -0.000353
     -1.02268      1.84319     10.48307         0.000310      0.000696     -0.000017
      2.84110      7.49074      6.31789        -0.000032      0.000425     -0.000204
      5.87800     -0.18784      6.45024        -0.000058     -0.000156     -0.000115
      4.38783      3.61757     10.57149         0.000018     -0.000103     -0.000228
      5.71948     -0.24468      2.14521        -0.000049     -0.000150      0.000018
      0.50080     -1.84154      6.44113        -0.000452      0.000916     -0.000006
      4.36855      3.69183      2.23165        -0.000312     -0.000274     -0.000529
      2.76064      7.43400      2.20948        -0.000092      0.000054     -0.000016
      8.45351      5.38082      0.13615         0.000016      0.000102      0.000240
     -3.12556      5.33341      8.64817        -0.000381     -0.000118      0.000117
      2.42713     -2.94545     10.91654        -0.000034      0.000142      0.000292
      2.77584      0.88927      4.09935        -0.000116     -0.000253     -0.000358
     -1.84312      7.95605      2.51940         0.000158     -0.000013     -0.000145
      0.09955      3.71110      5.75745         0.000098     -0.000134     -0.000197
     -0.34464      4.17222      2.05997         0.000095     -0.000051     -0.000027
      1.05816      0.23885      2.15411         0.000308     -0.000099      0.000073
     -4.16014      2.60627     11.72771         0.000133      0.000048      0.000043
      7.43460     11.24352      0.07177         0.000176     -0.000267      0.000122
      6.12608     -2.23593      8.52923        -0.000128      0.000065      0.000013
      0.35785      5.99198      6.39825         0.000204      0.000243     -0.000418
      5.58531      8.41879      6.52351        -0.000103     -0.000543     -0.000223
     10.11309      3.63164      0.19794         0.000108      0.000230     -0.000185
      4.79996      1.67454      8.47500         0.000058     -0.000085      0.000249
      3.31002     -1.55358      6.62557         0.000144     -0.000053     -0.000309
      8.54596      0.82616      6.59822        -0.000081     -0.000374      0.000180
     -2.65298      7.66279      0.25423        -0.000009      0.000090     -0.000061
      3.28286      5.44494      8.39244        -0.000085     -0.000001     -0.000234
      1.78634      2.06216      5.95135         0.000185      0.000106     -0.000116
     -4.85695      4.62014      6.92622         0.000084     -0.000140      0.000016
     -1.39292      3.73167      8.30325        -0.000086      0.000428      0.000057
     -3.19151      7.47311      4.41650         0.000022     -0.000256     -0.000159
      7.08604      4.63442      2.07645        -0.000205     -0.000043     -0.000172
      0.09922      6.46062      2.68115         0.000302      0.000196     -0.000321
      1.39554     -3.78886      8.66865        -0.000151     -0.000220     -0.000058
     -0.42628     -0.39639      4.05103         0.000123     -0.000097     -0.000503
      5.48013      8.25670      1.57053        -0.000176     -0.000525     -0.000042
      3.01621     -1.11144      2.72670         0.000319     -0.000315     -0.000213
      0.00667     -0.11660      8.63080        -0.000218     -0.000116      0.000260
     -1.62182      3.44873      4.12091         0.000021      0.000092     -0.000180
      8.34800      0.70114      1.69774        -0.000258     -0.000452     -0.000152
      1.58382      2.66267      2.29913         0.000167     -0.000057     -0.000212
      5.15185      1.72019      4.27082        -0.000120     -0.000039      0.000004
      3.25730      5.48209      0.14551        -0.000051      0.000174      0.000088
     -2.16878     -2.98352     10.40705        -0.000138      0.000492      0.000167
      2.94775     -0.64222     11.14045        -0.000127      0.000193      0.000332
      3.82573      5.66368      4.23194        -0.000059      0.000044     -0.000241
      1.61433      9.08100      0.16829        -0.000023      0.000030      0.000185
     -3.67832      0.77678     10.21891         0.000020      0.000301      0.000206
      1.49767      3.18421     10.33020        -0.000167      0.000141     -0.000077
      2.46319      9.45402      4.19260        -0.000053     -0.000176     -0.000252
      4.78835      1.70859      0.20045        -0.000067     -0.000287      0.000134
     -4.74850      4.67744     10.42171         0.000117     -0.000097      0.000316
      4.23819     -4.52885     10.51508        -0.000236     -0.000154      0.000073
      3.79237     -3.06627      8.53921         0.002457     -0.000538     -0.000210
      0.92655      4.61332      8.37875        -0.001037     -0.002084      0.003292
     -2.95736     -0.92450     12.16747         0.000101      0.000591     -0.000169
      2.41723      0.69787      8.64002         0.000239     -0.000380     -0.000157
      5.93595      8.43660      4.02347        -0.000573      0.001194     -0.000244
      8.72722      0.74788      4.13655         0.000089      0.000888     -0.000026
      7.79227      4.77941      4.51643        -0.000034      0.000438      0.000262
     -1.38347     -4.81246     12.28248         0.000112     -0.000019      0.000056
 -----------------------------------------------------------------------------------
    total drift:                                0.013468      0.006368      0.006693
```

Strain 5 is ε₅ = 1.5%.

```
point 1
DAV:  17    -0.996332621507E+03   -0.19310E-05   -0.15500E-06  3600   0.617E-03
   1 F= -.99633262E+03 E0= -.99633262E+03  d E =-.201007E-13
  in kB      -1.48829    -1.45462    -1.85331     0.23666     0.05452    -2.69817
  largest force 136.6 meV/Å
point 2
DAV:  12    -0.996343038866E+03    0.30166E-05   -0.12762E-05  4650   0.300E-02
   1 F= -.99634304E+03 E0= -.99634304E+03  d E =-.456986E-18
  in kB      -1.47595    -1.45481    -1.74296     0.14323    -0.11186    -1.28850
  largest force 12.0 meV/Å
point 3
DAV:  10    -0.996343737621E+03   -0.43094E-06   -0.23341E-05  7395   0.315E-02
   1 F= -.99634374E+03 E0= -.99634374E+03  d E =-.507288E-19
  in kB      -1.53533    -1.48689    -1.79047     0.18600    -0.06470    -1.25632
  largest force 11.0 meV/Å
point 4
DAV:  12    -0.996343681361E+03    0.15678E-05   -0.12752E-05  5745   0.189E-02
   1 F= -.99634368E+03 E0= -.99634368E+03  d E =-.378233E-19
  in kB      -1.58143    -1.40672    -1.79533     0.26070    -0.03729    -1.22128
  largest force 13.7 meV/Å
point 5
DAV:  14    -0.996343459184E+03    0.30495E-06   -0.41364E-06  4560   0.893E-03
   1 F= -.99634346E+03 E0= -.99634346E+03  d E =-.131971E-18
  in kB      -1.69771    -1.46723    -1.89574     0.31130    -0.05713    -1.17416
  largest force 17.2 meV/Å
point 6
DAV:  14    -0.996343969371E+03    0.15114E-06   -0.19848E-06  3735   0.566E-03
   1 F= -.99634397E+03 E0= -.99634397E+03  d E =-.405691E-19
  in kB      -1.58412    -1.41721    -1.78088     0.25955    -0.07120    -1.23251
  largest force 7.8 meV/Å
point 7
DAV:  14    -0.996344047564E+03   -0.14756E-07   -0.34912E-07  3240   0.272E-03
   1 F= -.99634405E+03 E0= -.99634405E+03  d E =-.292823E-19
  in kB      -1.59141    -1.43556    -1.78856     0.26295    -0.06891    -1.20249
  largest force 4.2 meV/Å
point 8
DAV:  14    -0.996344059706E+03    0.15963E-07   -0.29008E-07  3240   0.249E-03
   1 F= -.99634406E+03 E0= -.99634406E+03  d E =-.243042E-19
  in kB      -1.57640    -1.41988    -1.78701     0.26359    -0.06013    -1.19206
  largest force 4.7 meV/Å
point 9
DAV:  14    -0.996344086128E+03   -0.22148E-07   -0.26007E-07  3240   0.189E-03
   1 F= -.99634409E+03 E0= -.99634409E+03  d E =-.266123E-19
  in kB      -1.56238    -1.42099    -1.79003     0.25286    -0.06293    -1.20194
  largest force 5.1 meV/Å
point 10
DAV:  17    -0.996344084277E+03   -0.57115E-06   -0.10629E-06  3600   0.515E-03
   1 F= -.99634408E+03 E0= -.99634408E+03  d E =-.883191E-15
  in kB      -1.54919    -1.40770    -1.77656     0.25309    -0.06390    -1.20192
  largest force 5.8 meV/Å
point 11
DAV:   9    -0.996344091424E+03    0.22183E-05   -0.69309E-06  5400   0.132E-02
   1 F= -.99634409E+03 E0= -.99634409E+03  d E =-.276258E-16
  in kB      -1.57681    -1.44806    -1.78887     0.24766    -0.06025    -1.21590
  largest force 8.7 meV/Å
point 12
DAV:  15    -0.996334701948E+03   -0.15878E-05   -0.23271E-05  7515   0.268E-02
   1 F= -.99633470E+03 E0= -.99633470E+03  d E =-.322804E-17
  in kB      -1.51646    -1.53969    -1.79334     0.08541    -0.04236    -1.36424
  largest force 75.6 meV/Å
point 13
DAV:  15    -0.996344000084E+03    0.12078E-07   -0.12552E-05  5925   0.226E-02
   1 F= -.99634400E+03 E0= -.99634400E+03  d E =-.751685E-18
  in kB      -1.56023    -1.45020    -1.76872     0.23041    -0.05543    -1.22353
  largest force 14.3 meV/Å
point 14
DAV:  14    -0.996344054558E+03   -0.70591E-07   -0.17444E-07  3240   0.155E-03
   1 F= -.99634405E+03 E0= -.99634405E+03  d E =-.408739E-18
  in kB      -1.55593    -1.44451    -1.77216     0.23231    -0.05523    -1.21926
  largest force 5.9 meV/Å
point 15
DAV:  14    -0.996344057308E+03   -0.49331E-07   -0.49565E-07  3240   0.317E-03
   1 F= -.99634406E+03 E0= -.99634406E+03  d E =-.383338E-18
  in kB      -1.55964    -1.43328    -1.80040     0.23936    -0.06126    -1.19837
  largest force 10.1 meV/Å
point 16
DAV:  14    -0.996344096592E+03    0.16487E-07   -0.19482E-07  3240   0.204E-03
   1 F= -.99634410E+03 E0= -.99634410E+03  d E =-.329656E-18
  in kB      -1.54899    -1.43589    -1.78691     0.23140    -0.05334    -1.20486
  largest force 4.8 meV/Å
point 17
DAV:  16    -0.996344093142E+03    0.20795E-05   -0.27150E-06  3765   0.100E-02
   1 F= -.99634409E+03 E0= -.99634409E+03  d E =-.783117E-11
  in kB      -1.55533    -1.44365    -1.79462     0.23197    -0.05554    -1.20427
  largest force 4.9 meV/Å
point 18
DAV:   8    -0.996344100667E+03   -0.19759E-05   -0.30470E-05  5955   0.187E-02
   1 F= -.99634410E+03 E0= -.99634410E+03  d E =-.290352E-13
  in kB      -1.57749    -1.45497    -1.80121     0.23611    -0.05902    -1.20168
  largest force 14.4 meV/Å
point 19
DAV:  10    -0.996343881789E+03   -0.17132E-05   -0.22346E-05  5865   0.144E-02
   1 F= -.99634388E+03 E0= -.99634388E+03  d E =-.291001E-15
  in kB      -1.57376    -1.44330    -1.76086     0.24128    -0.06609    -1.19995
  largest force 22.2 meV/Å
point 20
DAV:  10    -0.996344094709E+03   -0.54733E-06   -0.22482E-05  6975   0.186E-02
   1 F= -.99634409E+03 E0= -.99634409E+03  d E =-.186797E-16
  in kB      -1.53155    -1.41588    -1.75085     0.23344    -0.05735    -1.20133
  largest force 5.7 meV/Å
point 21
DAV:  14    -0.996344089839E+03   -0.82655E-08   -0.89936E-08  3240   0.118E-03
   1 F= -.99634409E+03 E0= -.99634409E+03  d E =-.149905E-17
  in kB      -1.55325    -1.43523    -1.78192     0.22929    -0.05500    -1.19947
  largest force 4.4 meV/Å
point 22
DAV:  14    -0.996344100081E+03   -0.82655E-08   -0.55101E-08  3240   0.102E-03
   1 F= -.99634410E+03 E0= -.99634410E+03  d E =-.337692E-18
  in kB      -1.55524    -1.43731    -1.78210     0.23238    -0.05458    -1.19778
  largest force 3.7 meV/Å
point 23
DAV:  14    -0.996344101533E+03   -0.11030E-07   -0.91151E-08  3240   0.128E-03
   1 F= -.99634410E+03 E0= -.99634410E+03  d E =-.142961E-18
  in kB      -1.55776    -1.43907    -1.77866     0.23516    -0.05617    -1.19651
  largest force 2.9 meV/Å
point 24
DAV:  14    -0.996344101545E+03   -0.17462E-09   -0.31405E-09  3240   0.198E-04
   1 F= -.99634410E+03 E0= -.99634410E+03  d E =-.863994E-19
  in kB      -1.55793    -1.43909    -1.77888     0.23519    -0.05619    -1.19655
  largest force 2.8 meV/Å
```

The last point's cell, positions and forces are:

```
  volume of cell :     1704.61
      direct lattice vectors                 reciprocal lattice vectors
    11.905472700 -0.009091100  0.089557400     0.083733504  0.030878510  0.037895009
    -4.226980100 11.495598400 -0.027103600    -0.000224493  0.086998455  0.038674651
    -3.584103200 -5.534656000 12.429379400    -0.000603814 -0.000032779  0.080265829

 POSITION                                       TOTAL-FORCE (eV/Angst)
 -----------------------------------------------------------------------------------
      7.12968     -3.90753     10.63554         0.000853     -0.000291     -0.000220
      4.27065      3.68143      6.35246        -0.000082     -0.000043      0.000128
     -0.94561      1.91624     10.48954         0.000105     -0.000149      0.000069
      2.88887      7.54320      6.39374        -0.000095      0.000156      0.000119
      5.91019     -0.14420      6.47560         0.000015      0.000051      0.000078
      4.46418      3.67896     10.62626        -0.000131     -0.000028      0.000027
      5.73960     -0.21787      2.17664        -0.000208      0.000020      0.000049
      0.53702     -1.80657      6.44450         0.000202     -0.000956     -0.000089
      4.37084      3.71404      2.28961        -0.000086     -0.000022      0.000044
      2.78311      7.46620      2.28138        -0.000083      0.000026      0.000024
      8.47712      5.39301      0.24294         0.000017      0.000083     -0.000199
     -3.05514      5.38387      8.61994         0.000200      0.000064      0.000192
      2.62955     -2.84668     10.97318         0.000240      0.000027      0.000155
      2.77558      0.92839      4.12217         0.000093      0.000063      0.000014
     -1.80203      7.99168      2.56128        -0.000062     -0.000082      0.000328
      0.04248      3.73082      5.87501        -0.000016      0.000161      0.000007
     -0.33200      4.19035      2.09590        -0.000112     -0.000103      0.000431
      1.06770      0.24748      2.13662        -0.000044     -0.000217     -0.000090
     -4.05014      2.70668     11.74517         0.000102     -0.000064     -0.000198
      7.44469     11.23459      0.20640        -0.000033     -0.000080      0.000130
      6.17856     -2.17340      8.54898        -0.000328     -0.000125      0.000057
      0.42988      6.03806      6.42715         0.000071     -0.000045      0.000084
      5.62209      8.44945      6.62526         0.000028     -0.000175      0.000124
     10.12836      3.63911      0.31891        -0.000041     -0.000076     -0.000017
      4.85482      1.73839      8.50127        -0.000117     -0.000025     -0.000133
      3.35263     -1.50165      6.63475         0.000028      0.000181     -0.000300
      8.57777      0.85168      6.67128         0.000021     -0.000049      0.000091
     -2.65024      7.67656      0.31149        -0.000098      0.000062      0.000094
      3.34753      5.51768      8.46133         0.000289     -0.000043      0.000014
      1.79560      2.11664      5.97565        -0.000042     -0.000104      0.000018
     -4.80883      4.64879      6.93788        -0.000020     -0.000344     -0.000067
     -1.32015      3.76731      8.29108         0.000175      0.000076      0.000028
     -3.16182      7.50454      4.45386        -0.000241      0.000092      0.000020
      7.09480      4.65707      2.17446        -0.000050     -0.000344      0.000085
      0.12260      6.47654      2.71845        -0.000094     -0.000051     -0.000016
      1.46996     -3.74684      8.65335         0.000042     -0.000272      0.000153
     -0.40427     -0.36463      4.04694         0.000050      0.000065      0.000135
      5.50720      8.28459      1.67064        -0.000051     -0.000046      0.000020
      3.03362     -1.07717      2.74410         0.000050     -0.000012      0.000179
      0.07425     -0.08000      8.65951         0.000006     -0.000048     -0.000057
     -1.60542      3.48395      4.15642        -0.000233      0.000391      0.000057
      8.36888      0.73196      1.76960         0.000014     -0.000296      0.000033
      1.59248      2.66960      2.31933        -0.000083     -0.000017      0.000111
      5.15875      1.74652      4.31669        -0.000097      0.000053      0.000067
      3.27441      5.50712      0.21570         0.000036     -0.000059      0.000117
     -2.08523     -2.87977     10.36346         0.000128      0.000051      0.000161
      3.07288     -0.53984     11.16443        -0.000069     -0.000046      0.000065
      3.86081      5.70019      4.29731         0.000089     -0.000114      0.000072
      1.62784      9.10735      0.23507         0.000023      0.000076      0.000082
     -3.59936      0.88005     10.21761        -0.000097      0.000096      0.000065
      1.57072      3.23827     10.36470         0.000001     -0.000221      0.000134
      2.48659      9.48387      4.27051         0.000001      0.000032      0.000072
      4.79036      1.73144      0.24701         0.000063      0.000012      0.000174
     -4.66458      4.76048     10.42045         0.000131      0.000012     -0.000179
      4.31701     -4.50433     10.50544         0.000018      0.000123     -0.000076
      3.85007     -3.01930      8.54147        -0.001132     -0.000603     -0.002506
      0.99890      4.66999      8.41419         0.000876      0.000941      0.000561
     -2.83536     -0.83419     12.14156         0.000345      0.000276     -0.000264
      2.47360      0.75710      8.64155         0.000173     -0.000198      0.000017
      5.97492      8.46898      4.12250        -0.000055      0.000680     -0.000069
      8.74861      0.78213      4.20794         0.000075      0.000742     -0.000158
      7.80134      4.81826      4.60799        -0.000776      0.000662      0.000031
     -1.27157     -4.72324     12.21392         0.000012      0.000075     -0.000082
 -----------------------------------------------------------------------------------
    total drift:                                0.000092     -0.001202      0.000427
```

Strain 5 reversed is ε₅ = −1.5%.

```
point 1
DAV:  14    -0.996332590862E+03    0.62896E-06   -0.95753E-06  5085   0.168E-02
   1 F= -.99633259E+03 E0= -.99633259E+03  d E =-.832369E-12
  in kB      -1.56603    -1.49714    -1.26961    -0.14345    -0.06014     2.69552
  largest force 134.1 meV/Å
point 2
DAV:  12    -0.996343121369E+03    0.18360E-05   -0.95989E-06  4290   0.243E-02
   1 F= -.99634312E+03 E0= -.99634312E+03  d E =-.191345E-13
  in kB      -1.67506    -1.68193    -1.51876    -0.06474     0.11701     1.34268
  largest force 11.3 meV/Å
point 3
DAV:  10    -0.996343467311E+03    0.78144E-08   -0.12859E-05  6000   0.228E-02
   1 F= -.99634347E+03 E0= -.99634347E+03  d E =-.728550E-17
  in kB      -1.72136    -1.71012    -1.60137    -0.08492     0.09378     1.31577
  largest force 13.9 meV/Å
point 4
DAV:  12    -0.996343402587E+03    0.97961E-06   -0.43879E-06  4545   0.124E-02
   1 F= -.99634340E+03 E0= -.99634340E+03  d E =-.271864E-19
  in kB      -1.56379    -1.57211    -1.48762    -0.12607     0.10326     1.29148
  largest force 8.7 meV/Å
point 5
DAV:  14    -0.996343513989E+03   -0.14406E-07   -0.50343E-07  3240   0.361E-03
   1 F= -.99634351E+03 E0= -.99634351E+03  d E =-.170115E-21
  in kB      -1.54985    -1.57923    -1.46952    -0.13922     0.11977     1.30369
  largest force 10.1 meV/Å
point 6
DAV:  14    -0.996343575792E+03   -0.86206E-07   -0.78448E-07  3285   0.438E-03
   1 F= -.99634358E+03 E0= -.99634358E+03  d E =-.581788E-23
  in kB      -1.57492    -1.58409    -1.43855    -0.10587     0.12445     1.32394
  largest force 8.2 meV/Å
point 7
DAV:  14    -0.996343670308E+03   -0.36263E-07   -0.32920E-07  3240   0.226E-03
   1 F= -.99634367E+03 E0= -.99634367E+03  d E =-.127088E-23
  in kB      -1.58778    -1.59104    -1.46922    -0.10775     0.11713     1.29969
  largest force 3.9 meV/Å
point 8
DAV:  14    -0.996343667925E+03   -0.32393E-07   -0.19321E-07  3240   0.188E-03
   1 F= -.99634367E+03 E0= -.99634367E+03  d E =-.727379E-24
  in kB      -1.59305    -1.59291    -1.47073    -0.10933     0.11520     1.30686
  largest force 4.1 meV/Å
point 9
DAV:  14    -0.996343672516E+03   -0.33237E-07   -0.10195E-07  3240   0.133E-03
   1 F= -.99634367E+03 E0= -.99634367E+03  d E =-.748979E-24
  in kB      -1.58678    -1.58917    -1.46805    -0.11102     0.11731     1.30954
  largest force 3.3 meV/Å
point 10
DAV:  14    -0.996343672540E+03   -0.58208E-08   -0.39989E-09  3240   0.217E-04
   1 F= -.99634367E+03 E0= -.99634367E+03  d E =-.702238E-24
  in kB      -1.58868    -1.59100    -1.46982    -0.11083     0.11731     1.30959
  largest force 2.4 meV/Å
```

The last point's cell, positions and forces are:

```
  volume of cell :     1704.61
      direct lattice vectors                 reciprocal lattice vectors
    11.905468700 -0.009091100 -0.089024600     0.084311381  0.030878510  0.039155346
    -4.227049100 11.495598400  0.036301600     0.000355634  0.086998455  0.038675635
    -3.770957600 -5.534656000 12.484542400     0.000600172 -0.000032779  0.080265801

 POSITION                                       TOTAL-FORCE (eV/Angst)
 -----------------------------------------------------------------------------------
      6.96857     -3.94527     10.52781        -0.000731     -0.000079      0.000010
      4.22511      3.66724      6.29925         0.000889     -0.001236     -0.001242
     -1.11105      1.92646     10.50544         0.000993     -0.002183      0.000402
      2.79076      7.52176      6.34975        -0.000476      0.000748      0.000776
      5.82833     -0.15310      6.41070         0.001083     -0.000145      0.000344
      4.30619      3.67619     10.55859        -0.000342      0.000835      0.000326
      5.70367     -0.21989      2.08621        -0.000383     -0.000312     -0.000114
      0.43697     -1.77069      6.43825        -0.000706      0.001165      0.000024
      4.35570      3.71770      2.23015         0.000158      0.000314      0.000112
      2.73980      7.46499      2.24151        -0.000025     -0.000018      0.000064
      8.44661      5.37682      0.13645         0.000010      0.000028      0.000050
     -3.20976      5.41299      8.72164        -0.000001     -0.000073      0.000035
      2.35975     -2.88608     10.87662        -0.000198      0.000113      0.000224
      2.75416      0.92138      4.07281        -0.000108      0.000181      0.000081
     -1.86601      7.97910      2.61383        -0.000106      0.000100      0.000369
      0.14625      3.80363      5.72743         0.000040      0.000120      0.000114
     -0.36146      4.19991      2.08753         0.000176     -0.000189     -0.000129
      1.04096      0.25118      2.14456         0.000029      0.000063     -0.000013
     -4.25925      2.71138     11.76996         0.000045     -0.000014     -0.000031
      7.43704     11.20847      0.09278        -0.000226      0.000200      0.000135
      6.06304     -2.20500      8.45526        -0.000054     -0.000107      0.000397
      0.28236      6.06016      6.43393         0.000135     -0.000240     -0.000013
      5.54974      8.43726      6.54961         0.000160      0.000359      0.000040
     10.10703      3.62592      0.13987        -0.000313      0.000217      0.000017
      4.73879      1.71283      8.47074         0.000000      0.000316      0.000130
      3.24240     -1.48169      6.58641         0.000057      0.000055      0.000047
      8.50604      0.85287      6.53975         0.000607      0.000267      0.000037
     -2.64446      7.65448      0.33851        -0.000047      0.000078     -0.000112
      3.21445      5.48620      8.40712         0.000065     -0.000199     -0.000001
      1.76539      2.10508      5.92978        -0.000154     -0.000014     -0.000267
     -4.90401      4.65118      6.98959         0.000053      0.000148     -0.000404
     -1.47560      3.82183      8.35873        -0.000113      0.000064      0.000041
     -3.20175      7.51026      4.52123         0.000132      0.000285     -0.000009
      7.07723      4.65862      2.07734        -0.000458     -0.000178      0.000027
      0.08537      6.47951      2.72159         0.000153      0.000098      0.000257
      1.31734     -3.70912      8.63265         0.000028      0.000164     -0.000318
     -0.45136     -0.37122      4.04030        -0.000253      0.000057     -0.000291
      5.46343      8.27528      1.60100         0.000039     -0.000178     -0.000010
      3.00527     -1.09469      2.70528        -0.000024     -0.000122     -0.000258
     -0.07404     -0.02364      8.61322         0.000343     -0.000248      0.000152
     -1.62654      3.46836      4.15501        -0.000006     -0.000348     -0.000148
      8.33560      0.72080      1.64026        -0.000020      0.000443      0.000001
      1.56808      2.67279      2.28717        -0.000094      0.000165      0.000093
      5.12699      1.74317      4.24598         0.000062     -0.000202     -0.000048
      3.24217      5.50892      0.17460        -0.000256     -0.000157      0.000147
     -2.27504     -2.87140     10.40665        -0.000110      0.000015      0.000239
      2.85328     -0.57960     11.12309        -0.000136      0.000001     -0.000151
      3.78935      5.68474      4.25133         0.000009     -0.000007      0.000073
      1.61097      9.11253      0.20332         0.000090      0.000040     -0.000274
     -3.77879      0.89520     10.24507        -0.000134      0.000152      0.000286
      1.42437      3.23658     10.34949        -0.000086      0.000045      0.000233
      2.43130      9.47945      4.23917         0.000034     -0.000035      0.000128
      4.77183      1.73946      0.17844         0.000075     -0.000099     -0.000097
     -4.85900      4.79232     10.48622         0.000018     -0.000029      0.000187
      4.15681     -4.47498     10.46247         0.000236     -0.000083      0.000323
      3.71883     -3.00551      8.49071         0.002126      0.000006     -0.000683
      0.85164      4.67191      8.40626        -0.000025     -0.001089     -0.000591
     -3.06359     -0.82636     12.17612         0.000020     -0.000273      0.000246
      2.34459      0.76478      8.63311        -0.000061     -0.000179     -0.000735
      5.91171      8.44916      4.05363        -0.000402      0.000831     -0.000452
      8.69403      0.76535      4.08103        -0.000132      0.000479      0.000179
      7.82984      4.81174      4.51231        -0.001648      0.000125      0.000069
     -1.48303     -4.72628     12.25944        -0.000037     -0.000240     -0.000022
 -----------------------------------------------------------------------------------
    total drift:                               -0.000237     -0.006051      0.006267
```

Strain 6 is ε₆ = 1.5%.

```
point 1
DAV:  18    -0.996334250933E+03    0.84066E-06   -0.13001E-06  3600   0.711E-03
   1 F= -.99633425E+03 E0= -.99633425E+03  d E =-.963099E-17
  in kB      -2.30630    -1.41432    -1.76440    -2.59200    -0.04050     0.18710
  largest force 120.7 meV/Å
point 2
DAV:  12    -0.996345028129E+03    0.97498E-09   -0.11863E-05  4950   0.160E-02
   1 F= -.99634503E+03 E0= -.99634503E+03  d E =-.414824E-21
  in kB      -1.76208    -1.50803    -1.66025    -1.17396     0.05855     0.10516
  largest force 14.3 meV/Å
point 3
DAV:   9    -0.996345426128E+03    0.20180E-05   -0.20741E-05  6840   0.245E-02
   1 F= -.99634543E+03 E0= -.99634543E+03  d E =-.274032E-21
  in kB      -1.72978    -1.49808    -1.64398    -1.14700     0.06340     0.11258
  largest force 13.8 meV/Å
point 4
DAV:   9    -0.996345615160E+03    0.26280E-05   -0.10666E-05  6180   0.180E-02
   1 F= -.99634562E+03 E0= -.99634562E+03  d E =-.200039E-21
  in kB      -1.90252    -1.57968    -1.70557    -1.15744     0.07657     0.12357
  largest force 16.3 meV/Å
point 5
DAV:  15    -0.996337171408E+03   -0.21477E-05   -0.20543E-05  7245   0.225E-02
   1 F= -.99633717E+03 E0= -.99633717E+03  d E =-.210689E-20
  in kB      -2.52557    -1.58890    -1.77234    -1.15706     0.12714     0.24015
  largest force 55.0 meV/Å
point 6
DAV:  15    -0.996345339331E+03    0.31642E-06   -0.12424E-05  6660   0.214E-02
   1 F= -.99634534E+03 E0= -.99634534E+03  d E =-.145988E-21
  in kB      -2.00892    -1.55549    -1.69083    -1.11873     0.06589     0.15980
  largest force 12.8 meV/Å
point 7
DAV:  14    -0.996345661576E+03    0.87311E-10   -0.20844E-06  3615   0.596E-03
   1 F= -.99634566E+03 E0= -.99634566E+03  d E =-.126446E-21
  in kB      -1.89745    -1.55432    -1.68536    -1.15229     0.06857     0.13163
  largest force 5.2 meV/Å
point 8
DAV:  14    -0.996345710458E+03   -0.55443E-07   -0.33357E-07  3240   0.273E-03
   1 F= -.99634571E+03 E0= -.99634571E+03  d E =-.947702E-22
  in kB      -1.91144    -1.58054    -1.72056    -1.15097     0.05531     0.15248
  largest force 6.6 meV/Å
point 9
DAV:  14    -0.996345748012E+03    0.31869E-07   -0.39540E-07  3240   0.297E-03
   1 F= -.99634575E+03 E0= -.99634575E+03  d E =-.133084E-21
  in kB      -1.90362    -1.57213    -1.71666    -1.13751     0.05770     0.15607
  largest force 5.5 meV/Å
point 10
DAV:  14    -0.996345748006E+03   -0.13097E-09   -0.63816E-09  3240   0.338E-04
   1 F= -.99634575E+03 E0= -.99634575E+03  d E =-.130295E-21
  in kB      -1.90385    -1.57271    -1.71712    -1.13754     0.05759     0.15617
  largest force 2.9 meV/Å
```

The last point's cell, positions and forces are:

```
  volume of cell :     1704.61
      direct lattice vectors                 reciprocal lattice vectors
    11.905402500  0.080199900  0.000266400     0.083790841  0.030250078  0.038523010
    -4.140797600 11.463895800  0.004599000    -0.000586954  0.087002857  0.038672968
    -3.719040300 -5.562237500 12.456960900    -0.000001575 -0.000032768  0.080261300

 POSITION                                       TOTAL-FORCE (eV/Angst)
 -----------------------------------------------------------------------------------
      7.03540     -3.87748     10.58074        -0.000978      0.001019      0.000049
      4.28168      3.69121      6.33408        -0.001590      0.000064      0.001241
     -1.01225      1.91710     10.49375         0.000690     -0.002211     -0.000813
      2.90569      7.54283      6.37306         0.000258      0.000279      0.000999
      5.86721     -0.11838      6.44266         0.000256      0.000615      0.000403
      4.41511      3.70457     10.59434        -0.000452      0.000202     -0.000030
      5.72856     -0.17792      2.12694         0.000276      0.000197     -0.000261
      0.47397     -1.79790      6.44224         0.000086     -0.002742     -0.000913
      4.39821      3.73486      2.25959         0.000542      0.000150     -0.000425
      2.82433      7.47278      2.26486         0.000095      0.000147      0.000161
      8.49033      5.45462      0.18656         0.000212      0.000309      0.000130
     -3.09974      5.38007      8.67153        -0.000428      0.000627     -0.000253
      2.45167     -2.84911     10.91300        -0.000063      0.000174     -0.000249
      2.76686      0.93796      4.10244         0.000092      0.000042      0.000193
     -1.76480      7.97829      2.59043        -0.000080      0.000371      0.000137
      0.08156      3.76387      5.81717        -0.000262      0.001190      0.001051
     -0.31906      4.20020      2.09298        -0.000174      0.000725     -0.000248
      1.05718      0.25300      2.13983        -0.000264      0.000012     -0.000027
     -4.14066      2.66808     11.76186         0.000205      0.000065      0.000058
      7.52850     11.27664      0.15639         0.000086      0.000468      0.000028
      6.10293     -2.15285      8.50313        -0.000420      0.000137      0.000367
      0.41434      6.05077      6.42477        -0.000361     -0.000970     -0.000089
      5.64231      8.51449      6.58134         0.000422     -0.000295      0.000063
     10.15799      3.70966      0.23051        -0.000032      0.000604      0.000372
      4.80998      1.74062      8.49162         0.000009      0.000169      0.000204
      3.28658     -1.47729      6.60359         0.000142      0.000527     -0.000130
      8.52861      0.94009      6.60260         0.000478     -0.000517     -0.000312
     -2.58801      7.63732      0.33030         0.000018     -0.000035     -0.000211
      3.32143      5.51271      8.44327        -0.000039     -0.000113      0.000404
      1.79862      2.12942      5.96055        -0.000280      0.000028     -0.000219
     -4.83028      4.64000      6.96595         0.000311     -0.000180      0.000361
     -1.35390      3.78820      8.30456         0.000472     -0.000301     -0.000421
     -3.12833      7.48727      4.47807         0.000141     -0.000287     -0.000313
      7.11256      4.71475      2.11783         0.000250      0.000342     -0.000164
      0.16959      6.47073      2.73125         0.000012      0.000257     -0.000221
      1.37705     -3.71644      8.64750         0.000096      0.000093     -0.000032
     -0.42731     -0.35707      4.04604        -0.000353     -0.000629     -0.000612
      5.53489      8.33243      1.63265         0.000044     -0.000349      0.000211
      3.02619     -1.07325      2.73057        -0.000185     -0.000100     -0.000171
      0.00594     -0.04726      8.63076         0.000244      0.000189      0.000010
     -1.60243      3.47848      4.14887         0.000588     -0.000129      0.000509
      8.35048      0.80632      1.70433        -0.000114     -0.000810     -0.000237
      1.60916      2.67321      2.30957         0.000493      0.000637      0.000289
      5.14847      1.76779      4.28012        -0.000003     -0.000059     -0.000008
      3.30096      5.51721      0.19474        -0.000061      0.000205      0.000121
     -2.19925     -2.89755     10.38752        -0.000404     -0.000120     -0.000217
      2.96000     -0.54689     11.13800         0.000250     -0.000344     -0.000143
      3.89746      5.71538      4.28117        -0.000918      0.000038      0.000157
      1.67216      9.10953      0.22352         0.000078      0.000017     -0.000541
     -3.66955      0.85932     10.22334         0.000251      0.000249     -0.000150
      1.52305      3.24237     10.36099         0.000150     -0.000173     -0.000072
      2.53701      9.49692      4.25229        -0.000261      0.000325      0.000278
      4.79220      1.76058      0.20064        -0.000228      0.000310     -0.000495
     -4.72957      4.73642     10.44628        -0.000165      0.000168      0.000105
      4.22559     -4.45363     10.49135        -0.000242      0.000130     -0.000423
      3.77080     -2.99139      8.51520        -0.000228     -0.000586      0.000406
      0.96607      4.67751      8.41084         0.000238      0.001112      0.000165
     -2.95429     -0.84832     12.16717         0.000440      0.000021      0.000511
      2.41630      0.77484      8.63078        -0.000342     -0.000211      0.000133
      5.99328      8.55352      4.08142         0.000657     -0.000191      0.000044
      8.71171      0.87658      4.14300         0.001011      0.000357      0.000419
      7.81190      4.90973      4.55528        -0.001083     -0.000952     -0.001134
     -1.41148     -4.74360     12.24674         0.000415     -0.000263     -0.000043
 -----------------------------------------------------------------------------------
    total drift:                               -0.006573      0.011058      0.005982
```

Strain 6 reversed is ε₆ = −1.5%.

```
point 1
DAV:  14    -0.996332662890E+03   -0.46461E-06   -0.10285E-05  5595   0.178E-02
   1 F= -.99633266E+03 E0= -.99633266E+03  d E =-.687478E-20
  in kB      -0.71491    -1.49297    -1.43688     2.69327     0.04163    -0.19422
  largest force 119.8 meV/Å
point 2
DAV:  13    -0.996343895706E+03   -0.15844E-06   -0.41971E-06  4305   0.860E-03
   1 F= -.99634390E+03 E0= -.99634390E+03  d E =-.279352E-20
  in kB      -1.35138    -1.49315    -1.58972     1.17915    -0.06124    -0.11451
  largest force 17.7 meV/Å
point 3
DAV:  14    -0.996343078276E+03    0.18775E-05   -0.11202E-05  5880   0.179E-02
   1 F= -.99634308E+03 E0= -.99634308E+03  d E =-.702695E-22
  in kB      -1.28111    -1.46732    -1.58346     0.90704    -0.08419    -0.14693
  largest force 16.5 meV/Å
point 4
DAV:  12    -0.996344465533E+03    0.12315E-05   -0.24701E-05  6840   0.206E-02
   1 F= -.99634447E+03 E0= -.99634447E+03  d E =-.881465E-23
  in kB      -1.24396    -1.42338    -1.49477     1.17828    -0.06090    -0.13105
  largest force 26.6 meV/Å
point 5
DAV:  14    -0.996343090056E+03    0.36787E-07   -0.86368E-07  3540   0.454E-03
   1 F= -.99634309E+03 E0= -.99634309E+03  d E =-.745903E-23
  in kB      -1.26800    -1.47055    -1.53439     1.24263    -0.05701    -0.14517
  largest force 28.2 meV/Å
point 6
DAV:  14    -0.996344526601E+03   -0.68423E-07   -0.59021E-07  3435   0.315E-03
   1 F= -.99634453E+03 E0= -.99634453E+03  d E =-.561928E-23
  in kB      -1.29852    -1.47159    -1.55579     1.19562    -0.05951    -0.13471
  largest force 3.9 meV/Å
point 7
DAV:  14    -0.996344586408E+03   -0.45198E-07   -0.57795E-07  3240   0.322E-03
   1 F= -.99634459E+03 E0= -.99634459E+03  d E =-.388534E-23
  in kB      -1.28149    -1.44802    -1.54595     1.20598    -0.05824    -0.16158
  largest force 7.0 meV/Å
point 8
DAV:  14    -0.996344615299E+03   -0.19470E-07   -0.26460E-07  3240   0.233E-03
   1 F= -.99634462E+03 E0= -.99634462E+03  d E =-.287480E-23
  in kB      -1.29688    -1.46023    -1.53921     1.20556    -0.06418    -0.15332
  largest force 7.0 meV/Å
point 9
DAV:  14    -0.996344620434E+03    0.25272E-05   -0.86947E-06  4995   0.190E-02
   1 F= -.99634462E+03 E0= -.99634462E+03  d E =-.421554E-16
  in kB      -1.32601    -1.48975    -1.57040     1.20640    -0.06766    -0.15335
  largest force 4.3 meV/Å
point 10
DAV:   9    -0.996344617936E+03    0.11001E-05   -0.12413E-05  6150   0.164E-02
   1 F= -.99634462E+03 E0= -.99634462E+03  d E =-.957654E-18
  in kB      -1.27438    -1.45269    -1.53861     1.19268    -0.05493    -0.16951
  largest force 9.7 meV/Å
point 11
DAV:   8    -0.996344658442E+03    0.87722E-06   -0.54360E-06  4605   0.126E-02
   1 F= -.99634466E+03 E0= -.99634466E+03  d E =-.122278E-18
  in kB      -1.29598    -1.47034    -1.56301     1.18632    -0.05989    -0.15930
  largest force 3.4 meV/Å
point 12
DAV:   9    -0.996344622645E+03    0.24496E-05   -0.97711E-06  5535   0.190E-02
   1 F= -.99634462E+03 E0= -.99634462E+03  d E =-.146920E-19
  in kB      -1.28409    -1.44289    -1.54045     1.20160    -0.05933    -0.15677
  largest force 14.3 meV/Å
point 13
DAV:  15    -0.996328226752E+03    0.56178E-06   -0.87442E-06  4785   0.235E-02
   1 F= -.99632823E+03 E0= -.99632823E+03  d E =-.192712E-20
  in kB      -1.39133    -1.21655    -1.66926     1.44799    -0.03575    -0.07615
  largest force 67.0 meV/Å
point 14
DAV:  14    -0.996344282140E+03    0.13100E-06   -0.23405E-05  7170   0.319E-02
   1 F= -.99634428E+03 E0= -.99634428E+03  d E =-.980175E-21
  in kB      -1.32615    -1.43937    -1.53457     1.25002    -0.05833    -0.14948
  largest force 17.6 meV/Å
point 15
DAV:  14    -0.996344570647E+03    0.24156E-08   -0.32652E-07  3240   0.274E-03
   1 F= -.99634457E+03 E0= -.99634457E+03  d E =-.409290E-21
  in kB      -1.28466    -1.42862    -1.53348     1.21839    -0.05458    -0.15599
  largest force 5.4 meV/Å
point 16
DAV:  14    -0.996344577706E+03    0.55879E-08   -0.10154E-07  3240   0.115E-03
   1 F= -.99634458E+03 E0= -.99634458E+03  d E =-.136610E-21
  in kB      -1.28588    -1.42750    -1.53450     1.21765    -0.06173    -0.15714
  largest force 7.5 meV/Å
point 17
DAV:  14    -0.996344617616E+03   -0.15614E-07   -0.11821E-07  3240   0.154E-03
   1 F= -.99634462E+03 E0= -.99634462E+03  d E =-.589669E-22
  in kB      -1.28814    -1.43749    -1.54267     1.21254    -0.06345    -0.15814
  largest force 3.0 meV/Å
point 18
DAV:  14    -0.996344617620E+03    0.28376E-08   -0.39703E-09  3240   0.250E-04
   1 F= -.99634462E+03 E0= -.99634462E+03  d E =-.275819E-22
  in kB      -1.28566    -1.43463    -1.53995     1.21255    -0.06324    -0.15814
  largest force 3.1 meV/Å
```

The last point's cell, positions and forces are:

```
  volume of cell :     1704.61
      direct lattice vectors                 reciprocal lattice vectors
    11.905538900 -0.098382100  0.000266400     0.084254044  0.031510415  0.038523010
    -4.313231600 11.527301000  0.004599000     0.000718096  0.087003840  0.038672967
    -3.636020500 -5.507074500 12.456960900    -0.000002067 -0.000032795  0.080261300

 POSITION                                       TOTAL-FORCE (eV/Angst)
 -----------------------------------------------------------------------------------
      7.07520     -3.98776     10.56959         0.000059      0.001402     -0.000295
      4.22981      3.66396      6.32319         0.000224     -0.000965      0.000857
     -1.04697      1.92590     10.49710         0.000256     -0.000363     -0.000319
      2.77253      7.51932      6.36519        -0.000193      0.001064     -0.000444
      5.87431     -0.17027      6.45220        -0.000634      0.002635     -0.001050
      4.35595      3.65748     10.59309        -0.000318     -0.000272      0.000081
      5.71129     -0.26168      2.14212         0.000078     -0.000783     -0.000048
      0.50628     -1.79762      6.44234        -0.000463     -0.000578      0.000563
      4.32980      3.70563      2.26076        -0.000013     -0.000411     -0.000532
      2.69686      7.45935      2.25774         0.000211      0.000249     -0.000088
      8.43460      5.30400      0.17662        -0.000160      0.000069      0.000035
     -3.15944      5.41633      8.68835        -0.000062      0.000443     -0.000230
      2.49026     -2.90182     10.90627         0.000022     -0.000053     -0.000111
      2.76697      0.90404      4.09969         0.000225     -0.000109     -0.000039
     -1.90755      7.98715      2.58026         0.000118     -0.000151      0.000046
      0.13497      3.78116      5.74608        -0.000092     -0.000381      0.000033
     -0.38115      4.18722      2.08503         0.000118     -0.000168      0.000298
      1.04924      0.25017      2.15398         0.000124     -0.000305     -0.000081
     -4.16990      2.74488     11.75461        -0.000047     -0.000111     -0.000067
      7.35236     11.16565      0.15117         0.000049      0.001099     -0.000658
      6.15182     -2.22697      8.49547        -0.000384      0.000769     -0.000519
      0.29318      6.04769      6.43725        -0.000553      0.000411     -0.000001
      5.52548      8.37861      6.59402         0.000083     -0.000030     -0.000115
     10.07853      3.54503      0.22020        -0.000173     -0.000413      0.000433
      4.78541      1.71102      8.48915        -0.000532      0.000482     -0.000051
      3.31422     -1.50432      6.61727         0.000294      0.000047      0.000067
      8.55516      0.77428      6.61236         0.000535     -0.000118     -0.000552
     -2.71056      7.68504      0.31532        -0.000226     -0.000151      0.000014
      3.23937      5.48800      8.42115         0.000439      0.000245     -0.000065
      1.77416      2.09666      5.94731         0.000096      0.000101      0.000110
     -4.87890      4.67077      6.96655        -0.000402      0.000494     -0.000786
     -1.44294      3.80397      8.35034         0.000051     -0.000137      0.000234
     -3.23971      7.53057      4.49413        -0.000254     -0.001325     -0.000297
      7.06367      4.59786      2.12788        -0.000002      0.000132      0.001174
      0.03630      6.48255      2.70299        -0.000184      0.000450      0.000750
      1.41649     -3.73641      8.64916         0.000094     -0.000801      0.000011
     -0.42817     -0.37051      4.05441         0.000038     -0.001411     -0.000379
      5.43390      8.22928      1.63987         0.000457      0.000520      0.000791
      3.00921     -1.10202      2.72124        -0.000393      0.000512     -0.000261
     -0.00556     -0.05685      8.63451         0.000161     -0.000570     -0.000708
     -1.63510      3.48059      4.15936         0.000756     -0.001703     -0.000001
      8.35246      0.64412      1.70958         0.000132     -0.000067      0.000203
      1.55004      2.67172      2.29951        -0.000354      0.000515      0.000497
      5.13981      1.72379      4.28392        -0.000179      0.000216     -0.000098
      3.21541      5.50081      0.19396         0.000123     -0.000283     -0.000036
     -2.15172     -2.85859     10.38529         0.000270      0.000983     -0.000105
      2.96298     -0.59381     11.14345         0.000240     -0.000410     -0.000204
      3.75232      5.67021      4.26842        -0.000378      0.000100      0.000093
      1.56345      9.10989      0.21602         0.000224      0.000225     -0.000633
     -3.70999      0.91222     10.23969        -0.000355      0.000294      0.000102
      1.47105      3.23256     10.35266         0.000009     -0.000448     -0.000661
      2.37714      9.46578      4.25911        -0.000193      0.000223      0.000000
      4.76574      1.70579      0.23356         0.000003      0.000227     -0.000068
     -4.79520      4.81646     10.46617        -0.000293      0.000807      0.000130
      4.25743     -4.51332     10.47899         0.000725      0.000263     -0.000016
      3.81087     -3.03191      8.51451        -0.001591     -0.001620      0.002113
      0.88164      4.66271      8.40842         0.001814      0.000524     -0.000540
     -2.94399     -0.81652     12.14921        -0.000925      0.001306      0.000590
      2.40318      0.74549      8.65209        -0.000313     -0.000161      0.000103
      5.88732      8.38538      4.09471         0.000896     -0.002182      0.000220
      8.72668      0.68230      4.14982        -0.000255     -0.000517     -0.000318
      7.79935      4.72865      4.56225         0.001125     -0.001364      0.000953
     -1.34652     -4.70876     12.23787        -0.000128      0.001560     -0.000125
 -----------------------------------------------------------------------------------
    total drift:                                0.007932     -0.004114     -0.005952
```

### From the stresses to their changes

With a finite basis, VASP's normal stresses carry an offset, which its energies don't, and which falls as one over the volume. It can be read from any strain that changes the volume, provided that both its cells settled and stayed in the same state. Between the two signs, Simpson's rule gives the work per volume as (σ₊ + 4σ₀ + σ₋)·ε/3, and the excess of that over the rise in energy per volume, divided by the change in relative volume, is the offset.

| strain | work (MPa) | rise in energy (MPa) | change in relative volume | offset (GPa) |
| --- | --- | --- | --- | --- |
| 1 | 3.08 | 0.04 | 0.020 | 0.152 |
| 2 | 2.96 | -0.06 | 0.020 | 0.151 |
| 3 | 3.14 | 0.06 | 0.020 | 0.154 |

Their median, 0.152 GPa, times the unstrained volume over the cell's own, is taken off every normal stress from here on. The values span 0.003 GPa. That leaves the unstrained cell with a stress of 0.006 -0.003 0.009 -0.001 0.000 -0.005 GPa.

Strain 1. Less the offset, the relaxed stress is 0.316 0.140 0.152 -0.006 0.000 0.016 GPa, and the opposite strain's -0.327 -0.148 -0.144 0.005 0.002 -0.024. Half their difference is 0.322 0.144 0.148 -0.005 -0.001 0.020 GPa. From the first points, with the atoms clamped, it is 0.671 0.236 0.283 -0.007 0.000 0.055 GPa. The atoms relaxed away from where the strain put them. Taking half the difference between the two signs, the root mean square and the largest shift of each element are, in mÅ: Na 15.3 and 23.3; Ca 12.8 and 12.8; Cu 30.1 and 75.5; Br 20.3 and 34.1; Pd 8.2 and 8.6; Hg 33.4 and 76.7.

Strain 2. Less the offset, the relaxed stress is 0.150 0.285 0.153 0.000 -0.004 0.001 GPa, and the opposite strain's -0.144 -0.298 -0.140 -0.001 0.005 -0.006. Half their difference is 0.147 0.291 0.146 0.000 -0.005 0.004 GPa. From the first points, with the atoms clamped, it is 0.236 0.548 0.250 0.003 0.002 0.000 GPa. The atoms relaxed away from where the strain put them. Taking half the difference between the two signs, the root mean square and the largest shift of each element are, in mÅ: Na 13.1 and 20.8; Ca 21.2 and 21.2; Cu 25.6 and 57.4; Br 18.2 and 31.9; Pd 11.9 and 13.3; Hg 31.0 and 65.7.

Strain 3. Less the offset, the relaxed stress is 0.152 0.142 0.321 -0.007 0.010 0.004 GPa, and the opposite strain's -0.146 -0.146 -0.325 0.008 -0.013 -0.007. Half their difference is 0.149 0.144 0.323 -0.008 0.012 0.005 GPa. From the first points, with the atoms clamped, it is 0.285 0.252 0.750 -0.038 0.022 0.013 GPa. The atoms relaxed away from where the strain put them. Taking half the difference between the two signs, the root mean square and the largest shift of each element are, in mÅ: Na 19.1 and 34.4; Ca 18.9 and 18.9; Cu 35.0 and 82.6; Br 20.1 and 33.2; Pd 11.6 and 12.4; Hg 19.8 and 35.1.

Strain 4. Less the offset, the relaxed stress is -0.002 -0.001 -0.002 0.117 0.011 -0.007 GPa, and the opposite strain's 0.012 -0.001 0.021 -0.124 -0.008 0.003. Half their difference is -0.007 0.000 -0.012 0.121 0.010 -0.005 GPa. From the first points, with the atoms clamped, it is -0.008 0.007 -0.054 0.277 -0.006 0.004 GPa. The atoms relaxed away from where the strain put them. Taking half the difference between the two signs, the root mean square and the largest shift of each element are, in mÅ: Na 13.2 and 25.5; Ca 15.2 and 15.2; Cu 24.3 and 55.4; Br 19.6 and 37.1; Pd 9.7 and 10.8; Hg 15.8 and 31.0.

Strain 5. Less the offset, the relaxed stress is 0.004 -0.008 0.026 0.006 0.120 -0.024 GPa, and the opposite strain's 0.007 0.007 -0.005 -0.012 -0.131 0.011. Half their difference is -0.002 -0.008 0.015 0.009 0.125 -0.017 GPa. From the first points, with the atoms clamped, it is -0.004 -0.002 0.029 -0.006 0.270 -0.019 GPa. The atoms relaxed away from where the strain put them. Taking half the difference between the two signs, the root mean square and the largest shift of each element are, in mÅ: Na 14.3 and 26.2; Ca 4.8 and 4.8; Cu 50.4 and 125.3; Br 18.9 and 39.0; Pd 9.5 and 11.0; Hg 25.5 and 49.8.

Strain 6. Less the offset, the relaxed stress is 0.039 0.005 0.020 -0.006 -0.016 0.114 GPa, and the opposite strain's -0.023 -0.008 0.002 0.006 0.016 -0.121. Half their difference is 0.031 0.007 0.009 -0.006 -0.016 0.118 GPa. From the first points, with the atoms clamped, it is 0.080 -0.004 0.016 0.004 -0.019 0.264 GPa. The atoms relaxed away from where the strain put them. Taking half the difference between the two signs, the root mean square and the largest shift of each element are, in mÅ: Na 13.9 and 19.2; Ca 16.4 and 16.4; Cu 24.9 and 66.2; Br 17.0 and 31.2; Pd 8.0 and 8.5; Hg 29.3 and 43.9.

### Checks

The energies give a second estimate of each strain's stiffness, ε·Cε/|ε|², which owes nothing to the stresses. It can be much noisier, since the number of plane waves changes in steps with the cell, and so is only a check against gross errors. The sag is the work done on a cell, by the trapezoid rule, less its rise in energy, as a mean over the two signs. It is near zero if the response is linear, and large if the atoms or electrons fell into another state.

| strain | stiffness from the stresses (GPa) | from the energies (GPa) | mean sag (meV/atom) | largest shift of an atom (mÅ) | largest stress that the fit misses (GPa) |
| --- | --- | --- | --- | --- | --- |
| 1 | 32.2 | 32.8 | -0.006 | 86.0 | 0.002 |
| 2 | 29.1 | 29.3 | -0.002 | 73.6 | 0.002 |
| 3 | 32.3 | 33.6 | -0.011 | 95.5 | 0.001 |
| 4 | 8.0 | 8.7 | -0.014 | 63.8 | 0.001 |
| 5 | 8.4 | 8.9 | -0.011 | 162.1 | 0.001 |
| 6 | 7.8 | 7.9 | 0.000 | 79.4 | 0.001 |

To test the k-mesh, strain 1's relaxed cells were calculated again on a 3×3×2 mesh, without relaxing further. Less the offset, the stress came out, in GPa, as:

```
strain 1          0.3164 0.1422 0.1518 -0.0061 0.0006 0.0155
strain 1 reversed -0.3263 -0.1450 -0.1435 0.0048 0.0021 -0.0249
```

Divided by the strain's smallest component, 1%, the change in half their difference moves a constant by at most 0.02 GPa.

To test the strain's size, strain 6 was repeated at half of it.

For ε₆ = 0.75%, the points were:

```
point 1
DAV:  16    -0.996349664027E+03    0.50271E-06   -0.28369E-06  3975   0.903E-03
   1 F= -.99634966E+03 E0= -.99634966E+03  d E =-.826719E-14
  in kB      -1.99401    -1.49639    -1.72045    -1.27397    -0.01416     0.09319
  largest force 60.5 meV/Å
point 2
DAV:  10    -0.996352313233E+03    0.16842E-05   -0.15866E-05  5280   0.296E-02
   1 F= -.99635231E+03 E0= -.99635231E+03  d E =-.233917E-18
  in kB      -1.73413    -1.57570    -1.69246    -0.56444     0.03094     0.05645
  largest force 11.7 meV/Å
point 3
DAV:  11    -0.996352190751E+03    0.15078E-05   -0.97820E-06  5445   0.183E-02
   1 F= -.99635219E+03 E0= -.99635219E+03  d E =-.361813E-19
  in kB      -1.69663    -1.57302    -1.63696    -0.52822     0.04679     0.05769
  largest force 15.1 meV/Å
point 4
DAV:   8    -0.996352415576E+03    0.80558E-06   -0.26578E-05  7275   0.219E-02
   1 F= -.99635242E+03 E0= -.99635242E+03  d E =-.198480E-19
  in kB      -1.72536    -1.54020    -1.64621    -0.57384     0.03820     0.08161
  largest force 36.2 meV/Å
point 5
DAV:  14    -0.996349086775E+03   -0.35929E-06   -0.13904E-05  6930   0.183E-02
   1 F= -.99634909E+03 E0= -.99634909E+03  d E =-.326600E-19
  in kB      -1.92357    -1.53206    -1.76548    -0.76753    -0.00432     0.12077
  largest force 38.7 meV/Å
point 6
DAV:  14    -0.996352339074E+03   -0.10356E-05   -0.10169E-05  5820   0.136E-02
   1 F= -.99635234E+03 E0= -.99635234E+03  d E =-.903048E-21
  in kB      -1.79075    -1.59232    -1.71338    -0.56943     0.02618     0.08289
  largest force 33.5 meV/Å
point 7
DAV:  14    -0.996352417332E+03   -0.77416E-07   -0.11674E-06  3435   0.442E-03
   1 F= -.99635242E+03 E0= -.99635242E+03  d E =-.309516E-21
  in kB      -1.74771    -1.54822    -1.66215    -0.58156     0.01946     0.07802
  largest force 8.5 meV/Å
point 8
DAV:  14    -0.996352469150E+03   -0.60900E-07   -0.78392E-07  3240   0.398E-03
   1 F= -.99635247E+03 E0= -.99635247E+03  d E =-.166215E-21
  in kB      -1.73772    -1.56331    -1.66899    -0.56014     0.02711     0.07394
  largest force 7.3 meV/Å
point 9
DAV:  14    -0.996352492597E+03   -0.55225E-07   -0.18712E-07  3240   0.182E-03
   1 F= -.99635249E+03 E0= -.99635249E+03  d E =-.728537E-22
  in kB      -1.72941    -1.56914    -1.66703    -0.56755     0.03310     0.07616
  largest force 3.5 meV/Å
point 10
DAV:  16    -0.996352495946E+03    0.87594E-06   -0.20885E-06  3600   0.792E-03
   1 F= -.99635250E+03 E0= -.99635250E+03  d E =-.130398E-16
  in kB      -1.77221    -1.60997    -1.70802    -0.56792     0.03555     0.07470
  largest force 2.8 meV/Å
point 11
DAV:   9    -0.996352462849E+03    0.47479E-06   -0.26097E-06  3765   0.780E-03
   1 F= -.99635246E+03 E0= -.99635246E+03  d E =-.107340E-14
  in kB      -1.74374    -1.55937    -1.66770    -0.56348     0.03075     0.07852
  largest force 7.3 meV/Å
point 12
DAV:  10    -0.996352258899E+03    0.18385E-05   -0.12214E-05  5535   0.300E-02
   1 F= -.99635226E+03 E0= -.99635226E+03  d E =-.114643E-12
  in kB      -1.80504    -1.55512    -1.68500    -0.53975     0.02990     0.08421
  largest force 7.3 meV/Å
point 13
DAV:   9    -0.996352489048E+03    0.21302E-05   -0.18557E-05  6450   0.234E-02
   1 F= -.99635249E+03 E0= -.99635249E+03  d E =-.670722E-13
  in kB      -1.74665    -1.54885    -1.65385    -0.55291     0.02849     0.07790
  largest force 9.1 meV/Å
point 14
DAV:  14    -0.996352381021E+03   -0.64727E-07   -0.47123E-07  3240   0.303E-03
   1 F= -.99635238E+03 E0= -.99635238E+03  d E =-.759027E-17
  in kB      -1.74303    -1.56566    -1.66123    -0.56322     0.02906     0.07925
  largest force 12.4 meV/Å
point 15
DAV:  14    -0.996352488439E+03   -0.50932E-08   -0.10339E-07  3240   0.138E-03
   1 F= -.99635249E+03 E0= -.99635249E+03  d E =-.198726E-20
  in kB      -1.73877    -1.55323    -1.67600    -0.56305     0.03152     0.09180
  largest force 6.3 meV/Å
point 16
DAV:  14    -0.996352494855E+03   -0.20125E-07   -0.26490E-07  3240   0.209E-03
   1 F= -.99635249E+03 E0= -.99635249E+03  d E =-.843311E-21
  in kB      -1.75234    -1.56934    -1.67135    -0.55775     0.03295     0.08202
  largest force 5.1 meV/Å
point 17
DAV:  14    -0.996352482060E+03   -0.19776E-07   -0.27400E-07  3240   0.262E-03
   1 F= -.99635248E+03 E0= -.99635248E+03  d E =-.409729E-21
  in kB      -1.75163    -1.57056    -1.67907    -0.55820     0.02798     0.08299
  largest force 7.2 meV/Å
point 18
DAV:  14    -0.996352499778E+03   -0.13475E-07   -0.18397E-07  3240   0.169E-03
   1 F= -.99635250E+03 E0= -.99635250E+03  d E =-.156841E-21
  in kB      -1.74327    -1.56318    -1.67028    -0.56119     0.02794     0.08400
  largest force 7.2 meV/Å
point 19
DAV:  14    -0.996352497347E+03    0.12835E-07   -0.19531E-07  3240   0.213E-03
   1 F= -.99635250E+03 E0= -.99635250E+03  d E =-.701057E-22
  in kB      -1.74027    -1.56951    -1.67839    -0.56018     0.03073     0.08543
  largest force 4.6 meV/Å
point 20
DAV:  14    -0.996352497330E+03    0.13373E-07   -0.57497E-09  3240   0.433E-04
   1 F= -.99635250E+03 E0= -.99635250E+03  d E =-.349042E-22
  in kB      -1.73886    -1.56819    -1.67681    -0.56007     0.03053     0.08537
  largest force 5.1 meV/Å
```

For ε₆ = −0.75%, the points were:

```
point 1
DAV:  14    -0.996348724168E+03    0.70770E-06   -0.90331E-06  5025   0.176E-02
   1 F= -.99634872E+03 E0= -.99634872E+03  d E =-.947351E-13
  in kB      -1.14476    -1.48123    -1.50270     1.36872     0.02553    -0.09698
  largest force 59.5 meV/Å
point 2
DAV:  11    -0.996351497388E+03    0.60472E-06   -0.31438E-05  6660   0.345E-02
   1 F= -.99635150E+03 E0= -.99635150E+03  d E =-.358339E-20
  in kB      -1.49080    -1.52273    -1.60954     0.60912    -0.02469    -0.06171
  largest force 11.1 meV/Å
point 3
DAV:  12    -0.996350895796E+03    0.21566E-05   -0.90667E-06  5295   0.181E-02
   1 F= -.99635090E+03 E0= -.99635090E+03  d E =-.186234E-20
  in kB      -1.51643    -1.54101    -1.63247     0.41919    -0.03378    -0.07245
  largest force 15.4 meV/Å
point 4
DAV:  12    -0.996351670299E+03    0.22343E-06   -0.51595E-06  4335   0.124E-02
   1 F= -.99635167E+03 E0= -.99635167E+03  d E =-.120326E-21
  in kB      -1.42706    -1.48382    -1.56438     0.59359    -0.02150    -0.07259
  largest force 12.9 meV/Å
point 5
DAV:  14    -0.996351335612E+03   -0.54570E-08   -0.65865E-07  3240   0.352E-03
   1 F= -.99635134E+03 E0= -.99635134E+03  d E =-.269839E-22
  in kB      -1.41533    -1.48059    -1.56742     0.65041    -0.00902    -0.07480
  largest force 17.5 meV/Å
point 6
DAV:  14    -0.996351339226E+03    0.30337E-05   -0.93349E-06  4845   0.159E-02
   1 F= -.99635134E+03 E0= -.99635134E+03  d E =-.142060E-16
  in kB      -1.44242    -1.50830    -1.59534     0.65065    -0.01113    -0.07443
  largest force 17.5 meV/Å
point 7
DAV:  11    -0.996351134658E+03    0.45144E-06   -0.62625E-06  4455   0.155E-02
   1 F= -.99635113E+03 E0= -.99635113E+03  d E =-.818999E-18
  in kB      -1.44473    -1.53515    -1.61874     0.57632    -0.03893    -0.09518
  largest force 16.7 meV/Å
point 8
DAV:  10    -0.996351661372E+03    0.19452E-05   -0.16709E-05  6570   0.249E-02
   1 F= -.99635166E+03 E0= -.99635166E+03  d E =-.351701E-18
  in kB      -1.52798    -1.57908    -1.66020     0.64000    -0.01246    -0.07723
  largest force 10.8 meV/Å
point 9
DAV:  11    -0.996351514153E+03   -0.43362E-06   -0.11913E-05  6015   0.130E-02
   1 F= -.99635151E+03 E0= -.99635151E+03  d E =-.134714E-18
  in kB      -1.45428    -1.47471    -1.55361     0.63633    -0.02271    -0.07885
  largest force 14.1 meV/Å
point 10
DAV:  14    -0.996351736458E+03   -0.58935E-08   -0.47498E-07  3240   0.300E-03
   1 F= -.99635174E+03 E0= -.99635174E+03  d E =-.965763E-19
  in kB      -1.45727    -1.48739    -1.57513     0.63087    -0.02549    -0.07933
  largest force 5.5 meV/Å
point 11
DAV:  14    -0.996351683024E+03    0.53085E-07   -0.47449E-07  3240   0.346E-03
   1 F= -.99635168E+03 E0= -.99635168E+03  d E =-.754987E-19
  in kB      -1.45508    -1.48418    -1.58478     0.63671    -0.01367    -0.08564
  largest force 9.8 meV/Å
point 12
DAV:  14    -0.996351751220E+03   -0.56345E-07   -0.19885E-07  3240   0.195E-03
   1 F= -.99635175E+03 E0= -.99635175E+03  d E =-.440149E-19
  in kB      -1.45070    -1.49261    -1.58156     0.63213    -0.01840    -0.08515
  largest force 4.0 meV/Å
point 13
DAV:  14    -0.996351737203E+03   -0.16473E-07   -0.17872E-07  3240   0.197E-03
   1 F= -.99635174E+03 E0= -.99635174E+03  d E =-.366305E-19
  in kB      -1.44729    -1.48020    -1.57703     0.62621    -0.02463    -0.08226
  largest force 5.2 meV/Å
point 14
DAV:  14    -0.996351758058E+03   -0.19267E-07   -0.91346E-08  3240   0.118E-03
   1 F= -.99635176E+03 E0= -.99635176E+03  d E =-.239973E-19
  in kB      -1.44976    -1.48794    -1.58140     0.62408    -0.02190    -0.08698
  largest force 3.6 meV/Å
point 15
DAV:  14    -0.996351758053E+03   -0.85856E-09   -0.30663E-09  3240   0.217E-04
   1 F= -.99635176E+03 E0= -.99635176E+03  d E =-.153333E-19
  in kB      -1.45065    -1.48887    -1.58223     0.62408    -0.02183    -0.08696
  largest force 2.6 meV/Å
```

Less the offset, the relaxed stress is 0.022 0.005 0.016 -0.003 -0.009 0.056 GPa, and the opposite strain's -0.007 -0.003 0.006 0.002 0.009 -0.062. Half their difference is 0.014 0.004 0.005 -0.003 -0.009 0.059 GPa. Doubled, that is 0.029 0.008 0.009 -0.005 -0.017 0.118 GPa, against the whole strain's 0.031 0.007 0.009 -0.006 -0.016 0.118. The difference has a part of 0.0002 GPa that is common to the three normal stresses, and at most 0.0019 GPa besides. The first is read as noise in the pressure, which any strain would have, and over a normal strain of 1% it is 0.02 GPa in a constant. The second holds noise as well as any curvature, and over the whole strain's smallest component, 1.5%, it is 0.13 GPa.

### The tensor

A least-squares fit of a tensor with the crystal's symmetry to all these stresses has 15 to spare. It leaves at most 0.16 GPa unexplained in a constant, and a standard deviation of 0.09 GPa. With the atoms relaxed it is, in GPa:

```
    32.2     14.5     14.8     -0.5     -0.1      2.0
    14.5     29.1     14.5      0.0     -0.5      0.4
    14.8     14.5     32.3     -0.8      1.1      0.6
    -0.5      0.0     -0.8      8.0      0.6     -0.4
    -0.1     -0.5      1.1      0.6      8.4     -1.1
     2.0      0.4      0.6     -0.4     -1.1      7.8
```

With the atoms clamped it is:

```
    67.1     23.6     28.4     -0.6     -0.2      5.4
    23.6     54.8     25.1      0.4      0.0     -0.2
    28.4     25.1     75.0     -3.7      2.0      1.2
    -0.6      0.4     -3.7     18.5     -0.4      0.3
    -0.2      0.0      2.0     -0.4     18.0     -1.3
     5.4     -0.2      1.2      0.3     -1.3     17.6
```

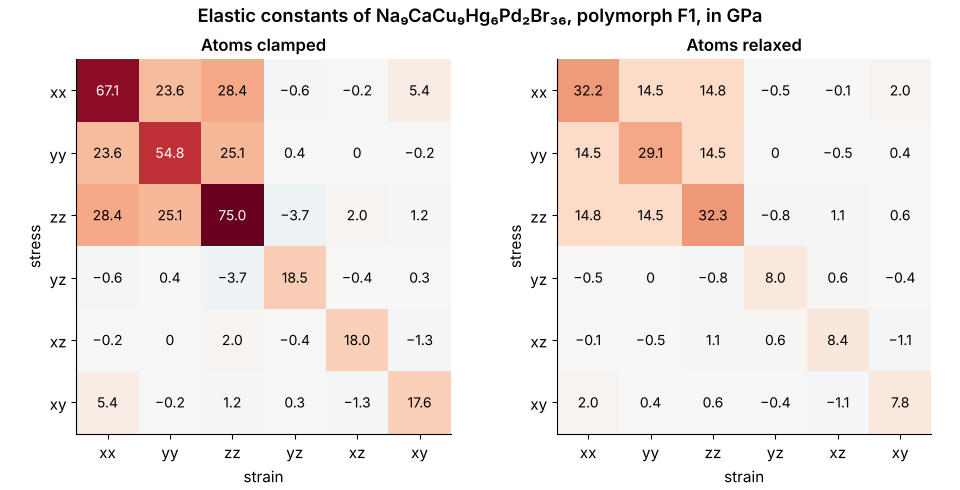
The elastic constants of polymorph F1 in GPa, with the atoms carried along by the strain (left) and after they relax (right). The atoms' own relaxation lowers the six diagonal constants by 47 to 57%.

The error bar of a constant is taken as the root of the summed squares of the fit's scatter, the change with the mesh and the change with the size of the strain, which is √(0.09² + 0.02² + 0.13²) = 0.16 GPa. A constant with an index of 1, 2 or 3 also has the noise in the pressure, which makes √(0.16² + 0.02²) = 0.16 GPa. It covers those alone, as far as the runs here test them. It leaves out the cutoff, the Fourier grids, the limit on forces, the stress left in the unstrained cell, the functional's error and the effect of temperature.

A crystal is mechanically stable if every strain costs energy, which needs all six eigenvalues to be positive in Kelvin's form, where each shear's row and column is multiplied by √2. They are 12.9, 14.7, 16.6, 17.1, 20.0 and 60.7 GPa. It is mechanically stable, since the tensor's least eigenvalue is 12.9 GPa, for a strain in the proportions ε₁ = −0.28, ε₂ = 0.43, ε₃ = −0.2, ε₄ = −0.31, ε₅ = 0.89, ε₆ = 1. This tests uniform strains only. The atoms relax within each strained cell's own size and symmetry, so an unstable vibration need not show.

A strain moves atoms by up to 0.16 Å, so the softer constants may depend on the strain's size.

### A polycrystal's moduli

The compliance is the tensor's inverse. In 1/TPa it is:

```
   45.01   -15.57   -13.49     1.06    -0.07    -9.85
  -15.57    49.87   -15.54    -2.81     5.42     3.06
  -13.49   -15.54    44.45     4.04    -7.04     0.33
    1.06    -2.81     4.04   125.80    -9.48     4.15
   -0.07     5.42    -7.04    -9.48   123.90    17.19
   -9.85     3.06     0.33     4.15    17.19   132.64
```

Voigt's bound gives every grain the same strain. With A = C₁₁ + C₂₂ + C₃₃ = 93.6, B = C₁₂ + C₁₃ + C₂₃ = 43.9 and D = C₄₄ + C₅₅ + C₆₆ = 24.2 GPa, the bulk modulus is (A + 2B)/9 = 20.1 GPa and the shear modulus (A − B + 3D)/15 = 8.2 GPa. Reuss's bound gives every grain the same stress. The same sums of the compliance are A′ = 139.33, B′ = -44.60 and D′ = 382.34 per TPa, so the bulk modulus is 1/(A′ + 2B′) = 19.9 GPa and the shear modulus 15/(4A′ − 4B′ + 3D′) = 8.0 GPa.

Hill's means of the two bounds are K = 20.0 GPa and G = 8.1 GPa. Young's modulus is then 9KG/(3K + G) = 21.3 GPa, and Poisson's ratio (3K − 2G)/(6K + 2G) = 0.323. The universal index of anisotropy comes from the ratios of the bounds, as 5 × 8.160/7.967 + 20.149/19.946 − 6 = 0.13, where an isotropic solid has 0.

Pugh's ratio K/G is 2.49. The larger it is, the more easily the crystal shears for its resistance to compression.

### How it depends on direction

Written with four indices, C_ijkl is the entry of Voigt's matrix, and S_ijkl is that of the compliance above, halved for each of its two pairs of indices that is a shear. Along a unit vector n, Young's modulus is 1/(S_ijkl n_i n_j n_k n_l), and the linear compressibility, by which a pressure shortens that direction, is S_ijkk n_i n_j. The shear modulus and Poisson's ratio also depend on a second direction at right angles, so the table has their ranges. The squares of the three sound speeds are the eigenvalues of C_ijkl n_j n_l over the density. The directions are those of the conventional cell.

| direction | Young's modulus (GPa) | linear compressibility (1/TPa) | shear modulus (GPa) | Poisson's ratio | sound speeds (km/s) |
| --- | --- | --- | --- | --- | --- |
| [1 0 0] | 22.2 | 15.95 | 6.9 to 9.0 | 0.30 to 0.35 | 1.17, 1.36, 2.55 |
| [0 1 0] | 20.4 | 20.52 | 6.9 to 7.7 | 0.26 to 0.32 | 1.19, 1.25, 2.40 |
| [0 0 1] | 23.0 | 14.90 | 6.9 to 9.9 | 0.29 to 0.37 | 1.18, 1.41, 2.57 |
| [1 1 0] | 20.4 | 14.91 | 8.2 to 8.9 | 0.24 to 0.46 | 1.28, 1.34, 2.53 |
| [1 −1 0] | 18.8 | 19.95 | 7.5 to 8.5 | 0.25 to 0.38 | 1.24, 1.31, 2.38 |
| [1 0 1] | 23.2 | 15.83 | 7.6 to 8.4 | 0.26 to 0.37 | 1.23, 1.30, 2.56 |
| [1 0 −1] | 24.1 | 15.05 | 6.8 to 8.6 | 0.31 to 0.33 | 1.17, 1.32, 2.61 |
| [0 1 1] | 17.9 | 18.55 | 8.0 to 8.8 | 0.29 to 0.37 | 1.27, 1.34, 2.38 |
| [0 1 −1] | 20.6 | 16.62 | 8.2 to 8.8 | 0.28 to 0.38 | 1.29, 1.35, 2.48 |
| [1 1 1] | 22.0 | 15.71 | 7.3 to 8.4 | 0.25 to 0.41 | 1.22, 1.30, 2.53 |
| [1 1 −1] | 23.7 | 14.62 | 7.3 to 8.8 | 0.28 to 0.38 | 1.22, 1.33, 2.60 |
| [1 −1 1] | 20.3 | 18.21 | 7.9 to 8.5 | 0.25 to 0.38 | 1.27, 1.30, 2.45 |
| [1 −1 −1] | 18.2 | 18.29 | 7.9 to 9.0 | 0.26 to 0.41 | 1.26, 1.34, 2.42 |

Over all directions, given as Cartesian unit vectors, Young's modulus runs from 17.5 GPa along (0.69, -0.41, -0.60) to 26.5 GPa along (0.80, 0.46, -0.38), and the linear compressibility runs from 13.83 per TPa along (0.84, 0.54, 0.06) to 21.23 per TPa along (-0.53, 0.81, 0.24). The shear modulus runs from 6.5 to 9.9 GPa, and Poisson's ratio from 0.23 to 0.46.

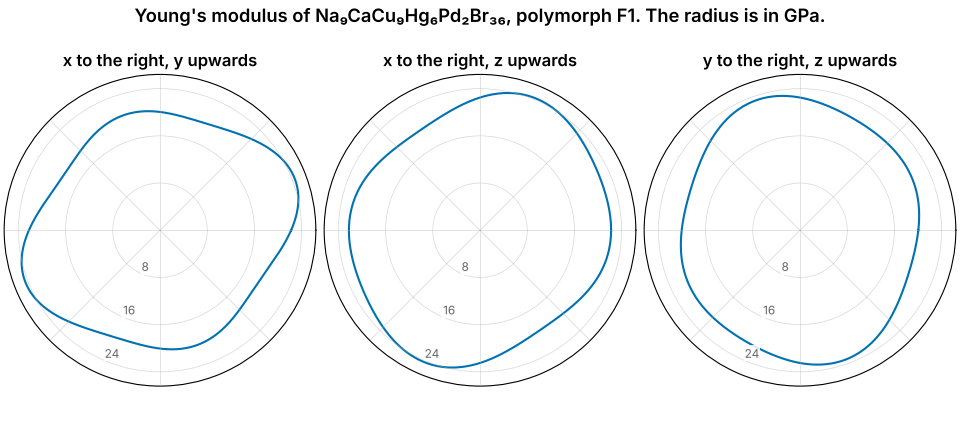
Young's modulus of polymorph F1 along each direction in the three Cartesian planes. An isotropic solid would give three equal circles. Over all directions, in these planes or not, it runs from 17.5 to 26.5 GPa.

### Sound and the Debye temperature

With the standard atomic masses, the cell's 5111.84 u in 1704.71 Å³ make a density ρ of 4.979 g/cm³. In a polycrystal the longitudinal speed is √((K + 4G/3)/ρ) = 2.487 km/s and the transverse √(G/ρ) = 1.273 km/s. With these as v_l and v_t, Debye's mean speed is v = [(2/v_t³ + 1/v_l³)/3]^(−1/3) = 1.426 km/s. Averaging the single crystal's own 1/v³ over directions gives 1.422 km/s instead. With 63 atoms in the cell, Debye's wave number is k_D = (6π² N/V)^(1/3) = 1.2983 per Å, and the Debye temperature is ħ k_D v/k_B = 141 K. It governs the lattice's heat capacity at low temperatures, and ignores the optical branches.

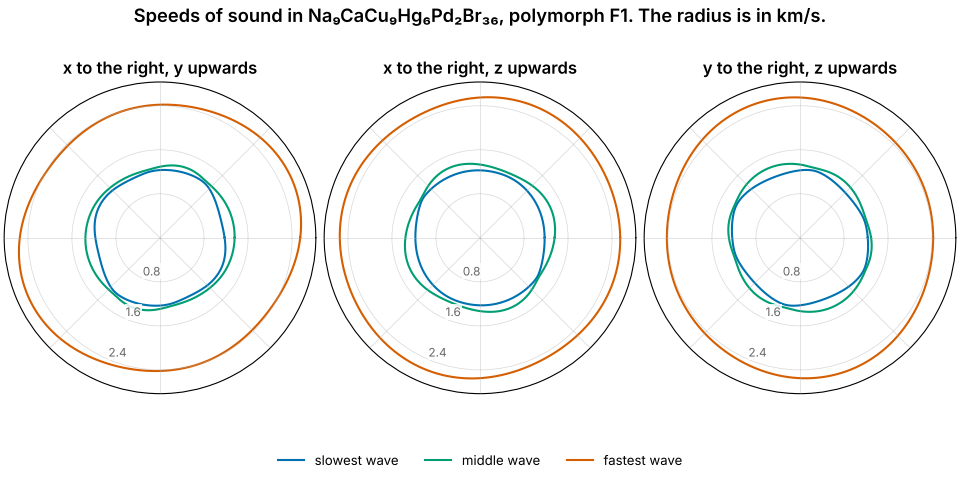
The phase speeds of the three sound waves of polymorph F1 along each direction in the three Cartesian planes. In these planes the slowest falls to 1.15 km/s, and the fastest reaches 2.62 km/s.

For error bars, the working above was repeated on 1,000 tensors. In each, every independent constant was shifted by a Gaussian draw with a standard deviation of 0.16 GPa. The noise in the pressure, 0.02 GPa, was drawn once for all the constants whose indices are both at most 3, and separately for each that has one such index. Half the range that holds the middle 68% of the results gives K = 20.0 ± 0.1 GPa, G = 8.1 ± 0.1 GPa, a Young's modulus of 21.3 ± 0.1 GPa, a Poisson's ratio of 0.323 ± 0.001, a longitudinal speed of 2.487 ± 0.004 km/s, a transverse speed of 1.27 ± 0.01 km/s and a Debye temperature of 141 ± 1 K. These leave out the uncertainty of Hill's mean itself, which the bounds put within ±0.1 GPa for K and ±0.1 GPa for G.

### Films

A film that is held to a substrate has an equal strain e in its plane and no stress on its faces. Its energy per volume is M e², where M is the plane's biaxial modulus, and its strain along the normal is proportional to e. The tensor gives these for the low-index planes:

| plane | biaxial modulus (GPa) | normal strain over e | energy at a misfit of 2% (meV/atom) |
| --- | --- | --- | --- |
| (1 0 0) | 29.8 | -0.93 | 2.0 |
| (0 1 0) | 33.5 | -0.96 | 2.3 |
| (0 0 1) | 31.7 | -0.92 | 2.1 |
| (1 1 0) | 28.7 | -1.01 | 1.9 |
| (1 0 1) | 31.6 | -0.90 | 2.1 |
| (1 0 −1) | 33.7 | -0.82 | 2.3 |
| (1 −1 0) | 31.5 | -1.04 | 2.1 |
| (0 1 1) | 32.5 | -0.96 | 2.2 |
| (0 1 −1) | 30.8 | -1.00 | 2.1 |
| (1 1 1) | 30.6 | -0.96 | 2.1 |
| (1 1 −1) | 29.8 | -0.96 | 2.0 |
| (1 −1 1) | 32.5 | -0.93 | 2.2 |
| (1 −1 −1) | 29.4 | -1.10 | 2.0 |

### How far to trust it

These are the constants of a perfect crystal at 0 K without vibrations. Warming usually softens a crystal, and pores soften a polycrystal much more. No error bar here covers the functional's own error. The cell has no centre of inversion, so a strain may polarise it. These constants are at zero electric field, and the sound speeds leave out the stiffening that such a polarisation would bring.

## Compression and biaxial strain of Na9CaCu9Hg6Pd2Br36, polymorph F1

The elastic constants hold for small strains. These calculations go further, to see how the crystal stiffens under pressure, which of its bonds give way, and what it would cost to hold it to a substrate. They also follow its gap.

The values are for this polymorph's structure F1-1.

### The set-up

The settings and the unstrained structure are those of the elastic constants: VASP with plane waves up to 600 eV and r²SCAN+rVV10, in a cell of 63 atoms with a 2×2×2 k-mesh. There is no spin polarisation or spin–orbit coupling. Normal stresses first have the finite basis's offset taken off, which the strained cells put at 0.152 GPa, with tension positive, times the unstrained volume over the cell's own. The unstrained cell keeps a stress of 0.006 -0.003 0.009 -0.001 0.000 -0.005 GPa, with tension positive and in the order xx, yy, zz, yz, xz, xy. All pressures, stresses and energies here are counted from the unstrained cell's. A gap is the least over the k-mesh and the two k-points at which an earlier k-mesh had its band edges, so an edge that moved elsewhere, or to another k-point that was equivalent before the strain, would be missed. The k-points are in the calculated cell's reciprocal vectors. A relaxation starts from a guess in the open learned potential PET-OMat, as far as that stays near the start, and DFT takes it to forces under 10 meV/Å, or 20 after eight points. One that doesn't get there may end by repeating its best geometry. For each point the listings have VASP's last cycle, its energy in eV and its stress, and then the largest force. The stress is in kbar, in the order xx, yy, zz, xy, yz, zx, and is positive in compression, so a tenth of the mean of the first three is a pressure in GPa. The unstrained cell's last point was:

```
DAV:  14    -0.996354581781E+03   -0.34925E-09   -0.36790E-09  3240   0.249E-04
   1 F= -.99635458E+03 E0= -.99635458E+03  d E =-.915842E-23
  in kB      -1.57773    -1.49244    -1.60841     0.04821     0.00571    -0.00018
```

The levels, in eV, are:

```
on the mesh  k = 0.5000 0.5000 0.0000  highest filled 1.6073  lowest empty 2.0918
on the mesh  k = 0.0000 0.0000 0.0000  highest filled 1.5969  lowest empty 2.0481
at an edge   k = 0.3333 0.5000 0.0000  highest filled 1.6068  lowest empty 2.0846
at an edge   k = 0.0000 0.0000 0.0000  highest filled 1.5971  lowest empty 2.0480
```

The gap is 2.0480 − 1.6073 = 0.4407 eV.

### Under pressure

At each pressure the cell and the atoms relax to the least enthalpy, E + PV. The cell keeps its atoms and whatever symmetry it has, so a transition that needs a larger or less symmetric one would not show. Space groups are those found within 0.01 Å.

At a target of 0.50 GPa the points were:

```
point 1
DAV:  17    -0.996300384274E+03    0.14539E-05   -0.16686E-06  3600   0.624E-03
   1 F= -.99630038E+03 E0= -.99630038E+03  d E =-.447762E-16
  in kB       3.02387     3.01909     2.79361     0.03884    -0.00233    -0.02546
  largest force 27.8 meV/Å
point 2
DAV:  13    -0.996296266849E+03    0.14605E-05   -0.96014E-06  5415   0.172E-02
   1 F= -.99629627E+03 E0= -.99629627E+03  d E =-.426777E-14
  in kB       3.36422     3.46451     3.33155     0.03791     0.01463    -0.03194
  largest force 12.9 meV/Å
point 3
DAV:  10    -0.996294881002E+03   -0.23725E-05   -0.13091E-05  6390   0.230E-02
   1 F= -.99629488E+03 E0= -.99629488E+03  d E =-.151059E-13
  in kB       3.49851     3.59461     3.47080     0.05397     0.00219     0.00384
  largest force 11.0 meV/Å
point 4
DAV:  12    -0.996293580011E+03    0.10197E-05   -0.12559E-05  5430   0.187E-02
   1 F= -.99629358E+03 E0= -.99629358E+03  d E =-.173646E-13
  in kB       3.40089     3.46253     3.36623     0.05851     0.00461     0.02628
  largest force 14.9 meV/Å
point 5
DAV:  11    -0.996293274083E+03    0.80385E-06   -0.10229E-05  5205   0.211E-02
   1 F= -.99629327E+03 E0= -.99629327E+03  d E =-.257817E-13
  in kB       3.37580     3.44023     3.34229     0.04934     0.00304     0.01385
  largest force 12.0 meV/Å
point 6
DAV:  12    -0.996294922121E+03    0.77640E-06   -0.77291E-06  4680   0.161E-02
   1 F= -.99629492E+03 E0= -.99629492E+03  d E =-.166749E-12
  in kB       3.27240     3.35039     3.26114     0.03338     0.01389    -0.02431
  largest force 19.8 meV/Å
point 7
DAV:  17    -0.996294919849E+03    0.10402E-05   -0.12927E-06  3600   0.508E-03
   1 F= -.99629492E+03 E0= -.99629492E+03  d E =-.356456E-25
  in kB       3.32130     3.40521     3.30999     0.03578     0.01376    -0.02120
  largest force 19.5 meV/Å
point 8
DAV:  10    -0.996294865780E+03    0.76063E-07   -0.20868E-05  7515   0.194E-02
   1 F= -.99629487E+03 E0= -.99629487E+03  d E =-.536703E-21
  in kB       3.39184     3.48486     3.33969     0.05590    -0.00992     0.00738
  largest force 14.7 meV/Å
point 9
DAV:  10    -0.996295554618E+03    0.72586E-06   -0.24248E-05  6825   0.357E-02
   1 F= -.99629555E+03 E0= -.99629555E+03  d E =-.511679E-17
  in kB       3.33277     3.44917     3.33906     0.04978     0.00175     0.00506
  largest force 13.2 meV/Å
point 10
DAV:  15    -0.996277670504E+03    0.10665E-05   -0.11694E-05  5505   0.283E-02
   1 F= -.99627767E+03 E0= -.99627767E+03  d E =-.405059E-12
  in kB       3.29226     3.53530     3.21047    -0.00009     0.04489     0.01338
  largest force 56.2 meV/Å
point 11
DAV:  15    -0.996294468342E+03    0.11543E-06   -0.11522E-05  5520   0.205E-02
   1 F= -.99629447E+03 E0= -.99629447E+03  d E =-.310659E-12
  in kB       3.42138     3.50069     3.38652     0.05007     0.01644     0.00353
  largest force 17.9 meV/Å
point 12
DAV:  11    -0.996295283690E+03   -0.13039E-05   -0.15882E-05  5430   0.224E-02
   1 F= -.99629528E+03 E0= -.99629528E+03  d E =-.113216E-12
  in kB       3.40312     3.51131     3.39991     0.05506     0.00864     0.00086
  largest force 11.4 meV/Å
point 13
DAV:   9    -0.996294569542E+03    0.14209E-05   -0.18907E-05  7095   0.238E-02
   1 F= -.99629457E+03 E0= -.99629457E+03  d E =-.272534E-12
  in kB       3.42458     3.48622     3.33422     0.04883     0.02053    -0.00490
  largest force 22.9 meV/Å
point 14
DAV:   9    -0.996295560148E+03    0.11375E-05   -0.22255E-05  5625   0.237E-02
   1 F= -.99629556E+03 E0= -.99629556E+03  d E =-.155417E-12
  in kB       3.33487     3.42356     3.30741     0.04680     0.00544     0.00101
  largest force 10.7 meV/Å
point 15
DAV:   9    -0.996295200783E+03   -0.13107E-05   -0.59657E-06  3930   0.136E-02
   1 F= -.99629520E+03 E0= -.99629520E+03  d E =-.189761E-12
  in kB       3.41343     3.49136     3.38833     0.04836    -0.00249     0.00355
  largest force 14.3 meV/Å
```

The last point's cell, positions and forces are:

```
  volume of cell :     1665.15
      direct lattice vectors                 reciprocal lattice vectors
    11.819075136  0.010112678  0.004541854     0.084567531  0.031037293  0.038778238
    -4.177863193 11.384784279 -0.001065324    -0.000090109  0.087807115  0.038980255
    -3.655273854 -5.494921098 12.369436613    -0.000031060 -0.000003834  0.080833544

 POSITION                                       TOTAL-FORCE (eV/Angst)
 -----------------------------------------------------------------------------------
      7.00581     -3.89401     10.49879         0.000418      0.000019     -0.000172
      4.21945      3.64744      6.30102         0.000271     -0.000046      0.000146
     -1.00553      1.88574     10.41914        -0.000008     -0.000241      0.000094
      2.84373      7.48239      6.34045        -0.000834     -0.000485     -0.000523
      5.84567     -0.12185      6.40892         0.000395      0.000232      0.000327
      4.37079      3.64661     10.52806        -0.000357     -0.000005      0.000467
      5.68217     -0.20830      2.12508        -0.000417      0.000076      0.000096
      0.49347     -1.78677      6.39705         0.000290     -0.000570     -0.000100
      4.32576      3.68476      2.25011         0.000565     -0.000589      0.000249
      2.78690      7.41111      2.23075         0.000271      0.000446      0.000297
      8.42215      5.35310      0.13988         0.000908     -0.000487     -0.000598
     -3.09857      5.33805      8.58592         0.000066      0.000138      0.001704
      2.43417     -2.83762     10.81574        -0.001231     -0.001040     -0.000259
      2.75261      0.87720      4.12448        -0.000229      0.000844      0.000018
     -1.81151      7.89160      2.60099        -0.000038      0.000500      0.000150
     -0.04549      3.69051      5.86631         0.000288     -0.000116     -0.000384
     -0.35335      4.16514      2.06754        -0.000368     -0.000725      0.000840
      1.04430      0.25161      2.13736         0.000477      0.000899     -0.000866
     -4.09857      2.66191     11.67957        -0.000500      0.000829     -0.000824
      7.38603     11.13045      0.15725        -0.000064      0.000736      0.000230
      6.09590     -2.12922      8.46082         0.000881     -0.000105      0.000162
      0.38511      6.00803      6.36667        -0.000347     -0.000457      0.001090
      5.56041      8.38261      6.57649        -0.000336     -0.000008      0.000203
     10.04911      3.58996      0.21164        -0.000308     -0.000236      0.000346
      4.79106      1.71918      8.43567         0.000115      0.000210      0.000980
      3.29035     -1.46252      6.52344         0.000402     -0.000262      0.000841
     -3.31895      0.85962      6.56774         0.000202      0.000056     -0.000129
     -2.60803      7.59905      0.33201         0.000511     -0.000211      0.000454
      3.30004      5.46909      8.38980        -0.001245     -0.000812      0.000491
      1.75792      2.12257      5.92491        -0.000001      0.000078      0.000483
     -4.83668      4.58031      6.92083        -0.000584      0.000757      0.000574
     -1.36673      3.73224      8.22577        -0.000820     -0.000673      0.000514
     -3.14336      7.39375      4.49232        -0.000367     -0.001147     -0.000045
      7.02401      4.60765      2.06190        -0.000371      0.000618      0.000221
      0.14402      6.42351      2.71300        -0.000310      0.000774      0.000173
      1.37667     -3.68490      8.57014         0.001071      0.000338      0.000557
     -0.41682     -0.35734      4.03976        -0.000044     -0.000580      0.000248
      5.49991      8.21509      1.61477         0.000072      0.000052      0.000224
      3.00961     -1.08678      2.71108        -0.000033      0.000057      0.000214
     -0.02258     -0.05921      8.56032        -0.000271     -0.000008      0.000460
     -1.63649      3.45031      4.10867        -0.000562     -0.000308      0.000280
      8.29323      0.71820      1.66792        -0.000022     -0.000010      0.000024
      1.57719      2.65909      2.30563         0.000241      0.000531     -0.000555
      5.12373      1.74569      4.26452         0.000122      0.000075      0.000417
      3.26633      5.45172      0.17642         0.000061     -0.000412      0.000136
     -2.14852     -2.85686     10.27948        -0.001170      0.001966      0.001278
      2.93034     -0.53834     11.03963         0.000085     -0.000036      0.000567
      3.84307      5.65458      4.25479         0.000355     -0.000352      0.000350
      1.64696      9.04915      0.19338         0.000010     -0.000420      0.000059
     -3.66206      0.86841     10.11912        -0.000308      0.000662     -0.000477
      1.50154      3.21199     10.31091         0.000218     -0.000278      0.000497
      2.46736      9.40733      4.22881        -0.000217      0.000019      0.000122
      4.75141      1.72009      0.21685        -0.000150      0.000466     -0.000194
     -4.71512      4.72096     10.36586        -0.000459      0.000747      0.000936
      4.20786     -4.44960     10.41592        -0.000170     -0.000119      0.000518
      3.76958     -2.97249      8.44252        -0.008154     -0.006808     -0.009548
      0.94568      4.64191      8.35719         0.010770      0.007553     -0.005093
     -2.92351     -0.82283     12.06211         0.000566      0.000420      0.000689
      2.38766      0.77012      8.54622         0.000150     -0.000094      0.000427
      5.91898      8.38414      4.07631         0.001166     -0.001008      0.000248
      8.65281      0.78668      4.10858         0.001062     -0.000794      0.000784
      7.65093      4.74728      4.50499        -0.000795     -0.000612     -0.000003
     -1.38272     -4.68184     12.15548        -0.000921     -0.000040     -0.000415
 -----------------------------------------------------------------------------------
    total drift:                                0.007455     -0.006540      0.015714
```

The levels, in eV, are:

```
on the mesh  k = 0.5000 0.5000 0.0000  highest filled 1.7521  lowest empty 2.2453
on the mesh  k = 0.0000 0.0000 0.0000  highest filled 1.7437  lowest empty 2.2016
at an edge   k = 0.3333 0.5000 0.0000  highest filled 1.7516  lowest empty 2.2372
at an edge   k = 0.0000 0.0000 0.0000  highest filled 1.7438  lowest empty 2.2016
```

The gap is 2.2016 − 1.7521 = 0.4495 eV.

At a target of 1.50 GPa the points were:

```
point 1
DAV:  16    -0.995956186610E+03    0.33852E-06   -0.15616E-06  3600   0.579E-03
   1 F= -.99595619E+03 E0= -.99595619E+03  d E =-.627372E-28
  in kB      12.25147    12.18878    11.90260     0.03826     0.00105    -0.00528
  largest force 58.3 meV/Å
point 2
DAV:  15    -0.995922270546E+03   -0.19791E-05   -0.68593E-06  4590   0.164E-02
   1 F= -.99592227E+03 E0= -.99592227E+03  d E =-.292554E-24
  in kB      13.39111    13.44199    13.27138     0.05662    -0.04053    -0.07176
  largest force 34.1 meV/Å
point 3
DAV:  12    -0.995915578666E+03   -0.15041E-06   -0.10054E-05  5340   0.154E-02
   1 F= -.99591558E+03 E0= -.99591558E+03  d E =-.457260E-24
  in kB      13.37778    13.42022    13.37239     0.06502     0.01438     0.01170
  largest force 18.4 meV/Å
point 4
DAV:  11    -0.995912079679E+03   -0.27337E-06   -0.22170E-05  6120   0.331E-02
   1 F= -.99591208E+03 E0= -.99591208E+03  d E =-.375277E-24
  in kB      13.36828    13.42105    13.36994     0.04232     0.01242     0.01362
  largest force 17.4 meV/Å
point 5
DAV:  14    -0.995903197267E+03    0.11509E-05   -0.58648E-06  4995   0.127E-02
   1 F= -.99590320E+03 E0= -.99590320E+03  d E =-.338409E-25
  in kB      13.33355    13.42057    13.28605     0.02262     0.00461     0.02659
  largest force 23.6 meV/Å
point 6
DAV:  14    -0.995912141648E+03    0.24976E-05   -0.12325E-05  6330   0.135E-02
   1 F= -.99591214E+03 E0= -.99591214E+03  d E =-.685233E-24
  in kB      13.28748    13.33628    13.23703     0.04524     0.01067     0.00385
  largest force 29.4 meV/Å
point 7
DAV:  11    -0.995912862215E+03    0.17732E-05   -0.13750E-05  5265   0.302E-02
   1 F= -.99591286E+03 E0= -.99591286E+03  d E =-.239957E-23
  in kB      13.17047    13.30120    13.09717     0.04881    -0.01450    -0.00485
  largest force 33.3 meV/Å
point 8
DAV:  12    -0.995908786361E+03    0.11200E-05   -0.87512E-06  5160   0.236E-02
   1 F= -.99590879E+03 E0= -.99590879E+03  d E =-.631075E-24
  in kB      13.33506    13.46249    13.27321     0.04483    -0.00995    -0.00252
  largest force 20.0 meV/Å
point 9
DAV:  14    -0.995908791044E+03    0.31781E-06   -0.89550E-06  4665   0.180E-02
   1 F= -.99590879E+03 E0= -.99590879E+03  d E =-.449071E-26
  in kB      13.33670    13.45273    13.26769     0.04909    -0.00885    -0.00373
  largest force 21.2 meV/Å
point 10
DAV:  12    -0.995910201484E+03    0.57889E-06   -0.62205E-06  4425   0.124E-02
   1 F= -.99591020E+03 E0= -.99591020E+03  d E =-.111378E-24
  in kB      13.31981    13.41736    13.27239     0.05233     0.00650     0.00119
  largest force 16.3 meV/Å
point 11
DAV:   9    -0.995910066426E+03    0.79292E-06   -0.14550E-05  6525   0.235E-02
   1 F= -.99591007E+03 E0= -.99591007E+03  d E =-.123448E-24
  in kB      13.31790    13.37605    13.26553     0.04669     0.00675     0.00184
  largest force 10.7 meV/Å
point 12
DAV:  10    -0.995910725348E+03   -0.16764E-05   -0.23848E-05  7320   0.279E-02
   1 F= -.99591073E+03 E0= -.99591073E+03  d E =-.891547E-24
  in kB      13.27062    13.34184    13.27213     0.03871     0.00527    -0.00447
  largest force 27.1 meV/Å
point 13
DAV:  16    -0.995900175465E+03    0.95529E-06   -0.14579E-05  6135   0.237E-02
   1 F= -.99590018E+03 E0= -.99590018E+03  d E =-.235277E-20
  in kB      13.24175    13.42762    13.27808    -0.00573    -0.00801    -0.05528
  largest force 72.2 meV/Å
point 14
DAV:  15    -0.995910725580E+03   -0.36031E-06   -0.21270E-05  6210   0.268E-02
   1 F= -.99591073E+03 E0= -.99591073E+03  d E =-.109984E-22
  in kB      13.29557    13.39776    13.31051     0.04463    -0.00239    -0.00139
  largest force 16.8 meV/Å
point 15
DAV:  10    -0.995909768556E+03   -0.30143E-06   -0.11766E-05  6480   0.207E-02
   1 F= -.99590977E+03 E0= -.99590977E+03  d E =-.514881E-23
  in kB      13.36211    13.45736    13.32838     0.04548    -0.00004    -0.00498
  largest force 10.8 meV/Å
point 16
DAV:   8    -0.995910949548E+03   -0.62307E-06   -0.29906E-05  6300   0.225E-02
   1 F= -.99591095E+03 E0= -.99591095E+03  d E =-.824115E-23
  in kB      13.23765    13.33095    13.21392     0.04942     0.00594     0.00035
  largest force 7.0 meV/Å
```

The last point's cell, positions and forces are:

```
  volume of cell :     1601.86
      direct lattice vectors                 reciprocal lattice vectors
    11.690516137  0.035615508 -0.004683479     0.085459526  0.031384353  0.039230422
    -4.107633069 11.176879287  0.006557336    -0.000256454  0.089353079  0.039344716
    -3.637095075 -5.402165981 12.244780546     0.000032825 -0.000035846  0.081661385

 POSITION                                       TOTAL-FORCE (eV/Angst)
 -----------------------------------------------------------------------------------
      6.93352     -3.80843     10.35500        -0.000839     -0.000559     -0.001559
      4.16535      3.59436      6.24682         0.000075     -0.000975     -0.000848
     -0.99980      1.85376     10.31054         0.000871     -0.000206     -0.000071
      2.82073      7.37891      6.28184        -0.000310     -0.000591     -0.000387
      5.83490     -0.07030      6.35340         0.000187     -0.000262     -0.000237
      4.32589      3.59019     10.43075        -0.000007     -0.000221      0.002153
      5.62010     -0.17516      2.11250         0.000760      0.000148     -0.000449
      0.48190     -1.76734      6.32662        -0.000975      0.005846      0.003706
      4.24768      3.60298      2.23378        -0.000500     -0.000491      0.000958
      2.82585      7.31015      2.17624        -0.000365      0.000000      0.000001
      8.34246      5.27485      0.11563         0.000010      0.000250      0.000781
     -3.08324      5.26167      8.51605        -0.000407      0.000075     -0.000652
      2.36534     -2.75469     10.66770        -0.000625      0.000509      0.000053
      2.79476      0.59243      4.34617        -0.000215      0.000468     -0.000383
     -1.78494      7.70965      2.64131        -0.000209     -0.000072     -0.000716
     -0.14542      3.61068      5.85435         0.000281      0.000535     -0.000323
     -0.36279      4.10394      2.02552        -0.000737     -0.000060      0.000087
      1.04023      0.26198      2.11916        -0.000403     -0.000720     -0.000377
     -4.03513      2.59345     11.58539        -0.000434      0.000779     -0.000072
      7.30322     10.95312      0.15730         0.000302     -0.000237     -0.000751
      6.04018     -2.02383      8.37285         0.000300     -0.000146     -0.000600
      0.38448      5.93436      6.27645         0.000242     -0.000290     -0.000078
      5.50737      8.24890      6.54873        -0.000448      0.000581     -0.000449
      9.93979      3.50962      0.17263        -0.000190     -0.000875     -0.000319
      4.76025      1.70426      8.36337        -0.000533     -0.000147     -0.000251
      3.25778     -1.36455      6.35020        -0.000260     -0.000222     -0.000882
     -3.23193      0.85924      6.49576        -0.000736     -0.000919     -0.000686
     -2.54934      7.46693      0.36253        -0.000072     -0.000673      0.000525
      3.29935      5.39687      8.30614         0.000225     -0.000671     -0.000194
      1.73794      2.11600      5.86349         0.000074     -0.000183     -0.000568
      6.87116      4.50412      6.88203         0.001651      0.000275      0.001566
     -1.36174      3.66344      8.13606        -0.000019      0.000178     -0.000299
     -3.07809      7.17998      4.52524        -0.000322     -0.003334      0.000158
      6.92973      4.47935      2.00344         0.000910      0.000926      0.000204
      0.20843      6.31972      2.70994        -0.000036      0.000011      0.001014
      1.32504     -3.56939      8.46217        -0.000135     -0.000267     -0.000286
     -0.39061     -0.35850      4.01447         0.001403     -0.000099     -0.000128
      5.53275      8.05856      1.57956        -0.000185      0.001383      0.000613
      2.99401     -1.09607      2.65957        -0.000761      0.001217      0.000186
     -0.07170     -0.04448      8.44421        -0.000753     -0.000142     -0.000367
     -1.64670      3.38695      4.03719        -0.002159      0.001664      0.000172
      8.20810      0.67618      1.58594        -0.000501     -0.000391      0.000272
      1.56181      2.63166      2.30957        -0.000843      0.000242     -0.000805
      5.09288      1.72549      4.24321        -0.000776     -0.000910     -0.000326
      3.25843      5.34596      0.14407        -0.000804     -0.000078     -0.000482
     -2.13308     -2.76061     10.12232        -0.000607      0.001651      0.000227
      2.85140     -0.46525     10.92371        -0.000146     -0.000387     -0.000925
      3.83509      5.56814      4.21869        -0.000381     -0.000075     -0.000290
      1.67812      8.93757      0.15950        -0.000372      0.000464      0.000130
     -3.65001      0.88180      9.93160        -0.000097      0.000356     -0.000350
      1.48110      3.18532     10.25356         0.000158      0.000213     -0.000224
      2.46752      9.26189      4.19023         0.000036     -0.000169      0.000227
      4.71179      1.69473      0.20678         0.000051     -0.000816     -0.000271
     -4.68584      4.65184     10.27331         0.000342      0.000752      0.000481
      4.14936     -4.35256     10.30316         0.000196     -0.000571      0.000057
      3.71910     -2.86880      8.31540         0.001740      0.000117     -0.001262
      0.94173      4.59123      8.28073         0.005414     -0.003635     -0.001660
     -2.93747     -0.73388     11.92692         0.001899     -0.002316      0.001726
      2.33209      0.81007      8.44872         0.000906     -0.000464      0.004899
      5.89534      8.19808      4.05342        -0.003535      0.000532      0.000502
      8.56169      0.76870      4.02546        -0.001618      0.003654     -0.000443
      7.45321      4.59119      4.45373         0.003840      0.003117      0.000119
     -1.42337     -4.52955     12.03142         0.000444     -0.003771     -0.001850
 -----------------------------------------------------------------------------------
    total drift:                               -0.001607      0.014153      0.000352
```

The levels, in eV, are:

```
on the mesh  k = 0.0000 0.5000 0.0000  highest filled 1.9830  lowest empty 2.4846
on the mesh  k = 0.0000 0.0000 0.0000  highest filled 1.9798  lowest empty 2.4690
at an edge   k = 0.3333 0.5000 0.0000  highest filled 1.9809  lowest empty 2.5116
at an edge   k = 0.0000 0.0000 0.0000  highest filled 1.9797  lowest empty 2.4690
```

The gap is 2.4690 − 1.9830 = 0.4860 eV.

At a target of 3.00 GPa the points were:

```
point 1
DAV:  16    -0.994968533305E+03    0.27771E-05   -0.27757E-06  3705   0.834E-03
   1 F= -.99496853E+03 E0= -.99496853E+03  d E =-.440771E-26
  in kB      26.62933    26.33360    25.66807     0.08772     0.11309    -0.12491
  largest force 110.6 meV/Å
point 2
DAV:  16    -0.994916348110E+03    0.19566E-05   -0.10760E-05  5025   0.253E-02
   1 F= -.99491635E+03 E0= -.99491635E+03  d E =-.343762E-25
  in kB      28.04482    28.25188    27.81148    -0.02870     0.08484     0.00715
  largest force 60.1 meV/Å
point 3
DAV:  12    -0.994899846119E+03    0.15696E-06   -0.18759E-05  5535   0.241E-02
   1 F= -.99489985E+03 E0= -.99489985E+03  d E =-.193222E-25
  in kB      28.40508    28.52475    28.56131     0.03262     0.04148     0.02857
  largest force 26.5 meV/Å
point 4
DAV:  11    -0.994906801535E+03    0.97703E-06   -0.10525E-05  4665   0.246E-02
   1 F= -.99490680E+03 E0= -.99490680E+03  d E =-.243825E-26
  in kB      28.20544    28.29628    28.22811     0.04192     0.02652     0.00892
  largest force 14.3 meV/Å
point 5
DAV:  10    -0.994910596889E+03    0.10420E-05   -0.25053E-05  6975   0.368E-02
   1 F= -.99491060E+03 E0= -.99491060E+03  d E =-.641617E-27
  in kB      28.10683    28.18098    28.03191     0.04937     0.00394     0.00861
  largest force 11.7 meV/Å
point 6
DAV:  13    -0.994909214040E+03   -0.75321E-07   -0.53155E-06  4185   0.104E-02
   1 F= -.99490921E+03 E0= -.99490921E+03  d E =-.185012E-27
  in kB      28.21240    28.32921    28.00705     0.07840    -0.02651     0.00841
  largest force 27.4 meV/Å
point 7
DAV:  12    -0.994906291419E+03    0.75407E-06   -0.12766E-05  5370   0.210E-02
   1 F= -.99490629E+03 E0= -.99490629E+03  d E =-.430037E-27
  in kB      28.25870    28.37973    28.23077     0.06172     0.01165     0.00462
  largest force 15.9 meV/Å
point 8
DAV:  11    -0.994903272673E+03   -0.31099E-06   -0.18870E-05  5790   0.180E-02
   1 F= -.99490327E+03 E0= -.99490327E+03  d E =-.133642E-26
  in kB      28.32599    28.44630    28.34082     0.04692     0.00945    -0.00506
  largest force 14.6 meV/Å
point 9
DAV:  10    -0.994908146546E+03    0.14450E-05   -0.10166E-05  5790   0.199E-02
   1 F= -.99490815E+03 E0= -.99490815E+03  d E =-.670429E-27
  in kB      28.20309    28.29602    28.18417     0.04353     0.01141     0.00324
  largest force 14.2 meV/Å
```

The last point's cell, positions and forces are:

```
  volume of cell :     1528.22
      direct lattice vectors                 reciprocal lattice vectors
    11.565681482  0.076434726 -0.029991687     0.086354629  0.031959116  0.039775038
    -4.024166185 10.858801187  0.011758517    -0.000504095  0.091861376  0.039717690
    -3.643960122 -5.272139798 12.147461734     0.000213695 -0.000010014  0.082381482

 POSITION                                       TOTAL-FORCE (eV/Angst)
 -----------------------------------------------------------------------------------
      6.84566     -3.70904     10.23745         0.000497      0.000747      0.000093
      4.11702      3.48292      6.20891        -0.000326      0.000740      0.000281
     -0.95098      1.77038     10.20293         0.000237      0.000580      0.000645
      2.83436      7.19323      6.24985         0.000667     -0.000089      0.000506
      5.81312     -0.04806      6.27440         0.000228      0.000864      0.000343
      4.27557      3.42506     10.36713        -0.000749      0.001240      0.000263
      5.54641     -0.16152      2.09000         0.000628      0.001830      0.000066
      0.48734     -1.72602      6.23376        -0.002777     -0.003034      0.001958
      4.18782      3.49101      2.19171        -0.001681      0.000242     -0.000545
      2.92095      7.12623      2.10494        -0.000228      0.001025      0.000238
      8.22486      5.05705      0.12747         0.000730      0.000520     -0.000175
     -3.09364      5.10320      8.55075        -0.000077      0.000804     -0.000024
      2.25776     -2.61502     10.56681        -0.000840      0.000675      0.000011
      2.74627      0.55317      4.28851        -0.000291      0.000497      0.000316
     -1.77096      7.45383      2.69644        -0.000440      0.000158      0.000767
     -0.22083      3.52399      5.83331         0.000118      0.000481     -0.000046
     -0.39807      4.12239      2.00042         0.000185     -0.000322      0.000107
      1.01566      0.28936      2.07281         0.000070      0.000240     -0.000370
     -3.94730      2.34518     11.47380        -0.000193      0.000873     -0.000176
      7.25481     10.63684      0.12964         0.000134      0.000795      0.000234
      5.96093     -1.91399      8.31800         0.000081      0.000239      0.000072
      0.40254      5.82365      6.22725         0.000561     -0.000098     -0.000313
      5.46848      8.08276      6.53045        -0.000023      0.000043      0.000194
      9.87473      3.36889      0.16170         0.000156      0.000690     -0.000023
      4.71690      1.62734      8.29204        -0.000422      0.001015      0.000287
      3.23912     -1.33414      6.19895        -0.000057      0.000062     -0.000476
     -3.17439      0.89692      6.34093        -0.000580      0.000727     -0.001047
     -2.42437      7.16485      0.39782         0.000105      0.000970      0.000355
      3.32217      5.24855      8.24687         0.000508      0.000371      0.000393
      1.70644      2.09682      5.78690        -0.000521     -0.000114     -0.000314
      6.75140      4.40780      6.88381        -0.000233      0.000908     -0.000666
     -1.34953      3.57108      8.08302         0.000473      0.000618      0.000201
     -3.00886      6.87635      4.57204        -0.000153      0.000777     -0.000660
      6.86492      4.22616      1.99183        -0.002141     -0.000461     -0.001198
      0.31379      6.21980      2.81124         0.000130      0.000834      0.000814
      1.24440     -3.42756      8.40525        -0.000059     -0.000297      0.000628
     -0.37414     -0.35294      3.96843        -0.000066      0.000562      0.000711
      5.62989      7.76774      1.55260        -0.000327     -0.000030     -0.000665
      2.96567     -1.07747      2.56674         0.000053      0.000666     -0.000495
     -0.11688     -0.03735      8.30377        -0.000025      0.000755      0.000149
     -1.63507      3.30813      3.96962         0.000404     -0.000294     -0.000064
      8.11178      0.55106      1.42684         0.000139      0.000854     -0.000139
      1.53921      2.62487      2.30075        -0.001051      0.000731      0.000115
      5.04812      1.69012      4.19955         0.000551      0.000946     -0.000133
      3.20073      5.15939      0.10026        -0.000452      0.000760      0.000025
     -2.20776     -2.54073     10.02516        -0.000286      0.001069      0.000203
      2.70876     -0.33906     10.87566        -0.001047      0.000101     -0.000335
      3.83945      5.41397      4.19155         0.000434      0.001006      0.000421
      1.71142      8.69654      0.10777         0.000005      0.000764      0.000294
     -3.59471      0.92530      9.57398         0.000055      0.000312      0.000235
      1.46411      3.12239     10.22569         0.000257      0.000004      0.000405
      2.50209      9.01361      4.14491        -0.000234      0.000742      0.000016
      4.66017      1.62781      0.18115        -0.000333      0.000995     -0.000144
     -4.67722      4.48332     10.27207         0.000149      0.001050      0.000099
      4.06384     -4.19537     10.24495        -0.000407     -0.000417      0.000297
      3.64413     -2.75227      8.23817         0.004680     -0.011482     -0.006927
      0.95187      4.49602      8.23483         0.002781     -0.011051     -0.005636
     -3.12886     -0.33944     11.86522         0.000323      0.001139      0.001716
      2.28883      0.77624      8.31853        -0.000994      0.003397      0.001237
      5.87216      7.93562      4.04362         0.000910     -0.003320      0.001218
      8.47657      0.74682      3.85166         0.001290     -0.000732      0.001164
      7.28544      4.36543      4.45609        -0.001157     -0.003317      0.003099
     -1.53414     -4.24811     11.89642         0.000631     -0.000355      0.000398
 -----------------------------------------------------------------------------------
    total drift:                               -0.005683     -0.043675     -0.008751
```

The levels, in eV, are:

```
on the mesh  k = 0.0000 0.0000 0.0000  highest filled 2.2957  lowest empty 2.8588
on the mesh  k = 0.5000 0.0000 0.5000  highest filled 2.2934  lowest empty 2.8549
at an edge   k = 0.3333 0.5000 0.0000  highest filled 2.2624  lowest empty 2.9061
at an edge   k = 0.0000 0.0000 0.0000  highest filled 2.2957  lowest empty 2.8588
```

The gap is 2.8549 − 2.2957 = 0.5592 eV.

Together, the points are:

| pressure (GPa) | volume (Å³/atom) | energy (meV/atom) | a, b, c (Å) | space group | gap (eV) | Ca–Br (Å) | Cu–Br (Å) | Hg–Br (Å) | Na–Br (Å) | Pd–Br (Å) |
| --- | --- | --- | --- | --- | --- | --- | --- | --- | --- | --- |
| 0.000 | 27.059 | 0.00 | 11.9055, 12.2481, 14.1185 | P1 | 0.441 | 2.8781 | 2.4562 | 2.7210 | 2.9247 | 2.4886 |
| 0.503 | 26.431 | 0.94 | 11.8191, 12.1272, 14.0199 | P1 | 0.450 | 2.8687 | 2.4513 | 2.7172 | 2.9002 | 2.4891 |
| 1.492 | 25.426 | 7.04 | 11.6906, 11.9078, 13.8689 | P1 | 0.486 | 2.8515 | 2.4480 | 2.7085 | 2.8610 | 2.4927 |
| 2.996 | 24.257 | 22.96 | 11.5660, 11.5805, 13.7344 | P1 | 0.559 | 2.8309 | 2.4336 | 2.7094 | 2.8178 | 2.4876 |

By 3.00 GPa the crystal's lengths have changed by -3.58% on average, and its mean bond lengths by -1.64% for Ca–Br, -0.92% for Cu–Br, -0.43% for Hg–Br, -3.65% for Na–Br and -0.04% for Pd–Br. The columns of bonds follow the same pairs of atoms at every pressure, those that at rest are within 1.2 times an atom's nearest distance and under 1 Å longer than the sum of the covalent radii, or else under 1.1 times that sum, counting only a cation's distances to anions.

The Birch–Murnaghan equation of third order is P = (3K/2)(x⁷ − x⁵)[1 + (3/4)(K′ − 4)(x² − 1)], with x = (V₀/V)^(1/3). With V₀ held at 27.059 Å³/atom, a fit to 4 points gives K = 20.05 ± 0.03 GPa and K′ = 5.74 ± 0.03, where the error bars are the standard errors of the fit. It returns the pressures 0.000 0.503 1.491 2.996 GPa, and misses none by more than 0.001. A single crystal under pressure has the same stress everywhere, so K should equal Reuss's bound from the elastic tensor, which is 19.9 GPa.

The parabola through the three points nearest to zero pressure gives the gap a slope of +11.0 ± 9.8 meV/GPa. Against the logarithm of the volume the slope, which is the gap's deformation potential, is -0.16 ± 0.08 eV. The error bar is the largest change as further points join the fit.

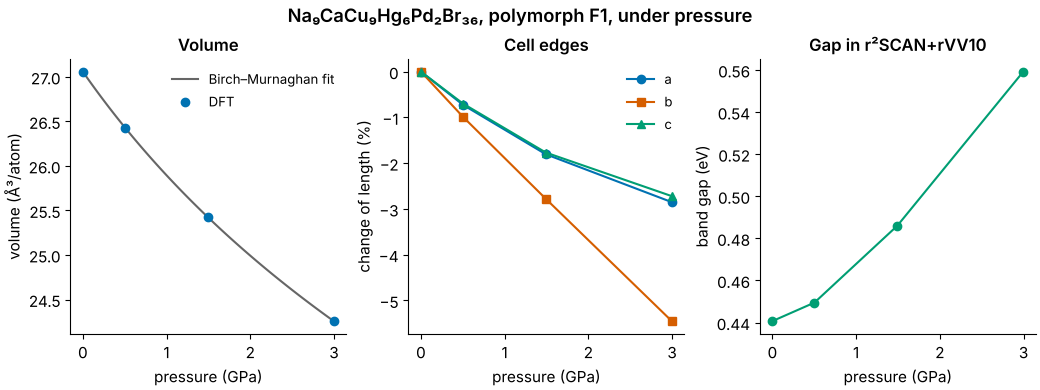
The volume of polymorph F1 against pressure (left), and the change in its cell's edges (middle) and its gap in DFT (right). That is the conventional P1 cell of these runs, whose a, b and c at rest are 11.91, 12.25 and 14.12 Å. At 3.00 GPa the volume is 10.4% smaller than at rest.

### As a strained film

The (0 0 1) planes are the lattice's most widely spaced, with the normal (0.00, 0.00, 1.00), and are the one orientation tried for a film. That plane is stretched or squeezed equally in all directions, as a substrate would hold it, with a positive misfit for a stretch, while the atoms, the thickness and the tilt of the cell's third axis relax. The cell is bulk crystal, with no surface or interface.

At a misfit of -2.0% the points were:

```
point 1
DAV:  17    -0.996205578086E+03    0.12325E-05   -0.93449E-07  3600   0.448E-03
   1 F= -.99620558E+03 E0= -.99620558E+03  d E =-.168757E-22
  in kB       4.22410     4.06940    -2.45636     0.14483     0.05609     0.16761
  largest force 31.7 meV/Å
point 2
DAV:  13    -0.996212017746E+03   -0.48577E-06   -0.14710E-05  5040   0.291E-02
   1 F= -.99621202E+03 E0= -.99621202E+03  d E =-.623752E-22
  in kB       5.38843     4.70051    -1.74020     0.34409    -0.04982    -0.03516
  largest force 18.6 meV/Å
point 3
DAV:  12    -0.996213088732E+03   -0.39901E-07   -0.20441E-05  6525   0.194E-02
   1 F= -.99621309E+03 E0= -.99621309E+03  d E =-.127016E-20
  in kB       5.53004     4.75574    -1.50160     0.32541    -0.01399    -0.00457
  largest force 13.4 meV/Å
point 4
DAV:  10    -0.996213284111E+03    0.25313E-05   -0.23262E-05  7020   0.310E-02
   1 F= -.99621328E+03 E0= -.99621328E+03  d E =-.107195E-18
  in kB       5.28365     4.64549    -1.64597     0.30229     0.01727     0.01648
  largest force 16.5 meV/Å
point 5
DAV:  10    -0.996213219958E+03    0.15546E-05   -0.23518E-05  7140   0.290E-02
   1 F= -.99621322E+03 E0= -.99621322E+03  d E =-.255091E-17
  in kB       5.18011     4.57982    -1.77724     0.34030     0.02595     0.00189
  largest force 12.8 meV/Å
point 6
DAV:  15    -0.996209819179E+03   -0.23001E-06   -0.85663E-06  5190   0.142E-02
   1 F= -.99620982E+03 E0= -.99620982E+03  d E =-.353280E-18
  in kB       5.35833     4.86531    -1.74217     0.50285    -0.01398    -0.00822
  largest force 41.0 meV/Å
point 7
DAV:  16    -0.996209820566E+03    0.30386E-05   -0.13015E-06  3600   0.596E-03
   1 F= -.99620982E+03 E0= -.99620982E+03  d E =-.299912E-29
  in kB       5.34455     4.85233    -1.75549     0.50332    -0.01355    -0.00768
  largest force 41.8 meV/Å
point 8
DAV:  14    -0.996212031481E+03   -0.12254E-05   -0.15318E-05  6135   0.225E-02
   1 F= -.99621203E+03 E0= -.99621203E+03  d E =-.462366E-22
  in kB       5.33963     4.74959    -1.75130     0.34388    -0.01287     0.00983
  largest force 21.5 meV/Å
point 9
DAV:  11    -0.996213460661E+03    0.16289E-05   -0.10044E-05  5085   0.204E-02
   1 F= -.99621346E+03 E0= -.99621346E+03  d E =-.698400E-20
  in kB       5.33638     4.68413    -1.63247     0.33424     0.01266    -0.00589
  largest force 10.1 meV/Å
point 10
DAV:  12    -0.996213127145E+03    0.72963E-06   -0.11750E-05  5085   0.152E-02
   1 F= -.99621313E+03 E0= -.99621313E+03  d E =-.108127E-18
  in kB       5.37547     4.78497    -1.54558     0.36942     0.02747    -0.00773
  largest force 9.4 meV/Å
```

The last point's cell, positions and forces are:

```
  volume of cell :     1669.90
      direct lattice vectors                 reciprocal lattice vectors
    11.667349078 -0.008892521 -0.021407052     0.085802807  0.031480476  0.037901725
    -4.142464472 11.265673484  0.020746083     0.000137089  0.088745925  0.037851435
    -3.627090774 -5.414752431 12.708486458     0.000144308 -0.000091846  0.078689630

 POSITION                                       TOTAL-FORCE (eV/Angst)
 -----------------------------------------------------------------------------------
      6.92902     -3.84341     10.70435        -0.006097      0.000575      0.001826
      4.12419      3.59870      6.44528        -0.001473     -0.001327     -0.000010
     -1.03771      1.90817     10.75364         0.004276      0.000462     -0.001679
      2.75273      7.39618      6.48007         0.004326     -0.001226     -0.001657
      5.75985     -0.12354      6.53684         0.002060     -0.001467      0.003797
      4.31121      3.57872     10.77774        -0.000763      0.002252      0.002592
      5.59728     -0.19445      2.19197        -0.000250      0.000285      0.001795
      0.43445     -1.63103      6.54452         0.000269      0.003238     -0.002144
      4.27376      3.63612      2.30742        -0.000907      0.000219     -0.000169
      2.72241      7.33805      2.30450        -0.001184     -0.001464      0.000396
      8.30049      5.26912      0.21198         0.001259     -0.001156     -0.000759
     -3.09685      5.29914      8.82629         0.001913     -0.001026      0.000378
      2.35721     -2.79499     11.08163         0.000350     -0.001380      0.000676
      2.68843      0.93504      4.17057         0.001106      0.000075      0.000426
     -1.87075      7.79557      2.68659        -0.000098      0.000410     -0.001329
      0.06721      3.69109      5.89031         0.002040     -0.001383     -0.000554
     -0.36910      4.10316      2.11655         0.001284      0.000003     -0.000161
      0.99752      0.18105      2.09296         0.000018     -0.000823      0.000084
     -4.06907      2.64436     12.00440         0.000230     -0.000286      0.000169
      7.24194     10.97519      0.10612        -0.000815     -0.000011     -0.000032
      6.03969     -2.10601      8.64257         0.000688     -0.001331     -0.000003
      0.29651      5.94237      6.58407         0.000471     -0.000329     -0.000425
      5.46240      8.27226      6.70684        -0.000954      0.004956      0.004110
      9.91444      3.48781      0.21875         0.000456      0.000027     -0.000487
      4.72792      1.69367      8.62632         0.000522      0.000195      0.000994
      3.23398     -1.47585      6.72599         0.000875      0.000915     -0.000283
     -3.25379      0.85112      6.70736        -0.001686      0.001537      0.002806
     -2.57631      7.54295      0.38778         0.000384     -0.000246      0.000180
      3.24774      5.41112      8.57406         0.000429     -0.000542      0.000196
      1.70529      2.00575      6.08422         0.000425     -0.000031      0.000584
     -4.79425      4.55337      7.09365         0.000512      0.001380      0.007422
     -1.40234      3.67258      8.48746         0.000648      0.000112      0.000790
     -3.09940      7.35560      4.65378        -0.002642     -0.005688      0.001901
      6.95332      4.56917      2.16864         0.000785      0.000424     -0.005786
      0.10570      6.34646      2.80932         0.001088     -0.000051     -0.000708
      1.30972     -3.60161      8.83351        -0.001973     -0.000939      0.000490
     -0.42209     -0.35689      4.06825        -0.002158     -0.002169     -0.001493
      5.43318      8.10891      1.72011         0.000721      0.004018     -0.004946
      2.96363     -1.06826      2.80276        -0.000145     -0.000496     -0.000945
     -0.04456     -0.05525      8.85758        -0.000614      0.000363      0.001079
     -1.60814      3.42085      4.21472         0.000867     -0.000261      0.000113
      8.19552      0.70821      1.75904        -0.002058      0.000643     -0.001756
      1.56060      2.59169      2.37475        -0.000499      0.000278     -0.000167
      5.07443      1.74828      4.37069        -0.000650     -0.002291      0.000967
      3.21512      5.40650      0.21726         0.000052     -0.000056      0.000001
     -2.09961     -2.79061     10.61415        -0.000540     -0.000889     -0.000493
      2.87548     -0.50359     11.39071         0.000179     -0.000594      0.000903
      3.73700      5.57072      4.35551        -0.000260      0.000015     -0.000440
      1.60564      8.96623      0.24031         0.000023     -0.000485      0.000252
     -3.66523      0.86063     10.42770         0.000606     -0.000977     -0.000380
      1.46234      3.20720     10.56056         0.000192     -0.000181      0.000008
      2.39365      9.30257      4.34048        -0.000227     -0.000533     -0.000225
      4.71288      1.70154      0.21836         0.000604     -0.000452     -0.000375
     -4.68139      4.68758     10.63306        -0.000256     -0.000597     -0.000286
      4.14312     -4.38468     10.67207         0.000261     -0.000376     -0.001090
      3.70560     -2.92466      8.68504        -0.007392      0.003320     -0.004858
      0.89715      4.57994      8.56863        -0.001825      0.002971     -0.003942
     -2.92948     -0.78034     12.42648        -0.000031     -0.001966      0.000316
      2.36095      0.73273      8.83420         0.001087     -0.001719     -0.000344
      5.80725      8.26878      4.19747        -0.001383      0.004014      0.000754
      8.51768      0.78054      4.21210         0.001786     -0.001553      0.000602
      7.54542      4.70310      4.64142         0.003467      0.005444     -0.000716
     -1.37008     -4.64700     12.48312         0.000622     -0.001830      0.002035
 -----------------------------------------------------------------------------------
    total drift:                                0.000276      0.031405      0.005015
```

The levels, in eV, are:

```
on the mesh  k = 0.0000 0.5000 0.0000  highest filled 1.7033  lowest empty 2.2328
on the mesh  k = 0.0000 0.0000 0.0000  highest filled 1.6889  lowest empty 2.2208
at an edge   k = 0.3333 0.5000 0.0000  highest filled 1.6978  lowest empty 2.2530
at an edge   k = 0.0000 0.0000 0.0000  highest filled 1.6889  lowest empty 2.2208
```

The gap is 2.2208 − 1.7033 = 0.5175 eV.

At a misfit of +2.0% the points were:

```
point 1
DAV:  17    -0.996221799033E+03    0.21294E-05   -0.25713E-06  3615   0.675E-03
   1 F= -.99622180E+03 E0= -.99622180E+03  d E =-.232625E-15
  in kB      -6.38585    -5.99027    -0.79568    -0.15627    -0.00775    -0.26545
  largest force 82.7 meV/Å
point 2
DAV:  16    -0.996232630848E+03    0.20381E-05   -0.22564E-05  7305   0.249E-02
   1 F= -.99623263E+03 E0= -.99623263E+03  d E =-.673113E-11
  in kB      -7.16751    -6.48514    -1.71159    -0.19547    -0.00231    -0.00162
  largest force 30.5 meV/Å
point 3
DAV:  10    -0.996233897105E+03    0.24166E-05   -0.31205E-05  7365   0.392E-02
   1 F= -.99623390E+03 E0= -.99623390E+03  d E =-.676530E-11
  in kB      -7.15535    -6.55434    -1.68596    -0.22506     0.03470     0.02419
  largest force 18.0 meV/Å
point 4
DAV:  11    -0.996234299948E+03   -0.70453E-06   -0.53530E-06  4245   0.180E-02
   1 F= -.99623430E+03 E0= -.99623430E+03  d E =-.647321E-11
  in kB      -6.96297    -6.38102    -1.48390    -0.21635     0.01081    -0.01120
  largest force 10.3 meV/Å
point 5
DAV:  10    -0.996234488583E+03    0.11605E-05   -0.81505E-06  5085   0.199E-02
   1 F= -.99623449E+03 E0= -.99623449E+03  d E =-.828509E-11
  in kB      -7.05536    -6.46870    -1.60752    -0.23512     0.00093    -0.00699
  largest force 9.1 meV/Å
```

The last point's cell, positions and forces are:

```
  volume of cell :     1738.56
      direct lattice vectors                 reciprocal lattice vectors
    12.143447863 -0.009257232  0.063507139     0.082168761  0.030280540  0.038865726
    -4.311494659 11.725501616 -0.020180893    -0.000141384  0.085300140  0.039468445
    -3.685971228 -5.647838105 12.193037920    -0.000428208 -0.000016534  0.081876909

 POSITION                                       TOTAL-FORCE (eV/Angst)
 -----------------------------------------------------------------------------------
      7.18965     -4.00821     10.46600         0.000124      0.001486      0.000763
      4.42988      3.75679      6.21208         0.007100     -0.001922      0.005324
     -1.01721      1.93126     10.23509         0.004164      0.002864      0.002275
      2.95696      7.68375      6.27987         0.003016     -0.001786     -0.000856
      5.98337     -0.16408      6.36983        -0.000538     -0.000788      0.001510
      4.47393      3.79820     10.38591        -0.000977      0.003079      0.000731
      5.87073     -0.22895      2.09648        -0.005641      0.000040     -0.000699
      0.57777     -1.92293      6.32211        -0.001130      0.000613     -0.000817
      4.47773      3.80975      2.23109        -0.000765      0.002083     -0.000491
      2.81775      7.58473      2.23681         0.000222      0.000014     -0.000200
      8.55034      5.39958      0.29232         0.000164      0.000459      0.001186
     -3.18758      5.47250      8.53834        -0.001358     -0.000230     -0.000310
      2.57819     -2.96268     10.72224        -0.000132      0.000467      0.000126
      2.84952      0.96681      4.01179        -0.000167      0.000555     -0.000613
     -1.61969      8.23346      2.20546        -0.001410      0.000156     -0.000955
      0.23439      3.87670      5.65690         0.001536     -0.000012     -0.000931
     -0.31472      4.25057      2.04830        -0.000310     -0.000380     -0.000113
      1.09223      0.30267      2.15253        -0.000485     -0.000810      0.000085
     -4.27393      2.72963     11.87745        -0.000896      0.000342     -0.000731
      7.61362     11.46868      0.20409        -0.000566     -0.002400      0.000179
      6.23446     -2.26514      8.37635        -0.000424     -0.000993      0.000086
      0.41948      6.17149      6.28958        -0.000191     -0.001135     -0.000748
      5.78242      8.57963      6.45723         0.001237     -0.003217     -0.002063
     10.31913      3.75543      0.28677        -0.000508      0.002691     -0.002551
      4.88133      1.75777      8.35521        -0.000315     -0.001356      0.001492
      3.39293     -1.52176      6.50472        -0.000837      0.000179     -0.000035
      8.68743      0.84644      6.59342        -0.000163      0.000156     -0.000692
     -2.89075      7.73742      0.21714         0.000729      0.000588      0.001118
      3.32792      5.59508      8.29152        -0.000482     -0.000297     -0.000033
      1.88738      2.20239      5.84974        -0.000464      0.001623     -0.000180
     -4.87437      4.78441      6.78606         0.002002     -0.000408      0.001392
     -1.37944      3.92939      8.18761         0.000672      0.000258     -0.001293
     -3.14366      7.78324      4.15758        -0.001354     -0.000984      0.001264
      7.23564      4.70079      2.23378         0.001543     -0.001682     -0.000477
      0.12317      6.57647      2.62764        -0.001242     -0.000428     -0.000220
      1.51027     -3.87346      8.45074        -0.000942      0.002488     -0.000663
     -0.42555     -0.35909      4.00887        -0.000509      0.001320     -0.000228
      5.54020      8.44533      1.55598        -0.000620     -0.000973      0.002365
      3.09017     -1.05654      2.61782        -0.001534     -0.000358      0.001089
      0.06909     -0.06260      8.42202        -0.001206      0.000050      0.000480
     -1.57715      3.53638      4.11777        -0.001273      0.000990     -0.000062
      8.53386      0.75113      1.71240        -0.000651     -0.002341      0.001998
      1.61451      2.73112      2.22963        -0.001045      0.000554     -0.000053
      5.22750      1.73227      4.20920        -0.001214     -0.000865      0.000084
      3.30029      5.60756      0.18597         0.000575      0.000507      0.000189
     -2.22628     -2.96651     10.13848        -0.001223      0.000510      0.000344
      3.07437     -0.65649     10.92052        -0.000816     -0.000493     -0.001849
      3.88348      5.80577      4.21438        -0.001265      0.000150     -0.000137
      1.61957      9.25777      0.24042         0.000317     -0.000242      0.000360
     -3.72949      0.99018     10.14772         0.000773     -0.000540     -0.000046
      1.54282      3.26316     10.14635         0.000029      0.000561     -0.000827
      2.55169      9.65990      4.18527        -0.000619      0.000061     -0.000003
      4.82915      1.76318      0.23078        -0.001163      0.001386     -0.000081
     -4.81101      4.81836     10.31674        -0.000286      0.001022     -0.000097
      4.35763     -4.58262     10.31472        -0.000561      0.000181      0.000217
      3.89943     -3.10611      8.35609         0.002094      0.000895      0.000283
      0.96314      4.76573      8.25702         0.006478     -0.002068     -0.003574
     -2.92286     -0.89201     11.85855        -0.001604     -0.000581      0.000461
      2.48619      0.76292      8.49596         0.000230     -0.000961      0.000591
      6.09081      8.70804      3.96883         0.000565     -0.001764     -0.000269
      8.89659      0.79103      4.14454         0.001463     -0.000230     -0.001377
     -3.80093      5.16873      4.48529         0.001487      0.000690     -0.001314
     -1.34506     -4.82817     11.95135         0.000367      0.001227     -0.000403
 -----------------------------------------------------------------------------------
    total drift:                                0.025896     -0.005880      0.011573
```

The levels, in eV, are:

```
on the mesh  k = 0.5000 0.5000 0.0000  highest filled 1.5411  lowest empty 1.9388
on the mesh  k = 0.0000 0.0000 0.0000  highest filled 1.5079  lowest empty 1.8942
at an edge   k = 0.3333 0.5000 0.0000  highest filled 1.5381  lowest empty 1.9327
at an edge   k = 0.0000 0.0000 0.0000  highest filled 1.5077  lowest empty 1.8942
```

The gap is 1.8942 − 1.5411 = 0.3531 eV.

The stress that the unstrained cell keeps does work on any strain, which would favour one sign. So the strain energy is the energy less V₀ σ₀:ε, where ε is the whole strain of the relaxed cell. Together, the points are:

| misfit (%) | energy (meV/atom) | strain energy (meV/atom) | from the elastic tensor (meV/atom) | mean tension in the plane (GPa) | strain along the normal (%) | space group | gap (eV) |
| --- | --- | --- | --- | --- | --- | --- | --- |
| -2.0 | 2.25 | 2.23 | 2.14 | -0.665 | 2.00 | P1 | 0.517 |
| 0.0 | 0.00 | 0.00 | 0.00 | 0.000 | 0.00 | P1 | 0.441 |
| 2.0 | 1.91 | 1.92 | 2.14 | 0.526 | -1.97 | P1 | 0.353 |

The elastic tensor gives this plane a biaxial modulus M of 31.7 GPa, an energy of M e² per volume, and a strain along the normal of -0.92 e. The strain energies depart from that as the response stops being linear.

A strain can split a band edge or change which band it is, so the gap's slope is given for each side, from the unstrained point and the nearest other. For each 1% by which the misfit rises it is -38 meV when squeezed and -44 meV when stretched.

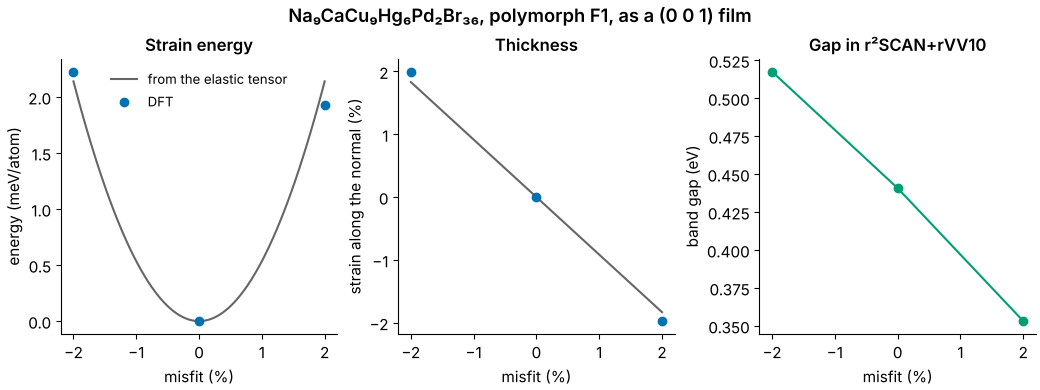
The strain energy of polymorph F1 when its (0 0 1) plane is stretched or squeezed equally in all directions (left), and its strain along the normal (middle) and its gap in DFT (right). The grey lines are what the elastic tensor predicts.

### How far to trust it

The error bars are those of the fits, and leave out the functional's error and the effect of temperature. These runs follow this polymorph alone, in its own cell and symmetry, so they would miss most transitions. These gaps are those of r²SCAN+rVV10, which are usually too small, so their changes mean more than their sizes.

## Ideal strength of Na9CaCu9Hg6Pd2Br36, polymorph F1

The ideal strength is the highest stress that a perfect crystal bears before it gives way. A real one fails at its flaws far sooner, but the ideal strength sets the limit, and shows which bonds go first and whether shear or tension is the easier way to fail.

The values are for this polymorph's structure F1-1.

The settings and the unstrained structure are those of the elastic constants: VASP with plane waves up to 600 eV and r²SCAN+rVV10, in a cell of 63 atoms with a 2×2×2 k-mesh. There is no spin polarisation or spin–orbit coupling. A load is applied in steps, each to the last one's relaxed cell. One strain is imposed, and the other five and the atoms relax until those stresses match the unstrained cell's, to forces under 10 meV/Å, or 20 after eight points. A relaxation starts from a guess in the open learned potential PET-OMat, where that stays near the start. That guess could break a bond too soon, so where the stress falls by over 3% straight after its highest, the step is done again without it. So only the first peak is found, which may be a slip or a change of structure rather than a fracture. The first pull is across the most widely spaced planes. The shear slides the most widely spaced planes along their shortest repeat, in one sense only. The cell keeps whatever symmetry the load leaves it, so a weaker way of failing that breaks that symmetry, or needs a larger cell, would be missed. The numbers of k-points and of points in the Fourier grids stay as they were, so along a stretch the k-mesh gets finer and the grids coarser.

For each point the listings have VASP's last cycle, its energy in eV and its stress, and then the largest force. The stress is in kbar, in the order xx, yy, zz, xy, yz, zx, and is positive in compression. In the tables it is multiplied by −0.1 and resolved on the load. It is the true stress, and the strain is the engineering one. Normal stresses first have the finite basis's offset taken off, which is 0.152 GPa, with tension positive, times the unstrained volume over the cell's own. The unstrained cell keeps a stress of 0.006 -0.003 0.009 -0.001 0.000 -0.005 GPa, with tension positive and in the order xx, yy, zz, yz, xz, xy. Indices are the conventional cell's, and Cartesian directions refer to the frame that has x along a and y in the plane of a and b. The unstrained cell's last point was:

```
DAV:  14    -0.996354581781E+03   -0.34925E-09   -0.36790E-09  3240   0.249E-04
   1 F= -.99635458E+03 E0= -.99635458E+03  d E =-.915842E-23
  in kB      -1.57773    -1.49244    -1.60841     0.04821     0.00571    -0.00018
```

Gaps are followed on the k-mesh alone, whose points are in the calculated cell's reciprocal vectors, so the true one may be smaller.

The levels, in eV, are:

```
on the mesh  k = 0.5000 0.5000 0.0000  highest filled 1.6073  lowest empty 2.0918
on the mesh  k = 0.0000 0.0000 0.0000  highest filled 1.5969  lowest empty 2.0481
```

The gap is 2.0481 − 1.6073 = 0.4408 eV.

### The pull across (0 0 1)

In Cartesian axes the pull is along (0.00, 0.00, 1.00). Each step adds a strain of 4% to the last cell.

Step 1:

```
point 1
DAV:  16    -0.996170552292E+03    0.12270E-05   -0.79022E-06  4485   0.158E-02
   1 F= -.99617055E+03 E0= -.99617055E+03  d E =-.203284E-23
  in kB      -1.07392    -0.93630    -8.08820     0.11840     0.09622     0.19248
  largest force 34.4 meV/Å
point 2
DAV:  14    -0.996180098837E+03    0.90325E-06   -0.23208E-05  6915   0.216E-02
   1 F= -.99618010E+03 E0= -.99618010E+03  d E =-.363425E-33
  in kB      -1.47139    -1.39388    -8.87325     0.03937    -0.07439    -0.03520
  largest force 33.3 meV/Å
point 3
DAV:  17    -0.996177524452E+03   -0.31387E-06   -0.82126E-06  4515   0.186E-02
   1 F= -.99617752E+03 E0= -.99617752E+03  d E =-.800958E-33
  in kB      -1.93096    -1.91257    -9.48533     0.03931    -0.09042    -0.06116
  largest force 67.9 meV/Å
point 4
DAV:  13    -0.996181426277E+03    0.14895E-05   -0.88630E-06  5025   0.141E-02
   1 F= -.99618143E+03 E0= -.99618143E+03  d E =-.260122E-32
  in kB      -1.62297    -1.57911    -8.95634     0.06917     0.00489    -0.01118
  largest force 40.8 meV/Å
point 5
DAV:  12    -0.996182065848E+03    0.10500E-05   -0.10349E-05  5070   0.184E-02
   1 F= -.99618207E+03 E0= -.99618207E+03  d E =-.677087E-32
  in kB      -1.72017    -1.67360    -9.03101     0.05642     0.05007     0.01203
  largest force 32.2 meV/Å
point 6
DAV:  12    -0.996183051561E+03    0.10340E-05   -0.60577E-06  4875   0.177E-02
   1 F= -.99618305E+03 E0= -.99618305E+03  d E =-.163533E-32
  in kB      -1.56623    -1.51083    -9.02004     0.03823     0.01780     0.00029
  largest force 10.9 meV/Å
point 7
DAV:  11    -0.996182984133E+03   -0.21211E-06   -0.15942E-05  5970   0.274E-02
   1 F= -.99618298E+03 E0= -.99618298E+03  d E =-.117468E-32
  in kB      -1.54410    -1.45437    -9.04143     0.04527    -0.00186    -0.00775
  largest force 8.8 meV/Å
```

The last point's cell, positions and forces are:

```
  volume of cell :     1728.85
      direct lattice vectors                 reciprocal lattice vectors
    11.766290789 -0.018937524 -0.018543808     0.085097498  0.031324191  0.037139490
    -4.187262718 11.346185359  0.024650525     0.000200286  0.088128694  0.037084330
    -3.650320766 -5.443009750 12.954702240     0.000121430 -0.000122855  0.077174646

 POSITION                                       TOTAL-FORCE (eV/Angst)
 -----------------------------------------------------------------------------------
      6.98313     -3.85157     10.90977         0.002446      0.000031      0.000913
      4.17748      3.62761      6.55770        -0.002107     -0.002071     -0.003855
     -1.02492      1.94011     11.01946        -0.001112      0.000464     -0.003081
      2.76030      7.41338      6.57752         0.006974      0.000171      0.002743
      5.77554     -0.15892      6.63612        -0.001744      0.000335     -0.000926
      4.35631      3.60632     10.98374         0.001934      0.002012      0.003025
      5.62756     -0.19795      2.23338        -0.001110      0.000767      0.002019
      0.40523     -1.54258      6.62688        -0.000528      0.001707      0.004201
      4.34217      3.66008      2.34917         0.000790      0.002066      0.000678
      2.70023      7.37559      2.38095         0.001158      0.000014     -0.000925
      8.34399      5.29516      0.26807         0.000086      0.000562     -0.000354
     -3.12049      5.34834      9.05376         0.001314     -0.000843      0.000127
      2.39831     -2.81374     11.31075         0.000028     -0.000377      0.000659
      2.70379      0.98057      4.21242        -0.000096     -0.000555      0.002808
     -1.90201      7.86505      2.70530        -0.000069     -0.001099      0.000419
      0.16981      3.72833      5.83405         0.001453     -0.000122      0.000832
     -0.35680      4.11753      2.15696        -0.000227      0.000976      0.000572
      1.00925      0.17961      2.09342         0.000083     -0.000427      0.002125
     -4.11944      2.68628     12.24970        -0.000027     -0.000099     -0.000144
      7.31776     11.05365      0.10133         0.000322     -0.000438     -0.000599
      6.07154     -2.17504      8.76088         0.000449     -0.001136      0.001441
      0.29881      5.89147      6.74914        -0.001116     -0.001701      0.001623
      5.50706      8.33377      6.76218        -0.000260      0.001069      0.001119
      9.99796      3.53077      0.25864         0.000210     -0.000705     -0.001185
      4.74918      1.69428      8.78191        -0.003891      0.000113     -0.002041
      3.22554     -1.50970      6.91649         0.000885      0.000506      0.000381
      8.45876      0.83426      6.75675         0.000479      0.000379      0.002869
     -2.60502      7.59457      0.40066         0.000010     -0.001202      0.000929
      3.25576      5.42861      8.72763         0.000132     -0.000772     -0.000212
      1.72944      1.99730      6.16825        -0.001601     -0.001146     -0.000636
     -4.77509      4.61707      7.21698        -0.001573     -0.000910     -0.004918
     -1.41817      3.72063      8.76570        -0.002594     -0.000349      0.001807
     -3.13801      7.45268      4.68770         0.000002     -0.000615     -0.000685
      7.03907      4.62842      2.26795         0.000689     -0.001031      0.004949
      0.06728      6.38287      2.85513         0.000195      0.000092     -0.001469
      1.32547     -3.62390      9.05181         0.000727     -0.000661     -0.000245
     -0.43993     -0.35402      4.07870         0.001555     -0.000239      0.001459
      5.42133      8.16452      1.78636         0.000516      0.001039      0.004635
      2.96518     -1.05251      2.85735        -0.001154      0.000390      0.000455
      0.00149     -0.03658      9.05695         0.001361      0.001138     -0.001502
     -1.60171      3.43619      4.26972         0.002877     -0.002344      0.000148
      8.24563      0.71974      1.83247         0.000290      0.000946      0.002503
      1.57827      2.60012      2.40423        -0.000014     -0.000364      0.000130
      5.09786      1.75098      4.44537        -0.000011     -0.000001      0.000515
      3.22000      5.45321      0.27074         0.000082     -0.000986      0.001017
     -2.12441     -2.79796     10.89074         0.000997     -0.000714      0.000845
      2.92517     -0.51896     11.64509         0.000277     -0.001127      0.001945
      3.73809      5.59423      4.42596         0.001013     -0.001383      0.000115
      1.57650      9.00234      0.29850         0.000048     -0.000474      0.000750
     -3.66769      0.87448     10.71134        -0.000073     -0.000258      0.001034
      1.49356      3.23425     10.75899        -0.000700      0.000764     -0.001146
      2.37934      9.35143      4.41887         0.000222     -0.000994      0.000328
      4.75585      1.71427      0.21270        -0.001103      0.000541      0.000823
     -4.71766      4.72758     10.85688         0.001308     -0.001034     -0.000530
      4.18461     -4.39095     10.86272         0.000083     -0.001008     -0.002049
      3.72173     -2.95672      8.86889         0.001452      0.001602     -0.002860
      0.90314      4.59119      8.76357        -0.002615      0.001867     -0.004122
     -2.94554     -0.78641     12.70793        -0.001564      0.001650      0.000333
      2.40417      0.72496      9.04615         0.001129      0.001954     -0.005044
      5.85600      8.32182      4.25352         0.000037      0.002637     -0.006453
      8.59131      0.76681      4.28415        -0.000526     -0.001687     -0.002231
      7.67711      4.75994      4.75426        -0.007672      0.002025     -0.003892
     -1.35385     -4.67958     12.73500        -0.000128      0.001051     -0.002172
 -----------------------------------------------------------------------------------
    total drift:                               -0.033601      0.013125     -0.023822
```

The levels, in eV, are:

```
on the mesh  k = 0.0000 0.5000 0.0000  highest filled 1.4762  lowest empty 2.0282
on the mesh  k = 0.0000 0.0000 0.0000  highest filled 1.4618  lowest empty 2.0090
```

The gap is 2.0090 − 1.4762 = 0.5328 eV.

Step 2:

```
point 1
DAV:  44    -0.995327098645E+03   -0.18653E-06   -0.25545E-07  3240   0.179E-03
   1 F= -.99532710E+03 E0= -.99532710E+03  d E =-.101369E-22
  in kB     -10.02133    -8.11388   -30.49014    -0.73573     1.27738    -0.77410
  largest force 681.9 meV/Å
point 2
DAV:  15    -0.995717640673E+03   -0.11031E-05   -0.13367E-05  4440   0.221E-02
   1 F= -.99571764E+03 E0= -.99571764E+03  d E =-.287756E-26
  in kB      -3.08528    -3.02490   -14.19172    -0.10057    -0.37493     0.30509
  largest force 188.7 meV/Å
point 3
DAV:  13    -0.995748880407E+03    0.15776E-05   -0.19471E-05  5565   0.243E-02
   1 F= -.99574888E+03 E0= -.99574888E+03  d E =-.417856E-21
  in kB      -1.46174    -1.44770   -14.64666     0.07266    -0.00185    -0.00670
  largest force 51.2 meV/Å
point 4
DAV:  12    -0.995758332804E+03    0.22061E-06   -0.23070E-05  6315   0.345E-02
   1 F= -.99575833E+03 E0= -.99575833E+03  d E =-.567258E-22
  in kB      -1.31642    -1.16464   -14.23009     0.05372     0.01357     0.00976
  largest force 40.7 meV/Å
point 5
DAV:  13    -0.995765870629E+03    0.62473E-06   -0.55605E-06  4110   0.135E-02
   1 F= -.99576587E+03 E0= -.99576587E+03  d E =-.391788E-23
  in kB      -1.54473    -1.25058   -13.96406     0.02133     0.01051    -0.01335
  largest force 35.0 meV/Å
point 6
DAV:  13    -0.995770635835E+03    0.26629E-05   -0.15439E-05  5460   0.228E-02
   1 F= -.99577064E+03 E0= -.99577064E+03  d E =-.266623E-22
  in kB      -1.61266    -1.36087   -13.54770     0.03627     0.03438    -0.01843
  largest force 46.1 meV/Å
point 7
DAV:  13    -0.995773219313E+03    0.30002E-05   -0.40289E-06  3885   0.130E-02
   1 F= -.99577322E+03 E0= -.99577322E+03  d E =-.375323E-23
  in kB      -1.58365    -1.52219   -13.37183     0.01579    -0.00122     0.01315
  largest force 56.2 meV/Å
point 8
DAV:  13    -0.995773216992E+03   -0.35764E-06   -0.74672E-06  4485   0.126E-02
   1 F= -.99577322E+03 E0= -.99577322E+03  d E =-.249241E-15
  in kB      -1.56061    -1.49625   -13.34927     0.01635    -0.00415     0.01228
  largest force 55.7 meV/Å
point 9
DAV:  11    -0.995776078650E+03   -0.12099E-05   -0.22635E-05  7050   0.338E-02
   1 F= -.99577608E+03 E0= -.99577608E+03  d E =-.140358E-18
  in kB      -1.51913    -1.40031   -13.28360     0.04280     0.02174    -0.01158
  largest force 14.3 meV/Å
point 10
DAV:  13    -0.995775497969E+03    0.15512E-05   -0.88925E-06  5265   0.145E-02
   1 F= -.99577550E+03 E0= -.99577550E+03  d E =-.259928E-20
  in kB      -1.56587    -1.43931   -13.24349     0.05939     0.02423    -0.00853
  largest force 26.5 meV/Å
point 11
DAV:  11    -0.995776879787E+03    0.89999E-06   -0.16482E-05  5880   0.268E-02
   1 F= -.99577688E+03 E0= -.99577688E+03  d E =-.118402E-21
  in kB      -1.52353    -1.44311   -13.19690     0.04254     0.01644     0.00528
  largest force 23.2 meV/Å
point 12
DAV:  14    -0.995768277835E+03    0.24645E-05   -0.23633E-05  7365   0.257E-02
   1 F= -.99576828E+03 E0= -.99576828E+03  d E =-.158763E-22
  in kB      -1.71328    -1.61892   -13.31746     0.00955    -0.03388     0.01322
  largest force 72.5 meV/Å
point 13
DAV:  16    -0.995776890584E+03   -0.73566E-06   -0.93705E-06  5175   0.146E-02
   1 F= -.99577689E+03 E0= -.99577689E+03  d E =-.182095E-23
  in kB      -1.53623    -1.43962   -13.17376     0.04104     0.00147     0.00812
  largest force 5.6 meV/Å
```

The last point's cell, positions and forces are:

```
  volume of cell :     1754.30
      direct lattice vectors                 reciprocal lattice vectors
    11.566274892 -0.058031301 -0.041758322     0.086747193  0.031801081  0.035835360
    -4.153758419 11.276097439  0.048410284     0.000573566  0.088741856  0.035542886
    -3.595954271 -5.372880538 13.472791891     0.000266808 -0.000220300  0.074207023

 POSITION                                       TOTAL-FORCE (eV/Angst)
 -----------------------------------------------------------------------------------
      6.88258     -3.78221     11.20595         0.000110      0.001376      0.002247
      4.09257      3.59253      6.81067         0.004025      0.000672     -0.001670
     -1.02138      2.03483     11.60089        -0.001752      0.000160      0.000754
      2.73580      7.34078      6.80920         0.002275      0.001215     -0.003920
      5.56689     -0.22797      6.82849        -0.002599     -0.002001     -0.000629
      4.31532      3.52624     11.37692        -0.000821      0.002706     -0.000535
      5.48174     -0.21518      2.35177         0.000643      0.000082      0.001522
     -0.04703     -0.62602      6.88252         0.000966      0.001426     -0.000161
      4.26453      3.59992      2.46722         0.000166     -0.000544      0.000867
      2.65001      7.31703      2.53156        -0.000374      0.000269      0.001188
      8.16833      5.20019      0.37645        -0.000512      0.000262      0.000454
     -3.10552      5.32113      9.42301        -0.000096      0.000019      0.001531
      2.30071     -2.81647     11.73837        -0.000478      0.000002      0.000762
      2.61651      1.02184      4.37325        -0.000797     -0.000852      0.000251
     -1.91962      7.79161      2.76996        -0.000307     -0.000194     -0.001111
      0.12667      3.72511      5.96736         0.000685      0.000786      0.000651
     -0.34833      4.02376      2.21662        -0.000463     -0.000058      0.000617
      0.96272      0.08106      1.98058        -0.002053      0.000392     -0.003934
     -4.07365      2.68685     12.83021        -0.000335      0.001178      0.000001
      3.52017      5.56039     13.47832         0.001301     -0.000366      0.001617
      5.91825     -2.19419      8.96120         0.000080     -0.000540     -0.000081
      0.26373      5.77501      7.07388        -0.000449     -0.000077     -0.001783
      5.50745      8.28290      6.94736         0.000293      0.000530      0.000112
      9.82157      3.42721      0.27864        -0.000354     -0.000371     -0.000603
      4.67463      1.66649      9.06364         0.000289      0.000077     -0.000270
      2.91629     -1.48853      7.28875         0.001767      0.000779     -0.000793
      8.37301      0.73734      6.86086         0.000697      0.000067      0.002275
     -2.60759      7.56300      0.46643        -0.000500      0.000709     -0.000129
      3.23761      5.39330      9.03327         0.000131      0.000001      0.000110
      1.61033      1.92581      6.38903        -0.000306      0.001056      0.000791
     -4.65179      4.58479      7.44298        -0.000081      0.000115      0.001321
     -1.42595      3.66959      9.20043        -0.000555      0.000348     -0.000723
     -3.00775      7.41215      4.83597        -0.000128     -0.001714      0.000579
      6.92879      4.56226      2.40494        -0.000527      0.000081     -0.000950
      0.04273      6.28967      2.92829        -0.000265      0.000225      0.000468
      1.18822     -3.58449      9.53130         0.000067     -0.000427      0.000348
     -0.46038     -0.33683      4.05328         0.000481      0.000865      0.000337
      5.35740      8.07247      1.96193        -0.000559     -0.000166     -0.000508
      2.86885     -1.02982      2.97758         0.001396     -0.000180      0.001130
     -0.03927     -0.00022      9.65286        -0.002363     -0.001728      0.000580
     -1.58051      3.38864      4.36977        -0.000304     -0.001473      0.000026
      8.06302      0.69530      1.91296         0.000536      0.000134     -0.001190
      1.56422      2.50083      2.49338         0.000042      0.000129      0.000688
      5.00404      1.72798      4.64328        -0.000532      0.000128      0.000387
      3.19331      5.42897      0.37703        -0.000164     -0.000224     -0.000536
     -2.04356     -2.73892     11.42242        -0.000446      0.001180     -0.000428
      2.91124     -0.53359     12.13550        -0.000331      0.000584     -0.003083
      3.65549      5.52239      4.60837        -0.000135     -0.000024      0.000189
      1.52576      8.94104      0.41840        -0.000580      0.000380     -0.000456
     -3.63066      0.87889     11.28414        -0.000543     -0.000116     -0.001091
      1.49148      3.26290     11.16505         0.000074     -0.000346      0.000047
      2.26016      9.25692      4.60471         0.000236      0.000344      0.000074
      4.71553      1.68542      0.23370        -0.000159     -0.000125     -0.000716
     -4.62212      4.69005     11.31042         0.000020      0.000293      0.000305
      4.11136     -4.34432     11.19291        -0.000448     -0.001396      0.000973
      3.55348     -2.92387      9.21299        -0.000375     -0.001781     -0.000935
      0.89102      4.55047      9.12892         0.002747     -0.000444     -0.002754
     -2.87908     -0.77803     13.28395         0.000167     -0.000158      0.001922
      2.39501      0.63167      9.50198         0.002179     -0.002056      0.004748
      5.83024      8.19723      4.43500         0.004030      0.002768      0.000324
      8.39278      0.70377      4.36969        -0.003103     -0.001597     -0.002141
      7.57400      4.76059      4.92811         0.000339     -0.001402     -0.000651
     -1.29328     -4.69240     13.21294        -0.001947     -0.000977      0.001587
 -----------------------------------------------------------------------------------
    total drift:                                0.007927      0.007691      0.006234
```

The levels, in eV, are:

```
on the mesh  k = 0.0000 0.5000 0.0000  highest filled 1.4068  lowest empty 1.9889
on the mesh  k = 0.0000 0.0000 0.0000  highest filled 1.3887  lowest empty 1.9711
```

The gap is 1.9711 − 1.4068 = 0.5643 eV.

Step 3:

```
point 1
DAV:  34    -0.994750621143E+03   -0.92563E-06   -0.73143E-06  4650   0.860E-03
   1 F= -.99475062E+03 E0= -.99475062E+03  d E =-.126070E-17
  in kB     -11.06398    -8.93561   -34.63211    -0.82239     1.16411    -0.83785
  largest force 647.5 meV/Å
point 2
DAV:  14    -0.995134005064E+03   -0.19046E-05   -0.13999E-05  5100   0.221E-02
   1 F= -.99513401E+03 E0= -.99513401E+03  d E =-.119999E-31
  in kB      -2.91041    -2.55297   -19.70466    -0.26466    -0.18731     0.12265
  largest force 95.0 meV/Å
point 3
DAV:  14    -0.995169665250E+03   -0.15729E-06   -0.17265E-05  5085   0.169E-02
   1 F= -.99516967E+03 E0= -.99516967E+03  d E =-.459084E-31
  in kB      -1.04758    -1.07300   -17.44466     0.04834     0.07046    -0.01824
  largest force 46.0 meV/Å
point 4
DAV:  15    -0.995181328864E+03    0.29408E-05   -0.13306E-05  6540   0.164E-02
   1 F= -.99518133E+03 E0= -.99518133E+03  d E =-.194704E-30
  in kB      -1.15505    -1.26897   -16.71649     0.14476     0.08367    -0.02784
  largest force 65.0 meV/Å
point 5
DAV:  14    -0.995194847867E+03    0.23163E-05   -0.27765E-05  7350   0.214E-02
   1 F= -.99519485E+03 E0= -.99519485E+03  d E =-.308641E-30
  in kB      -1.58947    -1.57293   -16.27842     0.13272     0.08622     0.13966
  largest force 63.1 meV/Å
point 6
DAV:  16    -0.995206792421E+03    0.28673E-05   -0.20576E-05  7845   0.218E-02
   1 F= -.99520679E+03 E0= -.99520679E+03  d E =-.997670E-32
  in kB      -2.02251    -1.76353   -15.90947     0.02352     0.08116     0.31075
  largest force 88.3 meV/Å
point 7
DAV:  13    -0.995215462630E+03    0.68785E-06   -0.23957E-05  5160   0.172E-02
   1 F= -.99521546E+03 E0= -.99521546E+03  d E =-.552856E-32
  in kB      -2.07557    -2.06555   -15.35725     0.12469    -0.01485     0.15697
  largest force 128.8 meV/Å
point 8
DAV:  13    -0.995206375563E+03    0.17705E-05   -0.24919E-05  6240   0.221E-02
   1 F= -.99520638E+03 E0= -.99520638E+03  d E =-.386063E-32
  in kB      -1.54741    -1.18122   -15.08146    -0.03088    -0.07682    -0.21610
  largest force 167.9 meV/Å
point 9
DAV:  21    -0.995215460974E+03    0.10270E-05   -0.57022E-06  4425   0.771E-03
   1 F= -.99521546E+03 E0= -.99521546E+03  d E =-.512169E-30
  in kB      -2.03611    -2.03805   -15.33375     0.12923    -0.01357     0.16229
  largest force 128.7 meV/Å
point 10
DAV:  14    -0.995228844845E+03    0.22250E-06   -0.16243E-05  7440   0.225E-02
   1 F= -.99522884E+03 E0= -.99522884E+03  d E =-.377594E-31
  in kB      -1.40026    -1.37553   -15.06988     0.03141     0.04451     0.02161
  largest force 16.8 meV/Å
point 11
DAV:  13    -0.995230605905E+03    0.31109E-06   -0.47628E-06  3990   0.128E-02
   1 F= -.99523061E+03 E0= -.99523061E+03  d E =-.196890E-33
  in kB      -1.45501    -1.36711   -14.99461     0.03670     0.04728    -0.00439
  largest force 19.8 meV/Å
```

The last point's cell, positions and forces are:

```
  volume of cell :     1792.68
      direct lattice vectors                 reciprocal lattice vectors
    11.437289123 -0.096950784 -0.033711191     0.087806652  0.032141683  0.034228972
    -4.145385662 11.219254104  0.098943258     0.000855217  0.089150736  0.033761155
    -3.525117943 -5.261833906 13.983855445     0.000205626 -0.000553304  0.071354675

 POSITION                                       TOTAL-FORCE (eV/Angst)
 -----------------------------------------------------------------------------------
      6.98517     -3.87228     11.37517         0.003458     -0.005577     -0.005600
      4.01813      3.54907      6.97678         0.006230     -0.003476     -0.004760
     -0.90729      2.10421     12.18083         0.006085     -0.000478      0.001022
      2.62914      7.24950      6.99182         0.000963      0.006015      0.003022
      5.45816     -0.25767      7.00255        -0.001978     -0.003401      0.008170
      4.34935      3.25289     11.95219         0.003136     -0.004054     -0.009883
      5.42580     -0.19902      2.44476        -0.013023     -0.004331      0.012158
     -0.24415     -0.45708      7.16891         0.002899     -0.000749     -0.011588
      4.15921      3.54872      2.58796         0.001373      0.009014      0.000057
      2.63778      7.30124      2.67626         0.000007      0.000775      0.003155
      8.07407      5.11179      0.36346         0.000069     -0.002230      0.000586
     -2.82868      5.51280     10.52661        -0.000142      0.002644      0.004022
      2.33608     -2.64004     12.27707         0.002082     -0.000147      0.002009
      2.48153      1.03234      4.49428        -0.000620      0.000211      0.002069
     -1.91979      7.76142      2.92826         0.001231     -0.002345      0.004599
      0.03512      3.73744      6.12414        -0.000246      0.001388      0.000174
     -0.42059      4.02069      2.29187        -0.002185      0.005245      0.002407
      0.91121      0.05229      2.04136        -0.002787     -0.000153      0.001961
     -3.95921      2.72139     13.50648         0.002198     -0.007207     -0.002873
      7.01213     10.81335      0.08321         0.000879     -0.000406      0.002987
      5.91388     -2.20104      9.17263        -0.004188     -0.001659      0.003728
      0.14870      5.67604      7.40490         0.001840     -0.004997      0.007580
      5.41237      8.19559      7.17670         0.000824     -0.000815     -0.000805
      9.69352      3.33309      0.33091        -0.004155      0.002500      0.001645
      4.64385      1.66127      9.35177        -0.002191     -0.000771     -0.000878
      2.82160     -1.50566      7.64765         0.000721     -0.000020     -0.001692
      8.29394      0.69921      7.03689        -0.001072      0.000072     -0.004881
     -2.56733      7.50588      0.60279        -0.001106     -0.001376      0.001419
      3.21347      5.34808      9.22430        -0.001406      0.001768      0.000058
      1.54085      1.93518      6.56559         0.001105     -0.001340      0.001568
      6.77025      4.35355      7.39328         0.005234      0.000480     -0.015803
     -1.46531      3.79006      9.80630         0.003329     -0.004868     -0.004209
     -2.97835      7.29175      4.98751         0.004630      0.003240     -0.001881
      6.80446      4.49541      2.41808         0.000298     -0.001369     -0.001206
      0.04247      6.25546      3.04570        -0.000895     -0.003959     -0.001324
      1.19874     -3.39295     10.13040        -0.000450      0.004864     -0.000436
     -0.40719     -0.32243      4.23777         0.002867     -0.001330     -0.001387
      5.33917      8.03558      2.17386         0.002714     -0.000785     -0.000453
      2.82941     -1.02960      3.04965        -0.000532     -0.002607     -0.000809
     -0.06486      0.14436     10.00335        -0.000355      0.003288     -0.000783
     -1.59442      3.39016      4.46098         0.000450      0.000966      0.004795
      8.02045      0.65063      2.06927         0.000936     -0.000650      0.002413
      1.50035      2.47326      2.58720         0.001627     -0.000849     -0.001466
      4.89495      1.67041      4.77408         0.001550      0.002161      0.000406
      3.15515      5.41779      0.48613         0.004357      0.001325     -0.000593
     -1.97097     -2.57412     12.01489        -0.005148     -0.003773     -0.000942
      2.90218     -0.33589     12.59575         0.000756      0.001690      0.002996
      3.57230      5.46865      4.74771         0.002303     -0.001969      0.001562
      1.55198      8.91985      0.52413         0.002790      0.000298     -0.001768
     -3.55817      1.00532     11.84695        -0.002629      0.006195      0.004722
      1.54646      3.40022     11.58218        -0.001344      0.003394     -0.004748
      2.18082      9.19388      4.79109         0.000293     -0.002012     -0.000229
      4.70843      1.70205      0.28332         0.003308      0.001461     -0.000966
     -4.60165      4.76495     11.97188        -0.003726     -0.002844     -0.000784
      4.17977     -4.12230     11.66484         0.002793      0.003360     -0.002712
      3.55034     -2.81163      9.62950        -0.007489      0.002606     -0.006914
      0.86658      4.58021      9.50376        -0.004826     -0.002380     -0.005369
     -2.86652     -0.61726     13.90430        -0.001834      0.008434     -0.001729
      2.37677      0.65457      9.80081         0.002584     -0.002028      0.000204
      5.81420      8.12397      4.66487        -0.004219     -0.000504      0.000021
      8.32144      0.64923      4.53471        -0.002551      0.003532      0.000809
      7.27451      4.61949      4.94603        -0.007595     -0.004051      0.017840
     -1.26194     -4.51589     13.82295         0.000771      0.004586     -0.000689
 -----------------------------------------------------------------------------------
    total drift:                                0.016420      0.018524      0.004136
```

The levels, in eV, are:

```
on the mesh  k = 0.0000 0.5000 0.5000  highest filled 1.3016  lowest empty 1.8309
on the mesh  k = 0.0000 0.0000 0.0000  highest filled 1.2771  lowest empty 1.8248
```

The gap is 1.8248 − 1.3016 = 0.5232 eV.

Step 4:

```
point 1
DAV:  15    -0.994119388658E+03    0.11131E-05   -0.14233E-06  3600   0.529E-03
   1 F= -.99411939E+03 E0= -.99411939E+03  d E =-.693357E-27
  in kB     -11.39675    -8.87935   -36.17607    -1.00624     1.27358    -0.76269
  largest force 634.5 meV/Å
point 2
DAV:  15    -0.994538872362E+03   -0.16185E-06   -0.77525E-06  4125   0.171E-02
   1 F= -.99453887E+03 E0= -.99453887E+03  d E =-.219948E-19
  in kB      -2.68471    -2.12606   -20.04647    -0.41523     0.02205     0.16962
  largest force 99.4 meV/Å
point 3
DAV:  14    -0.994594556458E+03   -0.49250E-06   -0.92713E-06  4845   0.151E-02
   1 F= -.99459456E+03 E0= -.99459456E+03  d E =-.110046E-18
  in kB      -1.65335    -1.27135   -17.78299    -0.16020     0.08942    -0.00565
  largest force 54.5 meV/Å
point 4
DAV:  12    -0.994625771172E+03   -0.18939E-06   -0.20121E-05  6345   0.242E-02
   1 F= -.99462577E+03 E0= -.99462577E+03  d E =-.686596E-16
  in kB      -1.68317    -1.09270   -16.47388    -0.07524     0.15591    -0.02923
  largest force 54.7 meV/Å
point 5
DAV:  12    -0.994649242983E+03    0.89587E-06   -0.12472E-05  4800   0.199E-02
   1 F= -.99464924E+03 E0= -.99464924E+03  d E =-.631693E-16
  in kB      -1.63403    -1.20370   -15.57847    -0.02369     0.12918    -0.06492
  largest force 49.7 meV/Å
point 6
DAV:  12    -0.994666983892E+03   -0.37222E-06   -0.26237E-05  5070   0.209E-02
   1 F= -.99466698E+03 E0= -.99466698E+03  d E =-.455816E-15
  in kB      -1.70316    -1.31787   -15.06955     0.03823     0.11772    -0.05206
  largest force 41.3 meV/Å
point 7
DAV:  12    -0.994684798101E+03   -0.43423E-06   -0.30272E-05  6165   0.217E-02
   1 F= -.99468480E+03 E0= -.99468480E+03  d E =-.554193E-16
  in kB      -1.75534    -1.36014   -14.52032     0.06818     0.12384    -0.06600
  largest force 47.2 meV/Å
point 8
DAV:  13    -0.994704338469E+03    0.45702E-06   -0.17446E-05  5310   0.197E-02
   1 F= -.99470434E+03 E0= -.99470434E+03  d E =-.206210E-18
  in kB      -1.64290    -1.21518   -13.76928     0.06930     0.08608    -0.03921
  largest force 64.2 meV/Å
point 9
DAV:  13    -0.994725977589E+03    0.37544E-08   -0.17517E-05  5415   0.216E-02
   1 F= -.99472598E+03 E0= -.99472598E+03  d E =-.241363E-18
  in kB      -1.45894    -0.94417   -13.01791     0.08308     0.11766    -0.07519
  largest force 89.8 meV/Å
point 10
DAV:  14    -0.994752909630E+03   -0.18471E-05   -0.18671E-05  5205   0.199E-02
   1 F= -.99475291E+03 E0= -.99475291E+03  d E =-.166649E-17
  in kB      -1.32200    -1.01281   -12.36174    -0.00452    -0.04978    -0.02151
  largest force 143.8 meV/Å
point 11
DAV:  16    -0.994773464744E+03    0.92955E-06   -0.95922E-06  4590   0.216E-02
   1 F= -.99477346E+03 E0= -.99477346E+03  d E =-.106248E-19
  in kB      -1.15541    -1.32106   -11.53344     0.05488    -0.01048     0.06566
  largest force 124.9 meV/Å
point 12
DAV:  16    -0.994794327112E+03   -0.20134E-06   -0.26501E-05  8205   0.252E-02
   1 F= -.99479433E+03 E0= -.99479433E+03  d E =-.202009E-18
  in kB      -1.85907    -1.75419   -11.97463    -0.15430    -0.21227     0.08043
  largest force 180.6 meV/Å
point 13
DAV:  16    -0.994759546614E+03    0.16516E-06   -0.19112E-05  6795   0.245E-02
   1 F= -.99475955E+03 E0= -.99475955E+03  d E =-.100182E-16
  in kB      -1.48349    -1.01521   -10.86328     0.75061    -0.11847     0.46706
  largest force 586.4 meV/Å
point 14
DAV:  19    -0.994808196864E+03    0.93016E-07   -0.42403E-06  3795   0.121E-02
   1 F= -.99480820E+03 E0= -.99480820E+03  d E =-.942413E-15
  in kB      -1.82667    -1.44622   -11.52243     0.05171    -0.07772     0.05385
  largest force 60.6 meV/Å
point 15
DAV:  13    -0.994815765910E+03    0.14129E-05   -0.86451E-06  4710   0.167E-02
   1 F= -.99481577E+03 E0= -.99481577E+03  d E =-.838466E-16
  in kB      -1.25575    -1.18930   -10.93276     0.08858    -0.18510     0.04996
  largest force 49.0 meV/Å
point 16
DAV:  16    -0.994820757984E+03    0.37006E-07   -0.20264E-05  7380   0.252E-02
   1 F= -.99482076E+03 E0= -.99482076E+03  d E =-.884272E-16
  in kB      -1.50390    -1.49732   -10.78894     0.07207    -0.17554     0.14669
  largest force 72.1 meV/Å
point 17
DAV:  12    -0.994825029062E+03    0.16527E-05   -0.92161E-06  4350   0.236E-02
   1 F= -.99482503E+03 E0= -.99482503E+03  d E =-.279619E-15
  in kB      -1.46733    -1.50111   -10.75903     0.06791    -0.09896     0.06079
  largest force 64.4 meV/Å
point 18
DAV:  11    -0.994826098387E+03    0.10525E-05   -0.18620E-05  5370   0.349E-02
   1 F= -.99482610E+03 E0= -.99482610E+03  d E =-.606190E-22
  in kB      -1.45718    -1.31703   -10.43560    -0.00458    -0.07256    -0.02926
  largest force 49.5 meV/Å
```

The last point's cell, positions and forces are:

```
  volume of cell :     1803.45
      direct lattice vectors                 reciprocal lattice vectors
    10.904274690 -0.194677718 -0.160534074     0.092762963  0.031726378  0.033241639
    -4.046553095 11.428080021  0.385019114     0.002007569  0.087182369  0.030639126
    -3.473472321 -5.005366681 14.470157139     0.000975709 -0.001967754  0.068661298

 POSITION                                       TOTAL-FORCE (eV/Angst)
 -----------------------------------------------------------------------------------
      2.74029      7.24554     11.62114        -0.003329      0.004986      0.026318
      3.77381      3.62216      7.14030         0.010982     -0.001826      0.003979
     -0.79400      2.55524     12.87925         0.006190      0.001476      0.011290
      2.27480      7.37884      7.20648         0.000475     -0.016836      0.003904
      4.95160     -0.40837      6.99176         0.009125     -0.008234      0.026249
      4.47127      2.49004     12.18671         0.004204      0.027352      0.029621
      5.17178     -0.17026      2.48106         0.012514      0.001296     -0.002781
     -0.47489     -0.35918      7.79073         0.009975     -0.021238     -0.010846
      3.79306      3.55080      2.76878         0.003561      0.004330      0.010298
      2.52433      7.48995      2.90551         0.001848     -0.001784     -0.004231
      7.59859      5.23030      0.42966         0.002570      0.001640     -0.006890
     -2.89088      5.98309     11.30891        -0.006357     -0.003190      0.003497
      2.24877     -2.34810     12.71033        -0.006543      0.002997     -0.004213
      1.79387      1.43298      5.02409        -0.022167     -0.010420      0.018315
     -1.91252      7.91493      3.11338         0.008455      0.008995     -0.003424
     -0.31005      4.17151      6.59333        -0.001091     -0.005514      0.007592
     -0.49136      4.06255      2.46305        -0.002442      0.006663     -0.002219
      0.92440      0.08902      1.74405        -0.004151     -0.022130      0.008890
     -3.93973      3.21692     14.38308         0.000624      0.001975     -0.008496
      2.91185      6.14511     14.61801         0.006421      0.012413     -0.014720
      5.60207     -2.24866      9.20857        -0.006653     -0.002325      0.002002
     -0.23958      6.02163      7.95595        -0.003847      0.008469     -0.000791
      5.05729      8.27414      7.63226         0.000823      0.005600     -0.013556
      9.07635      3.35986      0.36164        -0.001821      0.002178     -0.007005
      4.43255      1.64341      9.41055        -0.012081     -0.005743     -0.010543
      2.38683     -1.42831      7.96327        -0.000823      0.005978     -0.000099
      7.72576      0.65501      7.29852        -0.019700      0.004040     -0.014888
     -2.68361      7.74311      0.78176        -0.007039      0.005647     -0.021252
      3.04493      5.50170      9.29138        -0.007854     -0.005044     -0.013176
      1.15703      2.37007      7.21957         0.006981     -0.014328     -0.011618
      6.49307      4.41221      7.47961        -0.005397     -0.008573      0.005475
     -1.56451      4.23396     10.59529         0.001417      0.001192     -0.002058
     -2.74216      7.45440      5.29310         0.001405     -0.003857      0.001494
      6.32386      4.66983      2.49798         0.003454     -0.002066      0.024930
     -0.03205      6.33572      3.05448        -0.001195      0.001831      0.002991
      0.95338     -3.13009     10.64841         0.012676      0.003631      0.009551
     -0.09666     -0.20290      4.94439         0.019655      0.025294      0.010685
      5.19037      8.43032      2.64457        -0.001399     -0.000170      0.019016
     -1.42577     10.28623      3.13414        -0.014722     -0.003975      0.010545
     -0.30773      0.50693     10.53437         0.015388      0.010924      0.005236
     -1.59682      3.56934      4.74119        -0.001801      0.000658     -0.009162
      7.80247      0.67935      2.36004        -0.002586      0.000456      0.008810
      1.24732      2.38286      2.74787        -0.003186     -0.006308     -0.002670
      4.25045      1.58318      4.95599         0.001430     -0.001743      0.001961
      3.02204      5.54909      0.68259        -0.008217     -0.001843     -0.006700
     -2.12817     -2.15776     12.45165         0.003420      0.001097     -0.019018
      2.70010     -0.00075     12.93161        -0.002871     -0.007258     -0.003921
      3.32468      5.57941      4.94968         0.000729      0.001274      0.008615
      1.56393      9.17827      0.73135         0.002405      0.002103     -0.002946
     -3.56852      1.52629     12.63430         0.012334     -0.002116      0.005481
      1.69322      3.69585     11.90547        -0.002220     -0.007281     -0.008327
      1.90970      9.32663      5.06547         0.003707      0.006679     -0.007043
      4.54402      1.79683      0.26380         0.015541      0.011483      0.001621
     -4.74402      5.19946     12.62150        -0.012483     -0.003992      0.007016
      4.04005     -3.82861     11.99171        -0.005259     -0.004716     -0.005326
      3.26793     -2.65981      9.93274        -0.002937      0.005605     -0.006538
      0.73642      4.87935      9.93097         0.006408     -0.009254      0.004022
     -2.87931     -0.37917     14.51083        -0.007886      0.017488      0.014840
      2.09036      0.95183     10.01603        -0.010652      0.008033     -0.005638
      5.59664      8.36919      5.15647        -0.000914     -0.004587     -0.002550
      8.04157      0.64759      4.82337        -0.002353      0.002630      0.004226
      6.79458      4.79975      5.02191        -0.004775      0.002326     -0.023330
     -1.29957     -4.21163     14.05552         0.012032     -0.022389     -0.042492
 -----------------------------------------------------------------------------------
    total drift:                               -0.000926     -0.014664      0.023434
```

The levels, in eV, are:

```
on the mesh  k = 0.0000 0.0000 0.0000  highest filled 1.3417  lowest empty 1.8184
```

The gap is 1.8184 − 1.3417 = 0.4767 eV.

The table follows the longest of each kind of bond that the unstrained crystal has, which are the contacts within 1.2 times an atom's nearest distance and under 1 Å longer than the sum of the covalent radii, or else under 1.1 times that sum, counting only a cation's distances to anions. Together, the steps are:

| strain (%) | stress (GPa) | energy (meV/atom) | volume (Å³/atom) | space group | gap on the mesh (eV) | longest Ca–Br (Å) | longest Cu–Br (Å) | longest Hg–Br (Å) | longest Na–Br (Å) | longest Pd–Br (Å) |
| --- | --- | --- | --- | --- | --- | --- | --- | --- | --- | --- |
| 0.00 | 0.009 | 0.00 | 27.059 | P1 | 0.441 | 2.911 | 2.773 | 3.215 | 3.067 | 2.502 |
| 4.00 | 0.754 | 2.72 | 27.442 | P1 | 0.533 | 2.904 | 2.676 | 3.282 | 3.326 | 2.499 |
| 8.16 | 1.170 | 9.17 | 27.846 | P1 | 0.564 | 2.923 | 2.618 | 3.382 | 4.159 | 2.500 |
| 12.49 | 1.355 | 17.84 | 28.455 | P1 | 0.523 | 2.935 | 3.757 | 3.334 | 4.413 | 2.501 |
| 17.01 | 0.900 | 24.26 | 28.626 | P1 | 0.477 | 2.993 | 4.203 | 3.659 | 4.954 | 2.493 |

At step 4 the atoms were still moving when the relaxation stopped, with a force of 50 meV/Å, so that row is no relaxed state. In the relaxed steps the other five stresses stay within 0.005 GPa of the unstrained cell's. The first step's rise in stress over its strain is 18.6 GPa, where the elastic tensor, calculated separately, gives 22.5 for a very small one. The work of a step is the mean of stress times volume at its two ends, times its logarithmic strain, summed over the components. Up to step 3 that comes to 17.8 meV per atom, against a rise in energy of 17.8.

The stress was at its highest in the last relaxed step, and the next step did not settle, so that stress, 1.36 GPa at a strain of 12.5%, is only a lower bound on this path's strength. By the last relaxed step a new bond has formed, Na–Br, from 4.15 Å at rest to 3.05, so the structure is rearranging and not only stretching. A contact that was no bond at rest counts as a new one once it comes from beyond 1.25 to within 1.15 times its atom's nearest distance at rest, or from beyond 1.5 to within 1.2, if it is then under 1 Å longer than the sum of the covalent radii.

### The shear on (0 0 −1) along [1 0 0]

In Cartesian axes the plane's normal is (0.00, 0.00, -1.00), and the side that it faces slides along (1.00, 0.00, 0.00). Each step adds a strain of 5.3% to the last cell.

Step 1:

```
point 1
DAV:  15    -0.996212274535E+03    0.29352E-05   -0.33784E-06  4260   0.953E-03
   1 F= -.99621227E+03 E0= -.99621227E+03  d E =-.292288E-16
  in kB      -1.66090    -1.48961    -1.58857     0.12064     0.05922     4.66668
  largest force 45.1 meV/Å
point 2
DAV:  14    -0.996217281237E+03   -0.26516E-06   -0.14837E-05  6000   0.203E-02
   1 F= -.99621728E+03 E0= -.99621728E+03  d E =-.452196E-12
  in kB      -1.61907    -1.55098    -1.93960    -0.00291    -0.02520     4.77141
  largest force 42.6 meV/Å
point 3
DAV:  12    -0.996219854696E+03    0.17188E-05   -0.16964E-05  6060   0.191E-02
   1 F= -.99621985E+03 E0= -.99621985E+03  d E =-.356629E-11
  in kB      -1.50939    -1.49100    -1.51456     0.06016    -0.00341     4.76677
  largest force 15.0 meV/Å
point 4
DAV:  14    -0.996218676493E+03    0.17646E-05   -0.28538E-05  7995   0.163E-02
   1 F= -.99621868E+03 E0= -.99621868E+03  d E =-.136456E-10
  in kB      -1.50888    -1.47028    -1.46398     0.07224     0.01076     4.76553
  largest force 46.5 meV/Å
point 5
DAV:  14    -0.996203606319E+03    0.52544E-06   -0.25793E-05  8595   0.281E-02
   1 F= -.99620361E+03 E0= -.99620361E+03  d E =-.119984E-10
  in kB      -1.67583    -1.49845    -1.71102     0.01556    -0.00096     4.77850
  largest force 65.8 meV/Å
point 6
DAV:  14    -0.996216761714E+03   -0.37986E-06   -0.12472E-05  5820   0.245E-02
   1 F= -.99621676E+03 E0= -.99621676E+03  d E =-.434714E-17
  in kB      -1.69241    -1.61893    -1.69455     0.01661     0.00256     4.75525
  largest force 41.0 meV/Å
point 7
DAV:  11    -0.996218016387E+03    0.15255E-05   -0.17020E-05  6930   0.277E-02
   1 F= -.99621802E+03 E0= -.99621802E+03  d E =-.361681E-18
  in kB      -1.63461    -1.53765    -1.69837     0.02811     0.00507     4.76463
  largest force 34.7 meV/Å
point 8
DAV:  15    -0.996218451343E+03    0.12440E-05   -0.26094E-05  7320   0.226E-02
   1 F= -.99621845E+03 E0= -.99621845E+03  d E =-.289235E-20
  in kB      -1.40665    -1.29715    -1.57493     0.08017     0.00317     4.83260
  largest force 36.5 meV/Å
point 9
DAV:  12    -0.996219831780E+03    0.15770E-05   -0.80589E-06  4785   0.180E-02
   1 F= -.99621983E+03 E0= -.99621983E+03  d E =-.387738E-21
  in kB      -1.56138    -1.45974    -1.59539     0.06298    -0.00446     4.78560
  largest force 7.0 meV/Å
```

The last point's cell, positions and forces are:

```
  volume of cell :     1704.91
      direct lattice vectors                 reciprocal lattice vectors
    11.918345285 -0.051332419  0.000238396     0.084037621  0.031161519  0.042834882
    -4.272445081 11.475939203  0.033580668     0.000374657  0.087166033  0.038373345
    -4.327016250 -5.470637115 12.468938577    -0.000002616 -0.000235347  0.080095124

 POSITION                                       TOTAL-FORCE (eV/Angst)
 -----------------------------------------------------------------------------------
      6.49044     -3.96969     10.59006         0.000935     -0.000529      0.001621
      3.95715      3.65416      6.36461         0.000434     -0.001267     -0.000084
     -1.60904      1.96287     10.51393         0.000620     -0.001125      0.002368
      2.47944      7.50234      6.40387        -0.000763     -0.000785     -0.001837
      5.54974     -0.14410      6.48749        -0.000319      0.002043     -0.002975
      3.81424      3.66615     10.62038         0.003200      0.002770      0.001422
      5.59225     -0.22523      2.13970        -0.001115     -0.001566     -0.002667
      0.13945     -1.71438      6.45422         0.000460     -0.001639     -0.006828
      4.25725      3.72300      2.28009         0.001081      0.005269      0.003145
      2.59909      7.45954      2.28372        -0.000328     -0.001591      0.000388
      8.40094      5.31620      0.24773        -0.000083     -0.001157      0.002220
     -3.66782      5.44923      8.75703        -0.000132      0.000233      0.000299
      1.85262     -2.87859     10.90356        -0.000990     -0.000259      0.000853
      2.59373      0.93817      4.09409         0.000182      0.000696      0.000127
     -2.04148      7.94599      2.66154         0.001419      0.000893     -0.002742
     -0.00891      3.85988      5.70154        -0.000603     -0.000293     -0.001095
     -0.46686      4.20875      2.08829         0.000253      0.000445      0.000292
      0.95103      0.25049      2.17023        -0.001174      0.001231      0.001800
     -4.83903      2.76594     11.73282        -0.000207     -0.000652      0.000679
      7.40575     11.10946      0.16275        -0.000849     -0.001246      0.000695
      5.68937     -2.22415      8.51463        -0.001489      0.000112      0.000521
     -0.07110      6.08403      6.46714        -0.001780     -0.000651      0.001855
      5.26603      8.36636      6.62921        -0.000652      0.004385      0.000399
     10.06874      3.56702      0.20151        -0.000447     -0.001213     -0.000570
      4.34855      1.69696      8.56823         0.001145     -0.000231     -0.000895
      2.92904     -1.44615      6.62746        -0.000738      0.000460      0.000096
     -3.66446      0.86655      6.60559        -0.002641      0.001819      0.001719
     -2.65976      7.62710      0.33242         0.002028     -0.000123      0.001001
      2.81374      5.45803      8.46118         0.000695     -0.000769     -0.000183
      1.53048      2.10883      5.92936        -0.000523     -0.002117      0.002099
     -5.22285      4.64362      6.93718        -0.001197     -0.001324      0.005456
     -1.90252      3.88925      8.39664        -0.001321     -0.000203      0.000050
     -3.40640      7.49424      4.54584         0.003600      0.004088     -0.000166
      6.98860      4.61835      2.15653         0.001850     -0.000277     -0.001444
     -0.05448      6.47528      2.76194        -0.001395     -0.000053     -0.000660
      0.91237     -3.64804      8.64295         0.000260     -0.000800     -0.000481
     -0.61562     -0.37901      4.01611        -0.000275     -0.001720     -0.002155
      5.34845      8.21892      1.68385         0.000747      0.003032     -0.000450
      2.89457     -1.10720      2.75701        -0.001621     -0.001780      0.000625
     -0.48841      0.05421      8.57646        -0.001355      0.001564      0.000226
     -1.78056      3.44620      4.13279         0.002007      0.000034      0.001526
      8.25195      0.66695      1.70669        -0.000258      0.001828      0.000784
      1.46249      2.67208      2.29114        -0.000043     -0.000623      0.000070
      4.95218      1.74617      4.30976         0.001614     -0.001498      0.000503
      3.16944      5.50473      0.22645         0.000349     -0.000586      0.000276
     -2.79692     -2.80100     10.42026         0.000370     -0.000718      0.000273
      2.28262     -0.56019     11.17958         0.000039     -0.001597      0.000712
      3.56916      5.65977      4.30907        -0.000983     -0.001166      0.000679
      1.56627      9.11292      0.21906        -0.001172     -0.001243      0.000112
     -4.28950      0.96730     10.21024        -0.000479      0.000281     -0.000109
      0.95100      3.24738     10.40017        -0.000457      0.000087     -0.000048
      2.20935      9.45504      4.29624         0.000763     -0.000626     -0.000170
      4.74983      1.74774      0.21690         0.001279      0.001010      0.001453
     -5.40035      4.86606     10.45529         0.000639      0.000809      0.001524
      3.68125     -4.43966     10.53144         0.000009     -0.000898     -0.000155
      3.32754     -2.97243      8.54452        -0.003098      0.002709     -0.004426
      0.43791      4.68434      8.44593        -0.000792      0.002935     -0.002614
     -3.68259     -0.77042     12.16341         0.001288     -0.002312      0.000067
      1.94065      0.79250      8.67142         0.000970     -0.002010      0.000561
      5.72409      8.33956      4.15051        -0.004590      0.000793     -0.001105
      8.53981      0.69111      4.15825        -0.000923     -0.001920     -0.000875
      7.72987      4.72322      4.61755         0.005629      0.001550     -0.003613
     -2.04687     -4.68035     12.27680         0.000930     -0.002509     -0.000149
 -----------------------------------------------------------------------------------
    total drift:                                0.013346      0.004782      0.001519
```

The levels, in eV, are:

```
on the mesh  k = 0.5000 0.5000 0.0000  highest filled 1.5775  lowest empty 2.0996
on the mesh  k = 0.0000 0.0000 0.0000  highest filled 1.5728  lowest empty 2.0502
```

The gap is 2.0502 − 1.5775 = 0.4727 eV.

Step 2:

```
point 1
DAV:  16    -0.995798662884E+03    0.41349E-06   -0.24292E-06  3600   0.940E-03
   1 F= -.99579866E+03 E0= -.99579866E+03  d E =-.644144E-17
  in kB      -1.47281    -1.30427    -1.46273     0.06330     0.02979     9.75667
  largest force 29.1 meV/Å
point 2
DAV:  15    -0.995802944486E+03    0.14541E-05   -0.12147E-05  6285   0.225E-02
   1 F= -.99580294E+03 E0= -.99580294E+03  d E =-.108940E-19
  in kB      -1.59437    -1.46012    -1.77073     0.00576    -0.04313     9.83969
  largest force 38.4 meV/Å
point 3
DAV:  14    -0.995803509220E+03    0.51616E-07   -0.55429E-06  4515   0.960E-03
   1 F= -.99580351E+03 E0= -.99580351E+03  d E =-.387666E-21
  in kB      -1.63985    -1.51170    -1.67593     0.06236    -0.02171     9.77553
  largest force 17.8 meV/Å
point 4
DAV:  16    -0.995802488555E+03   -0.69986E-06   -0.30212E-05  6900   0.202E-02
   1 F= -.99580249E+03 E0= -.99580249E+03  d E =-.570422E-23
  in kB      -1.64632    -1.54375    -1.60288     0.08965    -0.01145     9.71419
  largest force 22.8 meV/Å
point 5
DAV:  11    -0.995804009231E+03    0.19053E-05   -0.23903E-05  6765   0.377E-02
   1 F= -.99580401E+03 E0= -.99580401E+03  d E =-.891056E-24
  in kB      -1.52683    -1.49136    -1.48557     0.05784     0.00212     9.70480
  largest force 34.7 meV/Å
point 6
DAV:  16    -0.995804007302E+03    0.79756E-06   -0.12202E-06  3600   0.590E-03
   1 F= -.99580401E+03 E0= -.99580401E+03  d E =-.678964E-20
  in kB      -1.53143    -1.48721    -1.48060     0.05719    -0.00044     9.70394
  largest force 24.8 meV/Å
point 7
DAV:  13    -0.995805626998E+03    0.70807E-06   -0.11042E-05  5400   0.136E-02
   1 F= -.99580563E+03 E0= -.99580563E+03  d E =-.763998E-22
  in kB      -1.58009    -1.45446    -1.56353     0.02487     0.01967     9.64698
  largest force 20.8 meV/Å
point 8
DAV:  18    -0.995803827624E+03    0.67764E-06   -0.27941E-06  3870   0.947E-03
   1 F= -.99580383E+03 E0= -.99580383E+03  d E =-.120912E-21
  in kB      -1.87935    -1.69071    -2.05353    -0.03309    -0.00115     9.35912
  largest force 96.9 meV/Å
point 9
DAV:  18    -0.995817178489E+03    0.26052E-05   -0.15316E-05  6555   0.164E-02
   1 F= -.99581718E+03 E0= -.99581718E+03  d E =-.121500E-21
  in kB      -1.35298    -1.48784    -1.83527     0.11840    -0.07624     8.95503
  largest force 109.2 meV/Å
point 10
DAV:  23    -0.995833754406E+03   -0.20771E-05   -0.10578E-05  5625   0.127E-02
   1 F= -.99583375E+03 E0= -.99583375E+03  d E =-.266384E-19
  in kB      -1.22273    -1.57233    -1.94471     0.26184    -0.05196     8.69970
  largest force 209.2 meV/Å
point 11
DAV:  17    -0.995834690560E+03   -0.27904E-05   -0.29434E-05  8610   0.160E-02
   1 F= -.99583469E+03 E0= -.99583469E+03  d E =-.203265E-17
  in kB      -1.53807    -1.31821    -1.36088    -0.02932    -0.00628     9.02151
  largest force 181.3 meV/Å
point 12
DAV:  16    -0.995848637981E+03    0.48662E-07   -0.15278E-05  6300   0.179E-02
   1 F= -.99584864E+03 E0= -.99584864E+03  d E =-.986934E-19
  in kB      -1.56175    -1.21556    -1.59192    -0.02872     0.00026     8.78129
  largest force 73.6 meV/Å
point 13
DAV:  16    -0.995848635434E+03    0.92245E-06   -0.14026E-06  3615   0.565E-03
   1 F= -.99584864E+03 E0= -.99584864E+03  d E =-.138511E-20
  in kB      -1.49280    -1.14589    -1.52146    -0.02732    -0.00059     8.77993
  largest force 73.5 meV/Å
point 14
DAV:  17    -0.995852950456E+03   -0.21335E-05   -0.19781E-05  6015   0.141E-02
   1 F= -.99585295E+03 E0= -.99585295E+03  d E =-.154337E-18
  in kB      -1.59090    -1.50648    -1.78156     0.01054     0.01065     8.70463
  largest force 27.0 meV/Å
point 15
DAV:  12    -0.995853996926E+03    0.63184E-07   -0.30918E-05  6810   0.267E-02
   1 F= -.99585400E+03 E0= -.99585400E+03  d E =-.191454E-17
  in kB      -1.51657    -1.44820    -1.56623     0.06444     0.00703     8.66696
  largest force 14.8 meV/Å
point 16
DAV:  16    -0.995851826020E+03   -0.92317E-06   -0.18123E-05  5580   0.160E-02
   1 F= -.99585183E+03 E0= -.99585183E+03  d E =-.108761E-16
  in kB      -1.65677    -1.53609    -1.54670     0.08004    -0.00942     8.63824
  largest force 21.8 meV/Å
point 17
DAV:  12    -0.995854439872E+03    0.17292E-05   -0.27333E-05  6930   0.246E-02
   1 F= -.99585444E+03 E0= -.99585444E+03  d E =-.225935E-16
  in kB      -1.53053    -1.43971    -1.54674     0.05295    -0.00091     8.67993
  largest force 22.0 meV/Å
point 18
DAV:  12    -0.995854038816E+03    0.17206E-06   -0.89575E-06  5205   0.146E-02
   1 F= -.99585404E+03 E0= -.99585404E+03  d E =-.814408E-16
  in kB      -1.62696    -1.52174    -1.58028     0.02731    -0.01321     8.71636
  largest force 19.4 meV/Å
```

The last point's cell, positions and forces are:

```
  volume of cell :     1716.71
      direct lattice vectors                 reciprocal lattice vectors
    11.946757261 -0.079604534  0.000263784     0.083912660  0.031362324  0.047007088
    -4.311457486 11.469766086  0.043979416     0.000580583  0.087257940  0.038085992
    -4.990944173 -5.439569702 12.538554764    -0.000003802 -0.000306720  0.079619431

 POSITION                                       TOTAL-FORCE (eV/Angst)
 -----------------------------------------------------------------------------------
      5.96040     -3.99832     10.68459        -0.006922      0.003275     -0.004786
      3.68783      3.65430      6.43963         0.000604     -0.000797      0.000953
     -2.14099      1.98495     10.61121         0.005892      0.003987      0.000026
      2.07868      7.44934      6.44010         0.018639     -0.000427      0.005244
      5.15699     -0.19261      6.53382        -0.000230     -0.000883      0.000587
      3.27749      3.63194     10.69465         0.006966      0.002556     -0.011489
      5.41307     -0.25013      2.15648        -0.003913     -0.000932      0.018481
     -0.24772     -1.74411      6.58823        -0.007678     -0.009160     -0.009012
      4.12630      3.69794      2.31731         0.005589      0.010625      0.013304
      2.43398      7.44245      2.32720        -0.001128      0.001154     -0.000244
      8.35843      5.24286      0.29109        -0.001637     -0.000421      0.000644
     -4.13812      5.42908      8.74762        -0.001868      0.000474      0.000797
      1.33940     -2.89092     10.99249         0.000039     -0.000339     -0.001182
      2.39628      1.03327      4.06197        -0.000320      0.003954      0.000908
     -2.20111      7.99709      2.70252         0.000337     -0.000349      0.001395
     -0.21687      3.90380      5.73050        -0.002558     -0.000611     -0.000428
     -0.50403      4.19547      2.13316         0.000005     -0.002691      0.000666
      0.58599      0.19210      2.52436        -0.009749      0.001325      0.004953
     -5.50650      2.68953     11.83796        -0.001265      0.001954     -0.000517
     -4.19993     11.22383      0.16592         0.014977      0.008257      0.005719
      5.22461     -2.28496      8.56963         0.001443      0.001209     -0.000088
     -0.49685      6.08197      6.53579         0.000982     -0.000468      0.000620
      4.89987      8.27062      6.69364         0.004608      0.000339      0.010237
     10.06623      3.53545      0.20051         0.001166     -0.000378      0.000331
      3.90830      1.66886      8.65526        -0.003277      0.000758      0.002691
      2.51487     -1.45129      6.70244        -0.006084      0.001878      0.001605
      7.85667      0.81164      6.67329        -0.002662     -0.005515      0.000040
     -2.66173      7.57812      0.33014        -0.001687     -0.000672     -0.000211
      2.37014      5.43309      8.53925         0.001223      0.000073      0.001653
      1.28583      2.13578      5.92131         0.001514     -0.000501      0.001247
     -5.53235      4.68181      6.81822         0.000514     -0.003257     -0.002470
     -2.35024      3.89122      8.45863        -0.001378      0.001746     -0.001258
     -3.64144      7.52376      4.53923        -0.010627      0.011094     -0.002065
      6.85985      4.62252      2.14032        -0.002228     -0.001836      0.002669
     -0.22316      6.47254      2.83494        -0.000888      0.001579      0.001089
      0.43483     -3.65296      8.71146         0.007281      0.001436     -0.008161
     -0.97573     -0.39142      4.19530         0.006445     -0.000228     -0.008506
      5.18551      8.24575      1.75396         0.010879     -0.003265     -0.006529
      2.71207     -1.06848      2.77767         0.002210     -0.004048     -0.000295
     -0.96014      0.17801      8.53374         0.001407      0.003457      0.001405
     -1.93844      3.40082      4.11467        -0.001841      0.000999     -0.001803
      8.10076      0.68308      1.77007        -0.004309     -0.003643      0.003074
      1.35770      2.58287      2.20108        -0.001175     -0.011688     -0.010130
      4.75264      1.74524      4.35678        -0.001376     -0.001927     -0.000341
      3.11656      5.50132      0.27365        -0.003345     -0.000961     -0.001885
     -3.44288     -2.59734     10.34859        -0.004401      0.007966     -0.001596
      1.64236     -0.55178     11.20523        -0.001737      0.000142     -0.000768
      3.31004      5.61706      4.34772         0.000927     -0.002434      0.000041
      1.50826      9.10516      0.23570         0.000001      0.001290      0.000615
     -4.83498      1.01050     10.22990         0.000365     -0.001476      0.000495
      0.44285      3.26663     10.50510        -0.002212     -0.000621     -0.000659
      1.95374      9.43015      4.34158         0.001494      0.000808     -0.004032
      4.76858      1.76284      0.18988        -0.007333     -0.001154      0.001722
     -5.94830      4.80719     10.36553         0.004448     -0.004844     -0.001214
      3.15576     -4.44813     10.62478        -0.000995     -0.001288      0.001191
      2.85411     -2.98412      8.62302        -0.002327     -0.000027     -0.004935
     -0.01316      4.67457      8.51839         0.011570      0.007225     -0.005021
     -4.42507     -0.66724     12.28552         0.000581     -0.002408      0.000946
      1.48482      0.82792      8.68525        -0.002261     -0.000792      0.001220
      5.46912      8.24658      4.23874        -0.005077     -0.005712     -0.001098
      8.21765      0.67694      4.23774         0.002256      0.004876     -0.004172
     -4.24112      4.79068      4.60169        -0.002641     -0.002535      0.001244
     -2.55050     -4.57993     11.90039        -0.007229     -0.006149      0.007083
 -----------------------------------------------------------------------------------
    total drift:                                0.039764      0.024851     -0.001713
```

The levels, in eV, are:

```
on the mesh  k = 0.0000 0.5000 0.5000  highest filled 1.6040  lowest empty 2.0325
on the mesh  k = 0.0000 0.0000 0.0000  highest filled 1.5970  lowest empty 2.0093
```

The gap is 2.0093 − 1.6040 = 0.4053 eV.

Step 3:

```
point 1
DAV:  25    -0.995236452081E+03    0.11113E-05   -0.65953E-06  4935   0.161E-02
   1 F= -.99523645E+03 E0= -.99523645E+03  d E =-.777313E-23
  in kB      -1.30783    -1.28939    -1.33929     0.23698    -0.07235    12.53319
  largest force 69.6 meV/Å
point 2
DAV:  18    -0.995248480539E+03   -0.25227E-06   -0.84542E-06  4800   0.118E-02
   1 F= -.99524848E+03 E0= -.99524848E+03  d E =-.163318E-22
  in kB      -1.73017    -1.46639    -1.87639    -0.01806    -0.04594    12.60930
  largest force 44.1 meV/Å
point 3
DAV:  12    -0.995251313355E+03    0.16142E-05   -0.11886E-05  5400   0.226E-02
   1 F= -.99525131E+03 E0= -.99525131E+03  d E =-.113715E-20
  in kB      -1.53233    -1.47262    -1.48816     0.03736    -0.01033    12.55524
  largest force 14.9 meV/Å
point 4
DAV:  10    -0.995251779214E+03    0.10858E-05   -0.20806E-05  7470   0.259E-02
   1 F= -.99525178E+03 E0= -.99525178E+03  d E =-.689883E-21
  in kB      -1.60142    -1.51809    -1.61319     0.06063    -0.01222    12.52828
  largest force 11.3 meV/Å
point 5
DAV:  11    -0.995252153780E+03    0.11195E-05   -0.19718E-05  6945   0.282E-02
   1 F= -.99525215E+03 E0= -.99525215E+03  d E =-.281262E-21
  in kB      -1.45983    -1.38411    -1.53898     0.04114    -0.00319    12.55163
  largest force 20.4 meV/Å
point 6
DAV:  14    -0.995243991083E+03    0.20191E-05   -0.22142E-05  7785   0.225E-02
   1 F= -.99524399E+03 E0= -.99524399E+03  d E =-.889482E-24
  in kB      -1.21624    -1.12244    -1.66556    -0.01264     0.00832    12.61800
  largest force 81.0 meV/Å
point 7
DAV:  14    -0.995251610981E+03   -0.38568E-06   -0.73506E-06  4770   0.130E-02
   1 F= -.99525161E+03 E0= -.99525161E+03  d E =-.156933E-21
  in kB      -1.47573    -1.40515    -1.57172     0.01641     0.02116    12.56641
  largest force 21.5 meV/Å
point 8
DAV:  12    -0.995252212938E+03    0.10273E-05   -0.76701E-06  5040   0.167E-02
   1 F= -.99525221E+03 E0= -.99525221E+03  d E =-.586052E-21
  in kB      -1.48103    -1.39048    -1.53550     0.03694     0.00903    12.54497
  largest force 13.2 meV/Å
point 9
DAV:   9    -0.995252220490E+03   -0.82039E-06   -0.26323E-05  5445   0.173E-02
   1 F= -.99525222E+03 E0= -.99525222E+03  d E =-.744172E-21
  in kB      -1.59259    -1.49637    -1.62099     0.02938     0.01054    12.52530
  largest force 8.8 meV/Å
```

The last point's cell, positions and forces are:

```
  volume of cell :     1728.81
      direct lattice vectors                 reciprocal lattice vectors
    11.986446829 -0.073791030  0.000105574     0.083619601  0.031267941  0.051083948
    -4.322628724 11.439620270  0.073665382     0.000537574  0.087376129  0.037656661
    -5.681001805 -5.396270134 12.602263332    -0.000003843 -0.000511011  0.079130279

 POSITION                                       TOTAL-FORCE (eV/Angst)
 -----------------------------------------------------------------------------------
      5.40300     -3.99511     10.74764         0.001054     -0.001046     -0.001065
      3.43826      3.64409      6.54445        -0.001151      0.000308      0.000967
     -2.60868      2.06307     10.74856        -0.001743     -0.002275     -0.000654
      1.76644      7.40510      6.48476        -0.008129     -0.000966     -0.003131
      4.81556     -0.22373      6.55499         0.000254     -0.000625      0.000123
      2.83639      3.62697     10.77050         0.001873      0.001907     -0.000811
      5.21392     -0.24694      2.17650         0.000640      0.000061     -0.000161
     -0.66034     -1.58451      6.63399        -0.001006     -0.001868      0.000682
      3.97841      3.67235      2.35123         0.000664      0.000930      0.000780
      2.31089      7.42208      2.40286         0.000495     -0.000072     -0.000629
      8.27037      5.13281      0.35699         0.000398     -0.000633      0.000502
     -4.61603      5.49833      8.80160        -0.000225     -0.000379     -0.001046
      0.74829     -2.87070     11.06499         0.000249     -0.000465      0.000132
      2.17071      1.12999      4.05949        -0.000100     -0.000188     -0.000033
     -2.33238      7.95678      2.80104        -0.000240     -0.000276      0.000642
     -0.48827      3.94405      5.75238         0.000296      0.000351     -0.000210
     -0.63881      4.24084      2.14057        -0.000101     -0.000198     -0.000970
      0.45250      0.16502      2.50203         0.000909      0.000718     -0.000223
     -6.13291      2.18796     12.06896         0.000205     -0.000627      0.001626
     -4.07203     11.16038      0.14619         0.001665      0.000390      0.000062
      4.76500     -2.30290      8.60408        -0.000257     -0.000319      0.000054
     -0.87407      6.07491      6.61565        -0.001001     -0.000888     -0.000060
      4.60451      8.28085      6.73618         0.000016      0.000510     -0.000740
     10.04431      3.51059      0.19549         0.001604      0.000038     -0.001161
      3.48063      1.63331      8.78331         0.000352     -0.000347      0.000093
      2.10045     -1.39372      6.75590         0.000266     -0.000059     -0.000125
      7.54883      0.82458      6.65830         0.000070     -0.000115     -0.001443
     -2.65156      7.43933      0.39058        -0.001127      0.000869      0.000525
      1.96046      5.41983      8.61902        -0.000407      0.000167     -0.000109
      1.03175      2.19366      5.93644         0.000112     -0.000075      0.000007
     -5.83287      4.70158      6.78143         0.000720     -0.001295      0.000352
     -2.79288      3.97902      8.59420         0.000331      0.001007     -0.000778
     -3.87528      7.49807      4.56710        -0.001161      0.001648     -0.000018
      6.71298      4.60636      2.15719         0.001135     -0.000122      0.000414
     -0.35122      6.45365      2.99550         0.000057     -0.000054     -0.000245
     -0.04626     -3.54556      8.72815         0.000432     -0.000152      0.000684
     -1.17862     -0.37439      4.13366         0.001003      0.000803     -0.000253
      5.05296      8.23572      1.81595         0.001173     -0.000085      0.000742
      2.55315     -1.08784      2.91109         0.000266      0.000662      0.000724
     -1.41779      0.37554      8.49217         0.000868      0.000028     -0.000074
     -2.15047      3.38133      4.09011        -0.000251      0.000513      0.000616
      7.93808      0.64571      1.77577         0.000146      0.000311      0.001870
      1.20853      2.58816      2.19209         0.000114     -0.000953     -0.000158
      4.53217      1.74847      4.40956         0.000495     -0.000494      0.000180
      3.04482      5.51346      0.33961        -0.000461     -0.000694     -0.000475
     -4.12040     -2.43930     10.46941         0.000192     -0.000988     -0.000253
      0.93910     -0.51116     11.25389         0.000549      0.000370     -0.000018
      3.14023      5.58969      4.41219        -0.000257     -0.000530      0.000195
      1.32652      9.02519      0.30106         0.000294      0.000149      0.000452
     -5.28522      1.11636     10.14077         0.000930     -0.000364     -0.002142
     -0.01280      3.31694     10.62664         0.000552      0.000020     -0.000115
      1.74314      9.40670      4.39584        -0.000065      0.000272     -0.000290
      4.78202      1.80091      0.17821        -0.001055     -0.000109     -0.000153
     -6.51082      4.91084     10.28788         0.000053      0.000514      0.001242
      2.59601     -4.37896     10.70087         0.000413      0.000388     -0.000267
      2.37525     -2.92514      8.67869        -0.001089      0.001489      0.001412
     -0.43473      4.70416      8.62092         0.000849     -0.000756      0.000210
     -5.23730     -0.48626     12.37831         0.000629      0.001193      0.002277
      1.03956      0.90135      8.73026         0.000387     -0.000413      0.000425
      5.30408      8.20476      4.31061        -0.003699      0.000189      0.000177
      8.01929      0.65363      4.24383         0.000016      0.001304     -0.000402
     -4.42034      4.75389      4.63548         0.000126      0.001848     -0.000659
     -3.14604     -4.53148     11.76681         0.000671     -0.000532      0.000704
 -----------------------------------------------------------------------------------
    total drift:                                0.000759      0.010212     -0.000189
```

The levels, in eV, are:

```
on the mesh  k = 0.0000 0.5000 0.5000  highest filled 1.5242  lowest empty 2.0286
on the mesh  k = 0.5000 0.0000 0.5000  highest filled 1.5201  lowest empty 2.0046
```

The gap is 2.0046 − 1.5242 = 0.4804 eV.

The table follows the longest of each kind of bond that the unstrained crystal has, which are the contacts within 1.2 times an atom's nearest distance and under 1 Å longer than the sum of the covalent radii, or else under 1.1 times that sum, counting only a cation's distances to anions. Together, the steps are:

| strain (%) | stress (GPa) | energy (meV/atom) | volume (Å³/atom) | space group | gap on the mesh (eV) | longest Ca–Br (Å) | longest Cu–Br (Å) | longest Hg–Br (Å) | longest Na–Br (Å) | longest Pd–Br (Å) |
| --- | --- | --- | --- | --- | --- | --- | --- | --- | --- | --- |
| 0.00 | 0.000 | 0.00 | 27.059 | P1 | 0.441 | 2.911 | 2.773 | 3.215 | 3.067 | 2.502 |
| 5.34 | 0.479 | 2.14 | 27.062 | P1 | 0.473 | 2.915 | 2.745 | 3.221 | 3.072 | 2.510 |
| 10.71 | 0.872 | 7.95 | 27.249 | P1 | 0.405 | 2.923 | 2.635 | 3.493 | 3.174 | 2.512 |
| 16.14 | 1.253 | 17.50 | 27.441 | P1 | 0.480 | 2.920 | 3.276 | 3.728 | 3.371 | 2.500 |

In the relaxed steps the other five stresses stay within 0.006 GPa of the unstrained cell's. The first step's rise in stress over its strain is 9.0 GPa, where the elastic tensor, calculated separately, gives 8.1 for a very small one. The work of a step is the mean of stress times volume at its two ends, times its logarithmic strain, summed over the components. Up to step 3 that comes to 18.0 meV per atom, against a rise in energy of 17.5.

The stress was at its highest in the last relaxed step, and the steps ended there, so that stress, 1.25 GPa at a strain of 16.1%, is only a lower bound on this path's strength.

### All the loads

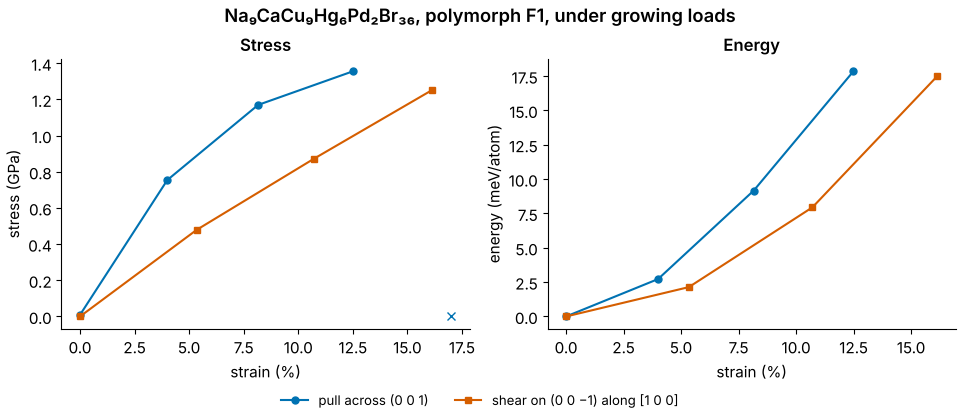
The stress (left) and the energy (right) of polymorph F1 along each load, with the other strains and the atoms relaxed at every step. A curve that ends without a peak gives only a lower bound on its strength. A cross at zero stress marks the strain of a further step, which isn't drawn since its atoms didn't settle.

In the pull across (0 0 1), the atoms were still moving when the last step stopped, with a force of 50 meV/Å. By then one Cu–Br contact had come from 3.44 Å at rest to a bond's 2.50, so the structure may have been changing into another. These strengths are for a perfect crystal at 0 K, with its symmetry kept, and along these loads alone. The weakest direction may be another, and vibrations and flaws would lower them all. Their ranges come from the steps' size alone, and leave out the k-mesh and the functional's error.

## Vibrations at the zone centre, in DFT: polymorph F1 of Na9CaCu9Hg6Pd2Br36

The state of this polymorph that was run is F1-1.

### The relaxed cell

Frequencies are curvatures of the energy at its minimum, and a low one moves a lot with a small error in the structure. So the cell and the atoms were relaxed again with the settings that give the forces: r²SCAN+rVV10 in our DFT code, with projector-augmented waves up to 500 eV and a mesh of 4×4×3 k-points through Γ. All the runs here are without spin polarisation or spin–orbit coupling. Our DFT code's steps follow, between which the energy can also shift slightly as the basis follows the cell. The aim was forces under 0.004 eV/Å and stresses under 0.01 GPa.

| Step | Energy above the lowest (meV/atom) | Largest force component (eV/Å) | Pressure (GPa) |
| --- | --- | --- | --- |
| 1 | 0.061 | 0.0275 | 0.009 |
| 2 | 0.047 | 0.0407 | 0.014 |
| 3 | 0.006 | 0.0091 | -0.004 |
| 4 | 0.003 | 0.0123 | -0.002 |
| 5 | 0.000 | 0.0041 | -0.001 |
| 6 | 0.000 | 0.0016 | 0.000 |

The volume went from 27.061 to 27.072 Å³ per atom. The total energy at rest is -4323.0317 eV per atom, which compares only with runs of the same build and settings. The space group is P1 and the point group 1. The gap on this mesh is 0.44 eV. The primitive cell that it returned, averaged over that symmetry, has these vectors, as rows in Å. They fix the Cartesian axes x, y and z of every tensor below:

```
11.9068  -0.0017   0.0051
-4.2204  11.4968   0.0013
-3.6764  -5.5405  12.4564
```

| Atom | Fractional coordinates in the primitive cell |
| --- | --- |
| Na1 | 0.87858 0.06788 0.84923 |
| Na2 | 0.71398 0.56469 0.50761 |
| Na3 | 0.37666 0.57257 0.84200 |
| Na4 | 0.71702 0.90243 0.51119 |
| Na5 | 0.73715 0.23722 0.51713 |
| Na6 | 0.88989 0.72985 0.85033 |
| Na7 | 0.55636 0.06361 0.17087 |
| Na8 | 0.23392 0.09347 0.51709 |
| Na9 | 0.56901 0.41124 0.18121 |
| Ca1 | 0.54992 0.73711 0.18107 |
| Cu1 | 0.88418 0.47589 0.01455 |
| Cu2 | 0.23718 0.80425 0.69561 |
| Cu3 | 0.53740 0.17140 0.87464 |
| Cu4 | 0.41809 0.24015 0.32801 |
| Cu5 | 0.19287 0.79518 0.20742 |
| Cu6 | 0.34700 0.55235 0.46758 |
| Cu7 | 0.18134 0.44630 0.16808 |
| Cu8 | 0.17879 0.10455 0.17209 |
| Cu9 | 0.18721 0.68985 0.94371 |
| Br1 | 0.97758 0.98279 0.01202 |
| Br2 | 0.77455 0.13930 0.68270 |
| Br3 | 0.46468 0.77538 0.51586 |
| Br4 | 0.98397 0.98973 0.52839 |
| Br5 | 0.97162 0.32561 0.01862 |
| Br6 | 0.78337 0.47874 0.68125 |
| Br7 | 0.48595 0.12611 0.53077 |
| Br8 | 0.99891 0.33073 0.53008 |
| Br9 | 0.02663 0.67907 0.02609 |
| Br10 | 0.77039 0.80517 0.67686 |
| Br11 | 0.44384 0.41396 0.47850 |
| Br12 | 0.00388 0.67381 0.55878 |
| Br13 | 0.32017 0.65128 0.66695 |
| Br14 | 0.13727 0.82643 0.35973 |
| Br15 | 0.82135 0.48799 0.17034 |
| Br16 | 0.31402 0.66899 0.21822 |
| Br17 | 0.33521 0.00980 0.69399 |
| Br18 | 0.10821 0.12438 0.32460 |
| Br19 | 0.77965 0.78384 0.13074 |
| Br20 | 0.32535 0.01124 0.21889 |
| Br21 | 0.33115 0.32888 0.69375 |
| Br22 | 0.13188 0.46347 0.33371 |
| Br23 | 0.79018 0.13029 0.13663 |
| Br24 | 0.30432 0.32170 0.18524 |
| Br25 | 0.65047 0.31766 0.34343 |
| Br26 | 0.45123 0.48665 0.01537 |
| Br27 | 0.12863 0.15127 0.83405 |
| Br28 | 0.66055 0.38096 0.89390 |
| Br29 | 0.66257 0.66124 0.34281 |
| Br30 | 0.42543 0.80076 0.01716 |
| Br31 | 0.11115 0.47219 0.82134 |
| Br32 | 0.62425 0.68191 0.83076 |
| Br33 | 0.66435 0.98992 0.34092 |
| Br34 | 0.46288 0.15922 0.01692 |
| Br35 | 0.15024 0.81943 0.83903 |
| Br36 | 0.62145 0.01545 0.84153 |
| Pd1 | 0.55333 0.06727 0.68345 |
| Pd2 | 0.54595 0.73187 0.67473 |
| Hg1 | 0.19513 0.39765 0.97616 |
| Hg2 | 0.55874 0.40010 0.69355 |
| Hg3 | 0.91811 0.89453 0.32764 |
| Hg4 | 0.91673 0.22878 0.33246 |
| Hg5 | 0.98135 0.59630 0.36572 |
| Hg6 | 0.20959 0.06179 0.98269 |

### Displaced cells and force constants

Each atom that symmetry doesn't relate to an earlier one was moved by 0.015 Å, in as many directions as its site's symmetry needs, and in both senses unless symmetry turns one into the other. That takes 378 cells, where there would be 378 without symmetry. Our DFT code returned these energies in eV (at zero smearing) and forces along x, y and z in eV/Å, with the shifts in Å:

```
at rest; energy -272350.999620
Na1 -0.00020 0.00016 0.00032
Na2 0.00051 -0.00010 -0.00050
Na3 -0.00034 -0.00020 0.00040
Na4 -0.00049 -0.00005 -0.00030
Na5 -0.00064 0.00012 -0.00026
Na6 0.00021 -0.00015 -0.00009
Na7 -0.00048 -0.00001 0.00034
Na8 0.00066 0.00047 0.00027
Na9 0.00052 0.00020 -0.00024
Ca1 -0.00053 -0.00040 0.00042
Cu1 -0.00039 -0.00023 -0.00017
Cu2 -0.00038 -0.00004 -0.00071
Cu3 0.00035 0.00056 0.00022
Cu4 0.00045 0.00118 0.00055
Cu5 0.00099 0.00043 -0.00031
Cu6 0.00103 0.00141 0.00042
Cu7 0.00029 -0.00010 -0.00076
Cu8 0.00085 0.00065 -0.00126
Cu9 -0.00067 0.00027 0.00000
Br1 0.00009 -0.00029 -0.00028
Br2 0.00079 0.00014 -0.00032
Br3 -0.00018 -0.00160 -0.00004
Br4 0.00055 0.00006 0.00008
Br5 0.00079 0.00057 0.00001
Br6 0.00005 0.00022 0.00023
Br7 0.00021 -0.00021 -0.00032
Br8 0.00047 -0.00001 0.00040
Br9 0.00015 0.00021 -0.00063
Br10 -0.00052 0.00005 -0.00008
Br11 -0.00079 -0.00030 0.00053
Br12 0.00044 -0.00002 -0.00005
Br13 0.00033 0.00067 -0.00011
Br14 -0.00024 -0.00015 0.00071
Br15 0.00025 0.00042 0.00034
Br16 -0.00069 -0.00046 0.00047
Br17 -0.00028 -0.00058 -0.00025
Br18 -0.00156 -0.00112 0.00071
Br19 0.00097 0.00025 -0.00007
Br20 -0.00018 -0.00136 0.00018
Br21 -0.00084 0.00025 -0.00020
Br22 -0.00147 -0.00018 0.00055
Br23 0.00024 -0.00004 0.00008
Br24 0.00016 0.00011 0.00025
Br25 0.00010 0.00045 0.00009
Br26 -0.00032 0.00031 -0.00036
Br27 0.00022 -0.00054 -0.00094
Br28 -0.00018 0.00047 -0.00136
Br29 0.00050 0.00030 0.00018
Br30 0.00029 0.00001 0.00006
Br31 0.00039 -0.00054 -0.00044
Br32 0.00012 0.00011 0.00042
Br33 0.00032 0.00011 -0.00001
Br34 -0.00057 -0.00028 -0.00003
Br35 -0.00014 0.00079 0.00021
Br36 0.00041 -0.00091 0.00022
Pd1 -0.00042 -0.00003 0.00001
Pd2 -0.00003 -0.00040 0.00020
Hg1 -0.00038 0.00070 0.00086
Hg2 0.00070 -0.00029 0.00054
Hg3 -0.00051 0.00027 -0.00041
Hg4 -0.00062 -0.00049 -0.00026
Hg5 -0.00074 -0.00048 -0.00014
Hg6 0.00039 -0.00032 0.00062

Na1 moved by 0.01500 0.00000 0.00001; energy -272350.999326
Na1 -0.03898 -0.00051 -0.00542
Na2 0.00059 -0.00026 -0.00052
Na3 -0.00019 0.00007 0.00027
Na4 -0.00107 0.00034 -0.00021
Na5 -0.00070 -0.00030 0.00006
Na6 0.00013 -0.00119 -0.00036
Na7 -0.00030 -0.00002 0.00040
Na8 0.00104 0.00041 0.00037
Na9 0.00066 0.00014 -0.00009
Ca1 -0.00079 -0.00006 0.00074
Cu1 -0.00034 -0.00054 -0.00033
Cu2 0.00011 -0.00009 -0.00086
Cu3 0.00230 -0.00087 0.00005
Cu4 0.00062 0.00126 0.00063
Cu5 0.00103 0.00038 -0.00021
Cu6 0.00105 0.00157 0.00051
Cu7 -0.00022 -0.00005 -0.00130
Cu8 0.00129 0.00075 -0.00062
Cu9 -0.00055 0.00021 0.00016
Br1 -0.00004 -0.00292 0.00209
Br2 0.00177 -0.00372 0.00360
Br3 -0.00014 -0.00187 -0.00013
Br4 0.00051 0.00006 0.00022
Br5 0.00208 -0.00120 -0.00174
Br6 0.00012 0.00047 0.00028
Br7 -0.00004 0.00033 -0.00059
Br8 0.00059 0.00003 0.00040
Br9 0.00014 0.00040 -0.00069
Br10 0.00075 -0.00086 -0.00101
Br11 -0.00081 -0.00031 0.00046
Br12 0.00040 -0.00004 0.00002
Br13 0.00039 0.00059 -0.00023
Br14 -0.00038 -0.00011 0.00065
Br15 0.00029 0.00042 0.00024
Br16 -0.00052 -0.00022 0.00060
Br17 -0.00087 -0.00045 -0.00066
Br18 -0.00133 -0.00116 0.00037
Br19 0.00103 0.00026 -0.00017
Br20 -0.00026 -0.00138 0.00008
Br21 -0.00130 0.00020 -0.00019
Br22 -0.00144 -0.00015 0.00057
Br23 0.00049 0.00009 0.00029
Br24 0.00015 0.00000 0.00007
Br25 0.00002 0.00051 0.00002
Br26 -0.00060 -0.00022 -0.00084
Br27 0.01531 0.00512 -0.00519
Br28 -0.00038 0.00081 -0.00121
Br29 0.00055 0.00030 0.00013
Br30 0.00018 -0.00012 0.00001
Br31 0.00059 -0.00089 -0.00040
Br32 0.00023 -0.00015 0.00039
Br33 0.00042 -0.00006 -0.00025
Br34 -0.00164 -0.00019 -0.00053
Br35 -0.00065 0.00118 0.00041
Br36 0.01659 0.00539 -0.00124
Pd1 0.00140 -0.00183 0.00279
Pd2 -0.00097 0.00046 0.00106
Hg1 -0.00190 0.00409 0.00376
Hg2 0.00108 -0.00055 0.00060
Hg3 -0.00038 0.00022 -0.00057
Hg4 -0.00108 -0.00046 -0.00061
Hg5 -0.00064 -0.00053 -0.00016
Hg6 0.00463 -0.00280 0.00408

Na1 moved by -0.01500 0.00000 -0.00001; energy -272350.999331
Na1 0.03878 0.00066 0.00616
Na2 0.00043 0.00006 -0.00047
Na3 -0.00049 -0.00048 0.00054
Na4 0.00009 -0.00043 -0.00038
Na5 -0.00058 0.00054 -0.00058
Na6 0.00028 0.00089 0.00017
Na7 -0.00067 0.00001 0.00028
Na8 0.00028 0.00053 0.00017
Na9 0.00037 0.00027 -0.00039
Ca1 -0.00027 -0.00074 0.00009
Cu1 -0.00042 0.00007 0.00000
Cu2 -0.00087 0.00001 -0.00057
Cu3 -0.00161 0.00199 0.00038
Cu4 0.00028 0.00110 0.00046
Cu5 0.00096 0.00047 -0.00042
Cu6 0.00101 0.00125 0.00032
Cu7 0.00081 -0.00015 -0.00022
Cu8 0.00040 0.00055 -0.00192
Cu9 -0.00080 0.00032 -0.00016
Br1 0.00021 0.00233 -0.00262
Br2 -0.00015 0.00403 -0.00427
Br3 -0.00022 -0.00134 0.00006
Br4 0.00059 0.00005 -0.00006
Br5 -0.00046 0.00234 0.00174
Br6 -0.00003 -0.00004 0.00019
Br7 0.00046 -0.00076 -0.00004
Br8 0.00034 -0.00005 0.00040
Br9 0.00017 0.00002 -0.00057
Br10 -0.00182 0.00096 0.00086
Br11 -0.00077 -0.00028 0.00060
Br12 0.00049 -0.00001 -0.00011
Br13 0.00026 0.00074 0.00002
Br14 -0.00009 -0.00018 0.00077
Br15 0.00021 0.00041 0.00044
Br16 -0.00087 -0.00071 0.00035
Br17 0.00031 -0.00071 0.00017
Br18 -0.00178 -0.00108 0.00106
Br19 0.00091 0.00024 0.00003
Br20 -0.00010 -0.00134 0.00029
Br21 -0.00036 0.00029 -0.00022
Br22 -0.00151 -0.00020 0.00053
Br23 -0.00001 -0.00017 -0.00014
Br24 0.00018 0.00022 0.00042
Br25 0.00019 0.00038 0.00016
Br26 -0.00004 0.00084 0.00013
Br27 -0.01392 -0.00577 0.00323
Br28 0.00002 0.00011 -0.00151
Br29 0.00045 0.00030 0.00022
Br30 0.00041 0.00015 0.00011
Br31 0.00018 -0.00019 -0.00049
Br32 0.00000 0.00036 0.00044
Br33 0.00021 0.00027 0.00024
Br34 0.00051 -0.00036 0.00047
Br35 0.00037 0.00039 0.00002
Br36 -0.01695 -0.00749 0.00165
Pd1 -0.00225 0.00179 -0.00279
Pd2 0.00092 -0.00126 -0.00065
Hg1 0.00112 -0.00268 -0.00202
Hg2 0.00031 -0.00004 0.00048
Hg3 -0.00064 0.00032 -0.00025
Hg4 -0.00016 -0.00051 0.00009
Hg5 -0.00085 -0.00043 -0.00012
Hg6 -0.00382 0.00215 -0.00280

Na1 moved by -0.00517 0.01408 0.00000; energy -272350.999414
Na1 0.01266 -0.02484 0.00715
Na2 0.00011 0.00054 0.00008
Na3 0.00002 0.00006 0.00030
Na4 -0.00002 -0.00138 -0.00027
Na5 -0.00072 0.00081 -0.00075
Na6 -0.00071 0.00204 -0.00016
Na7 -0.00059 0.00000 0.00034
Na8 0.00047 0.00059 0.00012
Na9 0.00041 0.00022 -0.00015
Ca1 -0.00010 -0.00044 0.00044
Cu1 -0.00131 0.00088 -0.00007
Cu2 -0.00067 0.00005 -0.00054
Cu3 0.00019 0.00037 0.00012
Cu4 0.00021 0.00100 0.00059
Cu5 0.00091 0.00062 -0.00030
Cu6 0.00122 0.00133 0.00061
Cu7 0.00170 0.00003 0.00067
Cu8 -0.00019 -0.00010 -0.00289
Cu9 -0.00078 0.00068 0.00007
Br1 0.00024 0.00776 -0.00611
Br2 -0.00156 0.00876 -0.00957
Br3 -0.00020 -0.00109 0.00003
Br4 0.00056 0.00005 0.00016
Br5 -0.00299 0.00428 0.00520
Br6 0.00019 -0.00035 0.00014
Br7 0.00040 -0.00021 -0.00053
Br8 0.00034 -0.00006 0.00054
Br9 0.00029 -0.00039 -0.00059
Br10 -0.00321 0.00350 0.00336
Br11 -0.00076 -0.00051 0.00034
Br12 0.00060 0.00003 -0.00040
Br13 0.00014 0.00044 -0.00003
Br14 -0.00017 -0.00024 0.00073
Br15 0.00044 0.00036 0.00006
Br16 -0.00103 -0.00092 0.00006
Br17 0.00028 -0.00061 -0.00021
Br18 -0.00188 -0.00122 0.00136
Br19 0.00086 0.00024 0.00002
Br20 0.00028 -0.00146 0.00055
Br21 -0.00074 0.00007 -0.00023
Br22 -0.00138 -0.00010 0.00003
Br23 0.00021 -0.00007 0.00010
Br24 -0.00004 0.00097 0.00029
Br25 0.00019 0.00042 0.00005
Br26 -0.00027 0.00040 -0.00032
Br27 0.00018 0.00084 -0.00104
Br28 0.00001 0.00025 -0.00130
Br29 0.00051 0.00041 -0.00025
Br30 0.00026 -0.00010 0.00008
Br31 0.00014 -0.00105 -0.00026
Br32 -0.00007 -0.00012 -0.00012
Br33 0.00021 0.00018 0.00033
Br34 -0.00091 -0.00033 0.00002
Br35 0.00045 0.00066 -0.00010
Br36 -0.00184 -0.00180 0.00061
Pd1 -0.00307 -0.00087 -0.00019
Pd2 0.00212 -0.00022 0.00030
Hg1 0.00279 0.00172 0.00091
Hg2 0.00039 0.00058 0.00054
Hg3 -0.00052 0.00045 -0.00061
Hg4 -0.00038 -0.00064 -0.00040
Hg5 -0.00084 -0.00037 0.00038
Hg6 -0.00304 -0.00207 0.00071

Na1 moved by 0.00517 -0.01408 0.00000; energy -272350.999408
Na1 -0.01304 0.02520 -0.00650
Na2 0.00090 -0.00074 -0.00108
Na3 -0.00069 -0.00047 0.00051
Na4 -0.00095 0.00130 -0.00032
Na5 -0.00056 -0.00057 0.00023
Na6 0.00114 -0.00238 -0.00003
Na7 -0.00038 -0.00001 0.00034
Na8 0.00085 0.00034 0.00042
Na9 0.00062 0.00018 -0.00033
Ca1 -0.00097 -0.00036 0.00039
Cu1 0.00054 -0.00135 -0.00027
Cu2 -0.00009 -0.00012 -0.00089
Cu3 0.00051 0.00073 0.00031
Cu4 0.00070 0.00137 0.00051
Cu5 0.00108 0.00023 -0.00033
Cu6 0.00085 0.00149 0.00022
Cu7 -0.00111 -0.00023 -0.00218
Cu8 0.00188 0.00140 0.00037
Cu9 -0.00057 -0.00014 -0.00007
Br1 0.00009 -0.00860 0.00593
Br2 0.00299 -0.00821 0.00847
Br3 -0.00016 -0.00212 -0.00011
Br4 0.00055 0.00006 0.00000
Br5 0.00450 -0.00294 -0.00490
Br6 -0.00009 0.00079 0.00032
Br7 0.00002 -0.00021 -0.00010
Br8 0.00060 0.00004 0.00026
Br9 0.00002 0.00081 -0.00068
Br10 0.00221 -0.00360 -0.00378
Br11 -0.00081 -0.00008 0.00071
Br12 0.00028 -0.00007 0.00031
Br13 0.00051 0.00090 -0.00018
Br14 -0.00030 -0.00005 0.00069
Br15 0.00006 0.00047 0.00062
Br16 -0.00035 -0.00001 0.00089
Br17 -0.00083 -0.00055 -0.00029
Br18 -0.00123 -0.00101 0.00006
Br19 0.00108 0.00026 -0.00016
Br20 -0.00064 -0.00126 -0.00019
Br21 -0.00093 0.00043 -0.00018
Br22 -0.00157 -0.00025 0.00108
Br23 0.00027 -0.00001 0.00005
Br24 0.00036 -0.00075 0.00021
Br25 0.00002 0.00048 0.00013
Br26 -0.00037 0.00023 -0.00039
Br27 0.00016 -0.00196 -0.00081
Br28 -0.00037 0.00068 -0.00141
Br29 0.00049 0.00018 0.00060
Br30 0.00032 0.00012 0.00004
Br31 0.00063 -0.00004 -0.00063
Br32 0.00030 0.00033 0.00096
Br33 0.00042 0.00004 -0.00035
Br34 -0.00023 -0.00022 -0.00007
Br35 -0.00074 0.00091 0.00052
Br36 0.00273 -0.00001 -0.00018
Pd1 0.00222 0.00079 0.00023
Pd2 -0.00218 -0.00058 0.00010
Hg1 -0.00354 -0.00033 0.00081
Hg2 0.00100 -0.00118 0.00053
Hg3 -0.00051 0.00009 -0.00021
Hg4 -0.00086 -0.00034 -0.00012
Hg5 -0.00064 -0.00059 -0.00067
Hg6 0.00383 0.00146 0.00054

Na1 moved by -0.00391 -0.00589 0.01323; energy -272350.999406
Na1 0.00502 0.01531 -0.02440
Na2 0.00032 0.00017 0.00000
Na3 -0.00040 -0.00026 0.00031
Na4 -0.00056 0.00030 0.00167
Na5 -0.00065 -0.00056 0.00052
Na6 0.00038 -0.00072 -0.00132
Na7 -0.00060 -0.00006 0.00035
Na8 0.00067 0.00032 0.00051
Na9 0.00058 0.00029 -0.00028
Ca1 -0.00042 -0.00047 0.00052
Cu1 -0.00139 0.00036 -0.00035
Cu2 -0.00033 0.00001 -0.00089
Cu3 -0.00021 0.00107 0.00030
Cu4 0.00060 0.00130 0.00089
Cu5 0.00096 0.00034 -0.00016
Cu6 0.00116 0.00159 0.00059
Cu7 0.00060 0.00009 0.00002
Cu8 0.00168 0.00114 0.00038
Cu9 -0.00049 0.00021 -0.00032
Br1 0.00068 -0.00940 0.00742
Br2 0.00313 -0.00930 0.00963
Br3 -0.00019 -0.00184 0.00002
Br4 0.00082 0.00017 -0.00063
Br5 -0.00066 0.00339 0.00312
Br6 -0.00021 0.00015 0.00035
Br7 0.00006 -0.00060 0.00014
Br8 0.00058 0.00006 -0.00004
Br9 0.00006 0.00009 -0.00058
Br10 -0.00200 0.00168 0.00264
Br11 -0.00083 -0.00043 0.00025
Br12 0.00053 -0.00003 -0.00025
Br13 0.00009 0.00062 0.00001
Br14 -0.00009 -0.00016 0.00058
Br15 0.00038 0.00040 0.00020
Br16 -0.00091 -0.00082 0.00019
Br17 -0.00071 -0.00073 -0.00012
Br18 -0.00135 -0.00075 0.00009
Br19 0.00110 0.00030 -0.00022
Br20 -0.00071 -0.00117 -0.00028
Br21 -0.00066 0.00037 -0.00014
Br22 -0.00146 -0.00028 0.00033
Br23 0.00003 -0.00009 -0.00060
Br24 -0.00024 -0.00031 -0.00008
Br25 0.00014 0.00039 -0.00012
Br26 -0.00015 0.00051 -0.00006
Br27 -0.00714 -0.00389 0.00196
Br28 -0.00011 0.00037 -0.00110
Br29 0.00050 0.00026 -0.00014
Br30 0.00033 0.00011 0.00018
Br31 0.00029 -0.00053 0.00003
Br32 0.00020 0.00032 0.00077
Br33 0.00036 0.00027 -0.00055
Br34 0.00021 -0.00019 0.00024
Br35 -0.00056 0.00084 0.00083
Br36 -0.00510 -0.00303 0.00017
Pd1 0.00239 0.00214 -0.00128
Pd2 0.00116 -0.00033 -0.00025
Hg1 0.00112 0.00006 -0.00126
Hg2 0.00100 -0.00041 0.00028
Hg3 -0.00083 -0.00005 0.00045
Hg4 -0.00042 -0.00043 0.00087
Hg5 -0.00087 -0.00041 0.00026
Hg6 0.00312 0.00225 -0.00165

Na1 moved by 0.00391 0.00589 -0.01323; energy -272350.999396
Na1 -0.00547 -0.01516 0.02521
Na2 0.00069 -0.00037 -0.00099
Na3 -0.00028 -0.00015 0.00050
Na4 -0.00042 -0.00039 -0.00229
Na5 -0.00063 0.00080 -0.00104
Na6 0.00003 0.00042 0.00113
Na7 -0.00037 0.00005 0.00033
Na8 0.00065 0.00062 0.00003
Na9 0.00045 0.00011 -0.00021
Ca1 -0.00065 -0.00034 0.00031
Cu1 0.00061 -0.00082 0.00001
Cu2 -0.00043 -0.00009 -0.00053
Cu3 0.00092 0.00004 0.00014
Cu4 0.00031 0.00106 0.00021
Cu5 0.00103 0.00051 -0.00047
Cu6 0.00090 0.00123 0.00025
Cu7 -0.00002 -0.00029 -0.00154
Cu8 0.00002 0.00016 -0.00290
Cu9 -0.00086 0.00032 0.00032
Br1 -0.00024 0.00843 -0.00758
Br2 -0.00185 0.01008 -0.01079
Br3 -0.00017 -0.00136 -0.00010
Br4 0.00028 -0.00006 0.00080
Br5 0.00224 -0.00215 -0.00307
Br6 0.00031 0.00028 0.00012
Br7 0.00035 0.00017 -0.00078
Br8 0.00035 -0.00008 0.00084
Br9 0.00024 0.00033 -0.00069
Br10 0.00095 -0.00166 -0.00284
Br11 -0.00074 -0.00016 0.00081
Br12 0.00036 -0.00002 0.00016
Br13 0.00057 0.00071 -0.00022
Br14 -0.00038 -0.00013 0.00084
Br15 0.00011 0.00043 0.00048
Br16 -0.00047 -0.00010 0.00076
Br17 0.00015 -0.00043 -0.00038
Br18 -0.00177 -0.00148 0.00134
Br19 0.00084 0.00019 0.00008
Br20 0.00035 -0.00154 0.00064
Br21 -0.00101 0.00013 -0.00027
Br22 -0.00148 -0.00007 0.00078
Br23 0.00044 0.00001 0.00073
Br24 0.00056 0.00052 0.00058
Br25 0.00007 0.00050 0.00029
Br26 -0.00049 0.00011 -0.00066
Br27 0.00774 0.00286 -0.00377
Br28 -0.00025 0.00056 -0.00162
Br29 0.00049 0.00034 0.00049
Br30 0.00026 -0.00008 -0.00006
Br31 0.00048 -0.00055 -0.00092
Br32 0.00003 -0.00011 0.00006
Br33 0.00027 -0.00006 0.00053
Br34 -0.00134 -0.00036 -0.00029
Br35 0.00028 0.00073 -0.00040
Br36 0.00587 0.00124 0.00021
Pd1 -0.00323 -0.00222 0.00132
Pd2 -0.00121 -0.00046 0.00064
Hg1 -0.00189 0.00132 0.00299
Hg2 0.00039 -0.00018 0.00080
Hg3 -0.00019 0.00059 -0.00127
Hg4 -0.00081 -0.00054 -0.00137
Hg5 -0.00062 -0.00055 -0.00055
Hg6 -0.00233 -0.00287 0.00289

Na2 moved by 0.01500 0.00000 0.00001; energy -272350.999475
Na1 -0.00012 -0.00024 -0.00005
Na2 -0.01993 0.00002 -0.00019
Na3 -0.00014 -0.00019 0.00029
Na4 -0.00063 -0.00110 -0.00014
Na5 -0.00066 -0.00096 -0.00003
Na6 -0.00036 0.00018 -0.00015
Na7 -0.00035 -0.00033 0.00005
Na8 0.00074 0.00098 0.00036
Na9 -0.00014 0.00060 -0.00033
Ca1 -0.00016 -0.00079 0.00069
Cu1 -0.00045 -0.00029 -0.00033
Cu2 0.00121 0.00055 0.00156
Cu3 0.00053 0.00048 0.00025
Cu4 -0.00160 0.00164 0.00212
Cu5 0.00119 0.00040 -0.00038
Cu6 0.00267 0.00049 0.00038
Cu7 0.00047 -0.00015 -0.00075
Cu8 0.00072 0.00078 -0.00133
Cu9 -0.00057 0.00016 0.00007
Br1 0.00028 -0.00030 -0.00016
Br2 0.00063 0.00036 -0.00031
Br3 -0.00034 -0.00161 0.00039
Br4 0.00068 -0.00004 0.00030
Br5 0.00068 0.00056 0.00002
Br6 0.00245 -0.00131 0.00211
Br7 0.00034 -0.00022 -0.00018
Br8 0.00012 0.00022 0.00066
Br9 0.00013 0.00025 -0.00061
Br10 0.00007 -0.00229 -0.00227
Br11 0.00819 0.00454 0.00198
Br12 0.00558 0.00181 0.00249
Br13 -0.00032 0.00059 -0.00004
Br14 -0.00038 -0.00099 0.00095
Br15 0.00014 0.00040 0.00020
Br16 -0.00079 -0.00044 0.00044
Br17 -0.00070 -0.00080 -0.00045
Br18 -0.00196 -0.00139 0.00061
Br19 0.00107 0.00035 -0.00023
Br20 0.00013 -0.00110 0.00029
Br21 -0.00129 -0.00016 0.00017
Br22 -0.00254 0.00022 0.00079
Br23 0.00013 0.00000 0.00008
Br24 0.00005 0.00013 -0.00002
Br25 0.00254 -0.00149 -0.00197
Br26 -0.00038 0.00033 -0.00041
Br27 0.00029 -0.00052 -0.00087
Br28 -0.00005 0.00063 -0.00132
Br29 0.00107 -0.00082 0.00119
Br30 0.00017 0.00009 0.00003
Br31 0.00033 -0.00051 -0.00045
Br32 0.00023 -0.00003 0.00044
Br33 0.00026 0.00045 0.00001
Br34 -0.00051 -0.00032 0.00009
Br35 0.00003 0.00067 -0.00035
Br36 0.00027 -0.00075 0.00035
Pd1 -0.00014 -0.00018 -0.00022
Pd2 0.00112 -0.00027 -0.00066
Hg1 -0.00016 0.00059 0.00093
Hg2 -0.00076 0.00110 -0.00163
Hg3 -0.00091 0.00039 -0.00072
Hg4 -0.00012 -0.00068 -0.00065
Hg5 0.00202 0.00028 -0.00399
Hg6 -0.00005 0.00005 0.00088

Na2 moved by -0.01500 0.00000 -0.00001; energy -272350.999459
Na1 -0.00027 0.00055 0.00068
Na2 0.02094 -0.00002 -0.00087
Na3 -0.00053 -0.00022 0.00052
Na4 -0.00034 0.00101 -0.00046
Na5 -0.00062 0.00120 -0.00050
Na6 0.00077 -0.00048 -0.00005
Na7 -0.00061 0.00032 0.00064
Na8 0.00058 -0.00004 0.00019
Na9 0.00116 -0.00020 -0.00014
Ca1 -0.00090 -0.00002 0.00015
Cu1 -0.00033 -0.00017 -0.00001
Cu2 -0.00197 -0.00063 -0.00298
Cu3 0.00016 0.00063 0.00018
Cu4 0.00252 0.00072 -0.00103
Cu5 0.00080 0.00045 -0.00025
Cu6 -0.00061 0.00233 0.00046
Cu7 0.00012 -0.00005 -0.00076
Cu8 0.00097 0.00052 -0.00119
Cu9 -0.00077 0.00038 -0.00007
Br1 -0.00010 -0.00027 -0.00039
Br2 0.00095 -0.00007 -0.00033
Br3 -0.00002 -0.00160 -0.00047
Br4 0.00043 0.00015 -0.00013
Br5 0.00090 0.00059 0.00000
Br6 -0.00239 0.00175 -0.00166
Br7 0.00009 -0.00021 -0.00046
Br8 0.00081 -0.00023 0.00014
Br9 0.00017 0.00017 -0.00066
Br10 -0.00111 0.00242 0.00215
Br11 -0.01028 -0.00552 -0.00101
Br12 -0.00421 -0.00166 -0.00243
Br13 0.00097 0.00074 -0.00018
Br14 -0.00009 0.00069 0.00048
Br15 0.00036 0.00044 0.00047
Br16 -0.00059 -0.00049 0.00050
Br17 0.00014 -0.00036 -0.00005
Br18 -0.00115 -0.00084 0.00082
Br19 0.00088 0.00015 0.00009
Br20 -0.00049 -0.00162 0.00007
Br21 -0.00037 0.00066 -0.00058
Br22 -0.00041 -0.00057 0.00032
Br23 0.00035 -0.00008 0.00007
Br24 0.00028 0.00008 0.00052
Br25 -0.00235 0.00235 0.00212
Br26 -0.00027 0.00030 -0.00031
Br27 0.00014 -0.00056 -0.00101
Br28 -0.00030 0.00030 -0.00140
Br29 -0.00005 0.00138 -0.00081
Br30 0.00041 -0.00006 0.00009
Br31 0.00045 -0.00057 -0.00044
Br32 0.00000 0.00025 0.00039
Br33 0.00037 -0.00023 -0.00003
Br34 -0.00062 -0.00023 -0.00014
Br35 -0.00031 0.00090 0.00077
Br36 0.00054 -0.00106 0.00008
Pd1 -0.00070 0.00012 0.00025
Pd2 -0.00116 -0.00052 0.00107
Hg1 -0.00060 0.00081 0.00080
Hg2 0.00218 -0.00169 0.00271
Hg3 -0.00013 0.00015 -0.00010
Hg4 -0.00112 -0.00030 0.00012
Hg5 -0.00348 -0.00123 0.00367
Hg6 0.00083 -0.00068 0.00037

Na2 moved by -0.00517 0.01408 0.00000; energy -272350.999402
Na1 -0.00037 0.00088 0.00094
Na2 0.00759 -0.02791 -0.00005
Na3 -0.00038 -0.00037 0.00035
Na4 -0.00148 0.00264 -0.00009
Na5 -0.00170 0.00264 -0.00041
Na6 0.00072 -0.00150 -0.00019
Na7 -0.00075 0.00089 0.00103
Na8 0.00100 0.00072 0.00032
Na9 0.00113 -0.00161 -0.00032
Ca1 -0.00172 0.00135 -0.00126
Cu1 -0.00045 -0.00024 -0.00037
Cu2 -0.00042 -0.00009 -0.00083
Cu3 0.00017 0.00081 0.00041
Cu4 0.00238 0.00193 0.00108
Cu5 0.00089 0.00079 -0.00042
Cu6 0.00124 0.00044 0.00036
Cu7 0.00035 -0.00035 -0.00083
Cu8 0.00110 0.00056 -0.00107
Cu9 -0.00078 0.00015 -0.00004
Br1 -0.00016 -0.00032 -0.00063
Br2 0.00098 -0.00035 -0.00035
Br3 -0.00003 -0.00157 -0.00045
Br4 0.00003 -0.00047 0.00019
Br5 0.00071 0.00059 0.00003
Br6 -0.00415 0.00506 -0.00446
Br7 0.00016 -0.00088 -0.00036
Br8 0.00099 -0.00015 0.00027
Br9 0.00024 0.00019 -0.00046
Br10 -0.00165 0.00595 0.00536
Br11 0.00083 0.00209 0.00079
Br12 0.00042 -0.00016 0.00014
Br13 0.00043 0.00102 -0.00009
Br14 -0.00037 -0.00003 0.00070
Br15 0.00015 0.00063 0.00045
Br16 -0.00027 -0.00039 0.00065
Br17 -0.00029 -0.00048 -0.00030
Br18 -0.00164 -0.00154 0.00071
Br19 0.00067 -0.00015 0.00028
Br20 -0.00049 -0.00182 -0.00008
Br21 -0.00071 0.00033 -0.00008
Br22 -0.00170 0.00011 0.00045
Br23 0.00051 -0.00015 -0.00011
Br24 -0.00009 0.00047 0.00004
Br25 -0.00344 0.00549 0.00443
Br26 0.00004 0.00046 0.00023
Br27 0.00011 -0.00067 -0.00118
Br28 -0.00023 -0.00009 -0.00070
Br29 -0.00082 0.00616 -0.00503
Br30 0.00050 -0.00022 0.00026
Br31 0.00053 -0.00061 -0.00023
Br32 -0.00026 0.00067 0.00074
Br33 0.00069 -0.00108 -0.00011
Br34 -0.00072 -0.00027 -0.00045
Br35 -0.00014 0.00078 0.00017
Br36 0.00073 -0.00124 0.00016
Pd1 -0.00053 0.00028 -0.00012
Pd2 -0.00195 -0.00111 0.00029
Hg1 -0.00076 0.00078 0.00077
Hg2 0.00383 0.00106 -0.00054
Hg3 0.00053 0.00155 -0.00075
Hg4 -0.00141 -0.00023 0.00004
Hg5 -0.00063 -0.00116 -0.00024
Hg6 0.00087 -0.00026 0.00094

Na2 moved by 0.00517 -0.01408 0.00000; energy -272350.999411
Na1 -0.00002 -0.00057 -0.00031
Na2 -0.00654 0.02766 -0.00087
Na3 -0.00029 -0.00003 0.00046
Na4 0.00049 -0.00269 -0.00051
Na5 0.00044 -0.00244 -0.00011
Na6 -0.00030 0.00120 0.00000
Na7 -0.00022 -0.00090 -0.00035
Na8 0.00032 0.00021 0.00022
Na9 -0.00010 0.00201 -0.00016
Ca1 0.00065 -0.00215 0.00209
Cu1 -0.00032 -0.00023 0.00003
Cu2 -0.00034 0.00000 -0.00061
Cu3 0.00052 0.00031 0.00003
Cu4 -0.00148 0.00043 0.00002
Cu5 0.00110 0.00006 -0.00021
Cu6 0.00083 0.00237 0.00047
Cu7 0.00023 0.00015 -0.00069
Cu8 0.00059 0.00075 -0.00146
Cu9 -0.00057 0.00038 0.00004
Br1 0.00034 -0.00025 0.00008
Br2 0.00060 0.00064 -0.00029
Br3 -0.00032 -0.00164 0.00037
Br4 0.00107 0.00058 -0.00002
Br5 0.00087 0.00055 -0.00001
Br6 0.00431 -0.00485 0.00523
Br7 0.00026 0.00045 -0.00028
Br8 -0.00006 0.00013 0.00053
Br9 0.00006 0.00022 -0.00081
Br10 0.00048 -0.00564 -0.00520
Br11 -0.00239 -0.00266 0.00027
Br12 0.00043 0.00011 -0.00024
Br13 0.00023 0.00032 -0.00012
Br14 -0.00010 -0.00026 0.00072
Br15 0.00034 0.00020 0.00023
Br16 -0.00112 -0.00053 0.00030
Br17 -0.00026 -0.00068 -0.00019
Br18 -0.00148 -0.00070 0.00072
Br19 0.00127 0.00065 -0.00042
Br20 0.00013 -0.00090 0.00044
Br21 -0.00097 0.00017 -0.00033
Br22 -0.00124 -0.00046 0.00065
Br23 -0.00004 0.00006 0.00026
Br24 0.00042 -0.00025 0.00046
Br25 0.00377 -0.00485 -0.00459
Br26 -0.00068 0.00016 -0.00095
Br27 0.00032 -0.00041 -0.00070
Br28 -0.00013 0.00102 -0.00202
Br29 0.00177 -0.00527 0.00501
Br30 0.00009 0.00025 -0.00013
Br31 0.00024 -0.00047 -0.00066
Br32 0.00049 -0.00046 0.00009
Br33 -0.00006 0.00129 0.00010
Br34 -0.00041 -0.00028 0.00040
Br35 -0.00014 0.00079 0.00026
Br36 0.00008 -0.00057 0.00027
Pd1 -0.00030 -0.00034 0.00015
Pd2 0.00189 0.00031 0.00011
Hg1 0.00000 0.00062 0.00096
Hg2 -0.00244 -0.00164 0.00161
Hg3 -0.00154 -0.00100 -0.00007
Hg4 0.00018 -0.00074 -0.00056
Hg5 -0.00086 0.00020 -0.00003
Hg6 -0.00009 -0.00037 0.00030

Na2 moved by -0.00391 -0.00589 0.01323; energy -272350.999390
Na1 -0.00018 0.00055 0.00093
Na2 0.00615 0.01196 -0.02704
Na3 -0.00054 -0.00032 0.00074
Na4 0.00031 -0.00068 -0.00212
Na5 0.00002 -0.00050 -0.00193
Na6 0.00041 0.00038 0.00196
Na7 -0.00051 0.00025 0.00101
Na8 0.00031 0.00016 0.00001
Na9 0.00045 0.00089 0.00242
Ca1 0.00079 -0.00214 0.00297
Cu1 -0.00036 -0.00026 0.00045
Cu2 -0.00089 -0.00031 -0.00157
Cu3 0.00004 0.00040 0.00025
Cu4 0.00222 0.00155 -0.00013
Cu5 0.00121 0.00044 -0.00011
Cu6 0.00053 0.00199 0.00026
Cu7 0.00050 0.00003 -0.00068
Cu8 0.00107 0.00082 -0.00110
Cu9 -0.00056 0.00032 0.00025
Br1 -0.00009 -0.00042 -0.00065
Br2 0.00091 0.00019 -0.00020
Br3 -0.00038 -0.00184 0.00019
Br4 0.00089 0.00050 0.00050
Br5 0.00081 0.00051 -0.00021
Br6 0.00456 -0.00499 0.00750
Br7 0.00021 0.00041 0.00006
Br8 0.00052 0.00000 0.00077
Br9 0.00000 0.00023 -0.00110
Br10 -0.00120 0.00350 0.00412
Br11 -0.00433 -0.00267 0.00084
Br12 0.00003 -0.00008 0.00032
Br13 0.00065 0.00085 -0.00013
Br14 -0.00010 -0.00007 0.00078
Br15 0.00071 0.00046 0.00015
Br16 -0.00132 -0.00052 0.00035
Br17 -0.00014 -0.00053 -0.00018
Br18 -0.00127 -0.00077 0.00076
Br19 0.00133 0.00064 -0.00060
Br20 -0.00053 -0.00173 -0.00003
Br21 -0.00104 0.00028 -0.00027
Br22 -0.00100 -0.00036 0.00067
Br23 0.00042 -0.00001 -0.00003
Br24 -0.00007 -0.00028 0.00027
Br25 -0.00202 0.00233 0.00401
Br26 -0.00073 0.00020 -0.00118
Br27 0.00014 -0.00067 -0.00112
Br28 -0.00017 0.00112 -0.00247
Br29 0.00166 -0.00551 0.00695
Br30 0.00004 0.00020 -0.00052
Br31 0.00025 -0.00041 -0.00081
Br32 0.00058 -0.00031 0.00026
Br33 0.00018 0.00068 0.00015
Br34 -0.00052 -0.00029 -0.00030
Br35 -0.00046 0.00065 0.00027
Br36 0.00061 -0.00106 0.00013
Pd1 -0.00064 -0.00016 0.00012
Pd2 -0.00142 -0.00054 0.00017
Hg1 -0.00002 0.00067 0.00144
Hg2 -0.00293 -0.00316 0.00191
Hg3 -0.00165 -0.00116 -0.00031
Hg4 -0.00117 -0.00060 -0.00047
Hg5 -0.00272 -0.00065 0.00029
Hg6 0.00048 -0.00011 0.00101

Na2 moved by 0.00391 0.00589 -0.01323; energy -272350.999406
Na1 -0.00021 -0.00024 -0.00030
Na2 -0.00508 -0.01226 0.02611
Na3 -0.00013 -0.00008 0.00007
Na4 -0.00129 0.00059 0.00153
Na5 -0.00129 0.00074 0.00140
Na6 0.00001 -0.00067 -0.00213
Na7 -0.00046 -0.00026 -0.00033
Na8 0.00100 0.00078 0.00053
Na9 0.00058 -0.00050 -0.00294
Ca1 -0.00185 0.00135 -0.00214
Cu1 -0.00042 -0.00021 -0.00079
Cu2 0.00012 0.00023 0.00014
Cu3 0.00066 0.00072 0.00019
Cu4 -0.00131 0.00081 0.00124
Cu5 0.00078 0.00041 -0.00052
Cu6 0.00154 0.00082 0.00057
Cu7 0.00008 -0.00023 -0.00083
Cu8 0.00062 0.00049 -0.00142
Cu9 -0.00079 0.00022 -0.00025
Br1 0.00027 -0.00016 0.00010
Br2 0.00067 0.00010 -0.00044
Br3 0.00002 -0.00136 -0.00027
Br4 0.00022 -0.00039 -0.00035
Br5 0.00077 0.00064 0.00023
Br6 -0.00430 0.00500 -0.00659
Br7 0.00022 -0.00083 -0.00069
Br8 0.00042 -0.00003 0.00003
Br9 0.00031 0.00019 -0.00017
Br10 0.00011 -0.00328 -0.00421
Br11 0.00273 0.00207 0.00018
Br12 0.00083 0.00003 -0.00041
Br13 0.00000 0.00048 -0.00008
Br14 -0.00037 -0.00023 0.00064
Br15 -0.00022 0.00037 0.00053
Br16 -0.00006 -0.00041 0.00060
Br17 -0.00042 -0.00063 -0.00032
Br18 -0.00185 -0.00146 0.00067
Br19 0.00061 -0.00014 0.00046
Br20 0.00017 -0.00099 0.00039
Br21 -0.00064 0.00021 -0.00013
Br22 -0.00195 0.00002 0.00043
Br23 0.00006 -0.00007 0.00018
Br24 0.00040 0.00051 0.00023
Br25 0.00226 -0.00154 -0.00390
Br26 0.00009 0.00043 0.00047
Br27 0.00030 -0.00041 -0.00075
Br28 -0.00019 -0.00019 -0.00025
Br29 -0.00081 0.00663 -0.00709
Br30 0.00055 -0.00017 0.00064
Br31 0.00052 -0.00067 -0.00008
Br32 -0.00034 0.00052 0.00057
Br33 0.00046 -0.00047 -0.00017
Br34 -0.00061 -0.00026 0.00024
Br35 0.00017 0.00092 0.00016
Br36 0.00020 -0.00075 0.00031
Pd1 -0.00020 0.00009 -0.00009
Pd2 0.00137 -0.00025 0.00023
Hg1 -0.00074 0.00072 0.00028
Hg2 0.00430 0.00254 -0.00083
Hg3 0.00063 0.00171 -0.00050
Hg4 -0.00007 -0.00038 -0.00005
Hg5 0.00125 -0.00031 -0.00056
Hg6 0.00030 -0.00052 0.00024

Na3 moved by 0.01500 0.00000 0.00001; energy -272350.999326
Na1 -0.00005 0.00059 0.00048
Na2 0.00070 -0.00008 -0.00066
Na3 -0.03883 -0.00590 0.00526
Na4 -0.00044 0.00018 -0.00039
Na5 -0.00035 0.00007 -0.00028
Na6 0.00148 -0.00004 0.00019
Na7 -0.00037 -0.00046 -0.00005
Na8 0.00075 0.00006 -0.00021
Na9 0.00065 0.00010 -0.00025
Ca1 -0.00172 0.00056 0.00002
Cu1 0.00010 0.00001 0.00001
Cu2 -0.00039 -0.00048 -0.00030
Cu3 0.00013 0.00034 0.00029
Cu4 0.00060 0.00105 0.00033
Cu5 0.00103 0.00039 -0.00060
Cu6 0.00062 0.00156 0.00076
Cu7 0.00018 -0.00008 -0.00090
Cu8 0.00098 0.00061 -0.00120
Cu9 0.00149 -0.00118 -0.00168
Br1 -0.00031 -0.00045 -0.00035
Br2 0.00060 0.00008 -0.00032
Br3 0.00007 -0.00206 0.00035
Br4 0.00062 0.00010 0.00017
Br5 0.00034 0.00004 0.00047
Br6 -0.00061 0.00031 0.00052
Br7 0.00002 0.00000 -0.00022
Br8 0.00059 0.00002 0.00035
Br9 -0.00034 0.00028 -0.00045
Br10 -0.00006 0.00001 0.00015
Br11 -0.00082 -0.00036 0.00088
Br12 0.00048 -0.00001 -0.00003
Br13 0.00065 -0.00074 0.00133
Br14 -0.00032 -0.00008 0.00075
Br15 0.00019 0.00041 0.00031
Br16 -0.00065 -0.00062 0.00068
Br17 -0.00038 -0.00044 -0.00029
Br18 -0.00146 -0.00126 0.00080
Br19 0.00111 0.00025 -0.00026
Br20 -0.00032 -0.00124 0.00022
Br21 -0.00012 -0.00290 -0.00300
Br22 -0.00143 -0.00013 0.00058
Br23 0.00030 -0.00002 0.00013
Br24 0.00024 0.00017 0.00022
Br25 -0.00005 0.00051 0.00020
Br26 0.00164 -0.00127 0.00189
Br27 0.00047 -0.00107 -0.00087
Br28 -0.00041 0.00079 -0.00185
Br29 0.00054 0.00021 0.00028
Br30 0.00262 -0.00262 -0.00250
Br31 0.01613 0.00414 0.00338
Br32 0.01577 0.00779 0.00203
Br33 0.00041 0.00000 0.00030
Br34 -0.00034 -0.00002 0.00009
Br35 -0.00025 0.00111 0.00040
Br36 0.00054 -0.00102 0.00024
Pd1 -0.00022 0.00002 -0.00007
Pd2 -0.00216 0.00126 -0.00260
Hg1 -0.00209 0.00457 -0.00299
Hg2 0.00390 -0.00193 -0.00135
Hg3 -0.00037 0.00035 -0.00015
Hg4 -0.00092 -0.00048 -0.00004
Hg5 -0.00075 -0.00056 -0.00013
Hg6 0.00061 -0.00044 -0.00011

Na3 moved by -0.01500 0.00000 -0.00001; energy -272350.999336
Na1 -0.00035 -0.00028 0.00015
Na2 0.00032 -0.00012 -0.00033
Na3 0.03833 0.00545 -0.00434
Na4 -0.00053 -0.00027 -0.00021
Na5 -0.00092 0.00017 -0.00025
Na6 -0.00107 -0.00025 -0.00038
Na7 -0.00059 0.00045 0.00073
Na8 0.00057 0.00087 0.00075
Na9 0.00038 0.00030 -0.00024
Ca1 0.00064 -0.00137 0.00079
Cu1 -0.00088 -0.00047 -0.00035
Cu2 -0.00035 0.00040 -0.00113
Cu3 0.00056 0.00078 0.00014
Cu4 0.00030 0.00131 0.00077
Cu5 0.00096 0.00046 -0.00003
Cu6 0.00144 0.00126 0.00008
Cu7 0.00041 -0.00012 -0.00061
Cu8 0.00071 0.00070 -0.00132
Cu9 -0.00289 0.00174 0.00172
Br1 0.00050 -0.00012 -0.00020
Br2 0.00098 0.00021 -0.00032
Br3 -0.00043 -0.00115 -0.00043
Br4 0.00049 0.00001 -0.00001
Br5 0.00124 0.00111 -0.00046
Br6 0.00070 0.00012 -0.00006
Br7 0.00040 -0.00043 -0.00042
Br8 0.00035 -0.00004 0.00046
Br9 0.00064 0.00014 -0.00082
Br10 -0.00098 0.00008 -0.00032
Br11 -0.00075 -0.00023 0.00017
Br12 0.00040 -0.00003 -0.00007
Br13 0.00003 0.00203 -0.00149
Br14 -0.00016 -0.00021 0.00067
Br15 0.00031 0.00042 0.00036
Br16 -0.00073 -0.00031 0.00027
Br17 -0.00018 -0.00071 -0.00021
Br18 -0.00165 -0.00097 0.00063
Br19 0.00084 0.00025 0.00012
Br20 -0.00004 -0.00148 0.00014
Br21 -0.00156 0.00335 0.00254
Br22 -0.00152 -0.00022 0.00052
Br23 0.00017 -0.00006 0.00002
Br24 0.00009 0.00005 0.00027
Br25 0.00026 0.00038 -0.00002
Br26 -0.00231 0.00190 -0.00261
Br27 -0.00004 -0.00001 -0.00101
Br28 0.00006 0.00014 -0.00087
Br29 0.00046 0.00038 0.00007
Br30 -0.00202 0.00268 0.00267
Br31 -0.01635 -0.00566 -0.00438
Br32 -0.01466 -0.00704 -0.00123
Br33 0.00023 0.00022 -0.00031
Br34 -0.00080 -0.00053 -0.00015
Br35 -0.00003 0.00046 0.00003
Br36 0.00027 -0.00080 0.00020
Pd1 -0.00061 -0.00008 0.00010
Pd2 0.00209 -0.00205 0.00299
Hg1 0.00135 -0.00319 0.00474
Hg2 -0.00250 0.00132 0.00240
Hg3 -0.00065 0.00019 -0.00066
Hg4 -0.00032 -0.00050 -0.00048
Hg5 -0.00073 -0.00040 -0.00015
Hg6 0.00017 -0.00018 0.00137

Na3 moved by -0.00517 0.01408 0.00000; energy -272350.999410
Na1 0.00001 0.00036 0.00044
Na2 0.00045 -0.00028 -0.00064
Na3 0.00758 -0.02696 0.00037
Na4 -0.00029 0.00005 -0.00039
Na5 -0.00076 0.00019 -0.00019
Na6 0.00026 -0.00029 -0.00003
Na7 -0.00058 0.00083 0.00092
Na8 0.00052 0.00122 0.00100
Na9 0.00011 0.00078 -0.00076
Ca1 0.00083 -0.00347 0.00064
Cu1 -0.00072 -0.00046 -0.00050
Cu2 -0.00134 0.00088 -0.00091
Cu3 0.00022 0.00108 0.00026
Cu4 0.00038 0.00138 0.00056
Cu5 0.00097 0.00037 -0.00024
Cu6 0.00187 0.00129 -0.00074
Cu7 0.00028 -0.00031 -0.00076
Cu8 0.00076 0.00090 -0.00120
Cu9 -0.00280 -0.00065 -0.00047
Br1 0.00010 -0.00046 -0.00041
Br2 0.00068 0.00003 -0.00037
Br3 -0.00040 -0.00212 0.00004
Br4 0.00041 -0.00004 -0.00006
Br5 0.00123 0.00076 -0.00003
Br6 -0.00030 0.00034 0.00038
Br7 0.00080 -0.00076 -0.00061
Br8 0.00046 -0.00002 0.00029
Br9 0.00022 0.00045 -0.00044
Br10 -0.00109 -0.00013 -0.00011
Br11 -0.00086 0.00031 0.00014
Br12 0.00058 -0.00003 0.00027
Br13 -0.00236 0.00694 -0.00815
Br14 -0.00023 -0.00020 0.00072
Br15 0.00046 0.00047 0.00064
Br16 -0.00073 0.00000 0.00056
Br17 -0.00016 -0.00085 -0.00025
Br18 -0.00158 -0.00108 0.00051
Br19 0.00090 0.00027 -0.00010
Br20 0.00005 -0.00160 0.00009
Br21 -0.00182 0.00891 0.00706
Br22 -0.00154 -0.00020 0.00093
Br23 0.00013 -0.00013 -0.00012
Br24 0.00006 -0.00028 0.00030
Br25 0.00016 0.00035 0.00008
Br26 -0.00391 0.00518 -0.00488
Br27 0.00014 -0.00123 -0.00085
Br28 0.00029 0.00016 -0.00066
Br29 0.00046 0.00051 0.00060
Br30 -0.00289 0.00610 0.00582
Br31 0.00031 0.00051 -0.00055
Br32 0.00218 0.00141 0.00058
Br33 0.00017 0.00018 -0.00041
Br34 -0.00053 -0.00074 -0.00005
Br35 0.00021 0.00041 0.00012
Br36 0.00054 -0.00123 0.00029
Pd1 -0.00054 0.00022 -0.00017
Pd2 0.00213 0.00037 0.00029
Hg1 0.00358 0.00208 0.00061
Hg2 -0.00315 -0.00197 0.00068
Hg3 -0.00053 0.00032 -0.00023
Hg4 -0.00051 -0.00052 0.00000
Hg5 -0.00088 -0.00040 -0.00069
Hg6 0.00003 0.00079 0.00078

Na3 moved by 0.00517 -0.01408 0.00000; energy -272350.999411
Na1 -0.00041 -0.00005 0.00020
Na2 0.00057 0.00007 -0.00035
Na3 -0.00836 0.02674 0.00063
Na4 -0.00069 -0.00014 -0.00021
Na5 -0.00052 0.00005 -0.00033
Na6 0.00014 -0.00001 -0.00016
Na7 -0.00039 -0.00084 -0.00024
Na8 0.00080 -0.00029 -0.00046
Na9 0.00092 -0.00038 0.00027
Ca1 -0.00190 0.00267 0.00018
Cu1 -0.00006 0.00000 0.00016
Cu2 0.00058 -0.00096 -0.00053
Cu3 0.00048 0.00004 0.00018
Cu4 0.00053 0.00098 0.00053
Cu5 0.00102 0.00048 -0.00039
Cu6 0.00020 0.00153 0.00157
Cu7 0.00031 0.00011 -0.00076
Cu8 0.00093 0.00041 -0.00132
Cu9 0.00144 0.00117 0.00047
Br1 0.00008 -0.00011 -0.00014
Br2 0.00090 0.00025 -0.00027
Br3 0.00004 -0.00109 -0.00012
Br4 0.00070 0.00016 0.00022
Br5 0.00035 0.00038 0.00005
Br6 0.00040 0.00009 0.00009
Br7 -0.00038 0.00034 -0.00002
Br8 0.00047 0.00000 0.00051
Br9 0.00009 -0.00004 -0.00082
Br10 0.00004 0.00022 -0.00005
Br11 -0.00072 -0.00090 0.00092
Br12 0.00031 -0.00001 -0.00036
Br13 0.00298 -0.00538 0.00758
Br14 -0.00025 -0.00009 0.00070
Br15 0.00004 0.00036 0.00003
Br16 -0.00065 -0.00092 0.00038
Br17 -0.00039 -0.00031 -0.00024
Br18 -0.00153 -0.00115 0.00092
Br19 0.00104 0.00023 -0.00004
Br20 -0.00041 -0.00111 0.00028
Br21 0.00035 -0.00878 -0.00793
Br22 -0.00140 -0.00015 0.00018
Br23 0.00035 0.00005 0.00027
Br24 0.00027 0.00049 0.00019
Br25 0.00005 0.00055 0.00010
Br26 0.00334 -0.00476 0.00447
Br27 0.00030 0.00015 -0.00102
Br28 -0.00065 0.00077 -0.00207
Br29 0.00053 0.00008 -0.00025
Br30 0.00335 -0.00590 -0.00536
Br31 0.00056 -0.00156 -0.00031
Br32 -0.00202 -0.00126 0.00025
Br33 0.00047 0.00003 0.00039
Br34 -0.00060 0.00019 0.00000
Br35 -0.00049 0.00116 0.00031
Br36 0.00027 -0.00059 0.00014
Pd1 -0.00030 -0.00028 0.00019
Pd2 -0.00217 -0.00117 0.00012
Hg1 -0.00437 -0.00067 0.00112
Hg2 0.00456 0.00139 0.00040
Hg3 -0.00049 0.00022 -0.00058
Hg4 -0.00074 -0.00046 -0.00052
Hg5 -0.00060 -0.00056 0.00040
Hg6 0.00075 -0.00142 0.00047

Na3 moved by -0.00391 -0.00589 0.01323; energy -272350.999357
Na1 -0.00047 -0.00025 0.00000
Na2 0.00036 -0.00012 -0.00010
Na3 0.01614 0.01460 -0.02910
Na4 -0.00073 -0.00033 0.00008
Na5 -0.00074 0.00021 -0.00010
Na6 -0.00061 -0.00013 -0.00047
Na7 -0.00048 0.00064 0.00101
Na8 0.00071 0.00080 0.00089
Na9 0.00103 -0.00051 0.00063
Ca1 -0.00015 0.00032 0.00485
Cu1 -0.00049 -0.00041 -0.00027
Cu2 0.00165 -0.00084 -0.00140
Cu3 0.00066 0.00046 -0.00014
Cu4 0.00033 0.00130 0.00103
Cu5 0.00075 0.00048 -0.00013
Cu6 0.00053 0.00131 0.00171
Cu7 0.00025 -0.00021 -0.00078
Cu8 0.00062 0.00047 -0.00132
Cu9 -0.00250 0.00070 -0.00025
Br1 0.00030 -0.00011 -0.00006
Br2 0.00098 0.00024 -0.00031
Br3 -0.00001 -0.00085 -0.00027
Br4 0.00047 0.00000 -0.00020
Br5 0.00045 0.00063 0.00002
Br6 0.00031 0.00005 0.00015
Br7 0.00042 -0.00040 -0.00048
Br8 0.00051 -0.00003 -0.00001
Br9 0.00040 0.00018 -0.00052
Br10 0.00013 0.00027 -0.00012
Br11 -0.00057 -0.00045 -0.00014
Br12 0.00015 -0.00001 -0.00046
Br13 0.00352 -0.00806 0.01068
Br14 -0.00025 -0.00007 0.00052
Br15 0.00005 0.00040 0.00014
Br16 -0.00014 -0.00031 0.00000
Br17 -0.00031 -0.00036 -0.00010
Br18 -0.00155 -0.00119 0.00049
Br19 0.00057 0.00017 -0.00066
Br20 0.00007 -0.00143 0.00005
Br21 -0.00162 0.00458 0.00299
Br22 -0.00143 -0.00006 -0.00003
Br23 0.00012 -0.00014 -0.00019
Br24 0.00032 0.00067 0.00002
Br25 0.00020 0.00044 -0.00021
Br26 0.00371 -0.00452 0.00536
Br27 0.00028 0.00033 -0.00059
Br28 -0.00005 0.00026 -0.00066
Br29 0.00033 0.00048 -0.00082
Br30 -0.00160 0.00342 0.00477
Br31 -0.00400 -0.00235 -0.00072
Br32 -0.00713 -0.00361 -0.00027
Br33 0.00028 -0.00024 -0.00076
Br34 -0.00067 -0.00014 0.00001
Br35 -0.00013 0.00071 0.00059
Br36 0.00029 -0.00059 0.00035
Pd1 -0.00064 -0.00025 0.00000
Pd2 -0.00244 -0.00196 0.00097
Hg1 -0.00482 -0.00322 0.00153
Hg2 -0.00196 0.00060 0.00087
Hg3 -0.00030 0.00039 0.00026
Hg4 -0.00065 -0.00037 0.00033
Hg5 -0.00061 -0.00067 0.00056
Hg6 0.00018 -0.00092 0.00076

Na3 moved by 0.00391 0.00589 -0.01323; energy -272350.999340
Na1 0.00007 0.00056 0.00063
Na2 0.00066 -0.00008 -0.00089
Na3 -0.01688 -0.01533 0.02995
Na4 -0.00025 0.00024 -0.00068
Na5 -0.00053 0.00002 -0.00043
Na6 0.00102 -0.00017 0.00027
Na7 -0.00049 -0.00065 -0.00033
Na8 0.00061 0.00014 -0.00034
Na9 0.00000 0.00091 -0.00112
Ca1 -0.00092 -0.00111 -0.00397
Cu1 -0.00028 -0.00006 -0.00007
Cu2 -0.00242 0.00076 -0.00003
Cu3 0.00004 0.00066 0.00058
Cu4 0.00058 0.00106 0.00007
Cu5 0.00124 0.00037 -0.00050
Cu6 0.00153 0.00151 -0.00088
Cu7 0.00033 0.00000 -0.00074
Cu8 0.00107 0.00084 -0.00121
Cu9 0.00115 -0.00017 0.00025
Br1 -0.00012 -0.00046 -0.00049
Br2 0.00060 0.00004 -0.00032
Br3 -0.00035 -0.00235 0.00019
Br4 0.00064 0.00012 0.00036
Br5 0.00113 0.00051 0.00000
Br6 -0.00021 0.00038 0.00032
Br7 0.00001 -0.00003 -0.00015
Br8 0.00043 0.00001 0.00081
Br9 -0.00009 0.00024 -0.00074
Br10 -0.00118 -0.00018 -0.00005
Br11 -0.00100 -0.00013 0.00119
Br12 0.00073 -0.00004 0.00037
Br13 -0.00304 0.00997 -0.01151
Br14 -0.00023 -0.00022 0.00090
Br15 0.00045 0.00043 0.00054
Br16 -0.00124 -0.00062 0.00095
Br17 -0.00025 -0.00080 -0.00039
Br18 -0.00156 -0.00104 0.00094
Br19 0.00137 0.00033 0.00051
Br20 -0.00043 -0.00128 0.00031
Br21 -0.00001 -0.00418 -0.00342
Br22 -0.00152 -0.00029 0.00113
Br23 0.00035 0.00006 0.00034
Br24 0.00001 -0.00045 0.00048
Br25 0.00000 0.00045 0.00039
Br26 -0.00419 0.00478 -0.00569
Br27 0.00016 -0.00141 -0.00128
Br28 -0.00031 0.00067 -0.00206
Br29 0.00066 0.00011 0.00117
Br30 0.00212 -0.00324 -0.00451
Br31 0.00476 0.00128 -0.00020
Br32 0.00752 0.00388 0.00116
Br33 0.00036 0.00045 0.00074
Br34 -0.00046 -0.00041 -0.00006
Br35 -0.00015 0.00086 -0.00017
Br36 0.00052 -0.00122 0.00008
Pd1 -0.00020 0.00018 0.00003
Pd2 0.00241 0.00118 -0.00057
Hg1 0.00401 0.00459 0.00019
Hg2 0.00335 -0.00120 0.00021
Hg3 -0.00072 0.00016 -0.00107
Hg4 -0.00059 -0.00061 -0.00086
Hg5 -0.00087 -0.00029 -0.00084
Hg6 0.00060 0.00028 0.00048

Na4 moved by 0.01500 0.00000 0.00001; energy -272350.999379
Na1 -0.00078 0.00044 0.00019
Na2 0.00036 -0.00120 -0.00012
Na3 -0.00029 0.00002 0.00024
Na4 -0.03172 -0.00361 0.00242
Na5 -0.00095 -0.00092 -0.00004
Na6 0.00017 -0.00028 -0.00015
Na7 -0.00035 -0.00009 0.00036
Na8 0.00222 0.00103 0.00049
Na9 0.00070 -0.00027 -0.00064
Ca1 -0.00212 0.00058 0.00022
Cu1 -0.00038 -0.00029 -0.00035
Cu2 -0.00002 -0.00003 -0.00052
Cu3 0.00060 0.00055 0.00016
Cu4 0.00040 0.00115 0.00071
Cu5 0.00131 0.00038 -0.00045
Cu6 0.00124 0.00352 0.00084
Cu7 0.00019 0.00006 -0.00076
Cu8 0.00108 0.00065 -0.00145
Cu9 -0.00061 0.00025 -0.00007
Br1 0.00010 -0.00024 -0.00019
Br2 0.00183 -0.00239 -0.00287
Br3 0.01295 0.00313 0.00111
Br4 0.01363 0.00454 0.00464
Br5 0.00082 0.00057 0.00004
Br6 0.00017 0.00043 0.00023
Br7 -0.00011 -0.00002 0.00012
Br8 0.00062 -0.00018 0.00058
Br9 0.00009 0.00023 -0.00056
Br10 0.00058 -0.00132 0.00127
Br11 -0.00072 -0.00054 0.00032
Br12 0.00000 0.00011 -0.00006
Br13 0.00026 0.00052 0.00021
Br14 -0.00146 0.00043 0.00090
Br15 0.00011 0.00050 0.00031
Br16 -0.00076 -0.00057 0.00037
Br17 -0.00067 -0.00054 -0.00033
Br18 -0.00212 -0.00222 0.00128
Br19 0.00105 0.00016 0.00033
Br20 -0.00025 -0.00135 0.00020
Br21 -0.00131 0.00003 -0.00026
Br22 -0.00202 -0.00050 0.00025
Br23 0.00033 0.00003 -0.00001
Br24 0.00017 0.00014 0.00029
Br25 0.00013 0.00073 0.00002
Br26 -0.00008 0.00027 -0.00006
Br27 0.00023 -0.00056 -0.00128
Br28 -0.00022 0.00058 -0.00122
Br29 0.00237 -0.00192 -0.00153
Br30 0.00037 -0.00007 0.00019
Br31 0.00044 -0.00059 -0.00033
Br32 0.00055 -0.00055 0.00113
Br33 0.00144 -0.00136 0.00100
Br34 -0.00068 -0.00023 -0.00011
Br35 -0.00021 0.00082 0.00021
Br36 0.00040 -0.00086 0.00028
Pd1 0.00088 -0.00043 -0.00095
Pd2 -0.00176 0.00133 -0.00226
Hg1 -0.00084 0.00097 0.00098
Hg2 0.00104 -0.00042 0.00034
Hg3 0.00219 0.00135 -0.00542
Hg4 -0.00106 -0.00024 -0.00059
Hg5 -0.00021 -0.00115 -0.00038
Hg6 0.00071 -0.00056 0.00069

Na4 moved by -0.01500 0.00000 -0.00001; energy -272350.999395
Na1 0.00039 -0.00013 0.00044
Na2 0.00066 0.00100 -0.00087
Na3 -0.00038 -0.00043 0.00057
Na4 0.03047 0.00366 -0.00313
Na5 -0.00031 0.00115 -0.00048
Na6 0.00025 -0.00002 -0.00004
Na7 -0.00061 0.00008 0.00032
Na8 -0.00090 -0.00010 0.00005
Na9 0.00033 0.00067 0.00016
Ca1 0.00106 -0.00138 0.00063
Cu1 -0.00040 -0.00017 0.00001
Cu2 -0.00074 -0.00005 -0.00090
Cu3 0.00009 0.00057 0.00027
Cu4 0.00050 0.00122 0.00039
Cu5 0.00068 0.00047 -0.00019
Cu6 0.00082 -0.00071 0.00000
Cu7 0.00040 -0.00027 -0.00076
Cu8 0.00062 0.00066 -0.00108
Cu9 -0.00073 0.00028 0.00007
Br1 0.00008 -0.00034 -0.00036
Br2 -0.00023 0.00271 0.00227
Br3 -0.01398 -0.00682 -0.00119
Br4 -0.01161 -0.00407 -0.00438
Br5 0.00076 0.00058 -0.00002
Br6 -0.00008 0.00000 0.00023
Br7 0.00054 -0.00041 -0.00076
Br8 0.00032 0.00016 0.00022
Br9 0.00022 0.00019 -0.00071
Br10 -0.00166 0.00144 -0.00147
Br11 -0.00086 -0.00005 0.00074
Br12 0.00088 -0.00015 -0.00004
Br13 0.00040 0.00082 -0.00042
Br14 0.00098 -0.00071 0.00052
Br15 0.00040 0.00033 0.00037
Br16 -0.00063 -0.00036 0.00058
Br17 0.00011 -0.00062 -0.00017
Br18 -0.00099 -0.00002 0.00015
Br19 0.00090 0.00033 -0.00047
Br20 -0.00011 -0.00137 0.00016
Br21 -0.00036 0.00047 -0.00014
Br22 -0.00092 0.00015 0.00085
Br23 0.00015 -0.00011 0.00016
Br24 0.00016 0.00008 0.00021
Br25 0.00007 0.00017 0.00016
Br26 -0.00056 0.00035 -0.00065
Br27 0.00020 -0.00052 -0.00060
Br28 -0.00013 0.00035 -0.00150
Br29 -0.00139 0.00247 0.00185
Br30 0.00022 0.00009 -0.00007
Br31 0.00033 -0.00049 -0.00056
Br32 -0.00032 0.00077 -0.00031
Br33 -0.00078 0.00154 -0.00099
Br34 -0.00045 -0.00033 0.00006
Br35 -0.00008 0.00075 0.00022
Br36 0.00041 -0.00095 0.00015
Pd1 -0.00171 0.00038 0.00099
Pd2 0.00172 -0.00214 0.00267
Hg1 0.00007 0.00043 0.00075
Hg2 0.00036 -0.00016 0.00073
Hg3 -0.00319 -0.00080 0.00456
Hg4 -0.00019 -0.00074 0.00007
Hg5 -0.00128 0.00019 0.00009
Hg6 0.00007 -0.00007 0.00056

Na4 moved by -0.00517 0.01408 0.00000; energy -272350.999405
Na1 0.00037 -0.00115 0.00030
Na2 -0.00042 0.00256 -0.00057
Na3 -0.00014 -0.00011 0.00030
Na4 0.00684 -0.02819 0.00187
Na5 -0.00163 0.00320 -0.00008
Na6 -0.00023 0.00045 -0.00068
Na7 -0.00095 0.00073 -0.00030
Na8 0.00033 0.00053 0.00019
Na9 0.00029 0.00113 0.00046
Ca1 0.00090 -0.00433 0.00046
Cu1 -0.00045 -0.00018 0.00008
Cu2 -0.00063 0.00007 -0.00088
Cu3 0.00035 0.00048 0.00023
Cu4 0.00024 0.00136 0.00074
Cu5 0.00099 0.00026 -0.00035
Cu6 0.00124 0.00155 0.00042
Cu7 0.00040 -0.00018 -0.00061
Cu8 0.00065 0.00088 -0.00139
Cu9 -0.00085 0.00037 -0.00004
Br1 0.00032 -0.00020 0.00005
Br2 -0.00030 0.00716 0.00584
Br3 0.00227 -0.00059 0.00045
Br4 0.00017 -0.00025 0.00003
Br5 0.00072 0.00049 -0.00020
Br6 0.00021 -0.00039 0.00012
Br7 0.00052 -0.00029 -0.00098
Br8 0.00009 -0.00053 0.00046
Br9 0.00019 0.00018 -0.00066
Br10 -0.00370 0.00602 -0.00588
Br11 -0.00077 -0.00078 0.00048
Br12 0.00088 0.00004 -0.00017
Br13 0.00007 0.00034 -0.00007
Br14 -0.00030 0.00009 0.00078
Br15 0.00056 0.00039 0.00018
Br16 -0.00084 -0.00019 0.00042
Br17 0.00024 -0.00060 -0.00003
Br18 -0.00164 -0.00095 0.00071
Br19 0.00083 0.00070 -0.00015
Br20 0.00005 -0.00147 0.00025
Br21 -0.00074 0.00006 -0.00030
Br22 -0.00148 -0.00039 0.00050
Br23 0.00001 -0.00039 0.00031
Br24 0.00012 -0.00012 0.00016
Br25 0.00049 -0.00036 0.00008
Br26 -0.00065 0.00045 -0.00076
Br27 0.00016 -0.00037 -0.00096
Br28 -0.00011 0.00030 -0.00153
Br29 -0.00208 0.00610 0.00338
Br30 0.00035 0.00029 0.00048
Br31 0.00028 -0.00055 -0.00055
Br32 -0.00006 -0.00011 0.00029
Br33 -0.00182 0.00764 -0.00539
Br34 -0.00055 -0.00036 0.00005
Br35 0.00001 0.00088 0.00039
Br36 0.00010 -0.00059 0.00037
Pd1 -0.00256 -0.00115 -0.00005
Pd2 0.00239 0.00046 0.00004
Hg1 0.00007 0.00067 0.00107
Hg2 0.00041 0.00060 0.00074
Hg3 -0.00037 -0.00121 -0.00027
Hg4 0.00028 0.00053 -0.00050
Hg5 -0.00127 -0.00047 0.00014
Hg6 0.00015 -0.00048 0.00052

Na4 moved by 0.00517 -0.01408 0.00000; energy -272350.999401
Na1 -0.00076 0.00146 0.00033
Na2 0.00146 -0.00280 -0.00042
Na3 -0.00054 -0.00029 0.00051
Na4 -0.00777 0.02808 -0.00251
Na5 0.00034 -0.00291 -0.00044
Na6 0.00064 -0.00075 0.00049
Na7 -0.00002 -0.00074 0.00098
Na8 0.00098 0.00041 0.00035
Na9 0.00074 -0.00073 -0.00094
Ca1 -0.00197 0.00353 0.00038
Cu1 -0.00032 -0.00029 -0.00042
Cu2 -0.00013 -0.00015 -0.00055
Cu3 0.00035 0.00064 0.00021
Cu4 0.00066 0.00100 0.00035
Cu5 0.00100 0.00059 -0.00028
Cu6 0.00082 0.00128 0.00042
Cu7 0.00018 -0.00002 -0.00090
Cu8 0.00104 0.00043 -0.00113
Cu9 -0.00050 0.00017 0.00004
Br1 -0.00014 -0.00038 -0.00060
Br2 0.00176 -0.00665 -0.00613
Br3 -0.00258 -0.00258 -0.00052
Br4 0.00085 0.00034 0.00011
Br5 0.00086 0.00066 0.00022
Br6 -0.00012 0.00082 0.00034
Br7 -0.00009 -0.00013 0.00034
Br8 0.00084 0.00050 0.00034
Br9 0.00011 0.00024 -0.00061
Br10 0.00271 -0.00620 0.00606
Br11 -0.00080 0.00019 0.00057
Br12 0.00000 -0.00009 0.00008
Br13 0.00058 0.00100 -0.00014
Br14 -0.00017 -0.00039 0.00064
Br15 -0.00006 0.00044 0.00049
Br16 -0.00054 -0.00073 0.00053
Br17 -0.00079 -0.00056 -0.00046
Br18 -0.00147 -0.00127 0.00071
Br19 0.00112 -0.00020 0.00001
Br20 -0.00041 -0.00124 0.00011
Br21 -0.00093 0.00044 -0.00011
Br22 -0.00147 0.00003 0.00060
Br23 0.00047 0.00031 -0.00016
Br24 0.00021 0.00034 0.00034
Br25 -0.00028 0.00125 0.00010
Br26 0.00001 0.00018 0.00004
Br27 0.00027 -0.00071 -0.00091
Br28 -0.00025 0.00063 -0.00119
Br29 0.00320 -0.00573 -0.00332
Br30 0.00023 -0.00026 -0.00035
Br31 0.00049 -0.00053 -0.00034
Br32 0.00029 0.00032 0.00054
Br33 0.00241 -0.00716 0.00501
Br34 -0.00058 -0.00019 -0.00010
Br35 -0.00029 0.00069 0.00004
Br36 0.00071 -0.00122 0.00006
Pd1 0.00172 0.00107 0.00008
Pd2 -0.00246 -0.00125 0.00035
Hg1 -0.00084 0.00073 0.00065
Hg2 0.00098 -0.00118 0.00034
Hg3 -0.00067 0.00175 -0.00052
Hg4 -0.00152 -0.00151 -0.00003
Hg5 -0.00021 -0.00048 -0.00042
Hg6 0.00063 -0.00015 0.00073

Na4 moved by -0.00391 -0.00589 0.01323; energy -272350.999348
Na1 -0.00012 0.00064 0.00241
Na2 0.00110 -0.00053 -0.00229
Na3 -0.00051 -0.00044 0.00082
Na4 0.01154 0.01615 -0.03044
Na5 0.00020 -0.00075 -0.00210
Na6 0.00068 -0.00075 0.00087
Na7 0.00010 -0.00091 0.00149
Na8 -0.00003 0.00023 0.00004
Na9 0.00040 0.00073 0.00053
Ca1 -0.00006 0.00111 0.00568
Cu1 -0.00039 -0.00018 0.00013
Cu2 -0.00054 -0.00012 -0.00083
Cu3 -0.00002 0.00068 0.00038
Cu4 0.00087 0.00112 0.00034
Cu5 0.00119 0.00039 -0.00017
Cu6 0.00086 0.00043 0.00008
Cu7 0.00053 0.00029 -0.00069
Cu8 0.00105 0.00059 -0.00099
Cu9 -0.00049 0.00024 0.00036
Br1 -0.00018 -0.00037 -0.00087
Br2 -0.00020 0.00397 0.00508
Br3 -0.00680 -0.00421 -0.00105
Br4 -0.00257 -0.00095 -0.00062
Br5 0.00073 0.00038 -0.00023
Br6 0.00004 0.00059 0.00039
Br7 0.00008 -0.00022 -0.00009
Br8 0.00066 0.00049 0.00077
Br9 0.00008 0.00026 -0.00093
Br10 0.00299 -0.00706 0.00813
Br11 -0.00091 0.00004 0.00099
Br12 0.00058 -0.00009 0.00036
Br13 0.00081 0.00102 -0.00028
Br14 0.00025 -0.00049 0.00080
Br15 0.00054 0.00038 0.00032
Br16 -0.00137 -0.00097 0.00026
Br17 0.00007 -0.00051 -0.00018
Br18 -0.00117 -0.00068 0.00054
Br19 0.00149 0.00023 -0.00069
Br20 -0.00054 -0.00124 0.00005
Br21 -0.00067 0.00043 -0.00013
Br22 -0.00109 0.00014 0.00082
Br23 0.00053 0.00042 -0.00031
Br24 0.00005 -0.00010 0.00014
Br25 -0.00030 0.00064 0.00026
Br26 -0.00057 -0.00003 -0.00104
Br27 0.00003 -0.00082 -0.00135
Br28 -0.00011 0.00038 -0.00162
Br29 -0.00062 0.00193 0.00387
Br30 -0.00011 0.00001 -0.00101
Br31 0.00032 -0.00059 -0.00069
Br32 0.00026 0.00052 0.00028
Br33 0.00223 -0.00705 0.00774
Br34 -0.00056 -0.00028 -0.00019
Br35 -0.00026 0.00081 0.00001
Br36 0.00062 -0.00119 0.00013
Pd1 -0.00189 -0.00016 0.00028
Pd2 -0.00269 -0.00205 0.00093
Hg1 -0.00010 0.00105 0.00145
Hg2 0.00035 -0.00075 0.00044
Hg3 -0.00408 -0.00048 0.00130
Hg4 -0.00161 -0.00205 -0.00023
Hg5 -0.00108 -0.00003 -0.00061
Hg6 0.00045 -0.00023 0.00119

Na4 moved by 0.00391 0.00589 -0.01323; energy -272350.999351
Na1 -0.00027 -0.00032 -0.00176
Na2 -0.00008 0.00033 0.00129
Na3 -0.00016 0.00004 -0.00001
Na4 -0.01241 -0.01625 0.02998
Na5 -0.00147 0.00098 0.00158
Na6 -0.00027 0.00045 -0.00106
Na7 -0.00106 0.00090 -0.00081
Na8 0.00134 0.00070 0.00051
Na9 0.00064 -0.00032 -0.00101
Ca1 -0.00101 -0.00193 -0.00491
Cu1 -0.00039 -0.00028 -0.00047
Cu2 -0.00022 0.00004 -0.00059
Cu3 0.00071 0.00044 0.00006
Cu4 0.00004 0.00124 0.00075
Cu5 0.00080 0.00046 -0.00046
Cu6 0.00120 0.00240 0.00076
Cu7 0.00006 -0.00049 -0.00082
Cu8 0.00064 0.00072 -0.00153
Cu9 -0.00085 0.00029 -0.00036
Br1 0.00036 -0.00020 0.00032
Br2 0.00173 -0.00354 -0.00561
Br3 0.00632 0.00094 0.00091
Br4 0.00370 0.00105 0.00080
Br5 0.00085 0.00077 0.00025
Br6 0.00006 -0.00016 0.00007
Br7 0.00035 -0.00021 -0.00054
Br8 0.00027 -0.00051 0.00003
Br9 0.00022 0.00016 -0.00033
Br10 -0.00387 0.00666 -0.00784
Br11 -0.00067 -0.00063 0.00007
Br12 0.00031 0.00005 -0.00046
Br13 -0.00016 0.00032 0.00007
Br14 -0.00073 0.00020 0.00061
Br15 -0.00004 0.00045 0.00035
Br16 -0.00001 0.00005 0.00069
Br17 -0.00063 -0.00065 -0.00031
Br18 -0.00194 -0.00155 0.00089
Br19 0.00045 0.00027 0.00055
Br20 0.00019 -0.00148 0.00031
Br21 -0.00100 0.00007 -0.00027
Br22 -0.00185 -0.00049 0.00028
Br23 -0.00005 -0.00050 0.00046
Br24 0.00028 0.00032 0.00036
Br25 0.00050 0.00025 -0.00008
Br26 -0.00007 0.00066 0.00032
Br27 0.00040 -0.00026 -0.00052
Br28 -0.00024 0.00055 -0.00110
Br29 0.00165 -0.00144 -0.00360
Br30 0.00070 0.00002 0.00113
Br31 0.00046 -0.00050 -0.00020
Br32 -0.00003 -0.00032 0.00056
Br33 -0.00174 0.00781 -0.00832
Br34 -0.00057 -0.00027 0.00014
Br35 -0.00002 0.00076 0.00041
Br36 0.00019 -0.00063 0.00030
Pd1 0.00105 0.00009 -0.00025
Pd2 0.00262 0.00124 -0.00053
Hg1 -0.00067 0.00035 0.00028
Hg2 0.00104 0.00016 0.00064
Hg3 0.00309 0.00102 -0.00211
Hg4 0.00038 0.00108 -0.00029
Hg5 -0.00041 -0.00093 0.00032
Hg6 0.00033 -0.00040 0.00006

Na5 moved by 0.01500 0.00000 0.00001; energy -272350.999350
Na1 -0.00026 0.00005 0.00024
Na2 0.00049 -0.00125 -0.00027
Na3 -0.00005 -0.00023 0.00036
Na4 -0.00081 -0.00121 0.00003
Na5 -0.03552 -0.00509 0.00240
Na6 0.00028 -0.00059 -0.00057
Na7 -0.00122 0.00049 0.00034
Na8 0.00199 0.00049 0.00059
Na9 0.00069 -0.00012 -0.00006
Ca1 -0.00035 -0.00130 -0.00030
Cu1 -0.00057 -0.00022 -0.00030
Cu2 -0.00033 0.00015 -0.00055
Cu3 0.00030 0.00070 0.00020
Cu4 0.00116 0.00083 0.00129
Cu5 0.00092 0.00059 -0.00030
Cu6 0.00165 0.00131 0.00051
Cu7 0.00054 -0.00017 -0.00100
Cu8 0.00119 0.00071 -0.00140
Cu9 -0.00090 0.00049 0.00010
Br1 0.00003 -0.00026 -0.00021
Br2 0.00143 -0.00083 0.00056
Br3 -0.00024 -0.00173 -0.00009
Br4 0.00008 0.00029 0.00040
Br5 0.00080 0.00068 -0.00001
Br6 0.00062 -0.00160 -0.00168
Br7 0.01152 0.00527 0.00123
Br8 0.01762 0.00655 0.00458
Br9 0.00031 0.00015 -0.00057
Br10 -0.00066 0.00024 -0.00009
Br11 -0.00121 0.00006 0.00028
Br12 0.00054 -0.00019 0.00000
Br13 0.00010 0.00066 0.00000
Br14 -0.00061 -0.00028 0.00060
Br15 0.00041 0.00047 0.00030
Br16 -0.00062 -0.00039 0.00056
Br17 -0.00014 -0.00063 -0.00023
Br18 -0.00284 -0.00076 0.00103
Br19 0.00084 0.00033 0.00000
Br20 -0.00041 -0.00137 0.00006
Br21 -0.00157 0.00032 0.00010
Br22 -0.00202 -0.00093 0.00080
Br23 0.00031 -0.00006 0.00070
Br24 -0.00002 0.00025 0.00017
Br25 0.00131 -0.00110 0.00150
Br26 -0.00042 0.00047 -0.00030
Br27 0.00015 -0.00041 -0.00100
Br28 -0.00019 0.00030 -0.00096
Br29 0.00041 0.00081 0.00010
Br30 0.00040 -0.00004 0.00032
Br31 0.00030 -0.00043 -0.00078
Br32 -0.00006 0.00029 0.00050
Br33 0.00126 -0.00073 -0.00098
Br34 -0.00062 -0.00029 -0.00018
Br35 -0.00008 0.00077 0.00022
Br36 0.00081 -0.00143 0.00080
Pd1 -0.00187 0.00171 -0.00240
Pd2 0.00025 -0.00037 0.00019
Hg1 -0.00016 0.00026 0.00113
Hg2 0.00342 -0.00132 -0.00160
Hg3 0.00011 -0.00021 -0.00088
Hg4 0.00198 0.00032 -0.00580
Hg5 -0.00113 -0.00007 -0.00043
Hg6 0.00068 -0.00039 0.00073

Na5 moved by -0.01500 0.00000 -0.00001; energy -272350.999371
Na1 -0.00014 0.00027 0.00039
Na2 0.00053 0.00104 -0.00073
Na3 -0.00062 -0.00018 0.00045
Na4 -0.00018 0.00112 -0.00063
Na5 0.03388 0.00518 -0.00302
Na6 0.00013 0.00029 0.00037
Na7 0.00025 -0.00050 0.00035
Na8 -0.00067 0.00045 -0.00005
Na9 0.00034 0.00052 -0.00042
Ca1 -0.00072 0.00050 0.00114
Cu1 -0.00021 -0.00024 -0.00004
Cu2 -0.00043 -0.00023 -0.00087
Cu3 0.00040 0.00041 0.00023
Cu4 -0.00025 0.00154 -0.00020
Cu5 0.00107 0.00026 -0.00033
Cu6 0.00041 0.00152 0.00033
Cu7 0.00005 -0.00003 -0.00052
Cu8 0.00050 0.00060 -0.00112
Cu9 -0.00045 0.00005 -0.00010
Br1 0.00016 -0.00031 -0.00034
Br2 0.00013 0.00116 -0.00125
Br3 -0.00012 -0.00148 0.00001
Br4 0.00102 -0.00017 -0.00023
Br5 0.00078 0.00047 0.00003
Br6 -0.00052 0.00206 0.00218
Br7 -0.01181 -0.00612 -0.00183
Br8 -0.01562 -0.00610 -0.00369
Br9 0.00000 0.00026 -0.00070
Br10 -0.00039 -0.00015 -0.00008
Br11 -0.00036 -0.00066 0.00078
Br12 0.00034 0.00014 -0.00009
Br13 0.00056 0.00068 -0.00021
Br14 0.00014 -0.00001 0.00083
Br15 0.00009 0.00036 0.00037
Br16 -0.00076 -0.00053 0.00039
Br17 -0.00042 -0.00053 -0.00026
Br18 -0.00027 -0.00146 0.00040
Br19 0.00111 0.00017 -0.00015
Br20 0.00004 -0.00134 0.00030
Br21 -0.00010 0.00018 -0.00051
Br22 -0.00093 0.00057 0.00031
Br23 0.00017 -0.00002 -0.00055
Br24 0.00035 -0.00003 0.00032
Br25 -0.00109 0.00199 -0.00133
Br26 -0.00023 0.00015 -0.00041
Br27 0.00029 -0.00067 -0.00087
Br28 -0.00017 0.00063 -0.00175
Br29 0.00059 -0.00022 0.00026
Br30 0.00019 0.00006 -0.00020
Br31 0.00047 -0.00065 -0.00012
Br32 0.00029 -0.00008 0.00034
Br33 -0.00064 0.00093 0.00095
Br34 -0.00051 -0.00027 0.00013
Br35 -0.00021 0.00080 0.00021
Br36 0.00000 -0.00038 -0.00037
Pd1 0.00104 -0.00179 0.00244
Pd2 -0.00030 -0.00043 0.00021
Hg1 -0.00061 0.00113 0.00060
Hg2 -0.00203 0.00075 0.00270
Hg3 -0.00113 0.00075 0.00006
Hg4 -0.00319 -0.00129 0.00523
Hg5 -0.00036 -0.00089 0.00014
Hg6 0.00011 -0.00024 0.00051

Na5 moved by -0.00517 0.01408 0.00000; energy -272350.999431
Na1 -0.00057 0.00074 -0.00025
Na2 -0.00051 0.00248 -0.00057
Na3 -0.00048 -0.00014 0.00053
Na4 -0.00134 0.00303 -0.00042
Na5 0.00660 -0.02474 0.00258
Na6 0.00012 0.00065 0.00060
Na7 0.00019 -0.00154 0.00032
Na8 0.00064 0.00023 0.00032
Na9 0.00018 0.00105 -0.00087
Ca1 -0.00076 0.00158 0.00193
Cu1 -0.00026 -0.00028 -0.00021
Cu2 -0.00010 -0.00003 -0.00050
Cu3 0.00048 0.00039 0.00002
Cu4 -0.00139 0.00053 0.00007
Cu5 0.00109 0.00025 -0.00016
Cu6 0.00071 0.00197 0.00046
Cu7 0.00010 0.00021 -0.00080
Cu8 0.00078 0.00052 -0.00131
Cu9 -0.00041 0.00027 0.00007
Br1 0.00010 -0.00034 -0.00026
Br2 -0.00213 0.00602 -0.00673
Br3 -0.00016 -0.00209 0.00004
Br4 0.00120 0.00000 -0.00019
Br5 0.00094 0.00064 0.00020
Br6 -0.00005 0.00599 0.00507
Br7 0.00194 0.00089 0.00018
Br8 0.00052 0.00015 0.00051
Br9 0.00002 0.00025 -0.00080
Br10 -0.00026 -0.00056 -0.00014
Br11 -0.00003 -0.00066 0.00071
Br12 -0.00004 -0.00038 -0.00005
Br13 0.00032 0.00067 -0.00014
Br14 -0.00005 -0.00046 0.00066
Br15 0.00003 0.00021 0.00035
Br16 -0.00093 -0.00078 0.00036
Br17 -0.00082 -0.00058 -0.00035
Br18 -0.00146 -0.00080 0.00068
Br19 0.00139 0.00013 -0.00031
Br20 -0.00012 -0.00083 0.00035
Br21 -0.00115 0.00039 -0.00015
Br22 -0.00139 -0.00017 0.00062
Br23 0.00019 0.00033 0.00004
Br24 0.00050 -0.00003 0.00054
Br25 -0.00085 0.00573 -0.00413
Br26 -0.00036 0.00003 -0.00057
Br27 0.00037 -0.00057 -0.00066
Br28 -0.00019 0.00115 -0.00185
Br29 0.00084 -0.00080 0.00030
Br30 0.00007 -0.00003 -0.00047
Br31 0.00035 -0.00044 -0.00055
Br32 0.00065 -0.00041 0.00021
Br33 -0.00071 0.00339 0.00231
Br34 -0.00042 -0.00019 0.00034
Br35 -0.00031 0.00068 0.00009
Br36 0.00033 -0.00098 0.00012
Pd1 0.00209 0.00087 0.00024
Pd2 -0.00022 -0.00017 0.00001
Hg1 -0.00043 0.00062 0.00075
Hg2 -0.00248 -0.00239 0.00110
Hg3 -0.00165 0.00042 0.00000
Hg4 -0.00062 -0.00190 -0.00031
Hg5 -0.00024 0.00006 -0.00034
Hg6 0.00015 -0.00020 0.00041

Na5 moved by 0.00517 -0.01408 0.00000; energy -272350.999422
Na1 0.00017 -0.00043 0.00089
Na2 0.00151 -0.00265 -0.00042
Na3 -0.00019 -0.00027 0.00028
Na4 0.00038 -0.00317 -0.00018
Na5 -0.00769 0.02503 -0.00323
Na6 0.00029 -0.00095 -0.00079
Na7 -0.00116 0.00153 0.00036
Na8 0.00068 0.00070 0.00022
Na9 0.00086 -0.00064 0.00039
Ca1 -0.00031 -0.00238 -0.00110
Cu1 -0.00051 -0.00018 -0.00013
Cu2 -0.00066 -0.00005 -0.00092
Cu3 0.00022 0.00073 0.00042
Cu4 0.00229 0.00182 0.00102
Cu5 0.00089 0.00061 -0.00047
Cu6 0.00135 0.00085 0.00037
Cu7 0.00049 -0.00041 -0.00072
Cu8 0.00092 0.00079 -0.00122
Cu9 -0.00094 0.00026 -0.00007
Br1 0.00009 -0.00023 -0.00029
Br2 0.00373 -0.00601 0.00646
Br3 -0.00020 -0.00112 -0.00012
Br4 -0.00010 0.00011 0.00035
Br5 0.00064 0.00051 -0.00018
Br6 0.00002 -0.00534 -0.00430
Br7 -0.00147 -0.00126 -0.00081
Br8 0.00032 -0.00021 0.00027
Br9 0.00029 0.00017 -0.00047
Br10 -0.00078 0.00065 -0.00003
Br11 -0.00154 0.00006 0.00035
Br12 0.00091 0.00033 -0.00004
Br13 0.00033 0.00066 -0.00008
Br14 -0.00043 0.00017 0.00076
Br15 0.00047 0.00062 0.00033
Br16 -0.00045 -0.00015 0.00059
Br17 0.00026 -0.00058 -0.00014
Br18 -0.00165 -0.00144 0.00074
Br19 0.00056 0.00037 0.00017
Br20 -0.00024 -0.00189 0.00001
Br21 -0.00053 0.00011 -0.00025
Br22 -0.00156 -0.00018 0.00048
Br23 0.00028 -0.00041 0.00011
Br24 -0.00017 0.00025 -0.00004
Br25 0.00098 -0.00462 0.00402
Br26 -0.00028 0.00059 -0.00014
Br27 0.00006 -0.00051 -0.00121
Br28 -0.00016 -0.00022 -0.00088
Br29 0.00016 0.00139 0.00005
Br30 0.00052 0.00006 0.00060
Br31 0.00043 -0.00064 -0.00034
Br32 -0.00042 0.00062 0.00063
Br33 0.00142 -0.00335 -0.00257
Br34 -0.00071 -0.00036 -0.00039
Br35 0.00002 0.00089 0.00033
Br36 0.00048 -0.00083 0.00031
Pd1 -0.00294 -0.00094 -0.00022
Pd2 0.00016 -0.00063 0.00039
Hg1 -0.00033 0.00078 0.00098
Hg2 0.00387 0.00179 -0.00002
Hg3 0.00063 0.00012 -0.00082
Hg4 -0.00064 0.00092 -0.00018
Hg5 -0.00124 -0.00102 0.00005
Hg6 0.00063 -0.00043 0.00083

Na5 moved by -0.00391 -0.00589 0.01323; energy -272350.999381
Na1 0.00026 -0.00040 0.00129
Na2 0.00115 -0.00078 -0.00219
Na3 -0.00040 -0.00016 0.00056
Na4 0.00019 -0.00063 -0.00207
Na5 0.01288 0.01634 -0.02499
Na6 0.00021 0.00022 0.00055
Na7 -0.00028 0.00042 0.00229
Na8 -0.00013 0.00056 -0.00012
Na9 0.00079 -0.00057 0.00083
Ca1 -0.00051 0.00064 0.00198
Cu1 -0.00033 -0.00017 0.00033
Cu2 -0.00062 -0.00008 -0.00093
Cu3 0.00003 0.00037 0.00044
Cu4 0.00290 0.00184 0.00052
Cu5 0.00122 0.00072 -0.00021
Cu6 0.00087 0.00109 0.00029
Cu7 0.00055 -0.00008 -0.00054
Cu8 0.00107 0.00056 -0.00104
Cu9 -0.00058 0.00042 0.00032
Br1 0.00004 -0.00027 -0.00059
Br2 0.00422 -0.00806 0.00907
Br3 -0.00015 -0.00127 0.00015
Br4 0.00071 -0.00007 0.00057
Br5 0.00054 0.00039 -0.00036
Br6 -0.00056 0.00352 0.00373
Br7 -0.00571 -0.00299 -0.00128
Br8 -0.00446 -0.00186 -0.00029
Br9 0.00006 0.00015 -0.00097
Br10 -0.00044 0.00027 0.00006
Br11 -0.00114 -0.00028 0.00142
Br12 0.00064 0.00025 0.00019
Br13 0.00046 0.00069 -0.00014
Br14 -0.00007 -0.00003 0.00088
Br15 0.00047 0.00063 0.00018
Br16 -0.00099 -0.00064 0.00035
Br17 0.00034 -0.00060 -0.00015
Br18 -0.00099 -0.00141 0.00071
Br19 0.00122 0.00017 -0.00032
Br20 -0.00063 -0.00181 -0.00013
Br21 -0.00066 0.00010 -0.00030
Br22 -0.00123 0.00020 0.00053
Br23 0.00058 0.00003 -0.00047
Br24 -0.00025 0.00019 -0.00001
Br25 0.00040 -0.00481 0.00601
Br26 -0.00042 0.00019 -0.00075
Br27 0.00002 -0.00050 -0.00129
Br28 -0.00008 0.00058 -0.00201
Br29 0.00049 0.00041 0.00029
Br30 0.00007 -0.00011 -0.00056
Br31 0.00027 -0.00060 -0.00076
Br32 0.00037 -0.00008 0.00026
Br33 -0.00033 0.00132 0.00275
Br34 -0.00066 -0.00027 -0.00050
Br35 -0.00017 0.00075 0.00009
Br36 0.00041 -0.00062 0.00005
Pd1 -0.00320 -0.00183 0.00075
Pd2 -0.00026 -0.00051 0.00012
Hg1 -0.00013 0.00063 0.00158
Hg2 -0.00196 0.00013 0.00133
Hg3 -0.00125 0.00064 -0.00062
Hg4 -0.00439 -0.00152 0.00210
Hg5 -0.00092 -0.00104 -0.00024
Hg6 0.00044 -0.00034 0.00124

Na5 moved by 0.00391 0.00589 -0.01323; energy -272350.999385
Na1 -0.00066 0.00072 -0.00066
Na2 -0.00013 0.00057 0.00120
Na3 -0.00027 -0.00025 0.00025
Na4 -0.00117 0.00054 0.00146
Na5 -0.01401 -0.01584 0.02439
Na6 0.00020 -0.00052 -0.00074
Na7 -0.00069 -0.00044 -0.00163
Na8 0.00145 0.00038 0.00066
Na9 0.00024 0.00097 -0.00131
Ca1 -0.00056 -0.00144 -0.00115
Cu1 -0.00044 -0.00029 -0.00067
Cu2 -0.00015 0.00000 -0.00049
Cu3 0.00067 0.00074 -0.00001
Cu4 -0.00201 0.00051 0.00058
Cu5 0.00077 0.00013 -0.00041
Cu6 0.00119 0.00173 0.00054
Cu7 0.00003 -0.00012 -0.00098
Cu8 0.00062 0.00075 -0.00148
Cu9 -0.00076 0.00011 -0.00032
Br1 0.00014 -0.00031 0.00004
Br2 -0.00251 0.00777 -0.00918
Br3 -0.00021 -0.00194 -0.00022
Br4 0.00040 0.00018 -0.00041
Br5 0.00104 0.00076 0.00038
Br6 0.00060 -0.00298 -0.00321
Br7 0.00599 0.00251 0.00060
Br8 0.00545 0.00185 0.00113
Br9 0.00024 0.00027 -0.00030
Br10 -0.00061 -0.00018 -0.00023
Br11 -0.00043 -0.00031 -0.00037
Br12 0.00024 -0.00029 -0.00029
Br13 0.00020 0.00065 -0.00008
Br14 -0.00040 -0.00026 0.00054
Br15 0.00002 0.00020 0.00050
Br16 -0.00040 -0.00029 0.00060
Br17 -0.00090 -0.00056 -0.00035
Br18 -0.00212 -0.00082 0.00072
Br19 0.00072 0.00033 0.00018
Br20 0.00027 -0.00090 0.00049
Br21 -0.00101 0.00040 -0.00010
Br22 -0.00172 -0.00055 0.00057
Br23 -0.00010 -0.00011 0.00062
Br24 0.00058 0.00002 0.00051
Br25 -0.00036 0.00609 -0.00624
Br26 -0.00022 0.00044 0.00004
Br27 0.00041 -0.00058 -0.00058
Br28 -0.00027 0.00035 -0.00071
Br29 0.00051 0.00018 0.00006
Br30 0.00052 0.00014 0.00068
Br31 0.00050 -0.00049 -0.00013
Br32 -0.00014 0.00029 0.00058
Br33 0.00099 -0.00121 -0.00285
Br34 -0.00048 -0.00028 0.00045
Br35 -0.00011 0.00082 0.00034
Br36 0.00040 -0.00119 0.00038
Pd1 0.00234 0.00175 -0.00071
Pd2 0.00021 -0.00028 0.00028
Hg1 -0.00064 0.00077 0.00015
Hg2 0.00336 -0.00071 -0.00026
Hg3 0.00022 -0.00009 -0.00019
Hg4 0.00320 0.00055 -0.00263
Hg5 -0.00057 0.00008 -0.00005
Hg6 0.00034 -0.00030 0.00001

Na6 moved by 0.01500 0.00000 0.00001; energy -272350.999413
Na1 -0.00027 -0.00086 0.00004
Na2 -0.00006 0.00023 -0.00028
Na3 0.00094 0.00033 0.00010
Na4 -0.00053 -0.00052 0.00001
Na5 -0.00057 0.00006 -0.00026
Na6 -0.02782 0.00179 -0.00380
Na7 -0.00036 -0.00004 0.00054
Na8 0.00056 0.00065 0.00036
Na9 0.00037 0.00035 -0.00009
Ca1 -0.00002 -0.00048 0.00068
Cu1 -0.00092 -0.00109 -0.00046
Cu2 0.00098 0.00047 -0.00280
Cu3 0.00076 0.00070 0.00019
Cu4 0.00027 0.00132 0.00070
Cu5 0.00148 0.00068 0.00058
Cu6 0.00115 0.00137 0.00041
Cu7 0.00034 -0.00020 -0.00067
Cu8 0.00037 0.00057 -0.00190
Cu9 0.00090 -0.00089 0.00100
Br1 0.00233 -0.00277 -0.00237
Br2 0.00055 0.00028 -0.00029
Br3 -0.00022 -0.00094 -0.00039
Br4 0.00070 0.00008 0.00002
Br5 0.00079 0.00082 -0.00004
Br6 0.00150 -0.00153 -0.00213
Br7 0.00030 -0.00009 -0.00023
Br8 0.00044 0.00000 0.00037
Br9 0.00193 -0.00238 0.00317
Br10 -0.00022 -0.00183 0.00149
Br11 -0.00065 -0.00053 0.00043
Br12 0.00034 0.00002 0.00033
Br13 0.00001 0.00047 0.00006
Br14 -0.00011 -0.00033 0.00055
Br15 0.00032 0.00052 0.00027
Br16 -0.00089 -0.00040 0.00025
Br17 -0.00062 -0.00087 -0.00012
Br18 -0.00150 -0.00105 0.00079
Br19 0.00108 0.00038 0.00020
Br20 0.00000 -0.00159 0.00018
Br21 -0.00109 -0.00037 -0.00053
Br22 -0.00163 -0.00011 0.00058
Br23 0.00024 -0.00004 0.00001
Br24 0.00028 0.00054 0.00042
Br25 0.00017 0.00043 0.00002
Br26 -0.00065 0.00017 -0.00043
Br27 0.00051 -0.00073 -0.00102
Br28 -0.00014 0.00028 -0.00127
Br29 0.00053 0.00024 -0.00006
Br30 -0.00048 0.00021 -0.00017
Br31 0.00003 -0.00021 -0.00060
Br32 0.01244 0.00256 -0.00129
Br33 0.00024 0.00020 -0.00009
Br34 -0.00119 -0.00085 -0.00051
Br35 0.00919 0.00376 -0.00062
Br36 0.00008 -0.00056 0.00009
Pd1 -0.00011 -0.00028 0.00023
Pd2 0.00150 -0.00209 0.00274
Hg1 -0.00001 0.00043 0.00143
Hg2 -0.00058 0.00207 0.00242
Hg3 -0.00099 0.00022 -0.00081
Hg4 -0.00055 -0.00053 -0.00027
Hg5 -0.00027 -0.00045 -0.00049
Hg6 -0.00119 0.00241 0.00333

Na6 moved by -0.01500 0.00000 -0.00001; energy -272350.999405
Na1 -0.00012 0.00117 0.00059
Na2 0.00108 -0.00044 -0.00070
Na3 -0.00161 -0.00073 0.00071
Na4 -0.00045 0.00043 -0.00061
Na5 -0.00071 0.00019 -0.00026
Na6 0.02850 -0.00221 0.00365
Na7 -0.00061 0.00003 0.00014
Na8 0.00076 0.00029 0.00018
Na9 0.00066 0.00005 -0.00039
Ca1 -0.00105 -0.00033 0.00016
Cu1 0.00015 0.00063 0.00012
Cu2 -0.00173 -0.00055 0.00137
Cu3 -0.00006 0.00042 0.00025
Cu4 0.00064 0.00104 0.00039
Cu5 0.00050 0.00017 -0.00122
Cu6 0.00092 0.00145 0.00042
Cu7 0.00025 0.00000 -0.00085
Cu8 0.00131 0.00074 -0.00063
Cu9 -0.00223 0.00141 -0.00098
Br1 -0.00209 0.00218 0.00180
Br2 0.00102 0.00000 -0.00035
Br3 -0.00014 -0.00227 0.00031
Br4 0.00041 0.00003 0.00014
Br5 0.00079 0.00033 0.00006
Br6 -0.00145 0.00199 0.00263
Br7 0.00012 -0.00033 -0.00040
Br8 0.00049 -0.00002 0.00043
Br9 -0.00162 0.00275 -0.00435
Br10 -0.00082 0.00195 -0.00169
Br11 -0.00093 -0.00006 0.00063
Br12 0.00055 -0.00006 -0.00042
Br13 0.00064 0.00087 -0.00028
Br14 -0.00037 0.00003 0.00088
Br15 0.00017 0.00031 0.00041
Br16 -0.00049 -0.00053 0.00070
Br17 0.00006 -0.00028 -0.00037
Br18 -0.00161 -0.00119 0.00065
Br19 0.00086 0.00012 -0.00035
Br20 -0.00036 -0.00113 0.00018
Br21 -0.00058 0.00087 0.00012
Br22 -0.00132 -0.00024 0.00053
Br23 0.00024 -0.00004 0.00014
Br24 0.00005 -0.00032 0.00008
Br25 0.00004 0.00046 0.00016
Br26 0.00001 0.00046 -0.00028
Br27 -0.00007 -0.00035 -0.00085
Br28 -0.00022 0.00065 -0.00145
Br29 0.00046 0.00035 0.00041
Br30 0.00107 -0.00018 0.00029
Br31 0.00075 -0.00087 -0.00029
Br32 -0.01315 -0.00253 0.00205
Br33 0.00040 0.00001 0.00007
Br34 0.00005 0.00029 0.00045
Br35 -0.00882 -0.00191 0.00100
Br36 0.00073 -0.00126 0.00035
Pd1 -0.00073 0.00022 -0.00020
Pd2 -0.00157 0.00131 -0.00237
Hg1 -0.00076 0.00096 0.00031
Hg2 0.00200 -0.00267 -0.00135
Hg3 -0.00003 0.00032 0.00001
Hg4 -0.00069 -0.00044 -0.00025
Hg5 -0.00121 -0.00051 0.00020
Hg6 0.00195 -0.00302 -0.00207

Na6 moved by -0.00517 0.01408 0.00000; energy -272350.999413
Na1 -0.00115 0.00237 0.00034
Na2 0.00101 -0.00146 -0.00047
Na3 -0.00067 -0.00049 0.00052
Na4 -0.00060 0.00067 -0.00084
Na5 -0.00108 0.00079 0.00030
Na6 0.01181 -0.02483 -0.00571
Na7 -0.00052 0.00001 0.00038
Na8 0.00086 0.00046 0.00035
Na9 0.00074 0.00019 -0.00027
Ca1 -0.00081 -0.00037 0.00026
Cu1 -0.00025 0.00091 -0.00040
Cu2 -0.00042 -0.00003 -0.00090
Cu3 0.00036 0.00127 0.00038
Cu4 0.00075 0.00117 0.00076
Cu5 0.00014 -0.00015 -0.00203
Cu6 0.00112 0.00125 0.00024
Cu7 0.00017 0.00017 -0.00080
Cu8 0.00204 0.00092 0.00035
Cu9 -0.00215 -0.00050 0.00053
Br1 -0.00568 0.00609 0.00622
Br2 0.00096 -0.00030 -0.00030
Br3 -0.00006 -0.00176 -0.00008
Br4 0.00040 0.00004 0.00025
Br5 0.00097 0.00029 -0.00003
Br6 -0.00383 0.00644 0.00749
Br7 0.00019 -0.00085 -0.00057
Br8 0.00065 -0.00003 0.00020
Br9 -0.00229 0.00472 -0.00600
Br10 -0.00086 0.00435 -0.00325
Br11 -0.00119 0.00015 0.00007
Br12 0.00049 -0.00004 0.00028
Br13 0.00052 0.00095 -0.00016
Br14 -0.00036 0.00000 0.00105
Br15 0.00030 0.00034 0.00053
Br16 -0.00016 -0.00072 0.00077
Br17 -0.00031 -0.00055 -0.00028
Br18 -0.00132 -0.00091 0.00004
Br19 0.00099 0.00020 0.00003
Br20 -0.00055 -0.00090 0.00004
Br21 -0.00069 0.00052 -0.00012
Br22 -0.00142 -0.00022 0.00055
Br23 0.00034 -0.00006 -0.00008
Br24 -0.00004 -0.00062 -0.00015
Br25 0.00009 0.00048 -0.00029
Br26 -0.00020 0.00023 -0.00030
Br27 0.00010 -0.00152 -0.00107
Br28 -0.00035 -0.00042 -0.00103
Br29 0.00046 0.00028 0.00058
Br30 0.00039 0.00016 -0.00008
Br31 0.00078 -0.00082 -0.00038
Br32 -0.00259 -0.00001 0.00073
Br33 0.00036 0.00005 0.00001
Br34 -0.00039 -0.00019 -0.00005
Br35 -0.00029 0.00129 0.00052
Br36 0.00068 -0.00131 0.00030
Pd1 -0.00040 0.00025 -0.00014
Pd2 -0.00226 -0.00086 0.00027
Hg1 -0.00087 0.00174 0.00088
Hg2 0.00440 0.00069 0.00082
Hg3 -0.00034 0.00000 -0.00060
Hg4 -0.00083 -0.00036 0.00010
Hg5 -0.00093 -0.00037 -0.00056
Hg6 0.00381 0.00120 0.00081

Na6 moved by 0.00517 -0.01408 0.00000; energy -272350.999420
Na1 0.00074 -0.00203 0.00029
Na2 0.00001 0.00125 -0.00052
Na3 0.00001 0.00008 0.00029
Na4 -0.00038 -0.00076 0.00024
Na5 -0.00020 -0.00055 -0.00082
Na6 -0.01135 0.02446 0.00544
Na7 -0.00045 -0.00002 0.00030
Na8 0.00046 0.00048 0.00019
Na9 0.00029 0.00021 -0.00022
Ca1 -0.00025 -0.00043 0.00057
Cu1 -0.00052 -0.00137 0.00007
Cu2 -0.00035 -0.00006 -0.00052
Cu3 0.00033 -0.00015 0.00006
Cu4 0.00015 0.00119 0.00034
Cu5 0.00185 0.00100 0.00140
Cu6 0.00095 0.00157 0.00060
Cu7 0.00042 -0.00037 -0.00071
Cu8 -0.00035 0.00039 -0.00287
Cu9 0.00081 0.00104 -0.00053
Br1 0.00577 -0.00636 -0.00638
Br2 0.00062 0.00058 -0.00033
Br3 -0.00031 -0.00144 0.00000
Br4 0.00071 0.00007 -0.00009
Br5 0.00061 0.00085 0.00005
Br6 0.00397 -0.00628 -0.00744
Br7 0.00023 0.00042 -0.00007
Br8 0.00029 0.00001 0.00060
Br9 0.00272 -0.00443 0.00503
Br10 -0.00028 -0.00410 0.00287
Br11 -0.00038 -0.00074 0.00099
Br12 0.00039 0.00000 -0.00038
Br13 0.00013 0.00039 -0.00006
Br14 -0.00011 -0.00029 0.00038
Br15 0.00019 0.00049 0.00015
Br16 -0.00122 -0.00021 0.00018
Br17 -0.00024 -0.00061 -0.00022
Br18 -0.00179 -0.00132 0.00139
Br19 0.00096 0.00029 -0.00017
Br20 0.00019 -0.00182 0.00032
Br21 -0.00098 -0.00003 -0.00028
Br22 -0.00152 -0.00013 0.00055
Br23 0.00013 -0.00002 0.00023
Br24 0.00037 0.00083 0.00065
Br25 0.00012 0.00042 0.00047
Br26 -0.00045 0.00040 -0.00042
Br27 0.00033 0.00044 -0.00080
Br28 0.00000 0.00136 -0.00169
Br29 0.00054 0.00031 -0.00022
Br30 0.00020 -0.00014 0.00021
Br31 -0.00001 -0.00026 -0.00052
Br32 0.00286 0.00020 0.00009
Br33 0.00027 0.00016 -0.00003
Br34 -0.00074 -0.00036 0.00000
Br35 -0.00005 0.00026 -0.00009
Br36 0.00013 -0.00050 0.00013
Pd1 -0.00044 -0.00032 0.00016
Pd2 0.00220 0.00005 0.00014
Hg1 0.00010 -0.00034 0.00086
Hg2 -0.00301 -0.00127 0.00025
Hg3 -0.00068 0.00054 -0.00022
Hg4 -0.00041 -0.00062 -0.00062
Hg5 -0.00055 -0.00059 0.00028
Hg6 -0.00301 -0.00184 0.00044

Na6 moved by -0.00391 -0.00589 0.01323; energy -272350.999467
Na1 -0.00001 -0.00050 -0.00094
Na2 0.00048 0.00022 0.00138
Na3 -0.00045 -0.00014 0.00025
Na4 -0.00048 -0.00072 0.00050
Na5 -0.00090 0.00037 0.00026
Na6 0.00336 0.00291 -0.02081
Na7 -0.00047 0.00010 0.00031
Na8 0.00077 0.00049 0.00044
Na9 0.00056 0.00013 -0.00019
Ca1 -0.00075 -0.00051 0.00059
Cu1 -0.00098 -0.00167 -0.00028
Cu2 -0.00088 -0.00020 -0.00020
Cu3 0.00034 0.00011 0.00017
Cu4 0.00051 0.00141 0.00092
Cu5 0.00169 0.00082 0.00139
Cu6 0.00117 0.00148 0.00066
Cu7 0.00024 -0.00027 -0.00056
Cu8 0.00109 0.00089 -0.00050
Cu9 0.00059 0.00161 -0.00168
Br1 -0.00262 0.00346 0.00402
Br2 0.00059 0.00029 -0.00028
Br3 -0.00034 -0.00182 0.00018
Br4 0.00070 0.00012 -0.00037
Br5 0.00064 0.00074 0.00009
Br6 -0.00270 0.00373 0.00494
Br7 0.00010 -0.00060 -0.00046
Br8 0.00056 -0.00004 0.00014
Br9 0.00373 -0.00535 0.00633
Br10 -0.00061 -0.00385 0.00403
Br11 -0.00100 -0.00040 0.00004
Br12 0.00079 0.00010 -0.00083
Br13 0.00013 0.00034 -0.00006
Br14 -0.00021 0.00008 0.00029
Br15 0.00031 0.00057 0.00023
Br16 -0.00126 -0.00020 0.00015
Br17 -0.00016 -0.00049 -0.00027
Br18 -0.00150 -0.00121 0.00050
Br19 0.00099 0.00022 -0.00076
Br20 -0.00033 -0.00164 -0.00015
Br21 -0.00052 0.00043 -0.00002
Br22 -0.00143 -0.00018 0.00032
Br23 0.00028 -0.00006 -0.00004
Br24 -0.00008 -0.00021 -0.00009
Br25 0.00005 0.00031 -0.00023
Br26 -0.00029 0.00037 -0.00027
Br27 0.00007 -0.00034 -0.00031
Br28 -0.00005 0.00071 -0.00072
Br29 0.00052 0.00057 -0.00045
Br30 0.00047 -0.00020 0.00049
Br31 0.00012 -0.00054 0.00015
Br32 -0.00347 -0.00070 0.00104
Br33 0.00042 0.00003 -0.00028
Br34 -0.00023 0.00007 0.00021
Br35 -0.00447 -0.00050 0.00134
Br36 0.00028 -0.00073 0.00035
Pd1 -0.00036 0.00005 -0.00011
Pd2 0.00235 0.00126 -0.00090
Hg1 -0.00005 0.00054 0.00034
Hg2 0.00262 0.00029 -0.00086
Hg3 -0.00035 0.00035 0.00075
Hg4 -0.00074 -0.00038 0.00009
Hg5 -0.00106 -0.00085 0.00108
Hg6 0.00226 -0.00087 -0.00137

Na6 moved by 0.00391 0.00589 -0.01323; energy -272350.999469
Na1 -0.00039 0.00081 0.00158
Na2 0.00053 -0.00043 -0.00240
Na3 -0.00022 -0.00026 0.00055
Na4 -0.00050 0.00063 -0.00110
Na5 -0.00038 -0.00013 -0.00078
Na6 -0.00316 -0.00320 0.02055
Na7 -0.00049 -0.00011 0.00037
Na8 0.00055 0.00045 0.00010
Na9 0.00048 0.00027 -0.00029
Ca1 -0.00033 -0.00030 0.00025
Cu1 0.00021 0.00120 -0.00006
Cu2 0.00012 0.00011 -0.00121
Cu3 0.00036 0.00100 0.00027
Cu4 0.00040 0.00095 0.00018
Cu5 0.00030 0.00002 -0.00203
Cu6 0.00089 0.00134 0.00017
Cu7 0.00035 0.00007 -0.00096
Cu8 0.00060 0.00042 -0.00204
Cu9 -0.00194 -0.00107 0.00168
Br1 0.00281 -0.00392 -0.00453
Br2 0.00099 0.00000 -0.00036
Br3 -0.00002 -0.00139 -0.00026
Br4 0.00040 -0.00001 0.00052
Br5 0.00094 0.00040 -0.00007
Br6 0.00279 -0.00342 -0.00454
Br7 0.00032 0.00017 -0.00017
Br8 0.00037 0.00002 0.00065
Br9 -0.00316 0.00549 -0.00724
Br10 -0.00058 0.00418 -0.00445
Br11 -0.00058 -0.00019 0.00101
Br12 0.00009 -0.00014 0.00075
Br13 0.00052 0.00100 -0.00015
Br14 -0.00026 -0.00037 0.00113
Br15 0.00019 0.00026 0.00045
Br16 -0.00012 -0.00072 0.00080
Br17 -0.00039 -0.00067 -0.00023
Br18 -0.00161 -0.00103 0.00093
Br19 0.00095 0.00028 0.00060
Br20 -0.00003 -0.00108 0.00052
Br21 -0.00115 0.00006 -0.00039
Br22 -0.00151 -0.00017 0.00079
Br23 0.00019 -0.00002 0.00019
Br24 0.00041 0.00043 0.00059
Br25 0.00016 0.00058 0.00041
Br26 -0.00035 0.00026 -0.00044
Br27 0.00037 -0.00074 -0.00157
Br28 -0.00031 0.00023 -0.00200
Br29 0.00048 0.00002 0.00081
Br30 0.00012 0.00023 -0.00036
Br31 0.00065 -0.00054 -0.00104
Br32 0.00370 0.00092 -0.00025
Br33 0.00022 0.00018 0.00026
Br34 -0.00090 -0.00063 -0.00026
Br35 0.00430 0.00210 -0.00089
Br36 0.00054 -0.00108 0.00008
Pd1 -0.00048 -0.00011 0.00013
Pd2 -0.00241 -0.00207 0.00131
Hg1 -0.00071 0.00086 0.00138
Hg2 -0.00121 -0.00086 0.00194
Hg3 -0.00067 0.00020 -0.00156
Hg4 -0.00050 -0.00060 -0.00061
Hg5 -0.00042 -0.00012 -0.00137
Hg6 -0.00148 0.00022 0.00261

Na7 moved by 0.01500 0.00000 0.00001; energy -272350.999314
Na1 -0.00001 0.00011 0.00022
Na2 0.00064 -0.00034 -0.00059
Na3 -0.00023 -0.00026 0.00042
Na4 -0.00036 -0.00049 0.00019
Na5 -0.00137 0.00057 -0.00006
Na6 0.00033 -0.00014 -0.00004
Na7 -0.04034 -0.00225 0.00063
Na8 0.00090 0.00042 0.00028
Na9 0.00041 -0.00067 -0.00044
Ca1 -0.00094 -0.00295 -0.00038
Cu1 -0.00043 0.00003 -0.00032
Cu2 -0.00046 0.00003 -0.00061
Cu3 -0.00058 0.00041 0.00075
Cu4 0.00101 -0.00059 -0.00032
Cu5 0.00132 0.00242 -0.00007
Cu6 0.00130 0.00133 0.00056
Cu7 0.00086 -0.00013 -0.00090
Cu8 0.00292 -0.00054 -0.00123
Cu9 -0.00128 0.00045 -0.00015
Br1 -0.00068 -0.00030 -0.00071
Br2 0.00104 0.00024 -0.00056
Br3 -0.00025 -0.00159 -0.00017
Br4 0.00029 0.00010 0.00014
Br5 0.00037 0.00044 -0.00008
Br6 0.00011 0.00026 0.00026
Br7 0.00033 -0.00034 -0.00028
Br8 0.00039 -0.00010 0.00000
Br9 0.00003 -0.00014 -0.00084
Br10 -0.00054 0.00009 -0.00011
Br11 -0.00073 -0.00021 0.00043
Br12 0.00048 -0.00007 0.00003
Br13 0.00028 0.00068 -0.00010
Br14 -0.00078 -0.00060 0.00081
Br15 0.00031 0.00027 0.00019
Br16 -0.00062 -0.00047 0.00043
Br17 -0.00025 -0.00058 -0.00046
Br18 -0.00361 -0.00069 0.00089
Br19 0.00058 0.00050 -0.00026
Br20 0.01177 0.00405 -0.00320
Br21 -0.00098 0.00022 -0.00020
Br22 -0.00194 -0.00087 0.00045
Br23 0.01933 0.00710 -0.00604
Br24 -0.00030 0.00059 0.00013
Br25 0.00141 -0.00074 -0.00092
Br26 -0.00023 0.00060 -0.00025
Br27 0.00003 -0.00034 -0.00103
Br28 -0.00006 0.00069 -0.00152
Br29 0.00039 0.00081 0.00014
Br30 0.00116 -0.00049 0.00011
Br31 0.00043 -0.00036 -0.00037
Br32 0.00008 0.00014 0.00044
Br33 0.00188 -0.00157 0.00231
Br34 0.00116 -0.00354 0.00297
Br35 -0.00009 0.00051 0.00009
Br36 0.00079 -0.00135 0.00049
Pd1 -0.00082 0.00031 -0.00020
Pd2 0.00006 -0.00041 0.00021
Hg1 0.00006 0.00043 0.00099
Hg2 0.00083 -0.00039 0.00050
Hg3 0.00036 -0.00006 0.00001
Hg4 0.00302 0.00056 0.00500
Hg5 -0.00100 -0.00002 0.00014
Hg6 0.00226 -0.00076 0.00218

Na7 moved by -0.01500 0.00000 -0.00001; energy -272350.999331
Na1 -0.00038 0.00020 0.00042
Na2 0.00038 0.00013 -0.00040
Na3 -0.00045 -0.00014 0.00039
Na4 -0.00062 0.00041 -0.00079
Na5 0.00010 -0.00033 -0.00048
Na6 0.00008 -0.00016 -0.00015
Na7 0.03904 0.00198 -0.00002
Na8 0.00042 0.00052 0.00026
Na9 0.00063 0.00106 -0.00004
Ca1 -0.00015 0.00215 0.00122
Cu1 -0.00035 -0.00049 -0.00002
Cu2 -0.00030 -0.00011 -0.00081
Cu3 0.00127 0.00070 -0.00031
Cu4 -0.00010 0.00297 0.00143
Cu5 0.00066 -0.00158 -0.00057
Cu6 0.00076 0.00149 0.00027
Cu7 -0.00027 -0.00007 -0.00062
Cu8 -0.00124 0.00185 -0.00129
Cu9 -0.00006 0.00008 0.00015
Br1 0.00086 -0.00028 0.00016
Br2 0.00054 0.00005 -0.00008
Br3 -0.00011 -0.00162 0.00009
Br4 0.00082 0.00002 0.00002
Br5 0.00121 0.00071 0.00010
Br6 -0.00002 0.00017 0.00020
Br7 0.00009 -0.00008 -0.00036
Br8 0.00055 0.00009 0.00081
Br9 0.00028 0.00056 -0.00043
Br10 -0.00051 0.00000 -0.00005
Br11 -0.00084 -0.00039 0.00063
Br12 0.00040 0.00003 -0.00012
Br13 0.00038 0.00065 -0.00011
Br14 0.00031 0.00031 0.00061
Br15 0.00019 0.00056 0.00049
Br16 -0.00076 -0.00045 0.00052
Br17 -0.00030 -0.00057 -0.00004
Br18 0.00049 -0.00154 0.00054
Br19 0.00136 0.00000 0.00012
Br20 -0.01297 -0.00708 0.00378
Br21 -0.00069 0.00028 -0.00021
Br22 -0.00101 0.00051 0.00065
Br23 -0.01769 -0.00668 0.00596
Br24 0.00063 -0.00038 0.00037
Br25 -0.00120 0.00161 0.00108
Br26 -0.00041 0.00003 -0.00046
Br27 0.00040 -0.00074 -0.00084
Br28 -0.00030 0.00024 -0.00120
Br29 0.00061 -0.00022 0.00022
Br30 -0.00058 0.00058 0.00007
Br31 0.00035 -0.00073 -0.00053
Br32 0.00015 0.00008 0.00039
Br33 -0.00126 0.00175 -0.00229
Br34 -0.00226 0.00302 -0.00305
Br35 -0.00020 0.00106 0.00033
Br36 0.00002 -0.00046 -0.00006
Pd1 -0.00002 -0.00037 0.00023
Pd2 -0.00012 -0.00039 0.00018
Hg1 -0.00082 0.00097 0.00073
Hg2 0.00057 -0.00020 0.00058
Hg3 -0.00139 0.00059 -0.00082
Hg4 -0.00422 -0.00152 -0.00548
Hg5 -0.00049 -0.00094 -0.00042
Hg6 -0.00148 0.00015 -0.00094

Na7 moved by -0.00517 0.01408 0.00000; energy -272350.999379
Na1 -0.00028 0.00017 0.00028
Na2 0.00016 0.00076 0.00006
Na3 -0.00080 0.00049 0.00126
Na4 -0.00061 0.00081 -0.00114
Na5 0.00008 -0.00140 -0.00035
Na6 0.00013 -0.00015 -0.00001
Na7 0.01129 -0.03029 0.00204
Na8 0.00049 0.00041 0.00023
Na9 -0.00033 0.00262 -0.00023
Ca1 -0.00257 0.00588 0.00020
Cu1 -0.00019 -0.00007 -0.00025
Cu2 -0.00035 -0.00017 -0.00056
Cu3 0.00174 0.00120 -0.00097
Cu4 -0.00149 0.00059 0.00073
Cu5 0.00119 -0.00015 -0.00046
Cu6 0.00082 0.00165 0.00044
Cu7 0.00008 0.00052 -0.00067
Cu8 0.00095 0.00025 -0.00139
Cu9 0.00130 0.00069 0.00109
Br1 -0.00028 -0.00032 -0.00014
Br2 0.00052 0.00009 0.00007
Br3 -0.00016 -0.00172 0.00005
Br4 0.00104 0.00001 0.00026
Br5 0.00089 0.00044 0.00002
Br6 0.00014 0.00018 -0.00011
Br7 0.00010 -0.00013 -0.00018
Br8 0.00039 0.00033 0.00049
Br9 -0.00003 0.00019 -0.00070
Br10 -0.00051 -0.00002 -0.00006
Br11 -0.00025 -0.00046 0.00026
Br12 0.00026 -0.00014 -0.00012
Br13 0.00042 0.00067 -0.00030
Br14 0.00002 -0.00024 0.00070
Br15 -0.00009 0.00010 0.00025
Br16 -0.00117 -0.00119 0.00048
Br17 -0.00035 -0.00054 0.00016
Br18 -0.00148 -0.00077 0.00065
Br19 0.00172 0.00011 0.00007
Br20 -0.00049 -0.00079 0.00032
Br21 -0.00069 0.00025 -0.00026
Br22 -0.00143 -0.00015 0.00059
Br23 0.00025 -0.00020 0.00010
Br24 0.00064 -0.00007 0.00021
Br25 -0.00073 0.00566 0.00432
Br26 -0.00016 -0.00069 -0.00049
Br27 0.00082 -0.00109 -0.00052
Br28 -0.00034 0.00015 -0.00119
Br29 0.00094 -0.00094 0.00048
Br30 -0.00130 0.00671 0.00581
Br31 0.00011 -0.00127 -0.00084
Br32 0.00034 0.00007 0.00020
Br33 -0.00164 0.00501 -0.00431
Br34 -0.00324 0.00842 -0.00737
Br35 -0.00044 0.00175 0.00042
Br36 0.00012 -0.00084 0.00028
Pd1 -0.00006 0.00006 -0.00006
Pd2 -0.00009 -0.00043 0.00019
Hg1 -0.00046 0.00164 0.00084
Hg2 0.00044 -0.00029 0.00063
Hg3 -0.00176 0.00037 -0.00075
Hg4 -0.00067 -0.00192 -0.00033
Hg5 -0.00031 -0.00012 0.00008
Hg6 -0.00265 -0.00167 -0.00046

Na7 moved by 0.00517 -0.01408 0.00000; energy -272350.999374
Na1 -0.00012 0.00014 0.00035
Na2 0.00086 -0.00096 -0.00106
Na3 0.00013 -0.00090 -0.00045
Na4 -0.00037 -0.00090 0.00054
Na5 -0.00135 0.00164 -0.00017
Na6 0.00028 -0.00015 -0.00018
Na7 -0.01209 0.03039 -0.00114
Na8 0.00083 0.00053 0.00031
Na9 0.00134 -0.00219 -0.00025
Ca1 0.00153 -0.00678 0.00064
Cu1 -0.00058 -0.00039 -0.00010
Cu2 -0.00042 0.00009 -0.00087
Cu3 -0.00104 -0.00008 0.00140
Cu4 0.00239 0.00176 0.00037
Cu5 0.00080 0.00101 -0.00017
Cu6 0.00125 0.00117 0.00040
Cu7 0.00051 -0.00073 -0.00085
Cu8 0.00075 0.00105 -0.00113
Cu9 -0.00265 -0.00016 -0.00109
Br1 0.00046 -0.00025 -0.00042
Br2 0.00106 0.00020 -0.00071
Br3 -0.00020 -0.00149 -0.00013
Br4 0.00006 0.00010 -0.00010
Br5 0.00069 0.00070 0.00000
Br6 -0.00004 0.00025 0.00058
Br7 0.00032 -0.00029 -0.00045
Br8 0.00054 -0.00035 0.00031
Br9 0.00033 0.00023 -0.00057
Br10 -0.00054 0.00011 -0.00011
Br11 -0.00132 -0.00013 0.00079
Br12 0.00062 0.00010 0.00003
Br13 0.00024 0.00066 0.00009
Br14 -0.00049 -0.00006 0.00072
Br15 0.00058 0.00072 0.00043
Br16 -0.00021 0.00027 0.00047
Br17 -0.00021 -0.00062 -0.00065
Br18 -0.00163 -0.00146 0.00078
Br19 0.00021 0.00039 -0.00021
Br20 0.00021 -0.00190 0.00003
Br21 -0.00098 0.00025 -0.00014
Br22 -0.00151 -0.00019 0.00052
Br23 0.00010 0.00008 0.00008
Br24 -0.00031 0.00029 0.00029
Br25 0.00087 -0.00455 -0.00385
Br26 -0.00048 0.00132 -0.00022
Br27 -0.00039 0.00001 -0.00135
Br28 -0.00002 0.00078 -0.00153
Br29 0.00005 0.00153 -0.00013
Br30 0.00188 -0.00703 -0.00606
Br31 0.00066 0.00019 -0.00005
Br32 -0.00011 0.00014 0.00063
Br33 0.00240 -0.00502 0.00460
Br34 0.00194 -0.00863 0.00688
Br35 0.00016 -0.00018 0.00001
Br36 0.00069 -0.00097 0.00016
Pd1 -0.00078 -0.00013 0.00009
Pd2 0.00004 -0.00037 0.00021
Hg1 -0.00031 -0.00025 0.00088
Hg2 0.00095 -0.00030 0.00044
Hg3 0.00074 0.00018 -0.00005
Hg4 -0.00058 0.00094 -0.00021
Hg5 -0.00117 -0.00084 -0.00036
Hg6 0.00343 0.00103 0.00171

Na7 moved by -0.00391 -0.00589 0.01323; energy -272350.999389
Na1 -0.00019 0.00019 0.00041
Na2 0.00035 0.00018 0.00015
Na3 -0.00053 -0.00005 0.00080
Na4 -0.00047 -0.00082 0.00074
Na5 -0.00064 0.00056 0.00165
Na6 0.00036 -0.00005 -0.00008
Na7 0.01097 0.01506 -0.02545
Na8 0.00070 0.00048 0.00040
Na9 0.00071 -0.00035 -0.00173
Ca1 -0.00022 -0.00251 -0.00312
Cu1 -0.00047 -0.00036 -0.00024
Cu2 -0.00036 0.00002 -0.00031
Cu3 -0.00065 -0.00028 0.00141
Cu4 -0.00090 0.00196 0.00072
Cu5 0.00072 -0.00061 -0.00056
Cu6 0.00084 0.00144 0.00041
Cu7 0.00005 -0.00041 -0.00078
Cu8 -0.00061 0.00180 -0.00122
Cu9 0.00014 0.00055 0.00033
Br1 0.00096 -0.00020 0.00006
Br2 0.00104 0.00024 -0.00068
Br3 -0.00012 -0.00139 -0.00020
Br4 0.00007 0.00010 -0.00025
Br5 0.00100 0.00072 0.00019
Br6 0.00017 0.00020 -0.00005
Br7 0.00032 0.00004 -0.00085
Br8 0.00016 -0.00034 0.00037
Br9 0.00018 0.00036 -0.00035
Br10 -0.00046 0.00003 -0.00021
Br11 -0.00052 -0.00039 0.00042
Br12 0.00032 -0.00007 -0.00026
Br13 0.00040 0.00067 -0.00021
Br14 -0.00019 0.00020 0.00070
Br15 0.00029 0.00052 0.00065
Br16 -0.00049 -0.00015 0.00083
Br17 -0.00020 -0.00064 -0.00051
Br18 -0.00075 -0.00155 0.00088
Br19 0.00074 0.00029 0.00052
Br20 -0.00767 -0.00482 0.00210
Br21 -0.00077 0.00023 -0.00034
Br22 -0.00132 0.00005 0.00073
Br23 -0.01066 -0.00407 0.00421
Br24 0.00021 -0.00012 0.00070
Br25 -0.00035 0.00259 0.00370
Br26 -0.00049 0.00039 -0.00002
Br27 -0.00045 -0.00005 -0.00139
Br28 0.00001 0.00081 -0.00149
Br29 0.00035 0.00061 0.00040
Br30 -0.00004 0.00309 0.00401
Br31 0.00026 -0.00074 -0.00065
Br32 0.00020 0.00006 0.00029
Br33 0.00232 -0.00501 0.00754
Br34 0.00163 -0.00905 0.00746
Br35 -0.00031 0.00029 -0.00030
Br36 0.00028 -0.00049 -0.00026
Pd1 -0.00033 -0.00054 0.00057
Pd2 -0.00007 -0.00042 0.00035
Hg1 -0.00018 0.00061 0.00041
Hg2 0.00056 -0.00032 0.00104
Hg3 0.00055 0.00017 -0.00077
Hg4 0.00051 0.00096 -0.00296
Hg5 -0.00067 -0.00067 -0.00040
Hg6 0.00374 0.00101 0.00050

Na7 moved by 0.00391 0.00589 -0.01323; energy -272350.999377
Na1 -0.00021 0.00012 0.00023
Na2 0.00067 -0.00039 -0.00114
Na3 -0.00015 -0.00036 0.00001
Na4 -0.00051 0.00073 -0.00134
Na5 -0.00063 -0.00031 -0.00216
Na6 0.00005 -0.00025 -0.00010
Na7 -0.01193 -0.01523 0.02601
Na8 0.00062 0.00045 0.00014
Na9 0.00032 0.00074 0.00125
Ca1 -0.00084 0.00171 0.00393
Cu1 -0.00030 -0.00011 -0.00010
Cu2 -0.00040 -0.00010 -0.00111
Cu3 0.00134 0.00140 -0.00097
Cu4 0.00181 0.00040 0.00038
Cu5 0.00126 0.00147 -0.00007
Cu6 0.00123 0.00138 0.00043
Cu7 0.00054 0.00021 -0.00074
Cu8 0.00230 -0.00050 -0.00130
Cu9 -0.00148 -0.00001 -0.00033
Br1 -0.00078 -0.00037 -0.00061
Br2 0.00054 0.00005 0.00004
Br3 -0.00024 -0.00182 0.00013
Br4 0.00103 0.00001 0.00041
Br5 0.00058 0.00043 -0.00017
Br6 -0.00008 0.00023 0.00051
Br7 0.00010 -0.00046 0.00021
Br8 0.00077 0.00032 0.00043
Br9 0.00013 0.00005 -0.00092
Br10 -0.00059 0.00006 0.00005
Br11 -0.00106 -0.00020 0.00063
Br12 0.00057 0.00003 0.00017
Br13 0.00026 0.00066 -0.00001
Br14 -0.00028 -0.00049 0.00073
Br15 0.00021 0.00031 0.00003
Br16 -0.00089 -0.00077 0.00012
Br17 -0.00035 -0.00052 0.00001
Br18 -0.00236 -0.00068 0.00055
Br19 0.00120 0.00020 -0.00066
Br20 0.00706 0.00205 -0.00176
Br21 -0.00090 0.00026 -0.00007
Br22 -0.00162 -0.00040 0.00037
Br23 0.01144 0.00407 -0.00401
Br24 0.00012 0.00034 -0.00020
Br25 0.00054 -0.00161 -0.00346
Br26 -0.00015 0.00023 -0.00070
Br27 0.00088 -0.00104 -0.00048
Br28 -0.00036 0.00013 -0.00123
Br29 0.00065 -0.00001 -0.00005
Br30 0.00061 -0.00311 -0.00387
Br31 0.00051 -0.00035 -0.00024
Br32 0.00004 0.00015 0.00054
Br33 -0.00146 0.00487 -0.00716
Br34 -0.00301 0.00894 -0.00788
Br35 0.00002 0.00128 0.00072
Br36 0.00053 -0.00133 0.00070
Pd1 -0.00051 0.00048 -0.00054
Pd2 0.00002 -0.00038 0.00004
Hg1 -0.00059 0.00079 0.00132
Hg2 0.00084 -0.00027 0.00004
Hg3 -0.00157 0.00037 -0.00005
Hg4 -0.00176 -0.00194 0.00243
Hg5 -0.00082 -0.00029 0.00011
Hg6 -0.00297 -0.00165 0.00075

Na8 moved by 0.01500 0.00000 0.00001; energy -272350.999322
Na1 0.00018 0.00009 0.00042
Na2 0.00059 0.00029 -0.00069
Na3 -0.00025 -0.00032 0.00043
Na4 0.00107 0.00018 -0.00051
Na5 0.00069 0.00058 -0.00055
Na6 0.00011 0.00002 0.00007
Na7 -0.00024 -0.00010 0.00042
Na8 -0.04056 -0.00457 -0.00452
Na9 0.00038 0.00044 -0.00012
Ca1 0.00014 -0.00038 0.00079
Cu1 -0.00032 -0.00023 -0.00008
Cu2 -0.00078 -0.00053 -0.00097
Cu3 0.00056 0.00064 0.00053
Cu4 0.00037 0.00160 0.00015
Cu5 0.00110 0.00031 -0.00058
Cu6 0.00072 0.00132 0.00032
Cu7 0.00028 -0.00011 -0.00067
Cu8 -0.00024 0.00058 -0.00072
Cu9 -0.00063 0.00020 0.00006
Br1 0.00010 -0.00037 -0.00062
Br2 0.00050 0.00032 -0.00034
Br3 -0.00018 -0.00140 -0.00002
Br4 0.01401 0.00654 -0.00361
Br5 0.00077 0.00054 0.00000
Br6 -0.00031 -0.00045 -0.00004
Br7 0.02197 0.00276 -0.00153
Br8 0.00000 0.00025 0.00012
Br9 0.00017 0.00023 -0.00062
Br10 -0.00090 -0.00015 0.00000
Br11 -0.00056 -0.00056 0.00051
Br12 0.00068 0.00000 -0.00012
Br13 0.00040 0.00071 -0.00012
Br14 0.00124 -0.00146 -0.00058
Br15 0.00042 0.00056 0.00056
Br16 -0.00066 -0.00054 0.00042
Br17 -0.00008 -0.00190 0.00138
Br18 0.00076 -0.00244 0.00309
Br19 0.00101 0.00015 -0.00040
Br20 0.00010 -0.00149 0.00035
Br21 0.00106 -0.00210 -0.00386
Br22 -0.00139 0.00003 0.00056
Br23 0.00011 0.00000 -0.00013
Br24 0.00038 0.00021 0.00024
Br25 -0.00011 0.00028 0.00021
Br26 -0.00044 0.00028 -0.00042
Br27 0.00027 -0.00060 -0.00061
Br28 -0.00003 0.00029 -0.00134
Br29 0.00011 -0.00040 -0.00014
Br30 0.00016 0.00010 -0.00009
Br31 0.00036 -0.00051 -0.00047
Br32 0.00015 0.00043 0.00033
Br33 -0.00054 0.00041 -0.00006
Br34 -0.00039 -0.00030 0.00000
Br35 0.00002 0.00086 0.00009
Br36 0.00007 -0.00032 -0.00031
Pd1 0.00014 -0.00200 0.00246
Pd2 0.00025 -0.00060 0.00040
Hg1 -0.00014 0.00053 0.00075
Hg2 -0.00075 0.00209 0.00297
Hg3 -0.00075 0.00222 0.00600
Hg4 0.00013 -0.00113 0.00051
Hg5 -0.00101 -0.00102 0.00009
Hg6 -0.00028 -0.00005 0.00064

Na8 moved by -0.01500 0.00000 -0.00001; energy -272350.999305
Na1 -0.00058 0.00022 0.00022
Na2 0.00043 -0.00049 -0.00030
Na3 -0.00043 -0.00009 0.00037
Na4 -0.00205 -0.00027 -0.00008
Na5 -0.00197 -0.00035 0.00003
Na6 0.00030 -0.00032 -0.00026
Na7 -0.00072 0.00009 0.00026
Na8 0.04130 0.00585 0.00500
Na9 0.00065 -0.00004 -0.00036
Ca1 -0.00121 -0.00042 0.00004
Cu1 -0.00045 -0.00024 -0.00026
Cu2 0.00003 0.00046 -0.00046
Cu3 0.00014 0.00048 -0.00011
Cu4 0.00054 0.00077 0.00094
Cu5 0.00088 0.00054 -0.00005
Cu6 0.00134 0.00150 0.00052
Cu7 0.00030 -0.00009 -0.00084
Cu8 0.00192 0.00072 -0.00180
Cu9 -0.00072 0.00033 -0.00006
Br1 0.00008 -0.00020 0.00007
Br2 0.00109 -0.00003 -0.00029
Br3 -0.00018 -0.00181 -0.00006
Br4 -0.01376 -0.00692 0.00384
Br5 0.00082 0.00060 0.00001
Br6 0.00041 0.00087 0.00050
Br7 -0.02015 -0.00299 0.00097
Br8 0.00094 -0.00027 0.00068
Br9 0.00013 0.00019 -0.00065
Br10 -0.00015 0.00024 -0.00016
Br11 -0.00101 -0.00004 0.00055
Br12 0.00020 -0.00005 0.00003
Br13 0.00025 0.00062 -0.00010
Br14 -0.00174 0.00119 0.00201
Br15 0.00007 0.00027 0.00011
Br16 -0.00072 -0.00039 0.00053
Br17 -0.00049 0.00074 -0.00186
Br18 -0.00386 0.00022 -0.00169
Br19 0.00093 0.00034 0.00026
Br20 -0.00046 -0.00122 0.00002
Br21 -0.00267 0.00256 0.00341
Br22 -0.00156 -0.00039 0.00054
Br23 0.00036 -0.00008 0.00028
Br24 -0.00005 0.00000 0.00026
Br25 0.00031 0.00061 -0.00003
Br26 -0.00020 0.00035 -0.00029
Br27 0.00016 -0.00048 -0.00126
Br28 -0.00033 0.00064 -0.00138
Br29 0.00089 0.00099 0.00049
Br30 0.00043 -0.00007 0.00022
Br31 0.00041 -0.00057 -0.00042
Br32 0.00008 -0.00021 0.00051
Br33 0.00117 -0.00019 0.00005
Br34 -0.00075 -0.00026 -0.00005
Br35 -0.00031 0.00071 0.00033
Br36 0.00074 -0.00149 0.00074
Pd1 -0.00097 0.00192 -0.00241
Pd2 -0.00030 -0.00020 0.00000
Hg1 -0.00062 0.00087 0.00098
Hg2 0.00213 -0.00267 -0.00188
Hg3 -0.00026 -0.00170 -0.00688
Hg4 -0.00136 0.00015 -0.00104
Hg5 -0.00047 0.00007 -0.00038
Hg6 0.00106 -0.00058 0.00061

Na8 moved by -0.00517 0.01408 0.00000; energy -272350.999470
Na1 -0.00039 0.00028 0.00015
Na2 0.00096 0.00020 -0.00043
Na3 -0.00075 0.00045 0.00091
Na4 -0.00049 0.00013 -0.00020
Na5 -0.00108 -0.00027 -0.00016
Na6 0.00041 -0.00016 -0.00006
Na7 -0.00061 -0.00005 0.00028
Na8 0.00984 -0.01797 -0.00580
Na9 0.00073 0.00022 -0.00028
Ca1 -0.00066 -0.00035 0.00056
Cu1 -0.00030 -0.00007 0.00011
Cu2 -0.00012 0.00121 -0.00072
Cu3 -0.00032 -0.00009 -0.00100
Cu4 0.00110 0.00110 0.00001
Cu5 -0.00021 -0.00028 0.00092
Cu6 0.00061 0.00203 0.00046
Cu7 0.00023 0.00017 -0.00080
Cu8 0.00202 0.00100 -0.00203
Cu9 -0.00083 0.00040 0.00007
Br1 0.00008 -0.00023 0.00028
Br2 0.00119 0.00024 -0.00038
Br3 -0.00012 -0.00193 -0.00003
Br4 0.00225 0.00071 -0.00018
Br5 0.00079 0.00055 -0.00001
Br6 0.00020 0.00054 0.00023
Br7 -0.00514 -0.00106 -0.00002
Br8 0.00099 -0.00009 0.00056
Br9 0.00021 0.00023 -0.00110
Br10 -0.00044 -0.00002 -0.00009
Br11 -0.00110 -0.00107 0.00075
Br12 0.00020 -0.00046 0.00004
Br13 0.00038 0.00040 -0.00012
Br14 -0.00243 0.00452 0.00465
Br15 -0.00014 -0.00007 -0.00018
Br16 -0.00033 -0.00066 0.00028
Br17 -0.00037 0.00288 -0.00329
Br18 -0.00394 0.00287 -0.00487
Br19 0.00089 0.00053 -0.00010
Br20 -0.00048 -0.00101 0.00019
Br21 -0.00545 0.00677 0.01020
Br22 -0.00114 -0.00074 0.00052
Br23 0.00054 -0.00009 0.00048
Br24 0.00013 -0.00012 0.00043
Br25 0.00003 0.00048 0.00021
Br26 -0.00017 0.00032 -0.00066
Br27 0.00017 -0.00038 -0.00087
Br28 -0.00057 0.00092 -0.00209
Br29 0.00044 0.00018 0.00017
Br30 0.00037 -0.00003 0.00004
Br31 0.00057 -0.00054 -0.00065
Br32 0.00011 -0.00063 0.00025
Br33 0.00033 0.00032 -0.00012
Br34 -0.00072 -0.00029 0.00029
Br35 -0.00035 0.00068 0.00044
Br36 0.00086 -0.00113 0.00036
Pd1 -0.00218 -0.00039 -0.00009
Pd2 -0.00010 -0.00013 0.00003
Hg1 -0.00065 0.00058 0.00098
Hg2 0.00475 0.00007 0.00154
Hg3 0.00125 -0.00266 0.00061
Hg4 -0.00192 0.00020 -0.00088
Hg5 -0.00015 0.00225 0.00001
Hg6 0.00101 -0.00040 0.00020

Na8 moved by 0.00517 -0.01408 0.00000; energy -272350.999463
Na1 -0.00001 0.00003 0.00048
Na2 0.00006 -0.00040 -0.00056
Na3 0.00008 -0.00086 -0.00010
Na4 -0.00048 -0.00022 -0.00040
Na5 -0.00020 0.00050 -0.00036
Na6 0.00001 -0.00014 -0.00013
Na7 -0.00036 0.00004 0.00040
Na8 -0.00858 0.01892 0.00622
Na9 0.00030 0.00018 -0.00020
Ca1 -0.00041 -0.00045 0.00027
Cu1 -0.00048 -0.00040 -0.00045
Cu2 -0.00064 -0.00129 -0.00070
Cu3 0.00103 0.00122 0.00144
Cu4 -0.00019 0.00126 0.00108
Cu5 0.00220 0.00113 -0.00156
Cu6 0.00145 0.00080 0.00038
Cu7 0.00035 -0.00037 -0.00072
Cu8 -0.00033 0.00031 -0.00049
Cu9 -0.00052 0.00013 -0.00007
Br1 0.00010 -0.00034 -0.00083
Br2 0.00039 0.00005 -0.00025
Br3 -0.00024 -0.00128 -0.00005
Br4 -0.00108 -0.00055 0.00032
Br5 0.00079 0.00060 0.00003
Br6 -0.00011 -0.00010 0.00024
Br7 0.00552 0.00068 -0.00061
Br8 -0.00005 0.00007 0.00024
Br9 0.00009 0.00018 -0.00017
Br10 -0.00061 0.00011 -0.00008
Br11 -0.00048 0.00047 0.00030
Br12 0.00068 0.00042 -0.00014
Br13 0.00027 0.00094 -0.00009
Br14 0.00202 -0.00509 -0.00352
Br15 0.00064 0.00090 0.00086
Br16 -0.00106 -0.00026 0.00067
Br17 -0.00014 -0.00417 0.00299
Br18 0.00076 -0.00502 0.00605
Br19 0.00106 -0.00003 -0.00004
Br20 0.00012 -0.00170 0.00017
Br21 0.00373 -0.00605 -0.01015
Br22 -0.00181 0.00039 0.00059
Br23 -0.00007 0.00001 -0.00033
Br24 0.00020 0.00034 0.00007
Br25 0.00018 0.00041 -0.00003
Br26 -0.00047 0.00031 -0.00005
Br27 0.00027 -0.00070 -0.00100
Br28 0.00021 0.00001 -0.00063
Br29 0.00055 0.00040 0.00018
Br30 0.00022 0.00005 0.00009
Br31 0.00021 -0.00054 -0.00024
Br32 0.00012 0.00084 0.00058
Br33 0.00030 -0.00011 0.00010
Br34 -0.00042 -0.00026 -0.00035
Br35 0.00007 0.00089 -0.00001
Br36 -0.00005 -0.00069 0.00007
Pd1 0.00136 0.00034 0.00011
Pd2 0.00005 -0.00067 0.00037
Hg1 -0.00012 0.00082 0.00074
Hg2 -0.00334 -0.00067 -0.00045
Hg3 -0.00227 0.00322 -0.00138
Hg4 0.00069 -0.00118 0.00035
Hg5 -0.00133 -0.00321 -0.00030
Hg6 -0.00022 -0.00023 0.00105

Na8 moved by -0.00391 -0.00589 0.01323; energy -272350.999442
Na1 -0.00018 0.00002 0.00056
Na2 0.00036 -0.00030 -0.00065
Na3 -0.00062 0.00010 0.00090
Na4 -0.00092 -0.00022 -0.00043
Na5 -0.00071 0.00025 -0.00042
Na6 0.00024 -0.00011 0.00006
Na7 -0.00052 0.00001 0.00045
Na8 0.00934 0.00301 -0.02272
Na9 0.00054 0.00012 -0.00014
Ca1 -0.00043 -0.00024 0.00043
Cu1 -0.00020 -0.00014 0.00014
Cu2 -0.00117 -0.00173 -0.00090
Cu3 0.00089 0.00099 0.00157
Cu4 -0.00009 0.00056 0.00084
Cu5 0.00080 0.00073 0.00021
Cu6 0.00118 0.00114 0.00018
Cu7 0.00041 -0.00016 -0.00065
Cu8 -0.00006 0.00002 -0.00019
Cu9 -0.00070 0.00023 0.00020
Br1 0.00000 -0.00025 -0.00099
Br2 0.00032 -0.00012 -0.00016
Br3 -0.00023 -0.00153 0.00013
Br4 -0.00738 -0.00366 0.00246
Br5 0.00069 0.00049 -0.00017
Br6 0.00030 0.00041 0.00040
Br7 -0.00558 -0.00093 -0.00021
Br8 0.00009 0.00001 0.00107
Br9 0.00015 0.00017 -0.00085
Br10 -0.00053 0.00014 -0.00009
Br11 -0.00070 0.00011 0.00133
Br12 0.00021 -0.00005 0.00042
Br13 0.00024 0.00092 -0.00002
Br14 -0.00186 0.00117 0.00287
Br15 -0.00011 0.00015 -0.00006
Br16 -0.00061 -0.00046 0.00042
Br17 0.00035 -0.00459 0.00368
Br18 0.00053 -0.00656 0.00887
Br19 0.00043 -0.00010 -0.00035
Br20 0.00006 -0.00138 -0.00011
Br21 -0.00461 0.00635 0.00751
Br22 -0.00151 -0.00007 0.00056
Br23 -0.00034 0.00006 -0.00049
Br24 0.00027 0.00044 0.00013
Br25 0.00012 0.00054 0.00012
Br26 -0.00023 0.00033 -0.00058
Br27 0.00031 -0.00051 -0.00148
Br28 -0.00053 0.00054 -0.00207
Br29 0.00061 0.00054 0.00044
Br30 0.00030 -0.00006 -0.00014
Br31 0.00050 -0.00060 -0.00056
Br32 0.00000 -0.00035 0.00019
Br33 0.00050 -0.00014 0.00028
Br34 -0.00037 -0.00011 -0.00045
Br35 0.00011 0.00101 -0.00002
Br36 0.00008 -0.00102 0.00030
Pd1 0.00185 0.00176 -0.00118
Pd2 0.00008 -0.00035 0.00002
Hg1 -0.00062 0.00089 0.00148
Hg2 0.00308 0.00036 -0.00048
Hg3 0.00374 0.00342 -0.00204
Hg4 0.00179 -0.00133 -0.00071
Hg5 0.00040 0.00093 -0.00064
Hg6 -0.00002 -0.00081 0.00171

Na8 moved by 0.00391 0.00589 -0.01323; energy -272350.999445
Na1 -0.00022 0.00029 0.00007
Na2 0.00066 0.00010 -0.00035
Na3 -0.00005 -0.00051 -0.00010
Na4 -0.00005 0.00013 -0.00017
Na5 -0.00057 -0.00001 -0.00010
Na6 0.00017 -0.00019 -0.00025
Na7 -0.00044 -0.00003 0.00023
Na8 -0.00766 -0.00226 0.02342
Na9 0.00049 0.00029 -0.00034
Ca1 -0.00064 -0.00056 0.00040
Cu1 -0.00058 -0.00032 -0.00047
Cu2 0.00041 0.00164 -0.00052
Cu3 -0.00019 0.00013 -0.00113
Cu4 0.00100 0.00181 0.00026
Cu5 0.00118 0.00011 -0.00084
Cu6 0.00089 0.00168 0.00066
Cu7 0.00017 -0.00004 -0.00087
Cu8 0.00174 0.00130 -0.00234
Cu9 -0.00065 0.00030 -0.00020
Br1 0.00019 -0.00032 0.00044
Br2 0.00125 0.00040 -0.00047
Br3 -0.00013 -0.00168 -0.00021
Br4 0.00830 0.00371 -0.00237
Br5 0.00089 0.00066 0.00018
Br6 -0.00021 0.00002 0.00006
Br7 0.00599 0.00048 -0.00036
Br8 0.00085 -0.00003 -0.00027
Br9 0.00016 0.00025 -0.00042
Br10 -0.00052 -0.00005 -0.00007
Br11 -0.00087 -0.00070 -0.00028
Br12 0.00068 0.00001 -0.00051
Br13 0.00042 0.00042 -0.00019
Br14 0.00139 -0.00150 -0.00145
Br15 0.00061 0.00068 0.00073
Br16 -0.00077 -0.00047 0.00053
Br17 -0.00078 0.00320 -0.00395
Br18 -0.00389 0.00465 -0.00796
Br19 0.00151 0.00060 0.00020
Br20 -0.00042 -0.00134 0.00048
Br21 0.00291 -0.00562 -0.00777
Br22 -0.00144 -0.00029 0.00054
Br23 0.00082 -0.00014 0.00064
Br24 0.00006 -0.00023 0.00037
Br25 0.00008 0.00036 0.00006
Br26 -0.00041 0.00030 -0.00014
Br27 0.00013 -0.00058 -0.00040
Br28 0.00018 0.00039 -0.00065
Br29 0.00039 0.00005 -0.00009
Br30 0.00029 0.00009 0.00027
Br31 0.00027 -0.00048 -0.00033
Br32 0.00023 0.00056 0.00064
Br33 0.00014 0.00035 -0.00030
Br34 -0.00076 -0.00044 0.00040
Br35 -0.00040 0.00056 0.00045
Br36 0.00073 -0.00079 0.00013
Pd1 -0.00267 -0.00181 0.00120
Pd2 -0.00013 -0.00044 0.00038
Hg1 -0.00015 0.00052 0.00024
Hg2 -0.00170 -0.00097 0.00154
Hg3 -0.00475 -0.00289 0.00125
Hg4 -0.00304 0.00036 0.00020
Hg5 -0.00188 -0.00188 0.00035
Hg6 0.00080 0.00018 -0.00046

Na9 moved by 0.01500 0.00000 0.00001; energy -272350.999407
Na1 -0.00005 0.00010 0.00040
Na2 -0.00014 0.00032 -0.00058
Na3 -0.00020 -0.00059 0.00086
Na4 -0.00031 -0.00022 -0.00046
Na5 -0.00046 -0.00018 -0.00003
Na6 0.00006 0.00004 -0.00001
Na7 -0.00060 -0.00093 0.00012
Na8 0.00053 0.00064 0.00034
Na9 -0.02906 0.00105 -0.00113
Ca1 -0.00047 -0.00291 -0.00002
Cu1 0.00085 0.00027 -0.00226
Cu2 -0.00031 -0.00004 -0.00053
Cu3 0.00045 0.00038 -0.00007
Cu4 -0.00095 0.00222 -0.00050
Cu5 0.00149 0.00049 -0.00029
Cu6 0.00129 0.00137 0.00037
Cu7 0.00206 -0.00125 -0.00070
Cu8 0.00114 0.00301 -0.00141
Cu9 -0.00045 0.00022 -0.00006
Br1 -0.00040 -0.00093 -0.00087
Br2 0.00074 0.00019 -0.00033
Br3 -0.00020 -0.00162 -0.00002
Br4 0.00071 0.00016 0.00024
Br5 -0.00017 0.00061 -0.00010
Br6 0.00011 0.00010 0.00018
Br7 0.00022 -0.00014 -0.00043
Br8 0.00037 0.00004 0.00042
Br9 -0.00025 -0.00013 -0.00047
Br10 -0.00059 0.00000 -0.00005
Br11 -0.00058 -0.00048 0.00080
Br12 0.00022 -0.00009 -0.00015
Br13 0.00028 0.00065 -0.00013
Br14 -0.00049 -0.00130 0.00042
Br15 0.01494 0.00575 -0.00213
Br16 -0.00119 -0.00020 0.00055
Br17 -0.00034 -0.00054 -0.00022
Br18 -0.00199 -0.00151 0.00097
Br19 0.00128 0.00019 -0.00024
Br20 0.00004 -0.00159 0.00034
Br21 -0.00056 0.00018 -0.00028
Br22 -0.00298 0.00031 0.00079
Br23 -0.00006 0.00022 -0.00007
Br24 0.00893 0.00205 -0.00093
Br25 0.00201 -0.00152 0.00228
Br26 0.00014 -0.00177 0.00213
Br27 0.00026 -0.00085 -0.00103
Br28 -0.00013 0.00038 -0.00093
Br29 0.00158 -0.00166 -0.00154
Br30 0.00010 0.00038 0.00002
Br31 0.00017 -0.00043 -0.00057
Br32 0.00015 0.00012 0.00030
Br33 0.00028 0.00055 0.00013
Br34 0.00071 -0.00198 -0.00180
Br35 -0.00005 0.00096 0.00026
Br36 0.00048 -0.00096 0.00022
Pd1 -0.00034 -0.00003 -0.00002
Pd2 0.00008 -0.00038 0.00019
Hg1 0.00180 0.00053 0.00214
Hg2 0.00022 0.00004 0.00007
Hg3 -0.00100 0.00051 -0.00011
Hg4 -0.00009 -0.00085 0.00010
Hg5 0.00189 0.00008 0.00390
Hg6 -0.00110 0.00095 0.00192

Na9 moved by -0.01500 0.00000 -0.00001; energy -272350.999393
Na1 -0.00034 0.00022 0.00023
Na2 0.00116 -0.00052 -0.00042
Na3 -0.00048 0.00018 -0.00005
Na4 -0.00067 0.00013 -0.00014
Na5 -0.00081 0.00042 -0.00050
Na6 0.00035 -0.00034 -0.00018
Na7 -0.00037 0.00093 0.00056
Na8 0.00079 0.00029 0.00020
Na9 0.02976 -0.00085 0.00074
Ca1 -0.00059 0.00210 0.00086
Cu1 -0.00162 -0.00074 0.00192
Cu2 -0.00045 -0.00004 -0.00089
Cu3 0.00024 0.00073 0.00051
Cu4 0.00188 0.00014 0.00161
Cu5 0.00050 0.00036 -0.00034
Cu6 0.00077 0.00145 0.00047
Cu7 -0.00149 0.00105 -0.00082
Cu8 0.00055 -0.00172 -0.00111
Cu9 -0.00090 0.00032 0.00006
Br1 0.00059 0.00036 0.00032
Br2 0.00084 0.00010 -0.00031
Br3 -0.00016 -0.00159 -0.00006
Br4 0.00040 -0.00004 -0.00008
Br5 0.00176 0.00053 0.00012
Br6 -0.00002 0.00033 0.00029
Br7 0.00020 -0.00029 -0.00020
Br8 0.00057 -0.00006 0.00038
Br9 0.00056 0.00054 -0.00080
Br10 -0.00046 0.00009 -0.00011
Br11 -0.00100 -0.00011 0.00025
Br12 0.00067 0.00005 0.00006
Br13 0.00037 0.00069 -0.00009
Br14 0.00002 0.00100 0.00100
Br15 -0.01348 -0.00452 0.00274
Br16 -0.00020 -0.00073 0.00040
Br17 -0.00021 -0.00062 -0.00027
Br18 -0.00112 -0.00072 0.00046
Br19 0.00067 0.00031 0.00009
Br20 -0.00041 -0.00113 0.00002
Br21 -0.00111 0.00032 -0.00013
Br22 0.00004 -0.00066 0.00032
Br23 0.00053 -0.00030 0.00021
Br24 -0.00924 -0.00210 0.00145
Br25 -0.00184 0.00240 -0.00209
Br26 -0.00078 0.00244 -0.00290
Br27 0.00017 -0.00024 -0.00084
Br28 -0.00023 0.00055 -0.00179
Br29 -0.00055 0.00223 0.00186
Br30 0.00049 -0.00035 0.00010
Br31 0.00060 -0.00066 -0.00032
Br32 0.00008 0.00009 0.00053
Br33 0.00036 -0.00034 -0.00015
Br34 -0.00188 0.00147 0.00179
Br35 -0.00024 0.00061 0.00016
Br36 0.00033 -0.00086 0.00022
Pd1 -0.00050 -0.00003 0.00005
Pd2 -0.00013 -0.00042 0.00021
Hg1 -0.00256 0.00088 -0.00042
Hg2 0.00118 -0.00063 0.00100
Hg3 -0.00003 0.00003 -0.00070
Hg4 -0.00115 -0.00013 -0.00061
Hg5 -0.00335 -0.00103 -0.00415
Hg6 0.00190 -0.00158 -0.00068

Na9 moved by -0.00517 0.01408 0.00000; energy -272350.999362
Na1 -0.00031 0.00017 0.00036
Na2 0.00111 -0.00192 -0.00036
Na3 -0.00048 0.00047 -0.00029
Na4 -0.00099 0.00078 0.00053
Na5 -0.00100 0.00095 -0.00093
Na6 0.00040 -0.00018 -0.00014
Na7 -0.00125 0.00240 0.00053
Na8 0.00093 0.00051 0.00026
Na9 0.01163 -0.03246 -0.00495
Ca1 -0.00304 0.00514 0.00006
Cu1 -0.00038 -0.00025 -0.00007
Cu2 -0.00038 0.00002 -0.00055
Cu3 -0.00077 -0.00035 0.00129
Cu4 0.00265 0.00190 0.00029
Cu5 0.00081 0.00098 -0.00030
Cu6 0.00108 0.00114 0.00051
Cu7 0.00062 -0.00061 -0.00096
Cu8 0.00102 0.00016 -0.00106
Cu9 -0.00082 0.00048 -0.00005
Br1 0.00039 -0.00004 -0.00033
Br2 0.00094 0.00009 -0.00037
Br3 0.00001 -0.00149 -0.00028
Br4 0.00020 -0.00036 -0.00018
Br5 0.00011 0.00063 0.00009
Br6 -0.00011 0.00030 0.00061
Br7 0.00011 -0.00027 -0.00021
Br8 0.00078 -0.00009 0.00056
Br9 0.00024 0.00016 -0.00062
Br10 -0.00033 0.00012 -0.00046
Br11 -0.00128 0.00008 0.00069
Br12 0.00037 0.00008 -0.00013
Br13 0.00031 0.00071 -0.00010
Br14 -0.00034 -0.00003 0.00065
Br15 0.00018 -0.00039 0.00027
Br16 0.00000 -0.00046 0.00042
Br17 -0.00027 -0.00059 -0.00066
Br18 -0.00168 -0.00152 0.00081
Br19 0.00049 -0.00034 -0.00012
Br20 -0.00053 -0.00178 0.00005
Br21 -0.00113 0.00029 0.00012
Br22 -0.00153 0.00007 0.00046
Br23 0.00072 -0.00022 0.00020
Br24 -0.00032 0.00125 0.00018
Br25 -0.00302 0.00630 -0.00515
Br26 -0.00053 0.00584 -0.00524
Br27 -0.00024 0.00050 -0.00109
Br28 -0.00017 0.00068 -0.00141
Br29 -0.00207 0.00791 0.00754
Br30 0.00076 -0.00084 0.00025
Br31 0.00098 -0.00092 0.00018
Br32 0.00004 0.00002 0.00058
Br33 0.00072 -0.00123 -0.00029
Br34 -0.00387 0.00774 0.00771
Br35 -0.00020 0.00012 -0.00033
Br36 0.00071 -0.00094 0.00005
Pd1 -0.00061 -0.00005 0.00010
Pd2 -0.00022 -0.00044 0.00025
Hg1 -0.00360 -0.00081 -0.00009
Hg2 0.00117 -0.00027 0.00028
Hg3 0.00059 0.00163 -0.00005
Hg4 -0.00145 -0.00026 -0.00057
Hg5 -0.00068 -0.00099 -0.00016
Hg6 0.00358 0.00045 0.00158

Na9 moved by 0.00517 -0.01408 0.00000; energy -272350.999362
Na1 -0.00009 0.00014 0.00028
Na2 -0.00009 0.00171 -0.00064
Na3 -0.00020 -0.00088 0.00110
Na4 0.00001 -0.00087 -0.00113
Na5 -0.00028 -0.00072 0.00040
Na6 0.00001 -0.00013 -0.00005
Na7 0.00029 -0.00245 0.00015
Na8 0.00039 0.00043 0.00027
Na9 -0.01043 0.03287 0.00440
Ca1 0.00194 -0.00586 0.00078
Cu1 -0.00040 -0.00021 -0.00026
Cu2 -0.00039 -0.00011 -0.00088
Cu3 0.00147 0.00147 -0.00085
Cu4 -0.00176 0.00046 0.00080
Cu5 0.00117 -0.00013 -0.00033
Cu6 0.00098 0.00168 0.00032
Cu7 -0.00002 0.00040 -0.00056
Cu8 0.00067 0.00116 -0.00146
Cu9 -0.00053 0.00005 0.00005
Br1 -0.00021 -0.00054 -0.00023
Br2 0.00064 0.00019 -0.00027
Br3 -0.00037 -0.00172 0.00020
Br4 0.00091 0.00047 0.00034
Br5 0.00147 0.00052 -0.00008
Br6 0.00021 0.00013 -0.00015
Br7 0.00031 -0.00016 -0.00042
Br8 0.00015 0.00007 0.00024
Br9 0.00007 0.00026 -0.00065
Br10 -0.00072 -0.00003 0.00029
Br11 -0.00029 -0.00067 0.00037
Br12 0.00051 -0.00013 0.00004
Br13 0.00034 0.00063 -0.00011
Br14 -0.00013 -0.00025 0.00077
Br15 0.00023 0.00119 0.00042
Br16 -0.00138 -0.00046 0.00053
Br17 -0.00028 -0.00056 0.00016
Br18 -0.00143 -0.00071 0.00062
Br19 0.00145 0.00083 -0.00003
Br20 0.00018 -0.00094 0.00032
Br21 -0.00054 0.00020 -0.00052
Br22 -0.00141 -0.00042 0.00064
Br23 -0.00025 0.00014 -0.00005
Br24 0.00072 -0.00101 0.00031
Br25 0.00335 -0.00570 0.00570
Br26 -0.00025 -0.00501 0.00422
Br27 0.00068 -0.00158 -0.00078
Br28 -0.00019 0.00025 -0.00131
Br29 0.00298 -0.00696 -0.00675
Br30 -0.00017 0.00087 -0.00012
Br31 -0.00020 -0.00016 -0.00107
Br32 0.00019 0.00019 0.00025
Br33 -0.00009 0.00144 0.00027
Br34 0.00278 -0.00861 -0.00819
Br35 -0.00009 0.00145 0.00076
Br36 0.00010 -0.00088 0.00038
Pd1 -0.00023 -0.00001 -0.00007
Pd2 0.00017 -0.00036 0.00015
Hg1 0.00282 0.00220 0.00182
Hg2 0.00022 -0.00032 0.00080
Hg3 -0.00161 -0.00109 -0.00076
Hg4 0.00022 -0.00072 0.00006
Hg5 -0.00081 0.00003 -0.00014
Hg6 -0.00280 -0.00108 -0.00033

Na9 moved by -0.00391 -0.00589 0.01323; energy -272350.999407
Na1 -0.00008 0.00030 0.00033
Na2 0.00044 0.00038 0.00210
Na3 -0.00034 -0.00082 0.00117
Na4 -0.00071 0.00020 0.00031
Na5 -0.00040 -0.00064 0.00080
Na6 0.00032 -0.00019 -0.00001
Na7 -0.00029 -0.00070 -0.00122
Na8 0.00071 0.00038 0.00037
Na9 0.00696 0.00886 -0.02580
Ca1 -0.00035 -0.00153 -0.00296
Cu1 -0.00107 -0.00040 0.00006
Cu2 -0.00033 0.00004 -0.00043
Cu3 -0.00007 0.00072 0.00089
Cu4 -0.00174 -0.00055 0.00084
Cu5 0.00082 0.00007 -0.00044
Cu6 0.00061 0.00163 0.00042
Cu7 -0.00082 0.00049 -0.00063
Cu8 0.00049 -0.00007 -0.00122
Cu9 -0.00057 0.00024 -0.00002
Br1 0.00046 0.00000 0.00007
Br2 0.00087 0.00015 -0.00043
Br3 -0.00007 -0.00155 -0.00022
Br4 0.00032 -0.00012 -0.00016
Br5 0.00183 0.00065 0.00020
Br6 0.00028 0.00036 -0.00036
Br7 0.00031 -0.00004 -0.00062
Br8 0.00009 0.00000 0.00021
Br9 0.00029 0.00040 -0.00049
Br10 -0.00045 -0.00002 -0.00028
Br11 -0.00011 -0.00026 0.00005
Br12 0.00022 -0.00017 -0.00016
Br13 0.00040 0.00067 -0.00018
Br14 -0.00017 0.00043 0.00094
Br15 -0.00672 -0.00184 0.00201
Br16 -0.00062 -0.00048 0.00077
Br17 -0.00022 -0.00064 -0.00028
Br18 -0.00151 -0.00092 0.00077
Br19 0.00098 0.00036 0.00068
Br20 0.00007 -0.00084 0.00059
Br21 -0.00067 0.00030 -0.00061
Br22 -0.00085 -0.00058 0.00076
Br23 0.00006 -0.00006 0.00051
Br24 -0.00348 -0.00138 0.00082
Br25 0.00320 -0.00547 0.00722
Br26 0.00029 -0.00567 0.00617
Br27 -0.00013 -0.00096 -0.00116
Br28 0.00004 0.00071 -0.00171
Br29 -0.00055 0.00335 0.00605
Br30 0.00014 0.00038 0.00039
Br31 -0.00019 -0.00014 -0.00113
Br32 0.00019 0.00022 0.00024
Br33 0.00015 0.00039 0.00038
Br34 -0.00274 0.00407 0.00491
Br35 -0.00020 0.00043 -0.00015
Br36 0.00038 -0.00086 0.00005
Pd1 -0.00043 -0.00013 0.00027
Pd2 -0.00005 -0.00044 0.00035
Hg1 0.00280 0.00210 0.00104
Hg2 0.00053 -0.00092 0.00166
Hg3 0.00007 0.00050 -0.00101
Hg4 0.00023 -0.00041 -0.00055
Hg5 -0.00092 -0.00024 -0.00218
Hg6 0.00233 0.00026 -0.00001

Na9 moved by 0.00391 0.00589 -0.01323; energy -272350.999421
Na1 -0.00031 0.00001 0.00031
Na2 0.00059 -0.00058 -0.00306
Na3 -0.00034 0.00041 -0.00036
Na4 -0.00027 -0.00030 -0.00092
Na5 -0.00088 0.00088 -0.00133
Na6 0.00010 -0.00011 -0.00018
Na7 -0.00067 0.00069 0.00189
Na8 0.00061 0.00056 0.00017
Na9 -0.00595 -0.00831 0.02516
Ca1 -0.00072 0.00071 0.00380
Cu1 0.00030 -0.00006 -0.00038
Cu2 -0.00044 -0.00013 -0.00099
Cu3 0.00076 0.00038 -0.00045
Cu4 0.00263 0.00289 0.00026
Cu5 0.00117 0.00078 -0.00019
Cu6 0.00145 0.00119 0.00041
Cu7 0.00141 -0.00069 -0.00089
Cu8 0.00120 0.00138 -0.00131
Cu9 -0.00078 0.00029 0.00002
Br1 -0.00027 -0.00058 -0.00063
Br2 0.00070 0.00013 -0.00021
Br3 -0.00029 -0.00166 0.00014
Br4 0.00079 0.00023 0.00032
Br5 -0.00025 0.00050 -0.00018
Br6 -0.00019 0.00007 0.00082
Br7 0.00012 -0.00038 -0.00002
Br8 0.00085 -0.00002 0.00059
Br9 0.00002 0.00002 -0.00078
Br10 -0.00060 0.00011 0.00012
Br11 -0.00146 -0.00033 0.00101
Br12 0.00067 0.00012 0.00007
Br13 0.00026 0.00066 -0.00003
Br14 -0.00031 -0.00072 0.00048
Br15 0.00737 0.00270 -0.00127
Br16 -0.00077 -0.00044 0.00017
Br17 -0.00034 -0.00051 -0.00022
Br18 -0.00160 -0.00132 0.00066
Br19 0.00096 0.00014 -0.00082
Br20 -0.00043 -0.00188 -0.00023
Br21 -0.00099 0.00020 0.00020
Br22 -0.00209 0.00023 0.00035
Br23 0.00041 -0.00002 -0.00036
Br24 0.00374 0.00157 -0.00036
Br25 -0.00279 0.00594 -0.00663
Br26 -0.00117 0.00661 -0.00721
Br27 0.00056 -0.00012 -0.00071
Br28 -0.00040 0.00022 -0.00100
Br29 0.00154 -0.00264 -0.00565
Br30 0.00045 -0.00035 -0.00027
Br31 0.00097 -0.00094 0.00024
Br32 0.00004 -0.00001 0.00059
Br33 0.00048 -0.00018 -0.00039
Br34 0.00160 -0.00474 -0.00500
Br35 -0.00009 0.00114 0.00058
Br36 0.00044 -0.00095 0.00038
Pd1 -0.00040 0.00007 -0.00025
Pd2 0.00000 -0.00036 0.00005
Hg1 -0.00358 -0.00071 0.00069
Hg2 0.00086 0.00033 -0.00059
Hg3 -0.00109 0.00004 0.00020
Hg4 -0.00147 -0.00057 0.00002
Hg5 -0.00058 -0.00072 0.00188
Hg6 -0.00153 -0.00089 0.00127

Ca1 moved by 0.01500 0.00000 0.00001; energy -272350.999048
Na1 -0.00046 0.00052 0.00053
Na2 0.00088 -0.00122 0.00061
Na3 -0.00152 0.00081 0.00096
Na4 -0.00208 0.00090 0.00018
Na5 -0.00045 -0.00006 -0.00026
Na6 0.00072 -0.00026 -0.00023
Na7 -0.00087 -0.00234 -0.00046
Na8 0.00133 0.00058 0.00064
Na9 0.00057 -0.00243 -0.00119
Ca1 -0.07577 0.00364 -0.00248
Cu1 0.00042 -0.00008 -0.00057
Cu2 -0.00030 -0.00012 -0.00023
Cu3 0.00032 0.00036 0.00033
Cu4 0.00032 0.00076 0.00015
Cu5 0.00521 -0.00214 -0.00025
Cu6 0.00065 0.00165 0.00025
Cu7 0.00140 0.00570 -0.00045
Cu8 0.00194 0.00082 -0.00155
Cu9 0.00117 0.00047 0.00131
Br1 -0.00082 -0.00058 -0.00029
Br2 0.00093 0.00016 -0.00034
Br3 0.00034 -0.00218 -0.00012
Br4 -0.00005 -0.00038 -0.00016
Br5 -0.00061 -0.00097 -0.00080
Br6 0.00001 0.00028 0.00014
Br7 0.00011 -0.00010 -0.00041
Br8 0.00059 0.00000 0.00067
Br9 -0.00164 0.00034 -0.00163
Br10 -0.00005 0.00019 -0.00060
Br11 -0.00066 -0.00019 0.00040
Br12 -0.00003 0.00000 0.00000
Br13 0.00032 0.00076 -0.00036
Br14 -0.00351 0.00104 0.00019
Br15 -0.00064 0.00074 -0.00003
Br16 0.02669 0.00794 -0.00659
Br17 -0.00043 -0.00060 -0.00032
Br18 -0.00285 -0.00348 0.00062
Br19 0.02700 0.00771 -0.01226
Br20 -0.00085 -0.00082 0.00038
Br21 -0.00099 0.00020 -0.00022
Br22 -0.00262 -0.00104 0.00126
Br23 0.00050 -0.00035 -0.00014
Br24 0.00044 -0.00070 0.00013
Br25 0.00021 0.00120 0.00024
Br26 0.00477 -0.00354 -0.00357
Br27 0.00042 -0.00031 -0.00096
Br28 -0.00013 0.00061 -0.00140
Br29 0.00569 -0.00565 0.00659
Br30 0.00679 -0.00819 0.00905
Br31 0.00058 -0.00123 -0.00043
Br32 0.00056 -0.00050 0.00100
Br33 0.00305 -0.00281 -0.00215
Br34 -0.00037 0.00022 -0.00001
Br35 -0.00042 0.00108 0.00019
Br36 0.00033 -0.00094 0.00013
Pd1 -0.00030 -0.00006 0.00002
Pd2 -0.00081 0.00034 -0.00031
Hg1 -0.00353 0.00268 0.00331
Hg2 0.00094 -0.00045 0.00047
Hg3 0.00679 0.00371 0.00958
Hg4 -0.00128 0.00015 0.00026
Hg5 0.00070 -0.00128 0.00044
Hg6 0.00133 -0.00057 0.00070

Ca1 moved by -0.01500 0.00000 -0.00001; energy -272350.999063
Na1 0.00006 -0.00021 0.00010
Na2 0.00014 0.00103 -0.00161
Na3 0.00084 -0.00122 -0.00013
Na4 0.00110 -0.00099 -0.00081
Na5 -0.00081 0.00028 -0.00028
Na6 -0.00031 -0.00004 0.00004
Na7 -0.00008 0.00232 0.00114
Na8 -0.00001 0.00036 -0.00009
Na9 0.00045 0.00283 0.00071
Ca1 0.07480 -0.00427 0.00348
Cu1 -0.00120 -0.00039 0.00022
Cu2 -0.00046 0.00004 -0.00119
Cu3 0.00038 0.00075 0.00010
Cu4 0.00059 0.00161 0.00096
Cu5 -0.00324 0.00299 -0.00038
Cu6 0.00142 0.00117 0.00058
Cu7 -0.00084 -0.00594 -0.00105
Cu8 -0.00025 0.00049 -0.00098
Cu9 -0.00250 0.00008 -0.00131
Br1 0.00100 0.00001 -0.00026
Br2 0.00065 0.00013 -0.00029
Br3 -0.00070 -0.00103 0.00004
Br4 0.00116 0.00049 0.00033
Br5 0.00219 0.00212 0.00082
Br6 0.00008 0.00015 0.00032
Br7 0.00031 -0.00033 -0.00023
Br8 0.00035 -0.00001 0.00013
Br9 0.00195 0.00007 0.00037
Br10 -0.00100 -0.00010 0.00044
Br11 -0.00092 -0.00040 0.00065
Br12 0.00092 -0.00004 -0.00009
Br13 0.00033 0.00058 0.00014
Br14 0.00302 -0.00132 0.00122
Br15 0.00113 0.00010 0.00071
Br16 -0.02996 -0.00966 0.00791
Br17 -0.00013 -0.00055 -0.00018
Br18 -0.00027 0.00123 0.00081
Br19 -0.02328 -0.00662 0.01160
Br20 0.00049 -0.00190 -0.00002
Br21 -0.00068 0.00029 -0.00019
Br22 -0.00032 0.00069 -0.00015
Br23 -0.00002 0.00027 0.00028
Br24 -0.00012 0.00092 0.00036
Br25 -0.00001 -0.00031 -0.00007
Br26 -0.00550 0.00425 0.00294
Br27 0.00001 -0.00078 -0.00092
Br28 -0.00023 0.00032 -0.00132
Br29 -0.00471 0.00612 -0.00611
Br30 -0.00621 0.00838 -0.00914
Br31 0.00019 0.00014 -0.00046
Br32 -0.00033 0.00072 -0.00016
Br33 -0.00235 0.00291 0.00201
Br34 -0.00077 -0.00078 -0.00005
Br35 0.00013 0.00049 0.00023
Br36 0.00048 -0.00087 0.00030
Pd1 -0.00053 0.00000 0.00001
Pd2 0.00076 -0.00114 0.00071
Hg1 0.00281 -0.00128 -0.00160
Hg2 0.00045 -0.00014 0.00060
Hg3 -0.00775 -0.00313 -0.01029
Hg4 0.00002 -0.00114 -0.00078
Hg5 -0.00220 0.00031 -0.00072
Hg6 -0.00054 -0.00005 0.00054

Ca1 moved by -0.00517 0.01408 0.00000; energy -272350.999026
Na1 0.00021 0.00011 0.00030
Na2 0.00002 0.00191 -0.00212
Na3 0.00098 -0.00329 0.00003
Na4 0.00098 -0.00396 -0.00018
Na5 -0.00154 0.00185 0.00133
Na6 -0.00004 -0.00011 -0.00018
Na7 -0.00276 0.00630 0.00009
Na8 0.00045 0.00049 0.00035
Na9 -0.00184 0.00570 0.00026
Ca1 0.02911 -0.07358 -0.00204
Cu1 -0.00086 -0.00048 0.00004
Cu2 -0.00048 0.00009 -0.00142
Cu3 0.00028 0.00098 0.00021
Cu4 0.00013 0.00203 0.00063
Cu5 0.00125 -0.00055 -0.00005
Cu6 0.00141 0.00146 0.00016
Cu7 0.00051 -0.00110 -0.00058
Cu8 0.00041 0.00193 -0.00134
Cu9 -0.00439 -0.00127 -0.00235
Br1 0.00023 -0.00057 -0.00033
Br2 0.00103 0.00037 -0.00108
Br3 -0.00060 -0.00159 0.00026
Br4 0.00022 0.00103 0.00026
Br5 0.00185 0.00097 -0.00026
Br6 0.00015 0.00011 0.00021
Br7 0.00072 -0.00034 -0.00082
Br8 0.00001 -0.00072 -0.00022
Br9 0.00046 0.00066 -0.00063
Br10 -0.00098 0.00005 0.00069
Br11 -0.00084 -0.00073 0.00079
Br12 0.00101 -0.00001 0.00033
Br13 0.00017 0.00058 0.00032
Br14 -0.00062 0.00026 0.00094
Br15 0.00123 0.00047 0.00046
Br16 -0.00088 0.00163 0.00090
Br17 -0.00014 -0.00059 -0.00017
Br18 -0.00169 -0.00072 0.00067
Br19 -0.00111 0.00104 0.00043
Br20 0.00068 -0.00219 0.00013
Br21 -0.00049 0.00015 -0.00076
Br22 -0.00151 -0.00044 0.00058
Br23 -0.00055 -0.00118 0.00001
Br24 -0.00014 -0.00119 0.00027
Br25 0.00092 -0.00146 0.00006
Br26 -0.01083 0.01563 0.01311
Br27 0.00008 -0.00196 -0.00147
Br28 0.00005 0.00043 -0.00157
Br29 -0.00639 0.01493 -0.01167
Br30 -0.00793 0.01760 -0.01503
Br31 -0.00023 0.00164 -0.00103
Br32 -0.00021 0.00035 0.00053
Br33 -0.00435 0.01890 0.01557
Br34 -0.00027 -0.00128 0.00002
Br35 0.00067 -0.00005 0.00095
Br36 0.00045 -0.00104 0.00041
Pd1 -0.00077 -0.00019 -0.00005
Pd2 0.00053 -0.00024 0.00013
Hg1 0.00693 0.00208 0.00340
Hg2 0.00021 -0.00030 0.00081
Hg3 -0.00008 -0.00344 -0.00072
Hg4 0.00147 0.00186 0.00041
Hg5 -0.00196 -0.00022 -0.00071
Hg6 -0.00032 0.00125 0.00069

Ca1 moved by 0.00517 -0.01408 0.00000; energy -272350.999032
Na1 -0.00061 0.00020 0.00033
Na2 0.00100 -0.00211 0.00113
Na3 -0.00165 0.00288 0.00078
Na4 -0.00196 0.00387 -0.00042
Na5 0.00027 -0.00161 -0.00186
Na6 0.00046 -0.00019 -0.00001
Na7 0.00176 -0.00621 0.00059
Na8 0.00087 0.00045 0.00019
Na9 0.00291 -0.00538 -0.00074
Ca1 -0.03020 0.07264 0.00282
Cu1 0.00009 0.00002 -0.00038
Cu2 -0.00028 -0.00017 0.00000
Cu3 0.00041 0.00014 0.00022
Cu4 0.00078 0.00033 0.00047
Cu5 0.00075 0.00138 -0.00058
Cu6 0.00065 0.00136 0.00067
Cu7 0.00008 0.00093 -0.00094
Cu8 0.00127 -0.00063 -0.00118
Cu9 0.00304 0.00181 0.00234
Br1 -0.00005 -0.00001 -0.00022
Br2 0.00055 -0.00008 0.00044
Br3 0.00024 -0.00162 -0.00034
Br4 0.00087 -0.00092 -0.00010
Br5 -0.00028 0.00017 0.00028
Br6 -0.00005 0.00032 0.00025
Br7 -0.00030 -0.00008 0.00018
Br8 0.00093 0.00070 0.00102
Br9 -0.00016 -0.00024 -0.00065
Br10 -0.00006 0.00004 -0.00086
Br11 -0.00073 0.00014 0.00027
Br12 -0.00013 -0.00003 -0.00042
Br13 0.00049 0.00076 -0.00053
Br14 0.00015 -0.00056 0.00048
Br15 -0.00074 0.00036 0.00021
Br16 -0.00031 -0.00248 0.00001
Br17 -0.00041 -0.00056 -0.00033
Br18 -0.00142 -0.00150 0.00076
Br19 0.00288 -0.00057 -0.00050
Br20 -0.00103 -0.00053 0.00023
Br21 -0.00118 0.00035 0.00036
Br22 -0.00144 0.00008 0.00052
Br23 0.00102 0.00109 0.00013
Br24 0.00048 0.00141 0.00023
Br25 -0.00071 0.00235 0.00011
Br26 0.01036 -0.01563 -0.01464
Br27 0.00035 0.00088 -0.00040
Br28 -0.00041 0.00050 -0.00115
Br29 0.00777 -0.01492 0.01284
Br30 0.00809 -0.01707 0.01430
Br31 0.00101 -0.00272 0.00015
Br32 0.00044 -0.00014 0.00030
Br33 0.00490 -0.01792 -0.01466
Br34 -0.00086 0.00073 -0.00006
Br35 -0.00096 0.00162 -0.00053
Br36 0.00036 -0.00077 0.00002
Pd1 -0.00006 0.00012 0.00008
Pd2 -0.00059 -0.00055 0.00027
Hg1 -0.00772 -0.00068 -0.00166
Hg2 0.00119 -0.00029 0.00027
Hg3 -0.00098 0.00397 -0.00015
Hg4 -0.00270 -0.00284 -0.00092
Hg5 0.00048 -0.00073 0.00044
Hg6 0.00110 -0.00189 0.00055

Ca1 moved by -0.00391 -0.00589 0.01323; energy -272350.999058
Na1 0.00002 0.00016 0.00048
Na2 0.00080 -0.00198 0.00170
Na3 -0.00075 0.00076 0.00466
Na4 -0.00064 0.00119 0.00471
Na5 -0.00096 0.00065 0.00097
Na6 0.00033 -0.00019 0.00020
Na7 -0.00008 -0.00214 -0.00316
Na8 0.00080 0.00067 0.00031
Na9 0.00109 -0.00153 -0.00378
Ca1 0.01492 0.02536 -0.07007
Cu1 -0.00063 0.00014 -0.00057
Cu2 -0.00034 -0.00010 0.00026
Cu3 0.00018 0.00052 0.00044
Cu4 -0.00001 0.00068 0.00038
Cu5 -0.00139 0.00243 -0.00101
Cu6 0.00070 0.00087 0.00081
Cu7 -0.00067 -0.00328 -0.00077
Cu8 0.00047 0.00017 -0.00126
Cu9 0.00326 0.00184 0.00227
Br1 0.00043 -0.00004 0.00001
Br2 0.00112 0.00014 -0.00068
Br3 -0.00001 -0.00052 -0.00093
Br4 -0.00017 -0.00063 -0.00051
Br5 0.00186 0.00148 0.00082
Br6 0.00012 0.00020 -0.00012
Br7 0.00039 -0.00018 -0.00080
Br8 0.00016 -0.00039 0.00008
Br9 0.00059 -0.00034 0.00021
Br10 -0.00028 0.00007 -0.00093
Br11 -0.00050 0.00025 0.00024
Br12 -0.00016 -0.00008 -0.00048
Br13 0.00055 0.00081 -0.00058
Br14 0.00118 -0.00074 0.00109
Br15 -0.00020 0.00026 0.00097
Br16 -0.01666 -0.00613 0.00469
Br17 -0.00028 -0.00062 -0.00032
Br18 -0.00127 -0.00035 0.00127
Br19 -0.01455 -0.00483 0.01036
Br20 -0.00015 -0.00109 0.00064
Br21 -0.00048 0.00013 -0.00060
Br22 -0.00123 0.00023 0.00054
Br23 0.00030 0.00019 0.00144
Br24 0.00019 0.00079 0.00085
Br25 0.00016 0.00108 0.00033
Br26 -0.00584 0.00650 0.01069
Br27 -0.00011 -0.00122 -0.00138
Br28 -0.00001 0.00038 -0.00132
Br29 0.00671 -0.01373 0.01703
Br30 0.00761 -0.01616 0.01915
Br31 -0.00064 -0.00152 -0.00141
Br32 0.00038 0.00062 -0.00067
Br33 -0.00183 0.00640 0.01096
Br34 -0.00080 -0.00016 0.00024
Br35 -0.00096 0.00158 -0.00083
Br36 0.00037 -0.00083 -0.00001
Pd1 -0.00047 -0.00009 0.00035
Pd2 0.00029 -0.00128 0.00113
Hg1 0.00418 0.00238 -0.00051
Hg2 0.00029 -0.00016 0.00134
Hg3 0.00126 0.00223 -0.00683
Hg4 0.00045 0.00038 -0.00137
Hg5 -0.00008 -0.00057 -0.00038
Hg6 0.00097 -0.00063 -0.00038

Ca1 moved by 0.00391 0.00589 -0.01323; energy -272350.999037
Na1 -0.00042 0.00016 0.00016
Na2 0.00022 0.00177 -0.00269
Na3 0.00007 -0.00118 -0.00391
Na4 -0.00033 -0.00126 -0.00525
Na5 -0.00030 -0.00042 -0.00150
Na6 0.00008 -0.00011 -0.00039
Na7 -0.00089 0.00213 0.00386
Na8 0.00051 0.00026 0.00023
Na9 -0.00006 0.00193 0.00328
Ca1 -0.01592 -0.02610 0.07108
Cu1 -0.00015 -0.00060 0.00022
Cu2 -0.00042 0.00002 -0.00169
Cu3 0.00052 0.00060 -0.00001
Cu4 0.00092 0.00168 0.00072
Cu5 0.00337 -0.00159 0.00038
Cu6 0.00136 0.00194 0.00002
Cu7 0.00125 0.00309 -0.00074
Cu8 0.00122 0.00113 -0.00127
Cu9 -0.00462 -0.00131 -0.00228
Br1 -0.00024 -0.00053 -0.00056
Br2 0.00046 0.00015 0.00005
Br3 -0.00035 -0.00268 0.00084
Br4 0.00127 0.00074 0.00068
Br5 -0.00028 -0.00033 -0.00081
Br6 -0.00003 0.00023 0.00059
Br7 0.00003 -0.00024 0.00017
Br8 0.00078 0.00038 0.00073
Br9 -0.00028 0.00076 -0.00148
Br10 -0.00077 0.00002 0.00076
Br11 -0.00107 -0.00084 0.00082
Br12 0.00104 0.00003 0.00039
Br13 0.00010 0.00053 0.00037
Br14 -0.00166 0.00045 0.00033
Br15 0.00069 0.00057 -0.00029
Br16 0.01479 0.00507 -0.00381
Br17 -0.00028 -0.00054 -0.00017
Br18 -0.00184 -0.00189 0.00016
Br19 0.01706 0.00544 -0.01053
Br20 -0.00021 -0.00163 -0.00028
Br21 -0.00119 0.00037 0.00019
Br22 -0.00171 -0.00058 0.00057
Br23 0.00017 -0.00027 -0.00130
Br24 0.00014 -0.00057 -0.00035
Br25 0.00004 -0.00018 -0.00015
Br26 0.00519 -0.00608 -0.01150
Br27 0.00054 0.00013 -0.00049
Br28 -0.00034 0.00056 -0.00140
Br29 -0.00514 0.01353 -0.01583
Br30 -0.00771 0.01696 -0.01994
Br31 0.00141 0.00045 0.00052
Br32 -0.00016 -0.00041 0.00151
Br33 0.00248 -0.00601 -0.01091
Br34 -0.00033 -0.00040 -0.00029
Br35 0.00067 -0.00001 0.00126
Br36 0.00044 -0.00099 0.00044
Pd1 -0.00037 0.00002 -0.00032
Pd2 -0.00034 0.00048 -0.00073
Hg1 -0.00492 -0.00098 0.00225
Hg2 0.00111 -0.00044 -0.00026
Hg3 -0.00232 -0.00169 0.00600
Hg4 -0.00170 -0.00137 0.00086
Hg5 -0.00141 -0.00038 0.00009
Hg6 -0.00018 0.00001 0.00163

Cu1 moved by 0.01500 0.00000 0.00001; energy -272350.999201
Na1 -0.00016 -0.00081 -0.00124
Na2 0.00045 -0.00019 -0.00052
Na3 0.00015 -0.00037 0.00035
Na4 -0.00048 -0.00011 -0.00032
Na5 -0.00082 0.00019 -0.00022
Na6 -0.00033 -0.00020 -0.00095
Na7 -0.00052 0.00018 0.00031
Na8 0.00072 0.00059 0.00056
Na9 0.00175 0.00067 -0.00045
Ca1 0.00027 -0.00061 0.00029
Cu1 -0.05533 -0.00481 -0.01229
Cu2 -0.00002 0.00020 -0.00084
Cu3 0.00087 0.00398 0.00032
Cu4 0.00063 0.00135 0.00082
Cu5 0.00117 0.00070 0.00113
Cu6 0.00129 0.00142 0.00055
Cu7 0.00211 0.00051 0.00158
Cu8 0.00089 0.00062 -0.00086
Cu9 0.00023 0.00054 -0.00010
Br1 -0.00022 -0.00017 -0.00027
Br2 0.00108 0.00013 -0.00014
Br3 -0.00025 -0.00160 -0.00017
Br4 0.00059 0.00006 0.00001
Br5 0.01317 -0.02060 -0.00044
Br6 0.00027 0.00057 -0.00016
Br7 0.00024 -0.00018 -0.00049
Br8 0.00049 0.00003 0.00027
Br9 0.00263 0.01369 -0.00114
Br10 -0.00047 0.00010 0.00003
Br11 -0.00086 -0.00023 0.00030
Br12 0.00110 0.00006 -0.00188
Br13 0.00025 0.00062 -0.00009
Br14 0.00007 -0.00029 0.00085
Br15 0.00799 0.00503 -0.00691
Br16 -0.00132 -0.00059 0.00006
Br17 -0.00036 -0.00093 -0.00042
Br18 -0.00146 -0.00094 0.00058
Br19 0.00090 0.00041 0.00022
Br20 -0.00039 -0.00190 -0.00010
Br21 -0.00157 0.00048 -0.00095
Br22 -0.00151 -0.00012 0.00026
Br23 0.00052 0.00004 -0.00017
Br24 -0.00059 0.00021 0.00009
Br25 -0.00019 0.00002 0.00019
Br26 -0.00055 0.00049 -0.00036
Br27 -0.00040 -0.00064 -0.00098
Br28 0.02733 0.00598 0.02121
Br29 0.00013 0.00051 0.00038
Br30 0.00008 -0.00001 0.00005
Br31 -0.00060 -0.00054 -0.00017
Br32 0.00007 0.00041 0.00020
Br33 0.00025 0.00017 -0.00007
Br34 -0.00135 -0.00093 -0.00012
Br35 -0.00047 0.00053 0.00023
Br36 0.00063 -0.00112 0.00037
Pd1 -0.00052 -0.00003 0.00020
Pd2 0.00001 -0.00045 0.00047
Hg1 0.00433 0.00172 0.00087
Hg2 0.00110 -0.00252 0.00417
Hg3 -0.00081 -0.00002 -0.00074
Hg4 -0.00069 -0.00056 -0.00007
Hg5 -0.00312 -0.00073 -0.00406
Hg6 0.00159 0.00002 0.00077

Cu1 moved by -0.01500 0.00000 -0.00001; energy -272350.999206
Na1 -0.00024 0.00112 0.00187
Na2 0.00057 -0.00001 -0.00047
Na3 -0.00083 -0.00003 0.00045
Na4 -0.00050 0.00002 -0.00028
Na5 -0.00046 0.00005 -0.00030
Na6 0.00074 -0.00010 0.00076
Na7 -0.00044 -0.00020 0.00037
Na8 0.00060 0.00035 -0.00002
Na9 -0.00072 -0.00026 -0.00003
Ca1 -0.00135 -0.00020 0.00055
Cu1 0.05577 0.00635 0.01310
Cu2 -0.00074 -0.00028 -0.00059
Cu3 -0.00017 -0.00286 0.00012
Cu4 0.00028 0.00101 0.00028
Cu5 0.00083 0.00015 -0.00174
Cu6 0.00077 0.00140 0.00028
Cu7 -0.00153 -0.00071 -0.00309
Cu8 0.00081 0.00069 -0.00166
Cu9 -0.00157 0.00000 0.00008
Br1 0.00040 -0.00040 -0.00029
Br2 0.00050 0.00016 -0.00050
Br3 -0.00011 -0.00161 0.00010
Br4 0.00051 0.00005 0.00014
Br5 -0.01058 0.02029 0.00048
Br6 -0.00016 -0.00013 0.00062
Br7 0.00018 -0.00025 -0.00015
Br8 0.00045 -0.00005 0.00053
Br9 -0.00250 -0.01307 -0.00013
Br10 -0.00058 -0.00001 -0.00019
Br11 -0.00071 -0.00036 0.00076
Br12 -0.00022 -0.00010 0.00180
Br13 0.00041 0.00072 -0.00012
Br14 -0.00054 0.00002 0.00058
Br15 -0.00783 -0.00445 0.00827
Br16 -0.00003 -0.00033 0.00090
Br17 -0.00020 -0.00023 -0.00007
Br18 -0.00165 -0.00129 0.00085
Br19 0.00104 0.00009 -0.00037
Br20 0.00003 -0.00083 0.00046
Br21 -0.00012 0.00001 0.00054
Br22 -0.00141 -0.00025 0.00085
Br23 -0.00004 -0.00012 0.00032
Br24 0.00092 0.00001 0.00040
Br25 0.00040 0.00087 -0.00001
Br26 -0.00010 0.00013 -0.00035
Br27 0.00083 -0.00044 -0.00090
Br28 -0.02945 -0.00554 -0.02584
Br29 0.00086 0.00009 -0.00002
Br30 0.00050 0.00004 0.00007
Br31 0.00138 -0.00053 -0.00070
Br32 0.00016 -0.00019 0.00064
Br33 0.00039 0.00004 0.00006
Br34 0.00021 0.00038 0.00007
Br35 0.00018 0.00104 0.00021
Br36 0.00018 -0.00070 0.00006
Pd1 -0.00032 -0.00003 -0.00018
Pd2 -0.00006 -0.00035 -0.00007
Hg1 -0.00508 -0.00035 0.00086
Hg2 0.00030 0.00191 -0.00307
Hg3 -0.00021 0.00056 -0.00007
Hg4 -0.00055 -0.00041 -0.00044
Hg5 0.00163 -0.00024 0.00377
Hg6 -0.00080 -0.00065 0.00047

Cu1 moved by -0.00517 0.01408 0.00000; energy -272350.999196
Na1 -0.00049 0.00150 0.00185
Na2 0.00047 -0.00010 -0.00054
Na3 -0.00029 -0.00030 0.00024
Na4 -0.00055 0.00001 -0.00024
Na5 -0.00056 0.00005 -0.00023
Na6 -0.00041 0.00071 -0.00118
Na7 -0.00023 0.00018 0.00040
Na8 0.00064 0.00060 0.00034
Na9 0.00056 0.00019 -0.00015
Ca1 -0.00068 -0.00053 0.00081
Cu1 0.01159 -0.05568 0.00417
Cu2 -0.00011 -0.00005 -0.00103
Cu3 0.00071 -0.00019 0.00054
Cu4 0.00040 0.00159 0.00056
Cu5 0.00256 0.00056 0.00219
Cu6 0.00081 0.00138 0.00022
Cu7 -0.00242 -0.00123 -0.00363
Cu8 0.00060 0.00112 -0.00128
Cu9 0.00221 0.00076 -0.00209
Br1 0.00059 -0.00128 -0.00034
Br2 0.00056 0.00004 -0.00074
Br3 -0.00013 -0.00167 0.00008
Br4 0.00061 0.00002 -0.00008
Br5 -0.01813 0.02770 0.00028
Br6 0.00035 0.00043 0.00062
Br7 0.00021 -0.00021 -0.00031
Br8 0.00045 -0.00004 0.00045
Br9 0.01047 0.03347 0.00213
Br10 -0.00054 -0.00006 -0.00012
Br11 -0.00074 -0.00033 0.00069
Br12 0.00045 0.00003 0.00004
Br13 0.00035 0.00069 -0.00004
Br14 -0.00041 0.00000 0.00026
Br15 0.00372 0.00016 -0.00326
Br16 -0.00072 -0.00002 0.00043
Br17 -0.00035 -0.00048 -0.00016
Br18 -0.00145 -0.00137 0.00073
Br19 0.00118 0.00023 -0.00044
Br20 -0.00010 -0.00216 -0.00020
Br21 -0.00118 0.00016 -0.00029
Br22 -0.00137 -0.00025 0.00145
Br23 0.00008 -0.00036 0.00054
Br24 0.00083 -0.00004 0.00044
Br25 0.00000 0.00034 0.00010
Br26 -0.00126 0.00008 -0.00055
Br27 0.00082 -0.00044 -0.00087
Br28 -0.00256 -0.00137 -0.00450
Br29 0.00040 0.00049 0.00016
Br30 -0.00007 -0.00001 0.00010
Br31 0.00038 -0.00004 -0.00006
Br32 0.00023 0.00004 0.00066
Br33 0.00032 -0.00005 -0.00012
Br34 -0.00073 -0.00032 -0.00013
Br35 -0.00056 -0.00013 0.00082
Br36 0.00013 -0.00106 -0.00026
Pd1 -0.00021 -0.00012 0.00021
Pd2 -0.00003 -0.00027 0.00010
Hg1 -0.00491 -0.00165 0.00119
Hg2 0.00055 -0.00049 0.00074
Hg3 -0.00061 0.00050 0.00005
Hg4 -0.00072 -0.00027 -0.00076
Hg5 -0.00072 -0.00102 -0.00083
Hg6 0.00001 0.00057 0.00085

Cu1 moved by 0.00517 -0.01408 0.00000; energy -272350.999191
Na1 0.00010 -0.00118 -0.00120
Na2 0.00054 -0.00011 -0.00045
Na3 -0.00040 -0.00011 0.00058
Na4 -0.00043 -0.00010 -0.00036
Na5 -0.00071 0.00019 -0.00029
Na6 0.00083 -0.00101 0.00101
Na7 -0.00074 -0.00019 0.00028
Na8 0.00068 0.00034 0.00020
Na9 0.00047 0.00021 -0.00034
Ca1 -0.00041 -0.00028 0.00002
Cu1 -0.01620 0.05539 -0.00494
Cu2 -0.00065 -0.00003 -0.00038
Cu3 -0.00001 0.00130 -0.00009
Cu4 0.00051 0.00077 0.00054
Cu5 -0.00057 0.00029 -0.00284
Cu6 0.00125 0.00144 0.00061
Cu7 0.00301 0.00103 0.00210
Cu8 0.00109 0.00019 -0.00124
Cu9 -0.00357 -0.00024 0.00208
Br1 -0.00040 0.00070 -0.00022
Br2 0.00102 0.00025 0.00010
Br3 -0.00023 -0.00154 -0.00016
Br4 0.00049 0.00009 0.00025
Br5 0.02234 -0.02903 -0.00021
Br6 -0.00028 -0.00002 -0.00015
Br7 0.00021 -0.00021 -0.00031
Br8 0.00049 0.00002 0.00035
Br9 -0.00911 -0.03085 -0.00320
Br10 -0.00051 0.00015 -0.00004
Br11 -0.00083 -0.00026 0.00037
Br12 0.00044 -0.00008 -0.00019
Br13 0.00031 0.00064 -0.00017
Br14 -0.00008 -0.00031 0.00118
Br15 -0.00331 0.00073 0.00387
Br16 -0.00063 -0.00088 0.00055
Br17 -0.00020 -0.00067 -0.00034
Br18 -0.00167 -0.00086 0.00070
Br19 0.00076 0.00027 0.00030
Br20 -0.00026 -0.00056 0.00056
Br21 -0.00045 0.00034 -0.00011
Br22 -0.00160 -0.00009 -0.00034
Br23 0.00039 0.00029 -0.00039
Br24 -0.00050 0.00026 0.00006
Br25 0.00021 0.00056 0.00008
Br26 0.00061 0.00054 -0.00017
Br27 -0.00037 -0.00065 -0.00100
Br28 0.00244 0.00229 0.00206
Br29 0.00060 0.00010 0.00020
Br30 0.00066 0.00004 0.00003
Br31 0.00042 -0.00102 -0.00086
Br32 0.00000 0.00016 0.00017
Br33 0.00031 0.00027 0.00010
Br34 -0.00041 -0.00023 0.00008
Br35 0.00029 0.00170 -0.00041
Br36 0.00068 -0.00076 0.00069
Pd1 -0.00062 0.00005 -0.00019
Pd2 -0.00002 -0.00052 0.00029
Hg1 0.00407 0.00305 0.00055
Hg2 0.00085 -0.00008 0.00030
Hg3 -0.00042 0.00005 -0.00086
Hg4 -0.00052 -0.00071 0.00024
Hg5 -0.00071 0.00008 0.00055
Hg6 0.00076 -0.00120 0.00040

Cu1 moved by -0.00391 -0.00589 0.01323; energy -272350.999370
Na1 -0.00023 0.00003 0.00011
Na2 0.00041 -0.00031 0.00001
Na3 -0.00040 -0.00034 0.00033
Na4 -0.00063 0.00013 0.00002
Na5 -0.00071 0.00004 0.00014
Na6 0.00043 -0.00080 0.00039
Na7 -0.00070 -0.00028 0.00017
Na8 0.00072 0.00066 0.00058
Na9 -0.00185 -0.00057 -0.00078
Ca1 -0.00116 -0.00019 -0.00016
Cu1 0.00582 0.02556 -0.02519
Cu2 -0.00046 -0.00003 -0.00041
Cu3 0.00043 0.00245 0.00009
Cu4 0.00008 0.00088 0.00041
Cu5 0.00030 0.00033 -0.00238
Cu6 0.00129 0.00140 0.00067
Cu7 0.00084 -0.00025 -0.00077
Cu8 0.00092 0.00048 -0.00146
Cu9 -0.00185 -0.00028 0.00059
Br1 0.00000 -0.00002 -0.00022
Br2 0.00087 -0.00001 -0.00050
Br3 -0.00017 -0.00157 -0.00023
Br4 0.00055 -0.00002 -0.00006
Br5 0.00697 -0.00472 0.00014
Br6 0.00002 0.00040 -0.00036
Br7 0.00022 -0.00035 -0.00059
Br8 0.00049 0.00003 0.00023
Br9 -0.00485 -0.01554 -0.00025
Br10 -0.00055 0.00005 -0.00019
Br11 -0.00085 -0.00017 0.00017
Br12 -0.00013 -0.00014 0.00070
Br13 0.00035 0.00065 -0.00017
Br14 -0.00025 -0.00092 0.00023
Br15 -0.01602 -0.00677 0.01395
Br16 -0.00042 -0.00058 0.00091
Br17 -0.00038 -0.00070 -0.00037
Br18 -0.00172 -0.00118 0.00074
Br19 0.00121 -0.00006 -0.00006
Br20 0.00002 -0.00049 0.00068
Br21 -0.00117 0.00034 -0.00054
Br22 -0.00234 0.00021 0.00011
Br23 0.00009 0.00033 -0.00007
Br24 0.00019 0.00028 0.00035
Br25 0.00076 0.00138 -0.00039
Br26 0.00001 0.00031 0.00013
Br27 0.00026 -0.00079 -0.00095
Br28 0.00797 0.00188 0.00347
Br29 0.00133 -0.00033 -0.00023
Br30 0.00056 0.00008 0.00025
Br31 0.00082 -0.00054 -0.00062
Br32 -0.00006 0.00038 0.00024
Br33 0.00042 0.00009 -0.00005
Br34 -0.00039 -0.00029 0.00042
Br35 0.00008 0.00095 -0.00001
Br36 0.00030 -0.00106 0.00022
Pd1 -0.00032 0.00010 0.00006
Pd2 -0.00005 -0.00045 0.00039
Hg1 -0.00046 0.00139 0.00023
Hg2 0.00108 -0.00112 0.00192
Hg3 -0.00061 0.00083 -0.00007
Hg4 -0.00051 -0.00084 0.00026
Hg5 0.00328 0.00066 0.00726
Hg6 0.00017 -0.00056 0.00047

Cu1 moved by 0.00391 0.00589 -0.01323; energy -272350.999380
Na1 -0.00016 0.00029 0.00053
Na2 0.00061 0.00011 -0.00100
Na3 -0.00028 -0.00006 0.00048
Na4 -0.00035 -0.00023 -0.00062
Na5 -0.00057 0.00019 -0.00066
Na6 -0.00002 0.00050 -0.00057
Na7 -0.00026 0.00027 0.00051
Na8 0.00060 0.00027 -0.00004
Na9 0.00288 0.00097 0.00030
Ca1 0.00009 -0.00061 0.00100
Cu1 -0.00518 -0.02573 0.02286
Cu2 -0.00031 -0.00005 -0.00102
Cu3 0.00028 -0.00132 0.00034
Cu4 0.00082 0.00148 0.00069
Cu5 0.00169 0.00052 0.00175
Cu6 0.00078 0.00142 0.00016
Cu7 -0.00026 0.00005 -0.00074
Cu8 0.00077 0.00083 -0.00106
Cu9 0.00048 0.00083 -0.00058
Br1 0.00019 -0.00056 -0.00033
Br2 0.00071 0.00030 -0.00014
Br3 -0.00019 -0.00164 0.00015
Br4 0.00056 0.00013 0.00022
Br5 -0.00536 0.00601 -0.00027
Br6 0.00008 0.00003 0.00082
Br7 0.00020 -0.00007 -0.00005
Br8 0.00045 -0.00005 0.00057
Br9 0.00535 0.01633 -0.00088
Br10 -0.00050 0.00004 0.00002
Br11 -0.00072 -0.00042 0.00088
Br12 0.00101 0.00010 -0.00079
Br13 0.00030 0.00069 -0.00005
Br14 -0.00021 0.00064 0.00120
Br15 0.01496 0.00689 -0.01129
Br16 -0.00095 -0.00035 0.00003
Br17 -0.00017 -0.00046 -0.00013
Br18 -0.00139 -0.00105 0.00069
Br19 0.00073 0.00056 -0.00008
Br20 -0.00038 -0.00224 -0.00032
Br21 -0.00051 0.00016 0.00013
Br22 -0.00059 -0.00056 0.00099
Br23 0.00039 -0.00040 0.00022
Br24 0.00013 -0.00005 0.00014
Br25 -0.00055 -0.00049 0.00056
Br26 -0.00066 0.00031 -0.00085
Br27 0.00018 -0.00029 -0.00092
Br28 -0.00838 -0.00101 -0.00619
Br29 -0.00033 0.00092 0.00058
Br30 0.00003 -0.00006 -0.00012
Br31 -0.00004 -0.00054 -0.00026
Br32 0.00029 -0.00017 0.00059
Br33 0.00021 0.00013 0.00003
Br34 -0.00074 -0.00026 -0.00047
Br35 -0.00036 0.00063 0.00043
Br36 0.00051 -0.00075 0.00021
Pd1 -0.00051 -0.00017 -0.00003
Pd2 -0.00001 -0.00035 0.00001
Hg1 -0.00031 -0.00001 0.00148
Hg2 0.00031 0.00051 -0.00082
Hg3 -0.00041 -0.00029 -0.00074
Hg4 -0.00073 -0.00014 -0.00078
Hg5 -0.00479 -0.00163 -0.00753
Hg6 0.00061 -0.00008 0.00077

Cu2 moved by 0.01500 0.00000 0.00001; energy -272350.999299
Na1 0.00030 0.00002 0.00046
Na2 0.00211 0.00044 -0.00036
Na3 -0.00035 -0.00124 0.00225
Na4 -0.00013 -0.00018 -0.00044
Na5 -0.00058 0.00044 -0.00037
Na6 0.00156 0.00032 -0.00005
Na7 -0.00056 0.00000 0.00035
Na8 0.00025 0.00060 -0.00070
Na9 0.00059 0.00023 -0.00014
Ca1 -0.00045 -0.00048 0.00045
Cu1 -0.00003 0.00019 0.00005
Cu2 -0.04251 0.01092 0.00617
Cu3 0.00031 0.00100 0.00122
Cu4 0.00068 0.00109 0.00031
Cu5 0.00083 0.00035 -0.00056
Cu6 0.00245 0.00166 -0.00187
Cu7 0.00040 0.00001 -0.00084
Cu8 0.00082 0.00064 -0.00141
Cu9 -0.00168 0.00237 -0.00123
Br1 -0.00001 0.00007 0.00007
Br2 0.00019 -0.00010 -0.00029
Br3 -0.00063 -0.00100 -0.00083
Br4 0.00057 0.00033 0.00001
Br5 0.00074 0.00052 -0.00001
Br6 -0.00065 -0.00025 0.00021
Br7 0.00012 -0.00040 -0.00035
Br8 0.00067 -0.00009 0.00058
Br9 -0.00030 -0.00067 -0.00010
Br10 -0.00026 0.00033 0.00000
Br11 -0.00132 -0.00002 0.00091
Br12 0.00873 0.00384 0.00443
Br13 0.01915 -0.02229 -0.00328
Br14 -0.00007 0.00033 0.00056
Br15 0.00054 0.00037 0.00143
Br16 -0.00068 -0.00054 0.00046
Br17 -0.00085 0.00100 0.00076
Br18 -0.00155 -0.00101 0.00083
Br19 0.00096 0.00027 -0.00004
Br20 -0.00023 -0.00120 0.00017
Br21 -0.00127 0.00025 -0.00028
Br22 -0.00111 -0.00038 0.00078
Br23 0.00023 -0.00003 0.00016
Br24 0.00026 0.00003 0.00026
Br25 -0.00022 0.00009 -0.00009
Br26 -0.00025 0.00035 -0.00045
Br27 0.00006 -0.00014 -0.00078
Br28 -0.00038 0.00008 -0.00171
Br29 0.00019 0.00051 -0.00009
Br30 0.00098 -0.00014 0.00012
Br31 0.00072 -0.00050 -0.00055
Br32 -0.00028 -0.00056 0.00104
Br33 0.00026 0.00020 0.00014
Br34 -0.00022 0.00015 0.00034
Br35 0.01058 0.00573 -0.01121
Br36 0.00041 -0.00118 0.00013
Pd1 0.00019 0.00156 -0.00004
Pd2 0.00276 0.00007 -0.00013
Hg1 -0.00039 0.00061 0.00073
Hg2 0.00196 0.00015 0.00075
Hg3 -0.00049 0.00004 -0.00030
Hg4 -0.00060 -0.00052 -0.00040
Hg5 -0.00355 -0.00104 0.00464
Hg6 0.00106 -0.00319 -0.00184

Cu2 moved by -0.01500 0.00000 -0.00001; energy -272350.999313
Na1 -0.00069 0.00028 0.00018
Na2 -0.00108 -0.00064 -0.00063
Na3 -0.00031 0.00083 -0.00144
Na4 -0.00084 0.00008 -0.00016
Na5 -0.00069 -0.00020 -0.00016
Na6 -0.00115 -0.00061 -0.00013
Na7 -0.00040 -0.00001 0.00034
Na8 0.00106 0.00034 0.00122
Na9 0.00045 0.00017 -0.00034
Ca1 -0.00061 -0.00033 0.00038
Cu1 -0.00075 -0.00066 -0.00038
Cu2 0.04124 -0.00845 -0.00745
Cu3 0.00039 0.00012 -0.00077
Cu4 0.00023 0.00127 0.00079
Cu5 0.00116 0.00050 -0.00007
Cu6 -0.00040 0.00117 0.00272
Cu7 0.00019 -0.00021 -0.00067
Cu8 0.00087 0.00066 -0.00111
Cu9 0.00033 -0.00184 0.00123
Br1 0.00018 -0.00064 -0.00062
Br2 0.00133 0.00037 -0.00034
Br3 0.00027 -0.00218 0.00072
Br4 0.00053 -0.00022 0.00016
Br5 0.00084 0.00063 0.00003
Br6 0.00075 0.00068 0.00025
Br7 0.00031 -0.00004 -0.00027
Br8 0.00026 0.00007 0.00023
Br9 0.00061 0.00109 -0.00117
Br10 -0.00077 -0.00022 -0.00015
Br11 -0.00025 -0.00058 0.00015
Br12 -0.00838 -0.00420 -0.00522
Br13 -0.01683 0.02199 0.00267
Br14 -0.00040 -0.00059 0.00087
Br15 -0.00005 0.00045 -0.00080
Br16 -0.00071 -0.00038 0.00048
Br17 0.00029 -0.00243 -0.00120
Br18 -0.00157 -0.00122 0.00060
Br19 0.00098 0.00023 -0.00011
Br20 -0.00013 -0.00152 0.00020
Br21 -0.00040 0.00024 -0.00013
Br22 -0.00181 0.00002 0.00031
Br23 0.00024 -0.00005 -0.00001
Br24 0.00007 0.00019 0.00024
Br25 0.00043 0.00079 0.00026
Br26 -0.00040 0.00027 -0.00027
Br27 0.00037 -0.00094 -0.00110
Br28 0.00002 0.00085 -0.00102
Br29 0.00080 0.00009 0.00044
Br30 -0.00039 0.00017 0.00001
Br31 0.00006 -0.00059 -0.00034
Br32 0.00051 0.00078 -0.00021
Br33 0.00038 0.00001 -0.00015
Br34 -0.00090 -0.00069 -0.00038
Br35 -0.01152 -0.00440 0.01261
Br36 0.00042 -0.00062 0.00031
Pd1 -0.00101 -0.00157 0.00002
Pd2 -0.00280 -0.00102 0.00053
Hg1 -0.00037 0.00078 0.00101
Hg2 -0.00056 -0.00072 0.00033
Hg3 -0.00052 0.00049 -0.00051
Hg4 -0.00064 -0.00045 -0.00012
Hg5 0.00204 0.00006 -0.00492
Hg6 -0.00028 0.00253 0.00309

Cu2 moved by -0.00517 0.01408 0.00000; energy -272350.999070
Na1 -0.00042 0.00027 0.00033
Na2 0.00051 -0.00013 -0.00059
Na3 -0.00074 0.00092 -0.00086
Na4 -0.00061 0.00012 -0.00028
Na5 -0.00048 0.00008 -0.00018
Na6 0.00022 -0.00012 -0.00005
Na7 -0.00039 -0.00012 0.00038
Na8 0.00034 0.00150 -0.00084
Na9 0.00049 0.00026 -0.00015
Ca1 -0.00064 -0.00028 0.00036
Cu1 -0.00029 -0.00031 -0.00013
Cu2 0.02128 -0.07050 -0.00699
Cu3 0.00237 0.00145 0.00258
Cu4 0.00041 0.00126 0.00065
Cu5 0.00115 0.00048 -0.00037
Cu6 -0.00060 0.00099 0.00247
Cu7 0.00017 -0.00019 -0.00065
Cu8 0.00086 0.00067 -0.00127
Cu9 -0.00042 0.00007 -0.00010
Br1 0.00006 -0.00021 -0.00024
Br2 0.00273 0.00082 -0.00032
Br3 0.00024 -0.00205 0.00099
Br4 0.00084 -0.00002 0.00044
Br5 0.00080 0.00053 -0.00003
Br6 -0.00001 0.00025 0.00029
Br7 -0.00070 0.00004 -0.00079
Br8 0.00038 -0.00017 0.00002
Br9 0.00028 0.00041 -0.00078
Br10 -0.00232 -0.00043 -0.00008
Br11 -0.00046 -0.00050 0.00035
Br12 0.00271 -0.00054 0.00142
Br13 -0.02484 0.02997 0.00437
Br14 -0.00026 -0.00005 0.00104
Br15 0.00023 0.00044 0.00028
Br16 -0.00073 -0.00041 0.00057
Br17 0.00126 0.04172 -0.00221
Br18 -0.00150 -0.00130 0.00073
Br19 0.00101 0.00024 -0.00005
Br20 -0.00018 -0.00135 0.00011
Br21 -0.00047 -0.00079 -0.00034
Br22 -0.00143 -0.00005 0.00004
Br23 0.00023 -0.00006 0.00003
Br24 0.00018 0.00010 0.00017
Br25 0.00017 0.00050 0.00000
Br26 -0.00025 0.00023 -0.00033
Br27 0.00059 -0.00094 -0.00118
Br28 -0.00037 0.00032 -0.00154
Br29 0.00049 0.00037 0.00018
Br30 0.00021 0.00003 0.00040
Br31 0.00032 -0.00102 -0.00004
Br32 0.00044 0.00095 -0.00033
Br33 0.00035 -0.00002 -0.00001
Br34 -0.00063 -0.00028 -0.00077
Br35 -0.00074 0.00083 0.00064
Br36 0.00045 -0.00148 0.00128
Pd1 0.00147 -0.00002 -0.00011
Pd2 -0.00208 -0.00188 0.00023
Hg1 -0.00064 0.00114 0.00087
Hg2 0.00074 -0.00001 0.00022
Hg3 -0.00051 0.00039 -0.00068
Hg4 -0.00075 -0.00039 0.00009
Hg5 -0.00062 -0.00074 0.00012
Hg6 0.00010 -0.00099 0.00065

Cu2 moved by 0.00517 -0.01408 0.00000; energy -272350.999067
Na1 0.00001 0.00004 0.00029
Na2 0.00050 -0.00008 -0.00040
Na3 0.00007 -0.00133 0.00166
Na4 -0.00038 -0.00020 -0.00031
Na5 -0.00080 0.00015 -0.00034
Na6 0.00019 -0.00018 -0.00014
Na7 -0.00058 0.00010 0.00030
Na8 0.00099 -0.00057 0.00140
Na9 0.00054 0.00014 -0.00033
Ca1 -0.00043 -0.00053 0.00047
Cu1 -0.00049 -0.00016 -0.00022
Cu2 -0.02575 0.06905 0.00625
Cu3 -0.00168 -0.00034 -0.00218
Cu4 0.00050 0.00110 0.00045
Cu5 0.00084 0.00037 -0.00026
Cu6 0.00266 0.00183 -0.00161
Cu7 0.00042 -0.00001 -0.00087
Cu8 0.00084 0.00063 -0.00125
Cu9 -0.00092 0.00046 0.00011
Br1 0.00015 -0.00036 -0.00032
Br2 -0.00111 -0.00051 -0.00032
Br3 -0.00061 -0.00116 -0.00105
Br4 0.00027 0.00013 -0.00028
Br5 0.00078 0.00062 0.00005
Br6 0.00010 0.00019 0.00018
Br7 0.00112 -0.00046 0.00015
Br8 0.00056 0.00015 0.00078
Br9 0.00003 0.00001 -0.00049
Br10 0.00128 0.00052 -0.00009
Br11 -0.00111 -0.00010 0.00070
Br12 -0.00184 0.00051 -0.00137
Br13 0.02843 -0.03095 -0.00523
Br14 -0.00022 -0.00025 0.00038
Br15 0.00027 0.00039 0.00042
Br16 -0.00065 -0.00052 0.00038
Br17 -0.00107 -0.03921 0.00168
Br18 -0.00161 -0.00093 0.00069
Br19 0.00093 0.00026 -0.00009
Br20 -0.00019 -0.00137 0.00025
Br21 -0.00120 0.00129 -0.00006
Br22 -0.00153 -0.00030 0.00107
Br23 0.00025 -0.00002 0.00012
Br24 0.00014 0.00012 0.00033
Br25 0.00005 0.00040 0.00017
Br26 -0.00039 0.00039 -0.00038
Br27 -0.00015 -0.00016 -0.00069
Br28 0.00002 0.00062 -0.00117
Br29 0.00051 0.00022 0.00017
Br30 0.00037 0.00000 -0.00027
Br31 0.00046 -0.00007 -0.00085
Br32 -0.00021 -0.00073 0.00115
Br33 0.00029 0.00023 -0.00001
Br34 -0.00053 -0.00029 0.00072
Br35 0.00052 0.00075 -0.00040
Br36 0.00037 -0.00035 -0.00083
Pd1 -0.00236 -0.00008 0.00013
Pd2 0.00198 0.00109 0.00018
Hg1 -0.00013 0.00026 0.00086
Hg2 0.00065 -0.00059 0.00085
Hg3 -0.00052 0.00015 -0.00013
Hg4 -0.00049 -0.00059 -0.00061
Hg5 -0.00082 -0.00020 -0.00042
Hg6 0.00068 0.00041 0.00063

Cu2 moved by -0.00391 -0.00589 0.01323; energy -272350.999401
Na1 -0.00043 0.00028 0.00009
Na2 0.00187 0.00032 -0.00050
Na3 0.00020 -0.00030 -0.00041
Na4 -0.00042 -0.00015 -0.00037
Na5 -0.00058 0.00025 -0.00032
Na6 -0.00218 -0.00120 -0.00054
Na7 -0.00040 0.00022 0.00083
Na8 0.00074 -0.00011 0.00084
Na9 0.00066 0.00038 0.00010
Ca1 -0.00010 -0.00093 0.00129
Cu1 -0.00069 -0.00072 -0.00015
Cu2 0.01360 0.02106 -0.01953
Cu3 -0.00068 0.00032 -0.00170
Cu4 0.00065 0.00139 0.00073
Cu5 0.00082 0.00033 0.00035
Cu6 0.00111 0.00172 0.00027
Cu7 0.00016 -0.00018 -0.00054
Cu8 0.00096 0.00066 -0.00094
Cu9 0.00012 -0.00287 0.00220
Br1 0.00054 -0.00093 -0.00107
Br2 0.00037 -0.00007 -0.00027
Br3 -0.00008 -0.00200 0.00021
Br4 0.00029 0.00026 -0.00024
Br5 0.00087 0.00068 -0.00016
Br6 0.00014 0.00035 0.00054
Br7 0.00053 -0.00057 0.00019
Br8 0.00051 -0.00021 0.00018
Br9 0.00085 0.00147 -0.00161
Br10 -0.00040 0.00004 0.00027
Br11 -0.00081 -0.00040 0.00052
Br12 0.00213 0.00054 -0.00155
Br13 -0.00130 0.00223 0.00161
Br14 -0.00011 0.00050 0.00007
Br15 0.00018 0.00042 -0.00030
Br16 -0.00066 -0.00030 0.00028
Br17 0.00144 -0.01794 0.00184
Br18 -0.00139 -0.00091 0.00040
Br19 0.00086 0.00029 -0.00037
Br20 -0.00010 -0.00152 -0.00005
Br21 -0.00077 0.00060 -0.00019
Br22 -0.00101 -0.00045 0.00007
Br23 0.00023 -0.00011 -0.00022
Br24 0.00023 0.00003 0.00013
Br25 -0.00015 0.00004 -0.00029
Br26 -0.00048 0.00035 -0.00052
Br27 0.00045 -0.00109 -0.00108
Br28 0.00002 0.00082 -0.00119
Br29 0.00016 0.00061 -0.00032
Br30 -0.00062 0.00056 -0.00095
Br31 0.00015 0.00016 -0.00075
Br32 0.00048 0.00012 0.00073
Br33 0.00022 0.00010 -0.00031
Br34 -0.00076 -0.00095 -0.00052
Br35 -0.01107 -0.00589 0.01265
Br36 0.00031 -0.00083 0.00017
Pd1 -0.00178 -0.00008 -0.00044
Pd2 -0.00073 0.00014 0.00002
Hg1 -0.00034 0.00054 0.00157
Hg2 0.00026 -0.00060 0.00066
Hg3 -0.00027 -0.00009 0.00019
Hg4 -0.00061 -0.00026 0.00022
Hg5 -0.00216 -0.00087 0.00346
Hg6 -0.00100 0.00478 0.00474

Cu2 moved by 0.00391 0.00589 -0.01323; energy -272350.999425
Na1 0.00004 0.00003 0.00055
Na2 -0.00084 -0.00053 -0.00050
Na3 -0.00089 -0.00011 0.00122
Na4 -0.00056 0.00007 -0.00024
Na5 -0.00069 -0.00001 -0.00020
Na6 0.00260 0.00090 0.00037
Na7 -0.00057 -0.00022 -0.00015
Na8 0.00059 0.00104 -0.00029
Na9 0.00037 0.00002 -0.00059
Ca1 -0.00097 0.00013 -0.00046
Cu1 -0.00009 0.00025 -0.00019
Cu2 -0.01267 -0.02140 0.01642
Cu3 0.00138 0.00078 0.00214
Cu4 0.00026 0.00097 0.00037
Cu5 0.00116 0.00053 -0.00098
Cu6 0.00095 0.00109 0.00056
Cu7 0.00043 -0.00002 -0.00098
Cu8 0.00073 0.00064 -0.00158
Cu9 -0.00147 0.00342 -0.00220
Br1 -0.00037 0.00035 0.00052
Br2 0.00122 0.00035 -0.00037
Br3 -0.00027 -0.00122 -0.00028
Br4 0.00082 -0.00015 0.00040
Br5 0.00071 0.00047 0.00018
Br6 -0.00004 0.00009 -0.00007
Br7 -0.00010 0.00015 -0.00083
Br8 0.00042 0.00019 0.00062
Br9 -0.00056 -0.00107 0.00035
Br10 -0.00070 0.00003 -0.00043
Br11 -0.00077 -0.00019 0.00054
Br12 -0.00126 -0.00063 0.00142
Br13 0.00181 -0.00061 -0.00185
Br14 -0.00035 -0.00079 0.00135
Br15 0.00032 0.00042 0.00098
Br16 -0.00072 -0.00062 0.00067
Br17 -0.00185 0.01736 -0.00223
Br18 -0.00173 -0.00132 0.00103
Br19 0.00108 0.00021 0.00022
Br20 -0.00026 -0.00119 0.00042
Br21 -0.00090 -0.00009 -0.00022
Br22 -0.00193 0.00010 0.00104
Br23 0.00025 0.00003 0.00037
Br24 0.00010 0.00019 0.00036
Br25 0.00036 0.00085 0.00047
Br26 -0.00016 0.00027 -0.00019
Br27 -0.00003 0.00003 -0.00080
Br28 -0.00038 0.00012 -0.00154
Br29 0.00083 -0.00002 0.00068
Br30 0.00122 -0.00053 0.00108
Br31 0.00062 -0.00124 -0.00014
Br32 -0.00026 0.00012 0.00008
Br33 0.00042 0.00011 0.00029
Br34 -0.00035 0.00041 0.00048
Br35 0.00920 0.00694 -0.01062
Br36 0.00050 -0.00100 0.00028
Pd1 0.00089 0.00005 0.00047
Pd2 0.00070 -0.00095 0.00039
Hg1 -0.00043 0.00085 0.00015
Hg2 0.00114 -0.00001 0.00041
Hg3 -0.00075 0.00063 -0.00100
Hg4 -0.00063 -0.00072 -0.00074
Hg5 0.00064 -0.00011 -0.00374
Hg6 0.00179 -0.00545 -0.00351

Cu3 moved by 0.01500 0.00000 0.00001; energy -272350.999359
Na1 0.00175 0.00070 0.00050
Na2 0.00070 -0.00022 -0.00084
Na3 -0.00055 -0.00042 0.00060
Na4 -0.00023 0.00004 -0.00060
Na5 -0.00069 0.00024 -0.00059
Na6 0.00062 0.00002 0.00009
Na7 -0.00141 0.00114 -0.00056
Na8 0.00087 -0.00017 0.00066
Na9 0.00062 -0.00096 -0.00120
Ca1 -0.00057 -0.00048 0.00018
Cu1 0.00013 0.00034 0.00033
Cu2 -0.00042 0.00210 -0.00094
Cu3 -0.03522 -0.00001 0.02815
Cu4 0.00069 0.00105 0.00034
Cu5 0.00097 0.00063 -0.00018
Cu6 0.00094 0.00123 0.00027
Cu7 0.00073 -0.00022 -0.00046
Cu8 0.00097 0.00074 -0.00097
Cu9 -0.00066 0.00052 -0.00003
Br1 -0.00012 -0.00034 -0.00057
Br2 0.00156 0.00042 0.00032
Br3 -0.00019 -0.00132 0.00034
Br4 0.00036 0.00003 0.00005
Br5 0.00023 0.00032 -0.00016
Br6 -0.00053 -0.00011 0.00061
Br7 0.00016 0.00087 -0.00183
Br8 0.00045 0.00001 0.00050
Br9 0.00011 0.00020 -0.00069
Br10 -0.00102 0.00033 0.00028
Br11 -0.00091 -0.00004 0.00079
Br12 0.00027 -0.00026 -0.00020
Br13 0.00063 0.00063 0.00000
Br14 -0.00030 -0.00030 0.00045
Br15 0.00041 0.00045 0.00040
Br16 -0.00083 -0.00055 0.00043
Br17 0.00270 -0.00153 -0.00077
Br18 -0.00172 -0.00112 0.00075
Br19 0.00096 0.00025 -0.00021
Br20 -0.00056 -0.00166 0.00035
Br21 -0.00010 0.00083 -0.00007
Br22 -0.00150 -0.00014 0.00056
Br23 0.00043 -0.00005 0.00011
Br24 -0.00049 0.00029 0.00037
Br25 0.00011 0.00049 0.00087
Br26 -0.00054 0.00066 -0.00030
Br27 -0.00089 -0.00015 -0.00098
Br28 0.00077 0.01267 0.00286
Br29 0.00047 0.00034 0.00034
Br30 0.00043 -0.00020 -0.00003
Br31 0.00031 -0.00057 -0.00046
Br32 0.00004 0.00046 0.00073
Br33 0.00036 0.00007 0.00012
Br34 0.00980 0.00662 -0.01562
Br35 -0.00023 0.00003 -0.00022
Br36 0.01804 -0.02443 0.00241
Pd1 -0.00153 0.00091 -0.01553
Pd2 0.00031 -0.00148 -0.00078
Hg1 0.00046 0.00042 0.00048
Hg2 0.00006 -0.00022 -0.00133
Hg3 -0.00036 0.00028 -0.00018
Hg4 -0.00050 -0.00057 -0.00017
Hg5 -0.00070 -0.00016 0.00006
Hg6 0.00433 0.00133 0.00120

Cu3 moved by -0.01500 0.00000 -0.00001; energy -272350.999351
Na1 -0.00216 -0.00040 0.00014
Na2 0.00032 0.00001 -0.00015
Na3 -0.00013 0.00001 0.00021
Na4 -0.00074 -0.00014 0.00000
Na5 -0.00059 0.00000 0.00006
Na6 -0.00020 -0.00032 -0.00028
Na7 0.00044 -0.00115 0.00123
Na8 0.00045 0.00111 -0.00012
Na9 0.00042 0.00135 0.00071
Ca1 -0.00050 -0.00032 0.00065
Cu1 -0.00091 -0.00080 -0.00066
Cu2 -0.00034 -0.00219 -0.00048
Cu3 0.03550 0.00320 -0.02778
Cu4 0.00022 0.00131 0.00075
Cu5 0.00101 0.00022 -0.00045
Cu6 0.00113 0.00158 0.00057
Cu7 -0.00014 0.00001 -0.00106
Cu8 0.00072 0.00056 -0.00154
Cu9 -0.00069 0.00002 0.00004
Br1 0.00033 -0.00022 0.00002
Br2 -0.00006 -0.00014 -0.00092
Br3 -0.00017 -0.00188 -0.00040
Br4 0.00074 0.00008 0.00012
Br5 0.00135 0.00083 0.00018
Br6 0.00062 0.00053 -0.00015
Br7 0.00027 -0.00126 0.00111
Br8 0.00048 -0.00002 0.00031
Br9 0.00019 0.00021 -0.00059
Br10 -0.00002 -0.00024 -0.00045
Br11 -0.00066 -0.00055 0.00027
Br12 0.00062 0.00022 0.00011
Br13 0.00003 0.00070 -0.00022
Br14 -0.00017 0.00001 0.00097
Br15 0.00009 0.00038 0.00028
Br16 -0.00055 -0.00038 0.00052
Br17 -0.00317 0.00043 0.00010
Br18 -0.00139 -0.00112 0.00068
Br19 0.00099 0.00025 0.00007
Br20 0.00019 -0.00106 0.00001
Br21 -0.00157 -0.00033 -0.00033
Br22 -0.00144 -0.00021 0.00054
Br23 0.00004 -0.00003 0.00004
Br24 0.00081 -0.00006 0.00013
Br25 0.00010 0.00040 -0.00069
Br26 -0.00010 -0.00003 -0.00041
Br27 0.00133 -0.00093 -0.00090
Br28 -0.00141 -0.01187 -0.00562
Br29 0.00052 0.00025 0.00001
Br30 0.00016 0.00022 0.00015
Br31 0.00046 -0.00052 -0.00043
Br32 0.00019 -0.00025 0.00010
Br33 0.00028 0.00013 -0.00013
Br34 -0.01142 -0.00767 0.01649
Br35 -0.00006 0.00153 0.00064
Br36 -0.01600 0.02102 -0.00216
Pd1 0.00060 -0.00089 0.01513
Pd2 -0.00036 0.00068 0.00118
Hg1 -0.00123 0.00098 0.00126
Hg2 0.00134 -0.00038 0.00240
Hg3 -0.00067 0.00026 -0.00063
Hg4 -0.00075 -0.00041 -0.00036
Hg5 -0.00078 -0.00080 -0.00035
Hg6 -0.00350 -0.00195 0.00009

Cu3 moved by -0.00517 0.01408 0.00000; energy -272350.999097
Na1 -0.00221 -0.00070 0.00011
Na2 0.00037 0.00016 -0.00047
Na3 -0.00047 0.00032 0.00037
Na4 -0.00059 -0.00016 -0.00011
Na5 -0.00048 -0.00004 -0.00036
Na6 0.00020 0.00054 -0.00026
Na7 -0.00030 0.00019 -0.00002
Na8 0.00067 0.00006 0.00033
Na9 0.00032 -0.00037 -0.00021
Ca1 -0.00071 -0.00002 0.00056
Cu1 0.00263 0.00000 0.00280
Cu2 0.00004 0.00026 -0.00029
Cu3 0.00935 -0.07142 -0.01247
Cu4 0.00044 0.00126 0.00052
Cu5 0.00115 0.00055 0.00002
Cu6 0.00101 0.00157 0.00070
Cu7 0.00036 -0.00015 -0.00075
Cu8 0.00071 0.00062 -0.00130
Cu9 -0.00030 0.00054 -0.00020
Br1 0.00077 -0.00008 -0.00004
Br2 0.00002 0.00009 -0.00075
Br3 -0.00012 -0.00169 -0.00022
Br4 0.00052 0.00008 -0.00005
Br5 0.00057 0.00045 -0.00006
Br6 -0.00005 -0.00025 0.00084
Br7 0.00030 -0.00098 0.00084
Br8 0.00047 0.00000 0.00051
Br9 -0.00078 -0.00064 -0.00114
Br10 0.00011 -0.00031 -0.00054
Br11 -0.00067 -0.00059 0.00055
Br12 0.00045 -0.00005 -0.00037
Br13 0.00025 0.00034 -0.00034
Br14 -0.00028 -0.00037 0.00057
Br15 -0.00016 0.00039 -0.00032
Br16 -0.00071 -0.00044 0.00038
Br17 0.00211 0.00076 0.00397
Br18 -0.00147 -0.00123 0.00081
Br19 0.00099 0.00026 -0.00025
Br20 -0.00019 -0.00154 0.00018
Br21 -0.00052 0.00002 0.00025
Br22 -0.00163 -0.00004 0.00051
Br23 0.00035 0.00004 0.00043
Br24 -0.00009 0.00025 0.00015
Br25 0.00008 0.00047 0.00027
Br26 0.00019 0.00031 -0.00040
Br27 0.00026 -0.00029 -0.00070
Br28 0.00893 0.04880 0.00337
Br29 0.00058 0.00027 -0.00001
Br30 0.00022 -0.00044 0.00021
Br31 0.00042 -0.00070 -0.00030
Br32 0.00052 -0.00091 0.00057
Br33 0.00032 0.00000 -0.00003
Br34 0.00349 0.00150 -0.00765
Br35 -0.00052 0.00052 0.00028
Br36 -0.02385 0.02338 -0.00002
Pd1 -0.00156 -0.00302 0.01054
Pd2 -0.00058 0.00077 0.00081
Hg1 -0.00077 0.00045 0.00066
Hg2 -0.00021 0.00208 -0.00300
Hg3 -0.00053 0.00038 -0.00016
Hg4 -0.00079 -0.00056 -0.00078
Hg5 -0.00020 -0.00036 0.00067
Hg6 0.00160 -0.00033 0.00076

Cu3 moved by 0.00517 -0.01408 0.00000; energy -272350.999089
Na1 0.00181 0.00102 0.00052
Na2 0.00064 -0.00037 -0.00052
Na3 -0.00020 -0.00072 0.00044
Na4 -0.00039 0.00007 -0.00049
Na5 -0.00079 0.00028 -0.00016
Na6 0.00021 -0.00086 0.00006
Na7 -0.00066 -0.00020 0.00071
Na8 0.00066 0.00088 0.00021
Na9 0.00072 0.00078 -0.00026
Ca1 -0.00036 -0.00078 0.00027
Cu1 -0.00342 -0.00047 -0.00315
Cu2 -0.00081 -0.00035 -0.00113
Cu3 -0.01200 0.07051 0.01322
Cu4 0.00047 0.00110 0.00059
Cu5 0.00083 0.00030 -0.00065
Cu6 0.00105 0.00125 0.00014
Cu7 0.00021 -0.00005 -0.00077
Cu8 0.00098 0.00068 -0.00123
Cu9 -0.00105 -0.00002 0.00020
Br1 -0.00056 -0.00049 -0.00051
Br2 0.00154 0.00018 0.00012
Br3 -0.00024 -0.00152 0.00014
Br4 0.00058 0.00004 0.00020
Br5 0.00102 0.00070 0.00007
Br6 0.00017 0.00070 -0.00039
Br7 0.00012 0.00057 -0.00151
Br8 0.00047 -0.00002 0.00029
Br9 0.00109 0.00106 -0.00012
Br10 -0.00116 0.00040 0.00037
Br11 -0.00091 0.00000 0.00050
Br12 0.00043 0.00000 0.00029
Br13 0.00040 0.00101 0.00013
Br14 -0.00019 0.00008 0.00085
Br15 0.00066 0.00045 0.00099
Br16 -0.00067 -0.00048 0.00057
Br17 -0.00267 -0.00185 -0.00445
Br18 -0.00164 -0.00100 0.00062
Br19 0.00096 0.00024 0.00011
Br20 -0.00017 -0.00117 0.00016
Br21 -0.00119 0.00048 -0.00067
Br22 -0.00131 -0.00031 0.00059
Br23 0.00012 -0.00012 -0.00028
Br24 0.00044 -0.00005 0.00034
Br25 0.00012 0.00042 -0.00010
Br26 -0.00084 0.00032 -0.00031
Br27 0.00019 -0.00081 -0.00116
Br28 -0.00820 -0.04443 -0.00575
Br29 0.00042 0.00033 0.00036
Br30 0.00036 0.00047 -0.00009
Br31 0.00036 -0.00039 -0.00059
Br32 -0.00029 0.00114 0.00026
Br33 0.00032 0.00021 0.00001
Br34 -0.00462 -0.00191 0.00752
Br35 0.00023 0.00107 0.00017
Br36 0.02699 -0.02694 -0.00009
Pd1 0.00070 0.00305 -0.01054
Pd2 0.00052 -0.00156 -0.00041
Hg1 0.00000 0.00096 0.00108
Hg2 0.00163 -0.00268 0.00413
Hg3 -0.00049 0.00016 -0.00065
Hg4 -0.00045 -0.00042 0.00026
Hg5 -0.00129 -0.00061 -0.00096
Hg6 -0.00085 -0.00030 0.00045

Cu3 moved by -0.00391 -0.00589 0.01323; energy -272350.999158
Na1 -0.00029 0.00015 0.00031
Na2 0.00052 0.00002 -0.00025
Na3 -0.00013 -0.00028 0.00003
Na4 -0.00060 -0.00004 -0.00012
Na5 -0.00069 -0.00005 0.00004
Na6 0.00002 -0.00037 -0.00010
Na7 0.00028 -0.00149 0.00176
Na8 0.00085 -0.00015 0.00105
Na9 0.00030 0.00182 0.00113
Ca1 -0.00035 -0.00050 0.00072
Cu1 -0.00178 -0.00023 -0.00157
Cu2 0.00034 0.00153 -0.00131
Cu3 0.03566 0.02851 -0.04698
Cu4 0.00021 0.00123 0.00077
Cu5 0.00073 0.00009 -0.00038
Cu6 0.00109 0.00165 0.00051
Cu7 -0.00005 0.00009 -0.00086
Cu8 0.00087 0.00056 -0.00171
Cu9 -0.00100 0.00006 -0.00009
Br1 -0.00099 -0.00068 -0.00004
Br2 -0.00045 -0.00041 -0.00053
Br3 -0.00011 -0.00215 -0.00011
Br4 0.00039 0.00008 -0.00025
Br5 0.00105 0.00076 0.00017
Br6 0.00008 0.00035 0.00008
Br7 0.00077 -0.00157 0.00154
Br8 0.00045 -0.00001 0.00016
Br9 0.00065 0.00063 -0.00035
Br10 -0.00045 0.00012 -0.00002
Br11 -0.00070 -0.00037 0.00026
Br12 0.00014 -0.00035 -0.00042
Br13 0.00027 0.00062 0.00001
Br14 -0.00018 -0.00009 0.00038
Br15 0.00009 0.00021 0.00033
Br16 -0.00054 -0.00047 0.00045
Br17 0.00345 0.00059 0.00187
Br18 -0.00151 -0.00083 0.00046
Br19 0.00090 0.00024 -0.00002
Br20 0.00036 -0.00093 0.00005
Br21 -0.00102 0.00068 -0.00028
Br22 -0.00140 -0.00035 0.00038
Br23 -0.00011 -0.00003 -0.00050
Br24 0.00104 0.00007 0.00014
Br25 0.00014 0.00040 -0.00084
Br26 -0.00003 -0.00005 -0.00029
Br27 0.00082 -0.00060 -0.00079
Br28 -0.00135 -0.01935 -0.00424
Br29 0.00047 0.00018 -0.00002
Br30 0.00029 0.00056 0.00012
Br31 0.00045 -0.00047 -0.00039
Br32 0.00008 0.00018 0.00036
Br33 0.00025 0.00028 -0.00024
Br34 -0.01811 -0.01305 0.03152
Br35 0.00014 0.00115 0.00063
Br36 -0.00249 0.00562 -0.00218
Pd1 -0.01052 0.00115 0.01773
Pd2 -0.00013 -0.00036 0.00017
Hg1 -0.00078 0.00081 0.00085
Hg2 0.00074 -0.00159 0.00169
Hg3 -0.00054 0.00006 -0.00018
Hg4 -0.00048 -0.00040 0.00040
Hg5 -0.00092 -0.00040 0.00030
Hg6 -0.00620 -0.00283 -0.00131

Cu3 moved by 0.00391 0.00589 -0.01323; energy -272350.999171
Na1 -0.00010 0.00016 0.00033
Na2 0.00050 -0.00023 -0.00075
Na3 -0.00055 -0.00013 0.00078
Na4 -0.00038 -0.00005 -0.00048
Na5 -0.00058 0.00029 -0.00057
Na6 0.00040 0.00007 -0.00009
Na7 -0.00126 0.00149 -0.00109
Na8 0.00046 0.00108 -0.00051
Na9 0.00072 -0.00142 -0.00162
Ca1 -0.00072 -0.00031 0.00011
Cu1 0.00100 -0.00024 0.00122
Cu2 -0.00110 -0.00160 -0.00010
Cu3 -0.03346 -0.02613 0.04615
Cu4 0.00070 0.00113 0.00032
Cu5 0.00126 0.00076 -0.00025
Cu6 0.00097 0.00116 0.00032
Cu7 0.00064 -0.00030 -0.00066
Cu8 0.00082 0.00074 -0.00081
Cu9 -0.00035 0.00047 0.00009
Br1 0.00119 0.00011 -0.00051
Br2 0.00205 0.00071 -0.00012
Br3 -0.00026 -0.00105 0.00004
Br4 0.00071 0.00003 0.00041
Br5 0.00053 0.00039 -0.00015
Br6 0.00000 0.00007 0.00038
Br7 -0.00035 0.00114 -0.00218
Br8 0.00048 -0.00001 0.00064
Br9 -0.00034 -0.00021 -0.00091
Br10 -0.00059 -0.00003 -0.00015
Br11 -0.00087 -0.00022 0.00080
Br12 0.00074 0.00031 0.00033
Br13 0.00038 0.00071 -0.00023
Br14 -0.00029 -0.00020 0.00104
Br15 0.00041 0.00062 0.00035
Br16 -0.00085 -0.00046 0.00050
Br17 -0.00418 -0.00191 -0.00265
Br18 -0.00161 -0.00140 0.00097
Br19 0.00104 0.00026 -0.00012
Br20 -0.00073 -0.00179 0.00032
Br21 -0.00064 -0.00018 -0.00013
Br22 -0.00154 0.00000 0.00072
Br23 0.00058 -0.00005 0.00065
Br24 -0.00071 0.00015 0.00037
Br25 0.00007 0.00049 0.00104
Br26 -0.00062 0.00068 -0.00042
Br27 -0.00040 -0.00046 -0.00110
Br28 0.00107 0.02053 0.00175
Br29 0.00052 0.00041 0.00038
Br30 0.00030 -0.00053 0.00000
Br31 0.00033 -0.00062 -0.00049
Br32 0.00015 0.00004 0.00047
Br33 0.00039 -0.00007 0.00023
Br34 0.01479 0.01111 -0.02893
Br35 -0.00042 0.00040 -0.00023
Br36 0.00318 -0.00724 0.00258
Pd1 0.01054 -0.00141 -0.01898
Pd2 0.00008 -0.00043 0.00024
Hg1 0.00002 0.00057 0.00087
Hg2 0.00065 0.00103 -0.00061
Hg3 -0.00049 0.00048 -0.00063
Hg4 -0.00076 -0.00058 -0.00092
Hg5 -0.00057 -0.00056 -0.00059
Hg6 0.00704 0.00223 0.00257

Cu4 moved by 0.01500 0.00000 0.00001; energy -272350.999376
Na1 -0.00003 -0.00004 0.00044
Na2 -0.00155 0.00119 0.00148
Na3 -0.00019 -0.00023 0.00030
Na4 -0.00054 -0.00029 0.00005
Na5 0.00007 -0.00158 0.00197
Na6 0.00002 0.00010 0.00002
Na7 0.00007 -0.00187 -0.00186
Na8 0.00058 0.00112 -0.00007
Na9 -0.00090 0.00203 -0.00232
Ca1 -0.00067 -0.00080 -0.00032
Cu1 -0.00022 -0.00022 -0.00054
Cu2 -0.00015 -0.00001 -0.00041
Cu3 0.00058 0.00063 0.00005
Cu4 -0.03335 0.00649 0.01049
Cu5 0.00085 -0.00034 -0.00038
Cu6 0.00230 0.00051 0.00046
Cu7 0.00136 -0.00085 -0.00091
Cu8 0.00531 0.00359 0.00240
Cu9 -0.00069 0.00026 -0.00003
Br1 -0.00055 -0.00066 -0.00098
Br2 0.00084 0.00023 -0.00038
Br3 -0.00022 -0.00124 0.00003
Br4 0.00036 -0.00005 0.00004
Br5 0.00061 0.00066 -0.00011
Br6 0.00105 0.00013 -0.00029
Br7 0.00082 0.00004 -0.00086
Br8 -0.00050 0.00016 0.00012
Br9 0.00021 0.00031 -0.00040
Br10 -0.00039 0.00020 -0.00009
Br11 0.00644 -0.00839 -0.01152
Br12 -0.00010 -0.00034 -0.00016
Br13 0.00008 0.00068 0.00000
Br14 -0.00025 -0.00045 0.00069
Br15 -0.00043 -0.00008 0.00041
Br16 -0.00056 -0.00032 0.00047
Br17 -0.00015 -0.00058 -0.00017
Br18 -0.00142 -0.00099 0.00013
Br19 0.00076 0.00014 0.00000
Br20 -0.00082 -0.00536 -0.00308
Br21 -0.00109 -0.00006 0.00013
Br22 -0.00217 -0.00003 0.00057
Br23 -0.00057 0.00011 0.00045
Br24 0.00071 -0.00284 0.00183
Br25 0.02152 0.00754 0.00190
Br26 -0.00032 0.00051 -0.00033
Br27 0.00028 -0.00045 -0.00091
Br28 -0.00013 0.00046 -0.00123
Br29 0.00087 -0.00038 0.00025
Br30 0.00042 0.00008 0.00016
Br31 0.00034 -0.00047 -0.00049
Br32 0.00016 0.00005 0.00053
Br33 -0.00022 0.00120 0.00022
Br34 0.00008 -0.00025 0.00074
Br35 -0.00002 0.00082 0.00008
Br36 0.00027 -0.00074 0.00017
Pd1 -0.00040 -0.00032 0.00018
Pd2 0.00006 -0.00049 0.00001
Hg1 -0.00016 0.00032 0.00117
Hg2 -0.00050 0.00095 -0.00107
Hg3 0.00024 0.00114 -0.00054
Hg4 0.00249 -0.00103 -0.00050
Hg5 0.00061 0.00030 -0.00001
Hg6 -0.00109 -0.00017 0.00200

Cu4 moved by -0.01500 0.00000 -0.00001; energy -272350.999370
Na1 -0.00037 0.00035 0.00019
Na2 0.00256 -0.00141 -0.00248
Na3 -0.00049 -0.00018 0.00051
Na4 -0.00044 0.00019 -0.00065
Na5 -0.00134 0.00182 -0.00250
Na6 0.00039 -0.00040 -0.00021
Na7 -0.00104 0.00186 0.00255
Na8 0.00075 -0.00019 0.00063
Na9 0.00193 -0.00163 0.00185
Ca1 -0.00040 -0.00001 0.00116
Cu1 -0.00056 -0.00023 0.00020
Cu2 -0.00061 -0.00007 -0.00101
Cu3 0.00011 0.00049 0.00039
Cu4 0.03268 -0.00528 -0.00979
Cu5 0.00115 0.00124 -0.00026
Cu6 -0.00021 0.00229 0.00040
Cu7 -0.00076 0.00064 -0.00060
Cu8 -0.00382 -0.00243 -0.00531
Cu9 -0.00066 0.00027 0.00004
Br1 0.00074 0.00009 0.00042
Br2 0.00073 0.00005 -0.00025
Br3 -0.00015 -0.00196 -0.00011
Br4 0.00074 0.00017 0.00011
Br5 0.00097 0.00049 0.00013
Br6 -0.00095 0.00030 0.00076
Br7 -0.00039 -0.00050 0.00026
Br8 0.00144 -0.00018 0.00068
Br9 0.00009 0.00009 -0.00088
Br10 -0.00066 -0.00011 -0.00008
Br11 -0.00814 0.00813 0.01312
Br12 0.00099 0.00030 0.00007
Br13 0.00057 0.00066 -0.00021
Br14 -0.00023 0.00016 0.00073
Br15 0.00093 0.00091 0.00027
Br16 -0.00083 -0.00062 0.00048
Br17 -0.00039 -0.00057 -0.00033
Br18 -0.00164 -0.00122 0.00131
Br19 0.00118 0.00036 -0.00014
Br20 0.00022 0.00270 0.00350
Br21 -0.00060 0.00055 -0.00053
Br22 -0.00078 -0.00032 0.00053
Br23 0.00105 -0.00020 -0.00029
Br24 -0.00043 0.00313 -0.00142
Br25 -0.01912 -0.00579 -0.00148
Br26 -0.00032 0.00011 -0.00038
Br27 0.00015 -0.00063 -0.00095
Br28 -0.00023 0.00047 -0.00149
Br29 0.00013 0.00098 0.00010
Br30 0.00017 -0.00005 -0.00004
Br31 0.00044 -0.00061 -0.00039
Br32 0.00007 0.00017 0.00031
Br33 0.00085 -0.00098 -0.00024
Br34 -0.00122 -0.00031 -0.00081
Br35 -0.00027 0.00076 0.00035
Br36 0.00053 -0.00105 0.00024
Pd1 -0.00044 0.00025 -0.00016
Pd2 -0.00010 -0.00031 0.00040
Hg1 -0.00060 0.00109 0.00055
Hg2 0.00188 -0.00152 0.00212
Hg3 -0.00128 -0.00064 -0.00028
Hg4 -0.00378 0.00008 -0.00002
Hg5 -0.00210 -0.00127 -0.00028
Hg6 0.00189 -0.00046 -0.00076

Cu4 moved by -0.00517 0.01408 0.00000; energy -272350.999337
Na1 -0.00018 0.00007 0.00035
Na2 0.00165 0.00036 -0.00025
Na3 -0.00051 -0.00003 0.00060
Na4 -0.00051 0.00020 -0.00042
Na5 -0.00121 -0.00006 -0.00077
Na6 0.00040 -0.00020 0.00016
Na7 -0.00235 -0.00056 0.00090
Na8 0.00107 0.00031 -0.00013
Na9 0.00199 0.00066 -0.00058
Ca1 -0.00089 0.00044 0.00033
Cu1 -0.00029 0.00023 -0.00011
Cu2 -0.00054 0.00000 -0.00060
Cu3 0.00015 0.00057 0.00031
Cu4 0.01772 -0.03449 -0.03522
Cu5 0.00214 0.00437 -0.00037
Cu6 -0.00003 0.00253 0.00065
Cu7 -0.00213 0.00208 -0.00045
Cu8 0.00464 -0.00509 0.00004
Cu9 -0.00074 0.00037 0.00028
Br1 -0.00035 0.00032 -0.00060
Br2 0.00055 -0.00003 -0.00016
Br3 -0.00016 -0.00161 -0.00007
Br4 0.00049 0.00004 0.00025
Br5 0.00104 0.00022 0.00042
Br6 -0.00025 0.00044 -0.00007
Br7 0.00041 -0.00142 0.00207
Br8 0.00047 0.00008 0.00044
Br9 -0.00037 -0.00070 -0.00154
Br10 -0.00051 -0.00004 -0.00020
Br11 -0.01595 0.01482 0.02496
Br12 0.00040 -0.00014 0.00002
Br13 0.00037 0.00062 -0.00022
Br14 -0.00060 -0.00088 0.00067
Br15 0.00029 0.00036 0.00024
Br16 -0.00044 -0.00149 0.00037
Br17 0.00002 -0.00059 -0.00021
Br18 -0.00163 -0.00058 0.00074
Br19 0.00093 0.00018 -0.00010
Br20 -0.00620 0.02092 0.01189
Br21 -0.00086 0.00058 -0.00045
Br22 -0.00077 -0.00043 0.00060
Br23 0.00038 0.00004 0.00010
Br24 0.00218 0.00142 -0.00044
Br25 -0.00119 0.00045 -0.00191
Br26 -0.00005 -0.00006 -0.00015
Br27 0.00024 -0.00051 -0.00097
Br28 -0.00022 0.00041 -0.00150
Br29 0.00032 -0.00046 0.00025
Br30 0.00078 -0.00045 -0.00034
Br31 0.00046 -0.00071 -0.00049
Br32 0.00010 0.00014 0.00025
Br33 0.00089 -0.00030 0.00013
Br34 -0.00075 0.00017 0.00001
Br35 -0.00009 0.00079 0.00002
Br36 0.00033 -0.00059 -0.00026
Pd1 -0.00058 0.00053 -0.00050
Pd2 -0.00004 -0.00028 0.00040
Hg1 -0.00071 0.00140 0.00025
Hg2 0.00149 -0.00176 0.00190
Hg3 -0.00019 0.00027 -0.00049
Hg4 -0.00080 -0.00081 -0.00038
Hg5 -0.00100 0.00029 -0.00016
Hg6 0.00119 -0.00239 0.00050

Cu4 moved by 0.00517 -0.01408 0.00000; energy -272350.999304
Na1 -0.00022 0.00024 0.00028
Na2 -0.00063 -0.00056 -0.00074
Na3 -0.00016 -0.00037 0.00020
Na4 -0.00047 -0.00029 -0.00018
Na5 -0.00005 0.00031 0.00024
Na6 0.00001 -0.00010 -0.00035
Na7 0.00138 0.00055 -0.00023
Na8 0.00024 0.00063 0.00067
Na9 -0.00094 -0.00025 0.00009
Ca1 -0.00018 -0.00124 0.00050
Cu1 -0.00049 -0.00069 -0.00024
Cu2 -0.00022 -0.00008 -0.00083
Cu3 0.00055 0.00055 0.00012
Cu4 -0.01612 0.03822 0.03663
Cu5 -0.00014 -0.00347 -0.00025
Cu6 0.00210 0.00028 0.00021
Cu7 0.00270 -0.00226 -0.00105
Cu8 -0.00292 0.00637 -0.00255
Cu9 -0.00061 0.00016 -0.00028
Br1 0.00053 -0.00089 0.00005
Br2 0.00103 0.00031 -0.00047
Br3 -0.00020 -0.00159 -0.00001
Br4 0.00061 0.00008 -0.00010
Br5 0.00055 0.00093 -0.00039
Br6 0.00036 0.00000 0.00053
Br7 0.00001 0.00098 -0.00274
Br8 0.00047 -0.00010 0.00035
Br9 0.00067 0.00111 0.00026
Br10 -0.00053 0.00014 0.00004
Br11 0.01384 -0.01503 -0.02258
Br12 0.00049 0.00010 -0.00012
Br13 0.00028 0.00072 0.00001
Br14 0.00012 0.00058 0.00075
Br15 0.00021 0.00047 0.00044
Br16 -0.00094 0.00054 0.00057
Br17 -0.00057 -0.00057 -0.00029
Br18 -0.00148 -0.00164 0.00068
Br19 0.00101 0.00031 -0.00004
Br20 0.00594 -0.02553 -0.01293
Br21 -0.00083 -0.00009 0.00005
Br22 -0.00216 0.00008 0.00051
Br23 0.00009 -0.00012 0.00005
Br24 -0.00195 -0.00106 0.00070
Br25 0.00119 0.00040 0.00210
Br26 -0.00059 0.00068 -0.00056
Br27 0.00020 -0.00057 -0.00090
Br28 -0.00014 0.00052 -0.00122
Br29 0.00068 0.00105 0.00010
Br30 -0.00019 0.00048 0.00046
Br31 0.00032 -0.00038 -0.00040
Br32 0.00013 0.00008 0.00059
Br33 -0.00026 0.00051 -0.00014
Br34 -0.00039 -0.00072 -0.00006
Br35 -0.00020 0.00078 0.00040
Br36 0.00048 -0.00122 0.00069
Pd1 -0.00025 -0.00060 0.00054
Pd2 -0.00001 -0.00052 0.00000
Hg1 -0.00006 0.00001 0.00146
Hg2 -0.00011 0.00120 -0.00084
Hg3 -0.00083 0.00027 -0.00032
Hg4 -0.00043 -0.00017 -0.00014
Hg5 -0.00049 -0.00124 -0.00012
Hg6 -0.00040 0.00174 0.00075

Cu4 moved by -0.00391 -0.00589 0.01323; energy -272350.999431
Na1 -0.00020 0.00034 0.00064
Na2 0.00225 0.00018 -0.00123
Na3 -0.00052 -0.00032 0.00076
Na4 -0.00032 0.00019 -0.00045
Na5 -0.00002 0.00068 -0.00089
Na6 0.00034 0.00001 0.00027
Na7 -0.00070 0.00087 0.00089
Na8 0.00017 -0.00036 0.00049
Na9 -0.00045 -0.00130 0.00051
Ca1 -0.00069 -0.00065 0.00045
Cu1 -0.00026 -0.00033 -0.00007
Cu2 -0.00062 -0.00005 -0.00076
Cu3 0.00016 0.00043 0.00037
Cu4 0.01604 -0.01696 -0.03149
Cu5 0.00152 0.00127 -0.00034
Cu6 -0.00198 0.00367 -0.00057
Cu7 0.00311 -0.00194 -0.00130
Cu8 0.00377 0.00396 0.00006
Cu9 -0.00070 0.00022 0.00008
Br1 -0.00018 -0.00070 -0.00086
Br2 0.00120 0.00034 -0.00056
Br3 0.00012 -0.00237 -0.00024
Br4 0.00061 0.00012 0.00014
Br5 0.00040 0.00083 -0.00037
Br6 -0.00064 0.00019 -0.00013
Br7 -0.00070 0.00232 -0.00297
Br8 0.00093 -0.00010 0.00070
Br9 0.00016 0.00028 -0.00061
Br10 -0.00072 -0.00033 -0.00033
Br11 -0.00957 0.00927 0.02115
Br12 0.00060 0.00006 0.00009
Br13 0.00082 0.00059 -0.00034
Br14 -0.00031 -0.00006 0.00083
Br15 0.00054 0.00054 0.00056
Br16 -0.00089 -0.00029 0.00052
Br17 -0.00077 -0.00053 -0.00043
Br18 -0.00094 -0.00107 0.00115
Br19 0.00108 0.00032 -0.00001
Br20 -0.00269 0.00873 0.00862
Br21 -0.00048 0.00051 -0.00077
Br22 -0.00128 -0.00040 0.00085
Br23 0.00053 -0.00010 0.00010
Br24 -0.00230 -0.00225 0.00057
Br25 -0.00432 -0.00303 0.00120
Br26 -0.00039 0.00070 -0.00062
Br27 0.00015 -0.00048 -0.00117
Br28 -0.00030 0.00069 -0.00178
Br29 0.00044 0.00063 0.00058
Br30 0.00018 0.00010 0.00002
Br31 0.00040 -0.00037 -0.00062
Br32 0.00007 0.00005 0.00001
Br33 0.00035 -0.00014 0.00008
Br34 -0.00033 -0.00039 -0.00056
Br35 -0.00012 0.00065 0.00009
Br36 0.00083 -0.00171 0.00083
Pd1 -0.00030 -0.00043 0.00062
Pd2 -0.00028 -0.00035 0.00036
Hg1 -0.00019 -0.00004 0.00155
Hg2 0.00133 -0.00138 0.00339
Hg3 -0.00085 -0.00017 -0.00043
Hg4 -0.00190 -0.00023 -0.00040
Hg5 -0.00125 -0.00074 -0.00032
Hg6 0.00010 0.00087 0.00209

Cu4 moved by 0.00391 0.00589 -0.01323; energy -272350.999437
Na1 -0.00020 -0.00003 -0.00001
Na2 -0.00124 -0.00039 0.00023
Na3 -0.00015 -0.00009 0.00005
Na4 -0.00066 -0.00028 -0.00015
Na5 -0.00124 -0.00043 0.00036
Na6 0.00008 -0.00031 -0.00046
Na7 -0.00027 -0.00088 -0.00020
Na8 0.00114 0.00130 0.00006
Na9 0.00149 0.00172 -0.00099
Ca1 -0.00038 -0.00015 0.00038
Cu1 -0.00052 -0.00013 -0.00027
Cu2 -0.00014 -0.00003 -0.00067
Cu3 0.00054 0.00069 0.00006
Cu4 -0.01445 0.01834 0.03154
Cu5 0.00048 -0.00039 -0.00029
Cu6 0.00405 -0.00087 0.00142
Cu7 -0.00257 0.00176 -0.00020
Cu8 -0.00213 -0.00273 -0.00266
Cu9 -0.00065 0.00031 -0.00008
Br1 0.00037 0.00013 0.00031
Br2 0.00038 -0.00005 -0.00008
Br3 -0.00048 -0.00084 0.00016
Br4 0.00050 -0.00001 0.00002
Br5 0.00119 0.00031 0.00040
Br6 0.00075 0.00024 0.00060
Br7 0.00109 -0.00269 0.00229
Br8 0.00001 0.00008 0.00009
Br9 0.00014 0.00013 -0.00066
Br10 -0.00033 0.00042 0.00017
Br11 0.00747 -0.00899 -0.01903
Br12 0.00028 -0.00011 -0.00019
Br13 -0.00017 0.00075 0.00013
Br14 -0.00016 -0.00023 0.00059
Br15 -0.00004 0.00029 0.00012
Br16 -0.00048 -0.00066 0.00042
Br17 0.00021 -0.00063 -0.00006
Br18 -0.00214 -0.00116 0.00028
Br19 0.00086 0.00018 -0.00013
Br20 0.00228 -0.01153 -0.00806
Br21 -0.00120 -0.00002 0.00036
Br22 -0.00166 0.00005 0.00025
Br23 -0.00005 0.00001 0.00005
Br24 0.00253 0.00266 -0.00022
Br25 0.00461 0.00392 -0.00095
Br26 -0.00025 -0.00008 -0.00010
Br27 0.00028 -0.00060 -0.00070
Br28 -0.00006 0.00024 -0.00094
Br29 0.00055 -0.00004 -0.00023
Br30 0.00041 -0.00007 0.00010
Br31 0.00037 -0.00071 -0.00027
Br32 0.00016 0.00017 0.00082
Br33 0.00028 0.00035 -0.00010
Br34 -0.00082 -0.00016 0.00050
Br35 -0.00016 0.00092 0.00034
Br36 -0.00002 -0.00010 -0.00039
Pd1 -0.00052 0.00034 -0.00058
Pd2 0.00023 -0.00045 0.00003
Hg1 -0.00058 0.00145 0.00016
Hg2 0.00005 0.00083 -0.00233
Hg3 -0.00018 0.00071 -0.00038
Hg4 0.00064 -0.00074 -0.00012
Hg5 -0.00024 -0.00022 0.00004
Hg6 0.00068 -0.00151 -0.00086

Cu5 moved by 0.01500 0.00000 0.00001; energy -272350.999365
Na1 -0.00016 0.00008 0.00025
Na2 0.00071 -0.00014 -0.00022
Na3 -0.00031 -0.00022 0.00013
Na4 -0.00017 0.00006 0.00006
Na5 -0.00071 0.00020 0.00001
Na6 0.00070 -0.00088 0.00051
Na7 -0.00016 0.00032 0.00028
Na8 0.00077 -0.00078 -0.00047
Na9 0.00101 0.00019 -0.00030
Ca1 0.00368 0.00141 -0.00022
Cu1 -0.00021 0.00150 -0.00013
Cu2 -0.00054 0.00006 -0.00091
Cu3 0.00033 0.00072 -0.00002
Cu4 0.00031 0.00234 0.00161
Cu5 -0.03516 0.00465 0.00911
Cu6 0.00102 0.00133 0.00064
Cu7 -0.00144 -0.00410 -0.00131
Cu8 -0.00026 0.00063 -0.00114
Cu9 -0.00245 -0.00004 0.00107
Br1 0.00017 0.00001 -0.00021
Br2 0.00081 0.00009 -0.00035
Br3 -0.00027 -0.00127 -0.00027
Br4 -0.00037 0.00017 0.00030
Br5 0.00118 0.00083 0.00019
Br6 -0.00016 0.00012 -0.00008
Br7 0.00046 -0.00012 -0.00026
Br8 0.00044 0.00000 0.00023
Br9 0.00136 0.00106 0.00825
Br10 -0.00060 0.00003 -0.00011
Br11 -0.00089 -0.00017 0.00056
Br12 0.00012 -0.00056 0.00023
Br13 0.00040 0.00066 -0.00010
Br14 0.01132 0.00394 -0.02118
Br15 0.00004 -0.00018 0.00027
Br16 0.01834 -0.01300 0.00500
Br17 0.00002 -0.00051 0.00009
Br18 -0.00132 -0.00044 0.00042
Br19 -0.00025 0.00013 -0.00022
Br20 0.00220 0.00092 -0.00037
Br21 -0.00084 0.00035 -0.00015
Br22 -0.00068 0.00008 0.00005
Br23 0.00015 -0.00007 0.00011
Br24 0.00011 0.00090 0.00058
Br25 -0.00042 0.00004 -0.00021
Br26 -0.00067 0.00046 0.00022
Br27 0.00021 -0.00036 -0.00079
Br28 -0.00042 0.00012 -0.00141
Br29 -0.00050 0.00035 -0.00034
Br30 0.00043 -0.00026 0.00058
Br31 0.00090 -0.00079 -0.00044
Br32 -0.00008 0.00031 0.00027
Br33 -0.00043 -0.00038 -0.00045
Br34 -0.00071 -0.00037 0.00018
Br35 0.00015 0.00116 0.00011
Br36 0.00042 -0.00088 0.00019
Pd1 -0.00058 -0.00007 0.00004
Pd2 0.00013 -0.00074 0.00046
Hg1 -0.00054 0.00015 -0.00071
Hg2 0.00097 -0.00037 0.00072
Hg3 0.00262 -0.00069 -0.00013
Hg4 -0.00037 -0.00058 -0.00021
Hg5 -0.00008 0.00330 -0.00004
Hg6 0.00030 -0.00067 0.00001

Cu5 moved by -0.01500 0.00000 -0.00001; energy -272350.999341
Na1 -0.00024 0.00023 0.00038
Na2 0.00031 -0.00006 -0.00078
Na3 -0.00037 -0.00019 0.00068
Na4 -0.00080 -0.00015 -0.00067
Na5 -0.00056 0.00004 -0.00053
Na6 -0.00028 0.00058 -0.00070
Na7 -0.00081 -0.00033 0.00041
Na8 0.00055 0.00171 0.00101
Na9 0.00002 0.00022 -0.00018
Ca1 -0.00478 -0.00223 0.00106
Cu1 -0.00056 -0.00197 -0.00020
Cu2 -0.00022 -0.00014 -0.00052
Cu3 0.00037 0.00040 0.00045
Cu4 0.00061 0.00002 -0.00051
Cu5 0.03614 -0.00221 -0.01093
Cu6 0.00105 0.00149 0.00019
Cu7 0.00202 0.00390 -0.00021
Cu8 0.00195 0.00067 -0.00138
Cu9 0.00111 0.00057 -0.00105
Br1 0.00002 -0.00058 -0.00034
Br2 0.00076 0.00019 -0.00028
Br3 -0.00009 -0.00194 0.00019
Br4 0.00147 -0.00005 -0.00015
Br5 0.00040 0.00030 -0.00018
Br6 0.00026 0.00032 0.00054
Br7 -0.00003 -0.00030 -0.00037
Br8 0.00050 -0.00002 0.00057
Br9 -0.00097 -0.00060 -0.00970
Br10 -0.00045 0.00007 -0.00005
Br11 -0.00068 -0.00043 0.00049
Br12 0.00077 0.00051 -0.00033
Br13 0.00026 0.00068 -0.00011
Br14 -0.01230 -0.00451 0.02383
Br15 0.00044 0.00100 0.00041
Br16 -0.01819 0.01070 -0.00391
Br17 -0.00057 -0.00064 -0.00059
Br18 -0.00180 -0.00178 0.00101
Br19 0.00218 0.00037 0.00009
Br20 -0.00262 -0.00360 0.00073
Br21 -0.00083 0.00015 -0.00026
Br22 -0.00226 -0.00044 0.00106
Br23 0.00033 -0.00002 0.00004
Br24 0.00022 -0.00070 -0.00008
Br25 0.00062 0.00085 0.00039
Br26 0.00002 0.00016 -0.00094
Br27 0.00023 -0.00072 -0.00108
Br28 0.00007 0.00081 -0.00131
Br29 0.00150 0.00024 0.00069
Br30 0.00018 0.00030 -0.00047
Br31 -0.00013 -0.00029 -0.00045
Br32 0.00031 -0.00010 0.00056
Br33 0.00106 0.00060 0.00044
Br34 -0.00043 -0.00019 -0.00024
Br35 -0.00044 0.00042 0.00031
Br36 0.00039 -0.00093 0.00024
Pd1 -0.00026 0.00000 -0.00001
Pd2 -0.00018 -0.00005 -0.00006
Hg1 -0.00023 0.00126 0.00245
Hg2 0.00043 -0.00022 0.00035
Hg3 -0.00364 0.00122 -0.00067
Hg4 -0.00087 -0.00040 -0.00031
Hg5 -0.00140 -0.00423 -0.00025
Hg6 0.00048 0.00004 0.00123

Cu5 moved by -0.00517 0.01408 0.00000; energy -272350.999367
Na1 -0.00025 0.00037 0.00032
Na2 0.00041 0.00027 -0.00043
Na3 -0.00038 -0.00026 0.00052
Na4 -0.00064 -0.00026 -0.00055
Na5 -0.00046 -0.00003 -0.00005
Na6 0.00028 -0.00039 -0.00002
Na7 0.00129 -0.00001 -0.00015
Na8 0.00051 0.00015 0.00049
Na9 0.00041 0.00078 -0.00032
Ca1 -0.00441 -0.00288 0.00124
Cu1 -0.00018 -0.00059 -0.00011
Cu2 -0.00040 -0.00004 -0.00076
Cu3 0.00055 0.00070 0.00009
Cu4 -0.00024 0.00442 0.00247
Cu5 0.01517 -0.03038 -0.00081
Cu6 0.00078 0.00169 0.00016
Cu7 0.00074 0.00409 -0.00017
Cu8 -0.00133 0.00306 -0.00132
Cu9 -0.00062 0.00004 0.00031
Br1 0.00036 -0.00067 0.00018
Br2 0.00073 0.00016 -0.00029
Br3 -0.00004 -0.00204 0.00034
Br4 0.00063 0.00020 -0.00044
Br5 0.00101 -0.00001 -0.00039
Br6 0.00007 0.00017 0.00011
Br7 0.00013 0.00003 -0.00069
Br8 0.00045 -0.00010 0.00028
Br9 0.00131 -0.00070 0.00076
Br10 -0.00054 0.00006 -0.00002
Br11 -0.00091 -0.00040 0.00086
Br12 0.00031 -0.00004 0.00030
Br13 0.00033 0.00068 -0.00009
Br14 0.00038 -0.00108 0.00125
Br15 -0.00002 0.00057 0.00020
Br16 -0.02081 0.01400 -0.00359
Br17 -0.00023 -0.00061 -0.00011
Br18 -0.00055 -0.00126 0.00051
Br19 0.00154 0.00052 0.00040
Br20 0.00759 0.01276 -0.00040
Br21 -0.00084 0.00021 -0.00032
Br22 -0.00178 -0.00101 0.00094
Br23 0.00020 -0.00012 0.00016
Br24 0.00110 -0.00220 0.00045
Br25 -0.00123 -0.00097 -0.00073
Br26 -0.00024 0.00000 -0.00093
Br27 0.00035 -0.00090 -0.00094
Br28 -0.00015 0.00038 -0.00153
Br29 0.00142 0.00006 0.00071
Br30 0.00022 0.00097 -0.00020
Br31 0.00032 -0.00053 -0.00058
Br32 0.00018 -0.00002 0.00051
Br33 0.00020 0.00101 0.00020
Br34 -0.00057 -0.00053 0.00031
Br35 -0.00014 0.00090 0.00048
Br36 0.00027 -0.00084 0.00020
Pd1 -0.00038 -0.00033 0.00002
Pd2 -0.00013 -0.00004 -0.00009
Hg1 -0.00066 0.00158 0.00205
Hg2 0.00062 -0.00023 0.00078
Hg3 -0.00109 -0.00030 -0.00028
Hg4 -0.00077 0.00002 -0.00020
Hg5 -0.00012 -0.00045 -0.00059
Hg6 0.00027 0.00037 -0.00051

Cu5 moved by 0.00517 -0.01408 0.00000; energy -272350.999362
Na1 -0.00015 -0.00005 0.00032
Na2 0.00060 -0.00047 -0.00057
Na3 -0.00030 -0.00015 0.00029
Na4 -0.00034 0.00017 -0.00005
Na5 -0.00082 0.00027 -0.00047
Na6 0.00014 0.00008 -0.00016
Na7 -0.00224 0.00000 0.00082
Na8 0.00080 0.00079 0.00005
Na9 0.00062 -0.00038 -0.00016
Ca1 0.00333 0.00207 -0.00041
Cu1 -0.00058 0.00014 -0.00023
Cu2 -0.00037 -0.00004 -0.00067
Cu3 0.00015 0.00042 0.00035
Cu4 0.00114 -0.00207 -0.00137
Cu5 -0.01583 0.03089 -0.00001
Cu6 0.00128 0.00113 0.00067
Cu7 -0.00013 -0.00429 -0.00135
Cu8 0.00302 -0.00174 -0.00120
Cu9 -0.00073 0.00048 -0.00032
Br1 -0.00019 0.00009 -0.00074
Br2 0.00085 0.00013 -0.00034
Br3 -0.00032 -0.00117 -0.00042
Br4 0.00048 -0.00009 0.00059
Br5 0.00057 0.00114 0.00040
Br6 0.00002 0.00026 0.00035
Br7 0.00029 -0.00046 0.00006
Br8 0.00048 0.00008 0.00052
Br9 -0.00099 0.00116 -0.00177
Br10 -0.00051 0.00003 -0.00015
Br11 -0.00066 -0.00019 0.00020
Br12 0.00058 0.00000 -0.00040
Br13 0.00033 0.00066 -0.00012
Br14 -0.00073 0.00082 -0.00016
Br15 0.00051 0.00026 0.00048
Br16 0.02141 -0.01628 0.00468
Br17 -0.00033 -0.00054 -0.00038
Br18 -0.00258 -0.00097 0.00093
Br19 0.00040 -0.00002 -0.00053
Br20 -0.00740 -0.01385 0.00087
Br21 -0.00083 0.00029 -0.00008
Br22 -0.00117 0.00065 0.00017
Br23 0.00028 0.00004 -0.00001
Br24 -0.00077 0.00241 0.00004
Br25 0.00144 0.00186 0.00090
Br26 -0.00040 0.00063 0.00021
Br27 0.00009 -0.00018 -0.00093
Br28 -0.00021 0.00054 -0.00119
Br29 -0.00042 0.00053 -0.00035
Br30 0.00037 -0.00094 0.00032
Br31 0.00045 -0.00055 -0.00031
Br32 0.00005 0.00023 0.00032
Br33 0.00044 -0.00080 -0.00022
Br34 -0.00057 -0.00002 -0.00036
Br35 -0.00015 0.00066 -0.00005
Br36 0.00054 -0.00097 0.00023
Pd1 -0.00045 0.00026 0.00001
Pd2 0.00007 -0.00075 0.00049
Hg1 -0.00011 -0.00017 -0.00030
Hg2 0.00078 -0.00036 0.00030
Hg3 0.00007 0.00084 -0.00053
Hg4 -0.00047 -0.00099 -0.00032
Hg5 -0.00136 -0.00051 0.00031
Hg6 0.00051 -0.00100 0.00176

Cu5 moved by -0.00391 -0.00589 0.01323; energy -272350.999116
Na1 -0.00010 0.00015 0.00054
Na2 0.00042 -0.00036 -0.00050
Na3 -0.00058 -0.00020 0.00057
Na4 -0.00066 -0.00007 -0.00027
Na5 -0.00067 0.00030 -0.00029
Na6 0.00077 -0.00109 0.00098
Na7 -0.00113 -0.00019 0.00036
Na8 0.00044 0.00217 0.00141
Na9 0.00039 -0.00001 -0.00029
Ca1 -0.00055 0.00017 -0.00022
Cu1 0.00072 0.00205 -0.00064
Cu2 -0.00053 -0.00021 -0.00008
Cu3 0.00039 0.00079 0.00050
Cu4 0.00075 -0.00072 -0.00075
Cu5 0.01954 0.01509 -0.06349
Cu6 0.00117 0.00122 0.00049
Cu7 0.00032 -0.00072 -0.00102
Cu8 0.00166 -0.00007 -0.00153
Cu9 -0.00234 -0.00065 0.00009
Br1 0.00011 0.00030 -0.00034
Br2 0.00081 0.00013 -0.00038
Br3 -0.00024 -0.00128 -0.00027
Br4 0.00159 -0.00025 0.00035
Br5 0.00084 0.00044 0.00018
Br6 -0.00010 0.00007 -0.00016
Br7 -0.00004 -0.00063 -0.00065
Br8 0.00055 -0.00002 0.00043
Br9 0.01257 0.00484 0.02586
Br10 -0.00058 0.00006 -0.00018
Br11 -0.00072 -0.00033 0.00024
Br12 0.00078 0.00063 -0.00012
Br13 0.00039 0.00072 -0.00016
Br14 -0.02653 -0.00787 0.04162
Br15 0.00065 0.00076 0.00056
Br16 0.00155 -0.00158 -0.00159
Br17 -0.00049 -0.00068 -0.00069
Br18 -0.00160 -0.00186 0.00115
Br19 0.00128 0.00012 -0.00003
Br20 -0.00342 -0.00774 -0.00039
Br21 -0.00086 0.00014 -0.00034
Br22 -0.00161 0.00040 0.00071
Br23 0.00035 0.00000 0.00020
Br24 -0.00003 0.00060 0.00020
Br25 0.00079 0.00111 0.00050
Br26 -0.00017 0.00037 -0.00013
Br27 0.00023 -0.00052 -0.00110
Br28 -0.00045 -0.00003 -0.00145
Br29 0.00050 0.00042 0.00027
Br30 0.00033 -0.00029 0.00029
Br31 0.00085 -0.00086 -0.00087
Br32 -0.00004 0.00029 0.00016
Br33 0.00065 -0.00013 0.00023
Br34 -0.00057 -0.00019 -0.00011
Br35 0.00024 0.00118 -0.00030
Br36 0.00034 -0.00084 0.00009
Pd1 -0.00028 0.00002 0.00014
Pd2 -0.00011 -0.00066 0.00047
Hg1 -0.00081 0.00100 0.00049
Hg2 0.00097 -0.00008 0.00089
Hg3 -0.00425 0.00183 -0.00154
Hg4 -0.00100 -0.00058 -0.00036
Hg5 -0.00274 -0.00584 -0.00044
Hg6 0.00029 -0.00085 0.00072

Cu5 moved by 0.00391 0.00589 -0.01323; energy -272350.999152
Na1 -0.00029 0.00017 0.00009
Na2 0.00061 0.00016 -0.00049
Na3 -0.00009 -0.00021 0.00024
Na4 -0.00031 -0.00002 -0.00033
Na5 -0.00060 -0.00006 -0.00024
Na6 -0.00035 0.00078 -0.00117
Na7 0.00017 0.00018 0.00032
Na8 0.00087 -0.00125 -0.00088
Na9 0.00065 0.00042 -0.00020
Ca1 -0.00049 -0.00097 0.00106
Cu1 -0.00151 -0.00251 0.00031
Cu2 -0.00024 0.00013 -0.00136
Cu3 0.00030 0.00032 -0.00007
Cu4 0.00016 0.00309 0.00186
Cu5 -0.01412 -0.01351 0.06091
Cu6 0.00089 0.00160 0.00034
Cu7 0.00025 0.00051 -0.00049
Cu8 0.00002 0.00137 -0.00098
Cu9 0.00098 0.00119 -0.00003
Br1 0.00009 -0.00088 -0.00021
Br2 0.00076 0.00015 -0.00026
Br3 -0.00013 -0.00193 0.00020
Br4 -0.00051 0.00036 -0.00017
Br5 0.00077 0.00070 -0.00016
Br6 0.00019 0.00036 0.00062
Br7 0.00046 0.00020 0.00002
Br8 0.00038 0.00000 0.00037
Br9 -0.01309 -0.00488 -0.02864
Br10 -0.00047 0.00003 0.00002
Br11 -0.00085 -0.00027 0.00081
Br12 0.00009 -0.00069 0.00005
Br13 0.00027 0.00062 -0.00005
Br14 0.02338 0.00683 -0.03688
Br15 -0.00017 0.00004 0.00010
Br16 -0.00302 0.00081 0.00248
Br17 -0.00005 -0.00048 0.00020
Br18 -0.00150 -0.00035 0.00027
Br19 0.00062 0.00037 -0.00014
Br20 0.00316 0.00531 0.00090
Br21 -0.00081 0.00036 -0.00007
Br22 -0.00132 -0.00076 0.00040
Br23 0.00013 -0.00008 -0.00005
Br24 0.00036 -0.00038 0.00030
Br25 -0.00060 -0.00022 -0.00032
Br26 -0.00050 0.00025 -0.00058
Br27 0.00021 -0.00055 -0.00076
Br28 0.00009 0.00096 -0.00127
Br29 0.00048 0.00017 0.00008
Br30 0.00028 0.00032 -0.00017
Br31 -0.00007 -0.00023 -0.00001
Br32 0.00027 -0.00007 0.00067
Br33 -0.00002 0.00034 -0.00025
Br34 -0.00057 -0.00036 0.00006
Br35 -0.00052 0.00039 0.00073
Br36 0.00047 -0.00097 0.00034
Pd1 -0.00056 -0.00009 -0.00011
Pd2 0.00006 -0.00015 -0.00007
Hg1 0.00005 0.00039 0.00121
Hg2 0.00043 -0.00051 0.00019
Hg3 0.00331 -0.00132 0.00073
Hg4 -0.00023 -0.00040 -0.00015
Hg5 0.00128 0.00496 0.00017
Hg6 0.00050 0.00022 0.00052

Cu6 moved by 0.01500 0.00000 0.00001; energy -272350.999264
Na1 -0.00018 0.00036 0.00057
Na2 0.00215 0.00071 -0.00022
Na3 -0.00074 0.00053 0.00005
Na4 -0.00028 0.00026 -0.00030
Na5 -0.00002 0.00001 -0.00031
Na6 0.00033 -0.00002 0.00016
Na7 -0.00021 -0.00013 0.00014
Na8 0.00035 -0.00009 0.00009
Na9 0.00078 0.00035 -0.00057
Ca1 -0.00092 -0.00014 0.00005
Cu1 -0.00013 -0.00037 0.00014
Cu2 0.00104 -0.00125 -0.00074
Cu3 0.00025 0.00051 0.00023
Cu4 0.00171 0.00050 -0.00279
Cu5 0.00098 0.00016 -0.00028
Cu6 -0.04853 0.02052 -0.02675
Cu7 -0.00204 -0.00099 0.00127
Cu8 0.00070 0.00061 -0.00124
Cu9 -0.00061 0.00027 0.00000
Br1 0.00012 -0.00025 -0.00024
Br2 0.00074 0.00004 -0.00041
Br3 -0.00368 0.00297 -0.00283
Br4 0.00047 0.00003 0.00012
Br5 0.00077 0.00048 -0.00092
Br6 -0.00080 0.00012 -0.00038
Br7 -0.00001 0.00039 -0.00086
Br8 -0.00006 -0.00049 0.00040
Br9 0.00012 0.00028 -0.00069
Br10 -0.00012 0.00003 -0.00036
Br11 0.02618 -0.02917 0.00159
Br12 -0.00028 0.00014 -0.00010
Br13 0.00073 0.00293 0.00222
Br14 -0.00056 0.00041 0.00070
Br15 -0.00058 0.00053 0.00028
Br16 -0.00015 0.00015 0.00036
Br17 -0.00022 -0.00043 -0.00020
Br18 -0.00101 -0.00117 0.00082
Br19 0.00093 0.00024 0.00001
Br20 -0.00019 -0.00145 0.00037
Br21 0.00000 0.00056 -0.00080
Br22 0.02154 0.00663 0.02262
Br23 -0.00006 -0.00037 0.00001
Br24 0.00099 -0.00032 0.00062
Br25 -0.00106 0.00044 0.00063
Br26 -0.00016 0.00028 -0.00032
Br27 0.00031 -0.00062 -0.00101
Br28 -0.00024 0.00052 -0.00175
Br29 0.00012 -0.00026 0.00064
Br30 0.00030 0.00002 0.00024
Br31 0.00038 -0.00061 -0.00047
Br32 0.00028 0.00009 0.00050
Br33 0.00018 -0.00006 0.00011
Br34 -0.00058 -0.00028 0.00006
Br35 -0.00048 0.00091 0.00052
Br36 0.00041 -0.00083 -0.00019
Pd1 -0.00055 0.00010 0.00070
Pd2 -0.00207 -0.00205 0.00406
Hg1 -0.00106 0.00080 0.00133
Hg2 0.00106 -0.00158 0.00394
Hg3 -0.00014 0.00024 -0.00045
Hg4 0.00044 0.00160 -0.00018
Hg5 0.00295 -0.00227 -0.00052
Hg6 0.00042 -0.00049 0.00033

Cu6 moved by -0.01500 0.00000 -0.00001; energy -272350.999233
Na1 -0.00022 -0.00004 0.00007
Na2 -0.00113 -0.00093 -0.00078
Na3 0.00007 -0.00095 0.00077
Na4 -0.00070 -0.00034 -0.00031
Na5 -0.00126 0.00024 -0.00022
Na6 0.00009 -0.00028 -0.00034
Na7 -0.00075 0.00013 0.00054
Na8 0.00097 0.00103 0.00044
Na9 0.00026 0.00005 0.00009
Ca1 -0.00015 -0.00067 0.00079
Cu1 -0.00065 -0.00009 -0.00047
Cu2 -0.00181 0.00118 -0.00069
Cu3 0.00044 0.00061 0.00021
Cu4 -0.00080 0.00186 0.00391
Cu5 0.00101 0.00070 -0.00035
Cu6 0.05055 -0.01503 0.02928
Cu7 0.00261 0.00078 -0.00278
Cu8 0.00098 0.00070 -0.00127
Cu9 -0.00074 0.00026 0.00000
Br1 0.00006 -0.00032 -0.00032
Br2 0.00083 0.00025 -0.00023
Br3 0.00320 -0.00648 0.00263
Br4 0.00063 0.00008 0.00005
Br5 0.00081 0.00067 0.00093
Br6 0.00090 0.00031 0.00085
Br7 0.00044 -0.00082 0.00023
Br8 0.00099 0.00047 0.00041
Br9 0.00018 0.00014 -0.00058
Br10 -0.00096 0.00005 0.00020
Br11 -0.02627 0.02655 -0.00041
Br12 0.00116 -0.00018 0.00001
Br13 -0.00006 -0.00159 -0.00240
Br14 0.00009 -0.00069 0.00073
Br15 0.00106 0.00031 0.00039
Br16 -0.00123 -0.00107 0.00060
Br17 -0.00034 -0.00073 -0.00030
Br18 -0.00210 -0.00108 0.00060
Br19 0.00101 0.00026 -0.00016
Br20 -0.00017 -0.00126 -0.00001
Br21 -0.00167 -0.00007 0.00039
Br22 -0.02587 -0.00730 -0.02326
Br23 0.00053 0.00028 0.00013
Br24 -0.00066 0.00054 -0.00013
Br25 0.00129 0.00046 -0.00046
Br26 -0.00048 0.00035 -0.00040
Br27 0.00013 -0.00047 -0.00087
Br28 -0.00011 0.00042 -0.00097
Br29 0.00087 0.00085 -0.00028
Br30 0.00029 0.00001 -0.00012
Br31 0.00039 -0.00047 -0.00042
Br32 -0.00006 0.00015 0.00032
Br33 0.00045 0.00027 -0.00012
Br34 -0.00055 -0.00028 -0.00011
Br35 0.00020 0.00066 -0.00009
Br36 0.00040 -0.00099 0.00061
Pd1 -0.00029 -0.00016 -0.00067
Pd2 0.00205 0.00124 -0.00362
Hg1 0.00029 0.00060 0.00041
Hg2 0.00034 0.00099 -0.00288
Hg3 -0.00087 0.00031 -0.00036
Hg4 -0.00167 -0.00254 -0.00034
Hg5 -0.00438 0.00127 0.00021
Hg6 0.00036 -0.00014 0.00092

Cu6 moved by -0.00517 0.01408 0.00000; energy -272350.999048
Na1 -0.00006 0.00006 0.00045
Na2 -0.00093 -0.00167 -0.00080
Na3 -0.00006 -0.00053 0.00043
Na4 0.00142 0.00071 -0.00038
Na5 -0.00095 0.00068 -0.00038
Na6 0.00013 -0.00037 -0.00020
Na7 -0.00065 0.00026 0.00052
Na8 0.00068 0.00125 0.00028
Na9 0.00038 -0.00013 -0.00003
Ca1 -0.00017 -0.00036 0.00010
Cu1 -0.00047 -0.00021 -0.00030
Cu2 -0.00064 0.00004 -0.00045
Cu3 0.00022 0.00068 0.00047
Cu4 -0.00082 0.00223 0.00426
Cu5 0.00093 0.00077 -0.00044
Cu6 0.03267 -0.07011 -0.00565
Cu7 0.00073 -0.00026 -0.00126
Cu8 0.00081 0.00070 -0.00115
Cu9 -0.00070 0.00024 -0.00001
Br1 0.00007 -0.00032 -0.00041
Br2 0.00060 -0.00042 -0.00073
Br3 0.00530 0.04292 0.00757
Br4 0.00046 -0.00008 0.00015
Br5 0.00074 0.00061 0.00012
Br6 0.00054 0.00011 0.00096
Br7 0.00066 -0.00137 0.00002
Br8 0.00044 0.00005 0.00042
Br9 0.00021 0.00017 -0.00054
Br10 -0.00019 0.00059 -0.00031
Br11 -0.03392 0.03153 -0.00401
Br12 0.00095 0.00007 -0.00029
Br13 -0.00164 -0.00025 0.00113
Br14 0.00018 -0.00071 0.00086
Br15 0.00061 0.00049 0.00075
Br16 -0.00077 -0.00030 0.00023
Br17 -0.00016 -0.00064 -0.00043
Br18 -0.00200 -0.00175 0.00047
Br19 0.00090 0.00014 -0.00012
Br20 -0.00009 -0.00124 0.00008
Br21 -0.00100 -0.00020 0.00039
Br22 -0.00594 -0.00456 -0.00604
Br23 0.00035 0.00003 -0.00005
Br24 -0.00024 0.00048 -0.00023
Br25 0.00187 0.00050 -0.00077
Br26 -0.00035 0.00040 -0.00027
Br27 0.00016 -0.00056 -0.00099
Br28 -0.00007 0.00016 -0.00113
Br29 0.00014 0.00078 0.00033
Br30 0.00027 -0.00003 0.00007
Br31 0.00039 -0.00052 -0.00040
Br32 0.00040 -0.00053 0.00143
Br33 0.00023 -0.00026 0.00020
Br34 -0.00049 -0.00030 -0.00011
Br35 0.00000 0.00074 0.00003
Br36 0.00047 -0.00109 0.00008
Pd1 -0.00072 0.00123 0.00046
Pd2 0.00254 -0.00131 0.00735
Hg1 -0.00010 0.00059 0.00076
Hg2 -0.00003 0.00144 -0.00260
Hg3 -0.00059 0.00089 -0.00053
Hg4 -0.00078 -0.00104 -0.00002
Hg5 -0.00217 -0.00025 -0.00036
Hg6 0.00025 -0.00015 0.00097

Cu6 moved by 0.00517 -0.01408 0.00000; energy -272350.999014
Na1 -0.00034 0.00025 0.00018
Na2 0.00194 0.00146 -0.00019
Na3 -0.00061 0.00012 0.00038
Na4 -0.00240 -0.00080 -0.00022
Na5 -0.00033 -0.00044 -0.00014
Na6 0.00028 0.00007 0.00001
Na7 -0.00032 -0.00027 0.00016
Na8 0.00064 -0.00030 0.00026
Na9 0.00064 0.00053 -0.00045
Ca1 -0.00090 -0.00044 0.00073
Cu1 -0.00031 -0.00025 -0.00005
Cu2 -0.00012 -0.00012 -0.00097
Cu3 0.00048 0.00044 -0.00004
Cu4 0.00172 0.00012 -0.00312
Cu5 0.00106 0.00008 -0.00019
Cu6 -0.03482 0.07257 0.00485
Cu7 -0.00013 0.00006 -0.00027
Cu8 0.00089 0.00061 -0.00137
Cu9 -0.00064 0.00029 0.00001
Br1 0.00011 -0.00025 -0.00014
Br2 0.00098 0.00071 0.00009
Br3 -0.00493 -0.04294 -0.00661
Br4 0.00065 0.00020 0.00000
Br5 0.00084 0.00053 -0.00009
Br6 -0.00043 0.00032 -0.00049
Br7 -0.00023 0.00093 -0.00065
Br8 0.00050 -0.00006 0.00037
Br9 0.00009 0.00025 -0.00072
Br10 -0.00088 -0.00049 0.00014
Br11 0.03552 -0.03481 0.00537
Br12 -0.00006 -0.00012 0.00017
Br13 0.00226 0.00157 -0.00131
Br14 -0.00065 0.00040 0.00056
Br15 -0.00008 0.00033 -0.00003
Br16 -0.00061 -0.00062 0.00070
Br17 -0.00040 -0.00053 -0.00007
Br18 -0.00112 -0.00050 0.00095
Br19 0.00104 0.00036 -0.00002
Br20 -0.00027 -0.00148 0.00027
Br21 -0.00069 0.00068 -0.00079
Br22 0.00328 0.00409 0.00736
Br23 0.00014 -0.00010 0.00022
Br24 0.00057 -0.00025 0.00071
Br25 -0.00165 0.00040 0.00095
Br26 -0.00029 0.00022 -0.00045
Br27 0.00027 -0.00052 -0.00089
Br28 -0.00028 0.00077 -0.00159
Br29 0.00086 -0.00018 0.00001
Br30 0.00031 0.00006 0.00006
Br31 0.00038 -0.00056 -0.00049
Br32 -0.00017 0.00071 -0.00056
Br33 0.00041 0.00048 -0.00022
Br34 -0.00064 -0.00025 0.00006
Br35 -0.00029 0.00083 0.00039
Br36 0.00034 -0.00072 0.00036
Pd1 -0.00012 -0.00130 -0.00043
Pd2 -0.00252 0.00053 -0.00693
Hg1 -0.00065 0.00081 0.00095
Hg2 0.00142 -0.00201 0.00363
Hg3 -0.00044 -0.00035 -0.00029
Hg4 -0.00048 0.00003 -0.00050
Hg5 0.00062 -0.00067 0.00009
Hg6 0.00054 -0.00048 0.00028

Cu6 moved by -0.00391 -0.00589 0.01323; energy -272350.999517
Na1 -0.00018 0.00033 0.00045
Na2 0.00041 0.00016 -0.00067
Na3 0.00001 -0.00135 0.00149
Na4 -0.00101 -0.00035 -0.00044
Na5 -0.00068 0.00000 -0.00027
Na6 0.00019 -0.00028 0.00001
Na7 -0.00040 0.00001 0.00040
Na8 0.00069 0.00038 0.00007
Na9 0.00042 0.00036 -0.00017
Ca1 -0.00067 -0.00082 0.00092
Cu1 -0.00034 -0.00032 -0.00001
Cu2 -0.00289 0.00161 -0.00103
Cu3 0.00031 0.00075 0.00026
Cu4 0.00050 0.00122 -0.00052
Cu5 0.00122 0.00022 -0.00022
Cu6 -0.01760 0.01002 -0.01585
Cu7 0.00028 -0.00014 0.00037
Cu8 0.00092 0.00094 -0.00124
Cu9 -0.00080 0.00010 0.00024
Br1 0.00013 -0.00039 -0.00050
Br2 0.00069 0.00032 -0.00014
Br3 -0.00192 -0.00446 -0.00256
Br4 0.00054 0.00010 0.00027
Br5 0.00072 0.00055 -0.00012
Br6 0.00051 0.00047 0.00031
Br7 0.00025 -0.00018 -0.00018
Br8 0.00055 -0.00008 0.00079
Br9 0.00014 0.00032 -0.00082
Br10 -0.00042 -0.00017 -0.00014
Br11 0.00539 -0.00780 0.00367
Br12 0.00064 -0.00006 0.00021
Br13 0.00113 -0.00198 -0.00358
Br14 -0.00051 -0.00005 0.00075
Br15 -0.00025 0.00057 0.00018
Br16 -0.00060 -0.00051 0.00055
Br17 -0.00027 -0.00057 -0.00021
Br18 -0.00155 -0.00123 0.00078
Br19 0.00097 0.00030 -0.00017
Br20 -0.00022 -0.00155 0.00012
Br21 -0.00166 0.00049 -0.00011
Br22 0.00904 0.00282 0.01517
Br23 0.00005 -0.00029 0.00003
Br24 0.00015 -0.00012 0.00037
Br25 -0.00070 0.00034 0.00050
Br26 -0.00037 0.00038 -0.00059
Br27 0.00025 -0.00063 -0.00102
Br28 -0.00025 0.00051 -0.00153
Br29 0.00087 0.00045 0.00011
Br30 0.00030 0.00015 -0.00048
Br31 0.00051 -0.00020 -0.00079
Br32 0.00036 -0.00063 0.00193
Br33 0.00029 0.00022 -0.00001
Br34 -0.00052 -0.00037 -0.00016
Br35 0.00059 0.00056 -0.00036
Br36 0.00060 -0.00134 0.00031
Pd1 -0.00020 -0.00032 -0.00058
Pd2 0.00260 0.00199 0.00408
Hg1 -0.00051 0.00047 0.00159
Hg2 0.00108 -0.00037 -0.00019
Hg3 -0.00041 0.00011 -0.00048
Hg4 0.00006 0.00080 -0.00085
Hg5 0.00137 -0.00161 -0.00111
Hg6 0.00018 0.00018 0.00117

Cu6 moved by 0.00391 0.00589 -0.01323; energy -272350.999531
Na1 -0.00022 -0.00002 0.00018
Na2 0.00060 -0.00037 -0.00031
Na3 -0.00068 0.00093 -0.00067
Na4 0.00002 0.00026 -0.00016
Na5 -0.00060 0.00023 -0.00026
Na6 0.00023 -0.00002 -0.00020
Na7 -0.00057 -0.00001 0.00028
Na8 0.00063 0.00056 0.00046
Na9 0.00061 0.00005 -0.00032
Ca1 -0.00039 0.00002 -0.00009
Cu1 -0.00044 -0.00014 -0.00033
Cu2 0.00209 -0.00166 -0.00040
Cu3 0.00039 0.00037 0.00018
Cu4 0.00041 0.00113 0.00165
Cu5 0.00076 0.00063 -0.00041
Cu6 0.01993 -0.00724 0.01673
Cu7 0.00028 -0.00008 -0.00187
Cu8 0.00077 0.00036 -0.00128
Cu9 -0.00055 0.00043 -0.00024
Br1 0.00005 -0.00019 -0.00005
Br2 0.00088 -0.00002 -0.00050
Br3 0.00163 0.00103 0.00256
Br4 0.00057 0.00001 -0.00011
Br5 0.00087 0.00060 0.00012
Br6 -0.00041 -0.00004 0.00016
Br7 0.00017 -0.00025 -0.00044
Br8 0.00039 0.00006 0.00001
Br9 0.00016 0.00010 -0.00045
Br10 -0.00059 0.00028 -0.00002
Br11 -0.00707 0.00744 -0.00280
Br12 0.00024 0.00002 -0.00030
Br13 -0.00054 0.00325 0.00339
Br14 0.00004 -0.00024 0.00068
Br15 0.00075 0.00026 0.00051
Br16 -0.00078 -0.00038 0.00038
Br17 -0.00028 -0.00060 -0.00029
Br18 -0.00156 -0.00101 0.00064
Br19 0.00097 0.00020 0.00003
Br20 -0.00014 -0.00116 0.00024
Br21 -0.00001 0.00001 -0.00030
Br22 -0.01237 -0.00335 -0.01426
Br23 0.00042 0.00021 0.00012
Br24 0.00020 0.00033 0.00012
Br25 0.00091 0.00055 -0.00033
Br26 -0.00028 0.00025 -0.00012
Br27 0.00018 -0.00045 -0.00085
Br28 -0.00011 0.00042 -0.00119
Br29 0.00012 0.00014 0.00024
Br30 0.00029 -0.00013 0.00060
Br31 0.00027 -0.00088 -0.00010
Br32 -0.00014 0.00082 -0.00109
Br33 0.00035 -0.00001 -0.00001
Br34 -0.00061 -0.00019 0.00010
Br35 -0.00087 0.00101 0.00078
Br36 0.00021 -0.00048 0.00012
Pd1 -0.00063 0.00024 0.00060
Pd2 -0.00247 -0.00252 -0.00343
Hg1 -0.00026 0.00093 0.00014
Hg2 0.00032 -0.00022 0.00126
Hg3 -0.00061 0.00044 -0.00033
Hg4 -0.00129 -0.00177 0.00032
Hg5 -0.00282 0.00065 0.00081
Hg6 0.00060 -0.00081 0.00008

Cu7 moved by 0.01500 0.00000 0.00001; energy -272350.999256
Na1 -0.00071 0.00147 0.00110
Na2 0.00069 0.00003 -0.00015
Na3 -0.00045 -0.00025 0.00030
Na4 -0.00059 0.00003 -0.00003
Na5 -0.00039 0.00000 0.00005
Na6 0.00025 -0.00027 -0.00020
Na7 0.00009 -0.00002 0.00022
Na8 0.00065 0.00040 0.00037
Na9 0.00229 0.00119 -0.00054
Ca1 0.00058 0.00024 -0.00005
Cu1 0.00145 -0.00247 0.00001
Cu2 -0.00027 -0.00014 -0.00088
Cu3 0.00079 0.00080 0.00006
Cu4 0.00152 -0.00101 0.00312
Cu5 -0.00073 0.00025 -0.00086
Cu6 -0.00130 0.00101 -0.00046
Cu7 -0.04899 -0.00741 0.00057
Cu8 -0.00037 -0.00276 -0.00105
Cu9 -0.00077 0.00020 -0.00021
Br1 0.00052 0.00010 0.00041
Br2 0.00052 0.00002 -0.00074
Br3 0.00004 -0.00119 0.00002
Br4 0.00061 0.00005 -0.00023
Br5 0.01830 0.00970 0.01871
Br6 -0.00010 0.00022 0.00012
Br7 0.00022 -0.00029 -0.00031
Br8 0.00014 -0.00040 0.00035
Br9 0.00038 0.00082 -0.00043
Br10 -0.00043 -0.00001 -0.00013
Br11 -0.00039 -0.00029 -0.00056
Br12 0.00013 0.00007 0.00011
Br13 0.00044 0.00073 0.00024
Br14 0.00012 0.00051 0.00080
Br15 -0.00035 0.00050 0.00033
Br16 0.00019 0.00746 0.00160
Br17 -0.00025 -0.00058 -0.00019
Br18 -0.00082 -0.00085 0.00044
Br19 0.00096 0.00030 0.00017
Br20 -0.00053 0.00005 0.00022
Br21 -0.00076 0.00035 -0.00038
Br22 0.00572 0.00366 -0.00809
Br23 -0.00013 -0.00044 0.00014
Br24 0.01829 -0.01151 0.00231
Br25 -0.00090 0.00052 -0.00050
Br26 0.00269 0.00117 0.00008
Br27 0.00098 -0.00133 -0.00142
Br28 -0.00065 0.00058 -0.00179
Br29 -0.00005 -0.00011 -0.00010
Br30 0.00017 -0.00004 0.00037
Br31 0.00105 -0.00059 -0.00072
Br32 0.00016 0.00013 0.00048
Br33 0.00004 -0.00015 -0.00013
Br34 -0.00120 -0.00025 0.00045
Br35 -0.00016 0.00086 0.00042
Br36 -0.00018 -0.00086 -0.00018
Pd1 -0.00013 -0.00017 0.00025
Pd2 -0.00023 -0.00060 0.00017
Hg1 -0.00062 0.00307 -0.01159
Hg2 0.00082 -0.00065 0.00125
Hg3 -0.00052 0.00015 -0.00044
Hg4 0.00001 0.00114 -0.00024
Hg5 0.00152 -0.00190 -0.00080
Hg6 0.00065 -0.00123 -0.00185

Cu7 moved by -0.01500 0.00000 -0.00001; energy -272350.999249
Na1 0.00031 -0.00115 -0.00047
Na2 0.00033 -0.00023 -0.00084
Na3 -0.00022 -0.00015 0.00050
Na4 -0.00038 -0.00012 -0.00057
Na5 -0.00088 0.00024 -0.00058
Na6 0.00016 -0.00003 0.00001
Na7 -0.00105 0.00002 0.00046
Na8 0.00067 0.00054 0.00017
Na9 -0.00126 -0.00080 0.00007
Ca1 -0.00166 -0.00103 0.00090
Cu1 -0.00219 0.00199 -0.00034
Cu2 -0.00049 0.00005 -0.00055
Cu3 -0.00009 0.00032 0.00037
Cu4 -0.00060 0.00336 -0.00201
Cu5 0.00272 0.00059 0.00023
Cu6 0.00335 0.00181 0.00128
Cu7 0.04908 0.00910 -0.00092
Cu8 0.00204 0.00406 -0.00147
Cu9 -0.00058 0.00034 0.00021
Br1 -0.00034 -0.00068 -0.00097
Br2 0.00106 0.00026 0.00010
Br3 -0.00040 -0.00201 -0.00009
Br4 0.00050 0.00006 0.00039
Br5 -0.01718 -0.00882 -0.01998
Br6 0.00019 0.00021 0.00035
Br7 0.00021 -0.00013 -0.00033
Br8 0.00079 0.00037 0.00047
Br9 -0.00008 -0.00038 -0.00085
Br10 -0.00062 0.00010 -0.00004
Br11 -0.00118 -0.00030 0.00161
Br12 0.00074 -0.00011 -0.00020
Br13 0.00022 0.00060 -0.00045
Br14 -0.00060 -0.00079 0.00062
Br15 0.00081 0.00033 0.00035
Br16 -0.00176 -0.00852 -0.00077
Br17 -0.00031 -0.00058 -0.00031
Br18 -0.00228 -0.00139 0.00099
Br19 0.00098 0.00020 -0.00031
Br20 0.00016 -0.00276 0.00015
Br21 -0.00091 0.00015 -0.00002
Br22 -0.00892 -0.00419 0.00976
Br23 0.00061 0.00036 0.00001
Br24 -0.01653 0.01043 -0.00173
Br25 0.00111 0.00037 0.00068
Br26 -0.00335 -0.00054 -0.00081
Br27 -0.00055 0.00025 -0.00046
Br28 0.00029 0.00036 -0.00093
Br29 0.00104 0.00070 0.00045
Br30 0.00042 0.00007 -0.00025
Br31 -0.00027 -0.00051 -0.00013
Br32 0.00007 0.00008 0.00035
Br33 0.00060 0.00036 0.00012
Br34 0.00007 -0.00030 -0.00051
Br35 -0.00013 0.00072 0.00001
Br36 0.00098 -0.00096 0.00060
Pd1 -0.00071 0.00010 -0.00022
Pd2 0.00018 -0.00020 0.00023
Hg1 -0.00016 -0.00166 0.01287
Hg2 0.00057 0.00006 -0.00018
Hg3 -0.00050 0.00039 -0.00036
Hg4 -0.00124 -0.00208 -0.00028
Hg5 -0.00297 0.00092 0.00052
Hg6 0.00014 0.00060 0.00310

Cu7 moved by -0.00517 0.01408 0.00000; energy -272350.999231
Na1 0.00002 -0.00016 0.00032
Na2 0.00040 -0.00041 -0.00061
Na3 -0.00028 -0.00038 0.00024
Na4 -0.00030 -0.00009 0.00006
Na5 -0.00079 0.00044 -0.00024
Na6 0.00010 0.00013 -0.00016
Na7 -0.00071 0.00061 0.00032
Na8 0.00066 0.00076 0.00028
Na9 -0.00117 -0.00105 -0.00023
Ca1 0.00453 0.00038 -0.00075
Cu1 -0.00044 -0.00038 -0.00062
Cu2 -0.00031 -0.00006 -0.00073
Cu3 0.00009 0.00039 0.00041
Cu4 -0.00062 0.00385 -0.00166
Cu5 -0.00215 0.00330 -0.00063
Cu6 0.00100 0.00108 0.00023
Cu7 0.00793 -0.05234 -0.00888
Cu8 0.00106 0.00444 -0.00145
Cu9 -0.00066 0.00032 -0.00048
Br1 0.00016 -0.00106 -0.00101
Br2 0.00089 0.00016 -0.00036
Br3 -0.00026 -0.00112 -0.00026
Br4 0.00060 -0.00009 -0.00011
Br5 0.00310 -0.00243 0.00284
Br6 0.00014 0.00023 0.00038
Br7 0.00025 -0.00020 -0.00046
Br8 0.00054 0.00000 0.00036
Br9 0.00070 -0.00022 0.00017
Br10 -0.00054 0.00005 -0.00013
Br11 -0.00075 -0.00034 0.00153
Br12 0.00037 0.00011 -0.00026
Br13 0.00035 0.00068 -0.00004
Br14 0.00065 -0.00047 0.00051
Br15 0.00001 0.00066 0.00055
Br16 0.00704 0.03622 0.01471
Br17 -0.00032 -0.00055 -0.00034
Br18 -0.00203 -0.00202 0.00112
Br19 0.00050 0.00004 -0.00002
Br20 0.00078 -0.00375 0.00005
Br21 -0.00086 0.00016 -0.00007
Br22 -0.00140 0.00193 -0.00174
Br23 0.00008 -0.00019 0.00014
Br24 -0.01934 0.01165 -0.00334
Br25 0.00091 0.00015 0.00063
Br26 -0.00017 0.00112 -0.00019
Br27 -0.00015 0.00057 -0.00067
Br28 -0.00007 0.00055 -0.00115
Br29 -0.00001 0.00115 -0.00007
Br30 0.00010 -0.00061 0.00087
Br31 -0.00001 0.00040 -0.00147
Br32 0.00001 0.00019 0.00038
Br33 -0.00030 -0.00099 -0.00055
Br34 -0.00015 -0.00054 -0.00055
Br35 -0.00011 0.00062 0.00014
Br36 0.00071 -0.00096 0.00026
Pd1 -0.00052 0.00000 0.00001
Pd2 0.00007 -0.00073 0.00038
Hg1 0.00138 -0.00112 0.00011
Hg2 0.00057 -0.00001 0.00003
Hg3 -0.00060 0.00103 -0.00031
Hg4 -0.00045 -0.00047 -0.00041
Hg5 -0.00015 -0.00160 0.00022
Hg6 -0.00011 0.00099 0.00272

Cu7 moved by 0.00517 -0.01408 0.00000; energy -272350.999239
Na1 -0.00042 0.00046 0.00030
Na2 0.00062 0.00021 -0.00038
Na3 -0.00039 -0.00002 0.00056
Na4 -0.00068 0.00000 -0.00066
Na5 -0.00048 -0.00021 -0.00028
Na6 0.00032 -0.00043 -0.00003
Na7 -0.00026 -0.00063 0.00036
Na8 0.00066 0.00018 0.00025
Na9 0.00221 0.00145 -0.00025
Ca1 -0.00562 -0.00117 0.00160
Cu1 -0.00033 -0.00007 0.00030
Cu2 -0.00045 -0.00002 -0.00069
Cu3 0.00061 0.00073 0.00003
Cu4 0.00152 -0.00149 0.00275
Cu5 0.00417 -0.00244 0.00001
Cu6 0.00105 0.00173 0.00060
Cu7 -0.01035 0.05050 0.00590
Cu8 0.00064 -0.00314 -0.00107
Cu9 -0.00069 0.00021 0.00049
Br1 0.00001 0.00048 0.00045
Br2 0.00069 0.00013 -0.00027
Br3 -0.00010 -0.00208 0.00018
Br4 0.00050 0.00020 0.00027
Br5 -0.00120 0.00375 -0.00248
Br6 -0.00005 0.00020 0.00008
Br7 0.00018 -0.00022 -0.00017
Br8 0.00039 -0.00003 0.00045
Br9 -0.00041 0.00065 -0.00145
Br10 -0.00051 0.00004 -0.00003
Br11 -0.00082 -0.00025 -0.00047
Br12 0.00051 -0.00016 0.00017
Br13 0.00030 0.00066 -0.00017
Br14 -0.00113 0.00018 0.00091
Br15 0.00047 0.00016 0.00013
Br16 -0.00761 -0.03438 -0.01290
Br17 -0.00024 -0.00061 -0.00015
Br18 -0.00108 -0.00021 0.00031
Br19 0.00144 0.00046 -0.00012
Br20 -0.00114 0.00103 0.00031
Br21 -0.00081 0.00034 -0.00033
Br22 -0.00155 -0.00223 0.00277
Br23 0.00039 0.00010 0.00001
Br24 0.02163 -0.01274 0.00406
Br25 -0.00070 0.00075 -0.00045
Br26 -0.00052 -0.00052 -0.00054
Br27 0.00057 -0.00164 -0.00119
Br28 -0.00028 0.00038 -0.00157
Br29 0.00100 -0.00056 0.00042
Br30 0.00049 0.00063 -0.00075
Br31 0.00077 -0.00148 0.00060
Br32 0.00022 0.00002 0.00045
Br33 0.00094 0.00120 0.00054
Br34 -0.00098 -0.00001 0.00050
Br35 -0.00018 0.00096 0.00029
Br36 0.00010 -0.00086 0.00017
Pd1 -0.00032 -0.00006 0.00002
Pd2 -0.00013 -0.00007 0.00002
Hg1 -0.00217 0.00248 0.00169
Hg2 0.00083 -0.00057 0.00104
Hg3 -0.00042 -0.00049 -0.00051
Hg4 -0.00078 -0.00049 -0.00010
Hg5 -0.00131 0.00062 -0.00050
Hg6 0.00090 -0.00163 -0.00145

Cu7 moved by -0.00391 -0.00589 0.01323; energy -272350.999166
Na1 -0.00056 0.00092 0.00115
Na2 0.00049 -0.00009 -0.00054
Na3 -0.00044 -0.00015 0.00043
Na4 -0.00052 0.00008 -0.00043
Na5 -0.00088 -0.00009 -0.00029
Na6 0.00031 -0.00023 0.00019
Na7 -0.00074 -0.00021 0.00037
Na8 0.00074 0.00036 0.00035
Na9 0.00056 0.00015 -0.00004
Ca1 -0.00285 -0.00071 0.00129
Cu1 0.00097 -0.00121 -0.00031
Cu2 -0.00053 0.00008 -0.00041
Cu3 0.00054 0.00064 0.00023
Cu4 0.00033 0.00119 -0.00005
Cu5 0.00253 -0.00033 -0.00020
Cu6 0.00377 0.00190 0.00257
Cu7 0.01720 0.01820 -0.05457
Cu8 0.00128 0.00039 -0.00153
Cu9 -0.00086 0.00004 0.00026
Br1 0.00003 -0.00039 -0.00020
Br2 0.00075 0.00011 -0.00056
Br3 -0.00052 -0.00215 -0.00058
Br4 0.00051 0.00012 0.00028
Br5 0.01902 0.00923 0.00853
Br6 0.00005 0.00029 0.00008
Br7 0.00017 -0.00013 -0.00036
Br8 0.00097 0.00065 0.00027
Br9 -0.00016 0.00073 -0.00091
Br10 -0.00063 -0.00004 -0.00016
Br11 -0.00147 0.00006 0.00047
Br12 0.00087 -0.00025 0.00020
Br13 0.00026 0.00059 -0.00041
Br14 -0.00067 -0.00061 0.00075
Br15 0.00124 0.00027 0.00056
Br16 -0.00227 -0.00521 -0.00398
Br17 -0.00034 -0.00060 -0.00030
Br18 -0.00184 -0.00064 0.00077
Br19 0.00107 0.00024 -0.00021
Br20 -0.00025 -0.00137 0.00033
Br21 -0.00103 0.00027 -0.00027
Br22 -0.01341 -0.00949 0.02189
Br23 0.00075 0.00058 0.00049
Br24 0.00258 -0.00226 -0.00120
Br25 0.00025 0.00056 0.00022
Br26 -0.00476 -0.00160 -0.00044
Br27 0.00045 -0.00103 -0.00056
Br28 -0.00076 0.00063 -0.00158
Br29 0.00077 0.00007 0.00034
Br30 0.00051 0.00016 -0.00020
Br31 -0.00008 0.00008 0.00028
Br32 0.00007 0.00014 0.00032
Br33 0.00079 0.00071 0.00022
Br34 -0.00040 -0.00008 0.00013
Br35 -0.00004 0.00083 -0.00003
Br36 0.00011 -0.00118 -0.00009
Pd1 -0.00035 0.00005 0.00014
Pd2 0.00012 -0.00023 0.00040
Hg1 -0.01671 -0.00800 0.02668
Hg2 0.00089 -0.00059 0.00094
Hg3 -0.00058 -0.00006 -0.00043
Hg4 -0.00210 -0.00303 -0.00080
Hg5 -0.00528 0.00219 -0.00023
Hg6 0.00013 -0.00052 0.00080

Cu7 moved by 0.00391 0.00589 -0.01323; energy -272350.999183
Na1 0.00016 -0.00061 -0.00053
Na2 0.00054 -0.00011 -0.00045
Na3 -0.00023 -0.00025 0.00037
Na4 -0.00045 -0.00017 -0.00017
Na5 -0.00039 0.00033 -0.00023
Na6 0.00010 -0.00007 -0.00038
Na7 -0.00022 0.00021 0.00032
Na8 0.00058 0.00057 0.00019
Na9 0.00047 0.00024 -0.00043
Ca1 0.00177 -0.00007 -0.00043
Cu1 -0.00173 0.00073 -0.00002
Cu2 -0.00023 -0.00017 -0.00102
Cu3 0.00015 0.00048 0.00020
Cu4 0.00057 0.00119 0.00114
Cu5 -0.00053 0.00118 -0.00042
Cu6 -0.00171 0.00092 -0.00174
Cu7 -0.01626 -0.01811 0.05429
Cu8 0.00041 0.00093 -0.00099
Cu9 -0.00048 0.00050 -0.00027
Br1 0.00015 -0.00018 -0.00035
Br2 0.00083 0.00017 -0.00008
Br3 0.00016 -0.00105 0.00050
Br4 0.00060 -0.00001 -0.00012
Br5 -0.01760 -0.00820 -0.00884
Br6 0.00004 0.00014 0.00039
Br7 0.00025 -0.00030 -0.00027
Br8 -0.00004 -0.00068 0.00055
Br9 0.00046 -0.00031 -0.00036
Br10 -0.00042 0.00013 -0.00001
Br11 -0.00011 -0.00065 0.00058
Br12 -0.00001 0.00021 -0.00026
Br13 0.00040 0.00075 0.00021
Br14 0.00021 0.00033 0.00067
Br15 -0.00076 0.00056 0.00008
Br16 0.00095 0.00412 0.00484
Br17 -0.00022 -0.00055 -0.00020
Br18 -0.00127 -0.00159 0.00066
Br19 0.00087 0.00026 0.00006
Br20 -0.00011 -0.00135 0.00003
Br21 -0.00064 0.00023 -0.00013
Br22 0.00913 0.00848 -0.01885
Br23 -0.00028 -0.00065 -0.00036
Br24 -0.00232 0.00263 0.00155
Br25 -0.00004 0.00033 -0.00004
Br26 0.00411 0.00221 -0.00029
Br27 -0.00001 -0.00004 -0.00134
Br28 0.00040 0.00030 -0.00114
Br29 0.00023 0.00052 0.00001
Br30 0.00008 -0.00014 0.00032
Br31 0.00086 -0.00112 -0.00122
Br32 0.00017 0.00007 0.00051
Br33 -0.00015 -0.00050 -0.00024
Br34 -0.00072 -0.00047 -0.00018
Br35 -0.00024 0.00075 0.00046
Br36 0.00070 -0.00063 0.00053
Pd1 -0.00049 -0.00011 -0.00012
Pd2 -0.00018 -0.00057 0.00000
Hg1 0.01706 0.00983 -0.02746
Hg2 0.00051 0.00001 0.00013
Hg3 -0.00045 0.00060 -0.00038
Hg4 0.00088 0.00210 0.00030
Hg5 0.00386 -0.00320 -0.00003
Hg6 0.00066 -0.00012 0.00046

Cu8 moved by 0.01500 0.00000 0.00001; energy -272350.999195
Na1 0.00024 -0.00079 0.00097
Na2 0.00038 0.00013 -0.00018
Na3 -0.00020 -0.00024 0.00017
Na4 -0.00026 -0.00017 -0.00006
Na5 -0.00029 0.00017 0.00012
Na6 -0.00027 0.00096 0.00054
Na7 0.00160 0.00086 -0.00030
Na8 -0.00043 0.00133 -0.00069
Na9 0.00081 0.00050 -0.00043
Ca1 0.00056 -0.00045 0.00030
Cu1 -0.00035 -0.00047 -0.00018
Cu2 -0.00040 -0.00004 -0.00059
Cu3 0.00048 0.00046 0.00025
Cu4 0.00513 0.00698 0.00795
Cu5 -0.00011 -0.00229 -0.00093
Cu6 0.00089 0.00132 0.00042
Cu7 -0.00092 -0.00032 -0.00072
Cu8 -0.05779 -0.00071 -0.00748
Cu9 -0.00079 0.00026 -0.00021
Br1 0.01546 0.00634 0.01825
Br2 0.00067 0.00013 -0.00033
Br3 -0.00017 -0.00148 -0.00006
Br4 0.00009 -0.00061 0.00012
Br5 0.00097 0.00098 0.00007
Br6 0.00000 0.00007 0.00013
Br7 0.00033 -0.00009 -0.00067
Br8 -0.00008 0.00010 0.00050
Br9 0.00044 0.00036 -0.00028
Br10 -0.00076 -0.00008 -0.00060
Br11 -0.00075 0.00013 0.00125
Br12 0.00046 0.00001 -0.00035
Br13 0.00038 0.00064 -0.00011
Br14 0.00052 -0.00016 0.00063
Br15 0.00017 0.00039 0.00045
Br16 -0.00063 -0.00017 0.00063
Br17 -0.00008 -0.00060 -0.00017
Br18 0.00880 0.00099 -0.01228
Br19 0.00031 -0.00029 0.00000
Br20 0.02463 -0.02431 0.00639
Br21 -0.00052 0.00037 -0.00001
Br22 -0.00139 0.00020 0.00049
Br23 -0.00069 0.00000 0.00008
Br24 -0.00039 0.00790 -0.00032
Br25 -0.00101 -0.00051 -0.00031
Br26 -0.00065 0.00013 -0.00023
Br27 0.00095 -0.00057 -0.00080
Br28 -0.00012 0.00052 -0.00128
Br29 0.00025 0.00003 0.00002
Br30 -0.00007 0.00030 0.00053
Br31 0.00042 -0.00054 -0.00032
Br32 -0.00015 0.00000 0.00016
Br33 -0.00074 0.00026 -0.00032
Br34 0.00101 0.00037 0.00003
Br35 0.00040 0.00063 -0.00051
Br36 0.00022 -0.00058 -0.00010
Pd1 -0.00039 -0.00043 0.00030
Pd2 0.00019 -0.00049 0.00034
Hg1 -0.00055 0.00059 0.00018
Hg2 0.00034 -0.00004 0.00070
Hg3 0.00066 0.00320 -0.00044
Hg4 0.00193 -0.00135 -0.00050
Hg5 -0.00053 -0.00064 -0.00005
Hg6 0.00177 0.00085 -0.01020

Cu8 moved by -0.01500 0.00000 -0.00001; energy -272350.999177
Na1 -0.00064 0.00109 -0.00034
Na2 0.00063 -0.00033 -0.00081
Na3 -0.00047 -0.00016 0.00064
Na4 -0.00072 0.00008 -0.00055
Na5 -0.00098 0.00007 -0.00065
Na6 0.00067 -0.00126 -0.00073
Na7 -0.00257 -0.00088 0.00099
Na8 0.00173 -0.00039 0.00122
Na9 0.00022 -0.00009 -0.00005
Ca1 -0.00162 -0.00034 0.00055
Cu1 -0.00043 0.00001 -0.00016
Cu2 -0.00036 -0.00004 -0.00084
Cu3 0.00022 0.00065 0.00019
Cu4 -0.00399 -0.00443 -0.00650
Cu5 0.00209 0.00316 0.00030
Cu6 0.00117 0.00150 0.00041
Cu7 0.00149 0.00011 -0.00080
Cu8 0.05801 0.00381 0.00473
Cu9 -0.00056 0.00027 0.00021
Br1 -0.01535 -0.00703 -0.01976
Br2 0.00090 0.00015 -0.00031
Br3 -0.00019 -0.00173 -0.00002
Br4 0.00101 0.00071 0.00006
Br5 0.00061 0.00017 -0.00005
Br6 0.00009 0.00036 0.00034
Br7 0.00009 -0.00034 0.00004
Br8 0.00100 -0.00011 0.00031
Br9 -0.00014 0.00005 -0.00100
Br10 -0.00029 0.00017 0.00043
Br11 -0.00083 -0.00072 -0.00018
Br12 0.00042 -0.00005 0.00026
Br13 0.00028 0.00069 -0.00010
Br14 -0.00099 -0.00015 0.00080
Br15 0.00032 0.00044 0.00022
Br16 -0.00075 -0.00077 0.00031
Br17 -0.00047 -0.00056 -0.00033
Br18 -0.01240 -0.00351 0.01461
Br19 0.00163 0.00079 -0.00016
Br20 -0.02317 0.02008 -0.00555
Br21 -0.00115 0.00013 -0.00039
Br22 -0.00155 -0.00055 0.00061
Br23 0.00116 -0.00008 0.00006
Br24 0.00062 -0.00782 0.00073
Br25 0.00123 0.00140 0.00050
Br26 0.00000 0.00049 -0.00049
Br27 -0.00051 -0.00052 -0.00106
Br28 -0.00024 0.00041 -0.00144
Br29 0.00074 0.00056 0.00033
Br30 0.00066 -0.00027 -0.00041
Br31 0.00036 -0.00055 -0.00057
Br32 0.00038 0.00021 0.00066
Br33 0.00137 -0.00005 0.00031
Br34 -0.00215 -0.00092 -0.00010
Br35 -0.00068 0.00093 0.00094
Br36 0.00059 -0.00123 0.00054
Pd1 -0.00044 0.00036 -0.00027
Pd2 -0.00024 -0.00031 0.00006
Hg1 -0.00022 0.00083 0.00155
Hg2 0.00106 -0.00054 0.00037
Hg3 -0.00166 -0.00260 -0.00038
Hg4 -0.00313 0.00034 0.00000
Hg5 -0.00095 -0.00032 -0.00024
Hg6 -0.00092 -0.00141 0.01094

Cu8 moved by -0.00517 0.01408 0.00000; energy -272350.999331
Na1 -0.00026 -0.00024 0.00032
Na2 0.00067 -0.00023 -0.00042
Na3 -0.00043 0.00004 0.00038
Na4 -0.00057 0.00022 -0.00036
Na5 -0.00070 -0.00001 -0.00053
Na6 0.00029 -0.00029 0.00002
Na7 -0.00233 -0.00112 0.00110
Na8 0.00096 0.00049 0.00004
Na9 0.00264 0.00042 -0.00015
Ca1 -0.00076 0.00095 0.00058
Cu1 -0.00044 0.00030 -0.00016
Cu2 -0.00038 -0.00002 -0.00074
Cu3 0.00039 0.00059 0.00013
Cu4 0.00169 -0.00548 0.00034
Cu5 0.00136 0.00377 0.00019
Cu6 0.00104 0.00147 0.00073
Cu7 -0.00249 0.00259 -0.00084
Cu8 0.01730 -0.03516 0.00735
Cu9 -0.00068 0.00028 0.00032
Br1 0.00084 -0.00199 -0.00127
Br2 0.00077 0.00013 -0.00025
Br3 -0.00019 -0.00163 -0.00008
Br4 0.00065 0.00019 0.00011
Br5 0.00116 0.00007 0.00024
Br6 -0.00007 0.00023 0.00024
Br7 0.00023 -0.00039 0.00016
Br8 0.00026 0.00017 0.00055
Br9 0.00004 -0.00034 -0.00095
Br10 -0.00051 0.00001 -0.00017
Br11 -0.00081 0.00008 -0.00008
Br12 0.00044 -0.00014 0.00003
Br13 0.00033 0.00066 -0.00016
Br14 -0.00062 -0.00104 0.00084
Br15 0.00020 0.00028 0.00023
Br16 -0.00027 -0.00220 0.00015
Br17 -0.00033 -0.00057 -0.00026
Br18 -0.00139 0.00094 -0.00074
Br19 0.00081 0.00018 -0.00020
Br20 -0.02249 0.01516 -0.00757
Br21 -0.00082 0.00034 -0.00014
Br22 -0.00070 -0.00043 0.00017
Br23 0.00036 0.00018 -0.00004
Br24 0.00400 0.02462 0.00442
Br25 0.00020 0.00165 0.00018
Br26 -0.00021 -0.00056 0.00022
Br27 -0.00003 0.00010 -0.00101
Br28 -0.00016 0.00033 -0.00124
Br29 0.00023 -0.00040 -0.00020
Br30 0.00065 -0.00049 -0.00041
Br31 0.00046 -0.00074 -0.00036
Br32 0.00016 0.00013 0.00037
Br33 0.00121 -0.00033 0.00028
Br34 -0.00139 -0.00008 -0.00007
Br35 -0.00033 0.00146 0.00074
Br36 0.00033 -0.00092 0.00033
Pd1 -0.00043 0.00026 -0.00015
Pd2 -0.00002 -0.00041 0.00024
Hg1 -0.00092 0.00154 -0.00044
Hg2 0.00087 -0.00051 0.00051
Hg3 -0.00032 0.00011 -0.00066
Hg4 -0.00026 -0.00119 -0.00004
Hg5 -0.00103 0.00039 -0.00002
Hg6 0.00182 -0.00339 -0.00184

Cu8 moved by 0.00517 -0.01408 0.00000; energy -272350.999321
Na1 -0.00014 0.00055 0.00030
Na2 0.00035 0.00003 -0.00058
Na3 -0.00025 -0.00045 0.00043
Na4 -0.00040 -0.00031 -0.00024
Na5 -0.00057 0.00025 0.00000
Na6 0.00013 -0.00001 -0.00022
Na7 0.00136 0.00110 -0.00041
Na8 0.00035 0.00045 0.00050
Na9 -0.00160 -0.00001 -0.00033
Ca1 -0.00031 -0.00175 0.00025
Cu1 -0.00034 -0.00077 -0.00018
Cu2 -0.00038 -0.00006 -0.00069
Cu3 0.00031 0.00053 0.00030
Cu4 -0.00081 0.00784 0.00072
Cu5 0.00063 -0.00289 -0.00082
Cu6 0.00102 0.00135 0.00011
Cu7 0.00308 -0.00279 -0.00068
Cu8 -0.01833 0.03542 -0.01081
Cu9 -0.00066 0.00025 -0.00032
Br1 -0.00041 0.00149 0.00103
Br2 0.00081 0.00016 -0.00039
Br3 -0.00017 -0.00158 0.00000
Br4 0.00046 -0.00009 0.00006
Br5 0.00042 0.00107 -0.00022
Br6 0.00017 0.00020 0.00022
Br7 0.00019 -0.00003 -0.00080
Br8 0.00067 -0.00018 0.00025
Br9 0.00026 0.00074 -0.00033
Br10 -0.00054 0.00009 0.00001
Br11 -0.00077 -0.00067 0.00116
Br12 0.00044 0.00009 -0.00012
Br13 0.00033 0.00068 -0.00006
Br14 0.00014 0.00074 0.00058
Br15 0.00030 0.00055 0.00044
Br16 -0.00111 0.00127 0.00080
Br17 -0.00022 -0.00059 -0.00024
Br18 -0.00166 -0.00315 0.00200
Br19 0.00113 0.00032 0.00005
Br20 0.02405 -0.01887 0.00853
Br21 -0.00085 0.00016 -0.00027
Br22 -0.00224 0.00009 0.00094
Br23 0.00011 -0.00025 0.00018
Br24 -0.00305 -0.02242 -0.00378
Br25 0.00000 -0.00075 0.00000
Br26 -0.00042 0.00119 -0.00093
Br27 0.00046 -0.00119 -0.00085
Br28 -0.00019 0.00060 -0.00148
Br29 0.00077 0.00099 0.00055
Br30 -0.00007 0.00052 0.00053
Br31 0.00032 -0.00035 -0.00053
Br32 0.00008 0.00008 0.00047
Br33 -0.00058 0.00055 -0.00029
Br34 0.00022 -0.00049 0.00002
Br35 0.00004 0.00011 -0.00030
Br36 0.00048 -0.00089 0.00010
Pd1 -0.00040 -0.00032 0.00017
Pd2 -0.00003 -0.00038 0.00016
Hg1 0.00016 -0.00014 0.00217
Hg2 0.00053 -0.00008 0.00056
Hg3 -0.00070 0.00045 -0.00015
Hg4 -0.00097 0.00020 -0.00047
Hg5 -0.00046 -0.00135 -0.00026
Hg6 -0.00109 0.00272 0.00313

Cu8 moved by -0.00391 -0.00589 0.01323; energy -272350.999164
Na1 0.00022 -0.00062 0.00127
Na2 0.00043 0.00002 -0.00045
Na3 -0.00031 -0.00021 0.00050
Na4 -0.00071 -0.00029 -0.00024
Na5 -0.00087 0.00006 -0.00017
Na6 -0.00020 0.00077 0.00078
Na7 -0.00053 -0.00001 0.00029
Na8 0.00144 -0.00043 0.00172
Na9 -0.00062 0.00014 -0.00013
Ca1 -0.00113 -0.00111 0.00026
Cu1 -0.00003 -0.00024 -0.00022
Cu2 -0.00050 -0.00011 -0.00050
Cu3 0.00053 0.00064 -0.00011
Cu4 0.00152 0.00414 0.00121
Cu5 0.00139 0.00013 -0.00053
Cu6 0.00110 0.00153 0.00036
Cu7 0.00212 -0.00124 -0.00100
Cu8 0.01188 0.02293 -0.05345
Cu9 -0.00085 0.00028 -0.00013
Br1 0.02162 0.00922 0.01125
Br2 0.00081 0.00021 -0.00043
Br3 -0.00019 -0.00157 -0.00010
Br4 0.00105 0.00084 -0.00019
Br5 0.00044 0.00092 -0.00001
Br6 0.00012 0.00013 0.00011
Br7 0.00004 -0.00012 -0.00057
Br8 0.00118 -0.00029 0.00015
Br9 0.00015 -0.00003 -0.00055
Br10 -0.00067 -0.00003 -0.00049
Br11 -0.00092 -0.00035 0.00128
Br12 0.00045 0.00002 0.00005
Br13 0.00032 0.00063 -0.00010
Br14 -0.00054 0.00075 0.00067
Br15 0.00029 0.00046 0.00040
Br16 -0.00085 0.00030 0.00063
Br17 -0.00036 -0.00057 -0.00030
Br18 -0.02045 -0.00753 0.02572
Br19 0.00161 0.00093 0.00033
Br20 0.00950 -0.00897 0.00004
Br21 -0.00106 -0.00001 -0.00053
Br22 -0.00174 -0.00053 0.00079
Br23 0.00096 -0.00028 0.00049
Br24 -0.00213 -0.01124 -0.00547
Br25 0.00022 0.00010 0.00033
Br26 -0.00010 0.00074 -0.00051
Br27 -0.00019 0.00059 -0.00121
Br28 -0.00034 0.00030 -0.00136
Br29 0.00084 0.00081 0.00041
Br30 0.00034 0.00020 0.00025
Br31 0.00040 -0.00042 -0.00062
Br32 -0.00017 -0.00025 0.00001
Br33 0.00046 0.00035 0.00006
Br34 -0.00380 -0.00196 0.00052
Br35 0.00032 0.00015 0.00042
Br36 0.00011 -0.00074 0.00023
Pd1 -0.00045 -0.00012 0.00009
Pd2 0.00015 -0.00043 0.00029
Hg1 -0.00036 -0.00003 0.00157
Hg2 0.00082 0.00001 0.00072
Hg3 -0.00224 -0.00356 -0.00071
Hg4 -0.00398 0.00118 -0.00063
Hg5 -0.00096 -0.00092 -0.00023
Hg6 -0.01556 -0.00527 0.01768

Cu8 moved by 0.00391 0.00589 -0.01323; energy -272350.999210
Na1 -0.00061 0.00093 -0.00064
Na2 0.00059 -0.00022 -0.00054
Na3 -0.00037 -0.00019 0.00030
Na4 -0.00026 0.00020 -0.00037
Na5 -0.00040 0.00017 -0.00036
Na6 0.00061 -0.00107 -0.00098
Na7 -0.00044 -0.00001 0.00040
Na8 -0.00014 0.00137 -0.00119
Na9 0.00166 0.00027 -0.00034
Ca1 0.00007 0.00031 0.00058
Cu1 -0.00074 -0.00022 -0.00012
Cu2 -0.00026 0.00003 -0.00093
Cu3 0.00017 0.00048 0.00054
Cu4 -0.00055 -0.00175 -0.00003
Cu5 0.00059 0.00074 -0.00010
Cu6 0.00097 0.00129 0.00048
Cu7 -0.00155 0.00105 -0.00051
Cu8 -0.00940 -0.02154 0.05148
Cu9 -0.00050 0.00025 0.00013
Br1 -0.02177 -0.01009 -0.01230
Br2 0.00076 0.00008 -0.00020
Br3 -0.00018 -0.00164 0.00002
Br4 0.00005 -0.00075 0.00038
Br5 0.00115 0.00022 0.00003
Br6 -0.00003 0.00030 0.00036
Br7 0.00039 -0.00031 -0.00006
Br8 -0.00026 0.00028 0.00068
Br9 0.00015 0.00044 -0.00073
Br10 -0.00038 0.00012 0.00032
Br11 -0.00066 -0.00022 -0.00019
Br12 0.00044 -0.00006 -0.00014
Br13 0.00034 0.00071 -0.00012
Br14 0.00008 -0.00105 0.00075
Br15 0.00021 0.00037 0.00028
Br16 -0.00053 -0.00124 0.00031
Br17 -0.00019 -0.00058 -0.00020
Br18 0.01556 0.00470 -0.02233
Br19 0.00032 -0.00045 -0.00051
Br20 -0.00978 0.00641 0.00003
Br21 -0.00061 0.00051 0.00013
Br22 -0.00119 0.00018 0.00031
Br23 -0.00049 0.00021 -0.00038
Br24 0.00265 0.01156 0.00607
Br25 -0.00002 0.00080 -0.00015
Br26 -0.00055 -0.00011 -0.00021
Br27 0.00062 -0.00163 -0.00072
Br28 -0.00002 0.00062 -0.00135
Br29 0.00016 -0.00022 -0.00006
Br30 0.00025 -0.00017 -0.00013
Br31 0.00038 -0.00066 -0.00026
Br32 0.00040 0.00047 0.00082
Br33 0.00018 -0.00014 -0.00008
Br34 0.00267 0.00140 -0.00059
Br35 -0.00060 0.00143 0.00000
Br36 0.00070 -0.00107 0.00020
Pd1 -0.00039 0.00005 -0.00006
Pd2 -0.00019 -0.00037 0.00010
Hg1 -0.00041 0.00144 0.00014
Hg2 0.00057 -0.00060 0.00035
Hg3 0.00123 0.00416 -0.00009
Hg4 0.00279 -0.00219 0.00012
Hg5 -0.00052 -0.00004 -0.00005
Hg6 0.01731 0.00506 -0.01827

Cu9 moved by 0.01500 0.00000 0.00001; energy -272350.999223
Na1 -0.00008 0.00009 0.00053
Na2 0.00061 -0.00017 -0.00037
Na3 0.00188 -0.00166 -0.00167
Na4 -0.00043 -0.00021 -0.00015
Na5 -0.00086 0.00032 -0.00014
Na6 0.00177 -0.00114 0.00136
Na7 -0.00110 0.00187 0.00191
Na8 0.00070 0.00032 0.00019
Na9 0.00074 0.00013 -0.00009
Ca1 0.00129 -0.00368 0.00395
Cu1 0.00051 0.00318 0.00029
Cu2 -0.00139 -0.00015 -0.00015
Cu3 0.00036 0.00096 0.00004
Cu4 0.00044 0.00110 0.00048
Cu5 -0.00079 -0.00017 -0.00299
Cu6 0.00109 0.00140 0.00029
Cu7 0.00020 -0.00012 -0.00101
Cu8 0.00074 0.00060 -0.00152
Cu9 -0.05224 -0.00815 0.00085
Br1 -0.00006 0.00039 -0.00011
Br2 0.00085 0.00023 -0.00036
Br3 -0.00018 -0.00165 -0.00004
Br4 0.00036 0.00007 0.00021
Br5 0.00073 0.00041 -0.00010
Br6 -0.00013 0.00009 -0.00016
Br7 0.00030 -0.00028 -0.00035
Br8 0.00039 -0.00004 0.00040
Br9 0.02457 0.00428 -0.01255
Br10 -0.00069 0.00004 -0.00012
Br11 -0.00079 -0.00028 0.00051
Br12 0.00044 -0.00009 -0.00002
Br13 0.00019 0.00064 0.00022
Br14 -0.00041 -0.00003 0.00114
Br15 -0.00003 -0.00005 0.00078
Br16 0.00031 -0.00008 0.00067
Br17 0.00007 -0.00019 -0.00035
Br18 -0.00174 -0.00104 0.00074
Br19 -0.00008 0.00025 -0.00029
Br20 0.00024 -0.00115 0.00028
Br21 -0.00114 0.00030 -0.00014
Br22 -0.00135 -0.00034 0.00051
Br23 -0.00014 -0.00037 -0.00034
Br24 0.00039 0.00009 0.00033
Br25 0.00028 0.00037 0.00007
Br26 -0.00040 0.00155 -0.00063
Br27 0.00024 -0.00028 -0.00100
Br28 -0.00053 -0.00009 -0.00165
Br29 0.00024 0.00065 -0.00017
Br30 0.02781 0.01441 0.01190
Br31 -0.00162 -0.00512 -0.00552
Br32 -0.00044 0.00018 0.00060
Br33 0.00014 0.00004 -0.00095
Br34 -0.00039 -0.00048 0.00020
Br35 -0.00009 -0.00199 0.00216
Br36 0.00050 -0.00107 0.00033
Pd1 -0.00074 -0.00001 -0.00009
Pd2 0.00015 -0.00033 0.00014
Hg1 -0.00091 -0.00095 0.00220
Hg2 0.00123 -0.00042 0.00077
Hg3 0.00009 0.00011 -0.00038
Hg4 -0.00024 -0.00039 -0.00002
Hg5 -0.00108 -0.00021 -0.00044
Hg6 0.00017 -0.00166 -0.00020

Cu9 moved by -0.01500 0.00000 -0.00001; energy -272350.999243
Na1 -0.00032 0.00022 0.00010
Na2 0.00041 -0.00003 -0.00063
Na3 -0.00250 0.00124 0.00247
Na4 -0.00055 0.00011 -0.00045
Na5 -0.00041 -0.00008 -0.00039
Na6 -0.00137 0.00085 -0.00155
Na7 0.00013 -0.00188 -0.00123
Na8 0.00061 0.00061 0.00035
Na9 0.00029 0.00028 -0.00039
Ca1 -0.00237 0.00289 -0.00314
Cu1 -0.00129 -0.00363 -0.00063
Cu2 0.00063 0.00006 -0.00126
Cu3 0.00034 0.00016 0.00040
Cu4 0.00047 0.00125 0.00061
Cu5 0.00277 0.00102 0.00236
Cu6 0.00097 0.00142 0.00055
Cu7 0.00039 -0.00008 -0.00050
Cu8 0.00096 0.00070 -0.00101
Cu9 0.05096 0.00812 -0.00317
Br1 0.00026 -0.00096 -0.00045
Br2 0.00072 0.00005 -0.00027
Br3 -0.00018 -0.00155 -0.00003
Br4 0.00075 0.00004 -0.00005
Br5 0.00086 0.00074 0.00011
Br6 0.00021 0.00033 0.00062
Br7 0.00012 -0.00015 -0.00028
Br8 0.00054 0.00002 0.00039
Br9 -0.02642 -0.00455 0.01249
Br10 -0.00036 0.00006 -0.00005
Br11 -0.00079 -0.00031 0.00054
Br12 0.00044 0.00004 -0.00009
Br13 0.00047 0.00070 -0.00043
Br14 -0.00006 -0.00026 0.00028
Br15 0.00052 0.00087 -0.00009
Br16 -0.00169 -0.00086 0.00028
Br17 -0.00062 -0.00096 -0.00015
Br18 -0.00138 -0.00119 0.00069
Br19 0.00203 0.00025 0.00016
Br20 -0.00060 -0.00155 0.00009
Br21 -0.00054 0.00020 -0.00027
Br22 -0.00160 -0.00001 0.00059
Br23 0.00061 0.00029 0.00050
Br24 -0.00006 0.00013 0.00017
Br25 -0.00007 0.00052 0.00011
Br26 -0.00026 -0.00094 -0.00010
Br27 0.00020 -0.00080 -0.00086
Br28 0.00017 0.00101 -0.00107
Br29 0.00076 -0.00007 0.00053
Br30 -0.02507 -0.01328 -0.01059
Br31 0.00222 0.00417 0.00466
Br32 0.00067 0.00003 0.00023
Br33 0.00049 0.00018 0.00094
Br34 -0.00076 -0.00008 -0.00026
Br35 -0.00012 0.00361 -0.00183
Br36 0.00030 -0.00074 0.00009
Pd1 -0.00010 -0.00005 0.00012
Pd2 -0.00021 -0.00047 0.00025
Hg1 0.00014 0.00235 -0.00045
Hg2 0.00017 -0.00016 0.00030
Hg3 -0.00111 0.00043 -0.00044
Hg4 -0.00100 -0.00059 -0.00050
Hg5 -0.00041 -0.00074 0.00015
Hg6 0.00061 0.00102 0.00147

Cu9 moved by -0.00517 0.01408 0.00000; energy -272350.999327
Na1 -0.00029 0.00057 0.00034
Na2 0.00037 -0.00023 -0.00059
Na3 -0.00246 -0.00111 0.00055
Na4 -0.00052 0.00010 -0.00034
Na5 -0.00035 0.00013 -0.00004
Na6 -0.00142 -0.00098 -0.00001
Na7 -0.00010 -0.00016 0.00037
Na8 0.00058 0.00063 0.00029
Na9 0.00039 0.00042 -0.00025
Ca1 -0.00098 -0.00074 0.00027
Cu1 -0.00044 -0.00082 -0.00058
Cu2 0.00195 0.00052 -0.00343
Cu3 0.00058 0.00079 0.00030
Cu4 0.00046 0.00131 0.00057
Cu5 0.00131 0.00031 -0.00059
Cu6 0.00101 0.00139 0.00028
Cu7 0.00026 -0.00007 -0.00092
Cu8 0.00088 0.00069 -0.00115
Cu9 0.00951 -0.03860 -0.01093
Br1 0.00038 -0.00080 -0.00066
Br2 0.00034 -0.00005 -0.00036
Br3 -0.00015 -0.00166 0.00003
Br4 0.00058 0.00005 0.00006
Br5 0.00126 0.00009 0.00044
Br6 -0.00008 0.00037 0.00034
Br7 0.00026 -0.00027 -0.00037
Br8 0.00052 -0.00011 -0.00002
Br9 -0.00213 -0.00013 0.00007
Br10 -0.00029 0.00000 0.00001
Br11 -0.00083 -0.00021 0.00051
Br12 0.00022 0.00005 0.00131
Br13 0.00025 0.00066 -0.00005
Br14 -0.00021 -0.00018 0.00070
Br15 0.00034 0.00058 0.00022
Br16 -0.00067 -0.00041 -0.00003
Br17 -0.00101 -0.00109 -0.00005
Br18 -0.00128 -0.00116 0.00056
Br19 0.00098 0.00029 -0.00004
Br20 -0.00018 -0.00130 0.00027
Br21 -0.00025 0.00029 -0.00035
Br22 -0.00157 -0.00006 0.00072
Br23 0.00027 -0.00007 -0.00002
Br24 0.00019 0.00000 0.00026
Br25 0.00001 0.00048 0.00002
Br26 -0.00009 -0.00002 0.00028
Br27 0.00085 -0.00215 -0.00104
Br28 -0.00015 0.00043 -0.00120
Br29 0.00058 0.00024 0.00034
Br30 0.00347 0.00122 0.00085
Br31 -0.00300 0.02019 0.02377
Br32 0.00016 0.00029 0.00047
Br33 0.00027 0.00005 -0.00004
Br34 -0.00059 -0.00082 -0.00050
Br35 -0.00470 0.01410 -0.01060
Br36 0.00042 -0.00095 0.00021
Pd1 0.00019 -0.00001 0.00003
Pd2 -0.00013 -0.00034 0.00026
Hg1 -0.00231 0.00529 -0.00350
Hg2 0.00039 -0.00039 0.00046
Hg3 -0.00063 0.00031 -0.00043
Hg4 -0.00091 -0.00036 0.00031
Hg5 -0.00013 -0.00046 -0.00089
Hg6 -0.00135 0.00386 0.00356

Cu9 moved by 0.00517 -0.01408 0.00000; energy -272350.999311
Na1 -0.00010 -0.00025 0.00029
Na2 0.00064 0.00003 -0.00041
Na3 0.00179 0.00070 0.00026
Na4 -0.00046 -0.00020 -0.00026
Na5 -0.00092 0.00011 -0.00048
Na6 0.00183 0.00067 -0.00018
Na7 -0.00087 0.00015 0.00031
Na8 0.00073 0.00031 0.00025
Na9 0.00064 -0.00002 -0.00024
Ca1 -0.00008 -0.00006 0.00056
Cu1 -0.00033 0.00035 0.00024
Cu2 -0.00269 -0.00061 0.00200
Cu3 0.00012 0.00033 0.00014
Cu4 0.00045 0.00105 0.00053
Cu5 0.00066 0.00055 -0.00003
Cu6 0.00105 0.00143 0.00056
Cu7 0.00032 -0.00014 -0.00059
Cu8 0.00081 0.00062 -0.00137
Cu9 -0.01081 0.03943 0.01352
Br1 -0.00019 0.00022 0.00011
Br2 0.00123 0.00033 -0.00027
Br3 -0.00021 -0.00155 -0.00011
Br4 0.00052 0.00007 0.00010
Br5 0.00030 0.00103 -0.00041
Br6 0.00017 0.00006 0.00013
Br7 0.00017 -0.00017 -0.00026
Br8 0.00042 0.00009 0.00082
Br9 0.00258 0.00055 -0.00130
Br10 -0.00076 0.00009 -0.00017
Br11 -0.00075 -0.00038 0.00055
Br12 0.00066 -0.00010 -0.00139
Br13 0.00041 0.00068 -0.00016
Br14 -0.00026 -0.00012 0.00073
Br15 0.00016 0.00025 0.00047
Br16 -0.00071 -0.00050 0.00099
Br17 0.00046 -0.00006 -0.00044
Br18 -0.00184 -0.00107 0.00087
Br19 0.00097 0.00021 -0.00010
Br20 -0.00018 -0.00142 0.00011
Br21 -0.00141 0.00021 -0.00005
Br22 -0.00138 -0.00029 0.00039
Br23 0.00021 -0.00001 0.00018
Br24 0.00014 0.00022 0.00024
Br25 0.00020 0.00041 0.00016
Br26 -0.00050 0.00064 -0.00097
Br27 -0.00041 0.00105 -0.00082
Br28 -0.00020 0.00051 -0.00152
Br29 0.00042 0.00035 0.00002
Br30 -0.00304 -0.00131 -0.00069
Br31 0.00413 -0.02288 -0.02636
Br32 0.00007 -0.00008 0.00036
Br33 0.00037 0.00017 0.00003
Br34 -0.00054 0.00026 0.00045
Br35 0.00400 -0.01112 0.01001
Br36 0.00039 -0.00086 0.00022
Pd1 -0.00102 -0.00006 0.00000
Pd2 0.00007 -0.00046 0.00014
Hg1 0.00153 -0.00384 0.00522
Hg2 0.00100 -0.00019 0.00061
Hg3 -0.00039 0.00023 -0.00039
Hg4 -0.00033 -0.00062 -0.00083
Hg5 -0.00135 -0.00049 0.00060
Hg6 0.00212 -0.00449 -0.00232

Cu9 moved by -0.00391 -0.00589 0.01323; energy -272350.999448
Na1 -0.00007 0.00013 0.00000
Na2 0.00059 -0.00004 -0.00025
Na3 -0.00182 -0.00024 0.00004
Na4 -0.00056 -0.00010 -0.00003
Na5 -0.00058 0.00013 -0.00002
Na6 0.00113 0.00142 -0.00177
Na7 -0.00053 0.00028 0.00042
Na8 0.00073 0.00054 0.00055
Na9 0.00042 0.00007 -0.00037
Ca1 0.00008 -0.00072 0.00087
Cu1 -0.00081 -0.00334 -0.00051
Cu2 -0.00203 -0.00073 0.00185
Cu3 0.00022 0.00010 0.00007
Cu4 0.00042 0.00140 0.00074
Cu5 0.00252 0.00137 0.00149
Cu6 0.00102 0.00141 0.00077
Cu7 0.00016 -0.00064 -0.00061
Cu8 0.00069 0.00089 -0.00128
Cu9 0.01862 0.00889 -0.01668
Br1 0.00008 -0.00042 0.00021
Br2 0.00083 0.00013 -0.00032
Br3 -0.00020 -0.00146 -0.00025
Br4 0.00067 0.00003 -0.00036
Br5 0.00059 0.00086 0.00027
Br6 -0.00041 -0.00005 0.00043
Br7 0.00019 -0.00023 -0.00044
Br8 0.00053 -0.00008 0.00019
Br9 -0.01662 -0.00275 0.00703
Br10 -0.00049 0.00011 -0.00013
Br11 -0.00080 -0.00033 0.00032
Br12 0.00069 0.00007 -0.00158
Br13 0.00065 0.00081 -0.00030
Br14 -0.00006 0.00003 0.00033
Br15 0.00045 0.00083 -0.00015
Br16 -0.00092 -0.00084 0.00144
Br17 0.00015 -0.00024 -0.00035
Br18 -0.00147 -0.00130 0.00064
Br19 0.00132 0.00027 -0.00056
Br20 -0.00021 -0.00146 0.00025
Br21 -0.00041 0.00034 -0.00016
Br22 -0.00141 -0.00001 0.00030
Br23 0.00018 -0.00011 -0.00015
Br24 0.00009 0.00016 0.00018
Br25 0.00000 0.00035 -0.00007
Br26 -0.00008 0.00020 0.00010
Br27 -0.00003 -0.00009 0.00025
Br28 0.00019 0.00107 -0.00088
Br29 0.00041 0.00046 -0.00013
Br30 -0.00626 -0.00287 -0.00328
Br31 0.00073 0.00654 0.00625
Br32 0.00023 -0.00011 0.00085
Br33 0.00031 -0.00006 -0.00026
Br34 -0.00068 -0.00006 0.00045
Br35 0.00295 -0.00744 0.00744
Br36 0.00044 -0.00092 0.00040
Pd1 -0.00066 0.00005 -0.00018
Pd2 -0.00029 -0.00038 -0.00018
Hg1 -0.00069 0.00215 -0.00178
Hg2 0.00064 -0.00015 0.00008
Hg3 -0.00075 0.00053 0.00038
Hg4 -0.00078 -0.00045 0.00021
Hg5 -0.00116 -0.00106 0.00122
Hg6 0.00187 -0.00296 -0.00304

Cu9 moved by 0.00391 0.00589 -0.01323; energy -272350.999448
Na1 -0.00033 0.00018 0.00064
Na2 0.00043 -0.00017 -0.00074
Na3 0.00118 -0.00019 0.00076
Na4 -0.00041 0.00001 -0.00057
Na5 -0.00070 0.00011 -0.00051
Na6 -0.00071 -0.00172 0.00159
Na7 -0.00044 -0.00028 0.00026
Na8 0.00059 0.00040 -0.00001
Na9 0.00061 0.00033 -0.00012
Ca1 -0.00112 -0.00010 -0.00003
Cu1 0.00003 0.00290 0.00017
Cu2 0.00126 0.00066 -0.00329
Cu3 0.00048 0.00102 0.00037
Cu4 0.00048 0.00095 0.00035
Cu5 -0.00052 -0.00050 -0.00216
Cu6 0.00105 0.00140 0.00007
Cu7 0.00042 0.00042 -0.00091
Cu8 0.00100 0.00042 -0.00124
Cu9 -0.01816 -0.00863 0.01663
Br1 0.00008 -0.00016 -0.00076
Br2 0.00074 0.00015 -0.00032
Br3 -0.00016 -0.00175 0.00017
Br4 0.00043 0.00008 0.00052
Br5 0.00097 0.00028 -0.00024
Br6 0.00051 0.00048 0.00003
Br7 0.00023 -0.00020 -0.00020
Br8 0.00041 0.00005 0.00061
Br9 0.01555 0.00281 -0.00784
Br10 -0.00056 -0.00002 -0.00004
Br11 -0.00078 -0.00026 0.00074
Br12 0.00019 -0.00012 0.00150
Br13 0.00002 0.00053 0.00009
Br14 -0.00041 -0.00032 0.00110
Br15 0.00005 -0.00001 0.00084
Br16 -0.00044 -0.00012 -0.00046
Br17 -0.00069 -0.00091 -0.00014
Br18 -0.00165 -0.00094 0.00079
Br19 0.00062 0.00023 0.00042
Br20 -0.00015 -0.00124 0.00014
Br21 -0.00126 0.00016 -0.00025
Br22 -0.00153 -0.00034 0.00081
Br23 0.00029 0.00003 0.00030
Br24 0.00024 0.00006 0.00032
Br25 0.00021 0.00054 0.00025
Br26 -0.00054 0.00043 -0.00080
Br27 0.00046 -0.00100 -0.00213
Br28 -0.00055 -0.00014 -0.00184
Br29 0.00058 0.00013 0.00048
Br30 0.00663 0.00272 0.00336
Br31 0.00007 -0.00774 -0.00702
Br32 0.00000 0.00032 -0.00002
Br33 0.00032 0.00028 0.00024
Br34 -0.00043 -0.00048 -0.00049
Br35 -0.00358 0.00997 -0.00753
Br36 0.00036 -0.00089 0.00003
Pd1 -0.00018 -0.00012 0.00021
Pd2 0.00024 -0.00042 0.00057
Hg1 -0.00008 -0.00076 0.00349
Hg2 0.00076 -0.00044 0.00099
Hg3 -0.00027 0.00001 -0.00120
Hg4 -0.00046 -0.00053 -0.00073
Hg5 -0.00033 0.00010 -0.00152
Hg6 -0.00108 0.00231 0.00429

Br1 moved by 0.01500 0.00000 0.00001; energy -272350.999140
Na1 -0.00033 0.00020 0.00080
Na2 0.00070 -0.00030 -0.00073
Na3 -0.00074 -0.00034 0.00046
Na4 -0.00048 0.00020 -0.00049
Na5 -0.00070 0.00010 -0.00035
Na6 0.00239 -0.00544 -0.00488
Na7 -0.00125 -0.00068 0.00080
Na8 0.00067 0.00046 0.00016
Na9 0.00002 0.00034 0.00009
Ca1 -0.00144 -0.00058 0.00045
Cu1 -0.00070 0.00018 -0.00019
Cu2 -0.00048 -0.00013 -0.00025
Cu3 0.00013 0.00119 -0.00082
Cu4 -0.00019 0.00047 -0.00026
Cu5 0.00107 0.00075 -0.00014
Cu6 0.00106 0.00140 0.00047
Cu7 0.00073 0.00014 -0.00059
Cu8 0.01628 0.00708 0.03129
Cu9 -0.00083 0.00052 0.00005
Br1 -0.06438 -0.01664 -0.01930
Br2 0.00105 0.00006 -0.00018
Br3 -0.00019 -0.00179 -0.00005
Br4 0.00037 -0.00010 0.00024
Br5 0.00060 -0.00086 -0.00035
Br6 -0.00003 0.00041 0.00038
Br7 0.00022 -0.00029 -0.00018
Br8 0.00028 0.00005 0.00036
Br9 0.00014 -0.00121 -0.00077
Br10 0.00013 0.00057 0.00155
Br11 -0.00072 -0.00023 0.00065
Br12 0.00043 -0.00005 -0.00053
Br13 0.00063 0.00091 -0.00023
Br14 -0.00048 -0.00027 0.00058
Br15 0.00013 0.00033 0.00001
Br16 -0.00070 -0.00045 0.00038
Br17 -0.00011 -0.00067 -0.00003
Br18 -0.00370 -0.00166 0.00134
Br19 0.00248 0.00201 -0.00205
Br20 0.00506 -0.00309 0.00372
Br21 -0.00069 0.00048 -0.00002
Br22 -0.00162 -0.00027 0.00046
Br23 0.00388 -0.00094 -0.00313
Br24 0.00154 0.00397 0.00246
Br25 0.00049 0.00059 -0.00002
Br26 0.00015 0.00054 -0.00026
Br27 0.00009 0.00295 -0.00341
Br28 -0.00017 0.00035 -0.00148
Br29 0.00065 0.00057 0.00021
Br30 0.00063 0.00001 0.00018
Br31 0.00041 -0.00069 -0.00024
Br32 0.00152 0.00133 0.00225
Br33 0.00070 0.00012 -0.00005
Br34 -0.00737 -0.00323 -0.00041
Br35 0.00359 -0.00157 -0.00407
Br36 0.00115 -0.00170 0.00097
Pd1 -0.00048 0.00050 -0.00064
Pd2 -0.00074 -0.00038 -0.00051
Hg1 0.00008 0.00082 0.00067
Hg2 0.00082 -0.00094 0.00007
Hg3 0.00017 0.00084 0.00079
Hg4 0.00043 -0.00075 0.00112
Hg5 -0.00083 -0.00038 0.00035
Hg6 0.03849 0.01521 -0.00666

Br1 moved by -0.01500 0.00000 -0.00001; energy -272350.999147
Na1 -0.00007 0.00014 -0.00020
Na2 0.00032 0.00010 -0.00026
Na3 0.00007 -0.00007 0.00034
Na4 -0.00050 -0.00029 -0.00011
Na5 -0.00057 0.00014 -0.00018
Na6 -0.00204 0.00513 0.00468
Na7 0.00029 0.00067 -0.00011
Na8 0.00065 0.00047 0.00038
Na9 0.00101 0.00007 -0.00057
Ca1 0.00038 -0.00022 0.00039
Cu1 -0.00008 -0.00065 -0.00015
Cu2 -0.00029 0.00004 -0.00116
Cu3 0.00058 -0.00007 0.00123
Cu4 0.00110 0.00189 0.00137
Cu5 0.00092 0.00011 -0.00049
Cu6 0.00100 0.00142 0.00037
Cu7 -0.00014 -0.00034 -0.00092
Cu8 -0.01452 -0.00555 -0.03261
Cu9 -0.00052 0.00003 -0.00007
Br1 0.06273 0.01494 0.01807
Br2 0.00053 0.00023 -0.00046
Br3 -0.00017 -0.00142 -0.00004
Br4 0.00074 0.00021 -0.00008
Br5 0.00098 0.00201 0.00037
Br6 0.00013 0.00003 0.00009
Br7 0.00020 -0.00013 -0.00045
Br8 0.00065 -0.00007 0.00045
Br9 0.00015 0.00162 -0.00049
Br10 -0.00117 -0.00048 -0.00171
Br11 -0.00086 -0.00036 0.00041
Br12 0.00046 0.00001 0.00042
Br13 0.00003 0.00043 0.00002
Br14 0.00001 -0.00002 0.00084
Br15 0.00036 0.00050 0.00067
Br16 -0.00069 -0.00047 0.00057
Br17 -0.00044 -0.00048 -0.00046
Br18 0.00060 -0.00056 0.00005
Br19 -0.00055 -0.00156 0.00194
Br20 -0.00537 0.00032 -0.00330
Br21 -0.00098 0.00001 -0.00038
Br22 -0.00132 -0.00008 0.00064
Br23 -0.00356 0.00091 0.00338
Br24 -0.00123 -0.00373 -0.00193
Br25 -0.00029 0.00031 0.00020
Br26 -0.00079 0.00009 -0.00045
Br27 0.00033 -0.00393 0.00146
Br28 -0.00019 0.00058 -0.00124
Br29 0.00035 0.00002 0.00014
Br30 -0.00004 0.00002 -0.00005
Br31 0.00036 -0.00040 -0.00064
Br32 -0.00130 -0.00115 -0.00145
Br33 -0.00006 0.00009 0.00003
Br34 0.00609 0.00263 0.00032
Br35 -0.00374 0.00303 0.00433
Br36 -0.00035 -0.00010 -0.00054
Pd1 -0.00036 -0.00057 0.00068
Pd2 0.00068 -0.00043 0.00091
Hg1 -0.00085 0.00058 0.00105
Hg2 0.00057 0.00035 0.00101
Hg3 -0.00120 -0.00030 -0.00160
Hg4 -0.00169 -0.00023 -0.00165
Hg5 -0.00066 -0.00058 -0.00063
Hg6 -0.03569 -0.01486 0.00757

Br1 moved by -0.00517 0.01408 0.00000; energy -272350.999399
Na1 -0.00268 0.00754 -0.00702
Na2 0.00043 -0.00008 -0.00058
Na3 -0.00035 -0.00039 0.00042
Na4 -0.00045 -0.00002 -0.00026
Na5 -0.00059 0.00008 -0.00023
Na6 -0.00284 0.00691 0.00699
Na7 -0.00023 0.00019 0.00025
Na8 0.00058 0.00049 0.00033
Na9 0.00009 0.00018 -0.00022
Ca1 -0.00050 -0.00072 0.00041
Cu1 -0.00017 -0.00133 -0.00027
Cu2 -0.00002 0.00018 -0.00137
Cu3 0.00038 0.00053 0.00022
Cu4 0.00032 0.00190 0.00050
Cu5 0.00124 0.00004 0.00021
Cu6 0.00106 0.00139 0.00029
Cu7 0.00051 -0.00082 -0.00111
Cu8 0.00174 -0.00099 -0.00003
Cu9 0.00000 -0.00010 -0.00010
Br1 0.00735 -0.02840 -0.00025
Br2 0.00061 0.00017 -0.00045
Br3 -0.00017 -0.00167 0.00001
Br4 0.00058 0.00006 -0.00008
Br5 -0.00016 0.00297 0.00037
Br6 0.00014 0.00035 0.00039
Br7 0.00023 -0.00015 -0.00038
Br8 0.00048 -0.00001 0.00044
Br9 -0.00142 0.00424 -0.00117
Br10 -0.00050 -0.00021 -0.00009
Br11 -0.00079 -0.00032 0.00071
Br12 0.00041 -0.00001 0.00024
Br13 0.00016 0.00063 -0.00001
Br14 -0.00015 -0.00012 0.00066
Br15 0.00020 0.00048 0.00048
Br16 -0.00083 -0.00009 0.00050
Br17 -0.00036 -0.00054 -0.00021
Br18 -0.00121 -0.00195 0.00068
Br19 0.00208 0.00151 -0.00076
Br20 -0.00362 -0.00029 -0.00154
Br21 -0.00066 0.00030 -0.00019
Br22 -0.00165 -0.00015 0.00069
Br23 -0.00172 0.00022 0.00099
Br24 0.00258 0.00443 0.00218
Br25 0.00010 0.00028 0.00013
Br26 -0.00033 0.00055 -0.00032
Br27 0.00170 0.00280 -0.00350
Br28 -0.00023 0.00059 -0.00138
Br29 0.00056 0.00046 0.00025
Br30 0.00012 0.00013 0.00002
Br31 0.00026 -0.00015 -0.00049
Br32 0.00063 0.00040 0.00080
Br33 0.00016 0.00015 -0.00008
Br34 -0.00063 -0.00074 -0.00010
Br35 -0.00259 0.00119 0.00228
Br36 0.00022 -0.00079 0.00006
Pd1 -0.00031 -0.00015 0.00014
Pd2 0.00010 -0.00024 0.00021
Hg1 -0.00038 -0.00079 0.00046
Hg2 0.00042 -0.00040 0.00045
Hg3 -0.00065 0.00030 -0.00018
Hg4 -0.00070 -0.00038 -0.00029
Hg5 -0.00055 -0.00060 -0.00035
Hg6 0.00200 0.00101 0.00023

Br1 moved by 0.00517 -0.01408 0.00000; energy -272350.999407
Na1 0.00216 -0.00700 0.00727
Na2 0.00059 -0.00013 -0.00042
Na3 -0.00032 -0.00002 0.00039
Na4 -0.00053 -0.00007 -0.00034
Na5 -0.00068 0.00016 -0.00030
Na6 0.00334 -0.00748 -0.00757
Na7 -0.00074 -0.00020 0.00042
Na8 0.00074 0.00044 0.00021
Na9 0.00095 0.00022 -0.00027
Ca1 -0.00057 -0.00008 0.00042
Cu1 -0.00059 0.00086 -0.00007
Cu2 -0.00075 -0.00026 -0.00005
Cu3 0.00032 0.00059 0.00022
Cu4 0.00059 0.00047 0.00061
Cu5 0.00075 0.00081 -0.00085
Cu6 0.00101 0.00143 0.00054
Cu7 0.00008 0.00062 -0.00042
Cu8 -0.00020 0.00224 -0.00276
Cu9 -0.00136 0.00063 0.00010
Br1 -0.00681 0.02811 0.00075
Br2 0.00097 0.00012 -0.00019
Br3 -0.00019 -0.00154 -0.00009
Br4 0.00052 0.00005 0.00023
Br5 0.00171 -0.00174 -0.00034
Br6 -0.00004 0.00008 0.00007
Br7 0.00020 -0.00027 -0.00025
Br8 0.00045 -0.00001 0.00036
Br9 0.00179 -0.00396 -0.00008
Br10 -0.00055 0.00030 -0.00008
Br11 -0.00079 -0.00028 0.00035
Br12 0.00047 -0.00003 -0.00033
Br13 0.00050 0.00070 -0.00020
Br14 -0.00032 -0.00017 0.00077
Br15 0.00029 0.00036 0.00020
Br16 -0.00055 -0.00084 0.00046
Br17 -0.00019 -0.00061 -0.00029
Br18 -0.00189 -0.00027 0.00069
Br19 -0.00016 -0.00104 0.00064
Br20 0.00325 -0.00242 0.00189
Br21 -0.00102 0.00020 -0.00022
Br22 -0.00130 -0.00020 0.00042
Br23 0.00216 -0.00030 -0.00081
Br24 -0.00224 -0.00423 -0.00167
Br25 0.00011 0.00061 0.00005
Br26 -0.00031 0.00007 -0.00040
Br27 -0.00124 -0.00387 0.00160
Br28 -0.00013 0.00034 -0.00134
Br29 0.00044 0.00013 0.00010
Br30 0.00047 -0.00010 0.00010
Br31 0.00052 -0.00093 -0.00040
Br32 -0.00041 -0.00020 0.00002
Br33 0.00047 0.00007 0.00006
Br34 -0.00045 0.00020 0.00005
Br35 0.00232 0.00040 -0.00186
Br36 0.00059 -0.00102 0.00037
Pd1 -0.00053 0.00009 -0.00010
Pd2 -0.00015 -0.00056 0.00019
Hg1 -0.00040 0.00218 0.00127
Hg2 0.00098 -0.00018 0.00063
Hg3 -0.00038 0.00024 -0.00063
Hg4 -0.00055 -0.00060 -0.00023
Hg5 -0.00094 -0.00036 0.00006
Hg6 -0.00145 -0.00176 0.00106

Br1 moved by -0.00391 -0.00589 0.01323; energy -272350.999247
Na1 0.00282 -0.00759 0.00885
Na2 0.00057 -0.00033 -0.00084
Na3 -0.00023 -0.00022 0.00050
Na4 -0.00043 0.00018 -0.00066
Na5 -0.00057 0.00018 -0.00052
Na6 -0.00123 0.00417 0.00485
Na7 -0.00066 0.00018 0.00041
Na8 0.00039 0.00087 -0.00034
Na9 0.00038 -0.00008 -0.00030
Ca1 -0.00020 -0.00025 0.00066
Cu1 -0.00034 0.00000 -0.00009
Cu2 -0.00019 0.00005 -0.00126
Cu3 0.00017 0.00044 0.00085
Cu4 0.00016 0.00063 -0.00010
Cu5 0.00092 0.00091 -0.00045
Cu6 0.00104 0.00131 0.00018
Cu7 0.00064 -0.00036 -0.00063
Cu8 0.01128 0.00402 0.00448
Cu9 -0.00075 0.00002 0.00041
Br1 0.00594 0.01100 -0.04953
Br2 0.00086 0.00005 -0.00020
Br3 -0.00014 -0.00164 0.00004
Br4 0.00034 -0.00015 0.00049
Br5 0.00104 -0.00001 -0.00035
Br6 0.00017 0.00038 0.00030
Br7 0.00027 -0.00028 -0.00013
Br8 0.00031 0.00005 0.00066
Br9 0.00076 -0.00089 -0.00084
Br10 0.00003 0.00040 0.00186
Br11 -0.00077 -0.00021 0.00068
Br12 0.00035 -0.00006 0.00044
Br13 0.00017 0.00066 -0.00003
Br14 -0.00024 -0.00042 0.00079
Br15 0.00034 0.00044 0.00038
Br16 -0.00075 -0.00045 0.00046
Br17 -0.00040 -0.00055 -0.00032
Br18 -0.00316 -0.00211 0.01118
Br19 -0.00114 -0.00227 0.00104
Br20 0.00400 -0.00215 0.00339
Br21 -0.00111 0.00026 -0.00008
Br22 -0.00152 -0.00004 0.00060
Br23 -0.00232 0.00062 0.00128
Br24 0.00194 0.00343 0.00183
Br25 0.00009 0.00062 0.00033
Br26 -0.00055 0.00019 -0.00073
Br27 -0.00139 -0.00735 0.00249
Br28 -0.00015 0.00058 -0.00150
Br29 0.00052 0.00028 0.00046
Br30 0.00013 -0.00004 -0.00034
Br31 0.00046 -0.00067 -0.00064
Br32 0.00027 0.00036 0.00046
Br33 0.00042 -0.00006 0.00012
Br34 0.00339 0.00152 0.00004
Br35 -0.00331 0.00256 0.00276
Br36 0.00071 -0.00104 0.00011
Pd1 -0.00037 0.00001 0.00012
Pd2 -0.00039 -0.00047 0.00036
Hg1 -0.00070 0.00181 0.00262
Hg2 0.00074 -0.00042 0.00053
Hg3 -0.00003 0.00116 -0.00100
Hg4 0.00001 -0.00084 -0.00079
Hg5 -0.00040 -0.00029 -0.00060
Hg6 -0.01813 -0.00812 0.00525

Br1 moved by 0.00391 0.00589 -0.01323; energy -272350.999251
Na1 -0.00346 0.00830 -0.00859
Na2 0.00045 0.00013 -0.00015
Na3 -0.00044 -0.00019 0.00030
Na4 -0.00054 -0.00027 0.00006
Na5 -0.00070 0.00006 0.00000
Na6 0.00165 -0.00458 -0.00506
Na7 -0.00030 -0.00019 0.00027
Na8 0.00093 0.00007 0.00088
Na9 0.00066 0.00049 -0.00019
Ca1 -0.00087 -0.00055 0.00017
Cu1 -0.00043 -0.00047 -0.00025
Cu2 -0.00057 -0.00013 -0.00016
Cu3 0.00053 0.00068 -0.00041
Cu4 0.00076 0.00173 0.00120
Cu5 0.00107 -0.00006 -0.00018
Cu6 0.00102 0.00151 0.00065
Cu7 -0.00005 0.00016 -0.00088
Cu8 -0.00898 -0.00237 -0.00650
Cu9 -0.00060 0.00052 -0.00041
Br1 -0.00660 -0.01238 0.04862
Br2 0.00072 0.00023 -0.00043
Br3 -0.00022 -0.00156 -0.00011
Br4 0.00077 0.00027 -0.00034
Br5 0.00054 0.00115 0.00037
Br6 -0.00007 0.00005 0.00017
Br7 0.00015 -0.00014 -0.00050
Br8 0.00063 -0.00007 0.00014
Br9 -0.00045 0.00131 -0.00043
Br10 -0.00110 -0.00031 -0.00208
Br11 -0.00080 -0.00039 0.00037
Br12 0.00053 0.00001 -0.00054
Br13 0.00048 0.00067 -0.00018
Br14 -0.00023 0.00013 0.00064
Br15 0.00016 0.00039 0.00029
Br16 -0.00063 -0.00047 0.00049
Br17 -0.00016 -0.00061 -0.00017
Br18 0.00003 -0.00012 -0.00952
Br19 0.00301 0.00267 -0.00114
Br20 -0.00432 -0.00057 -0.00302
Br21 -0.00055 0.00024 -0.00032
Br22 -0.00142 -0.00031 0.00051
Br23 0.00274 -0.00068 -0.00111
Br24 -0.00161 -0.00324 -0.00133
Br25 0.00012 0.00027 -0.00015
Br26 -0.00009 0.00044 0.00002
Br27 0.00186 0.00644 -0.00447
Br28 -0.00020 0.00034 -0.00122
Br29 0.00048 0.00031 -0.00011
Br30 0.00046 0.00007 0.00047
Br31 0.00032 -0.00041 -0.00025
Br32 -0.00004 -0.00014 0.00038
Br33 0.00021 0.00027 -0.00014
Br34 -0.00454 -0.00208 -0.00009
Br35 0.00307 -0.00103 -0.00237
Br36 0.00010 -0.00078 0.00033
Pd1 -0.00046 -0.00008 -0.00010
Pd2 0.00034 -0.00032 0.00003
Hg1 -0.00005 -0.00042 -0.00092
Hg2 0.00065 -0.00017 0.00054
Hg3 -0.00099 -0.00062 0.00018
Hg4 -0.00125 -0.00014 0.00026
Hg5 -0.00109 -0.00067 0.00031
Hg6 0.01941 0.00764 -0.00384

Br2 moved by 0.01500 0.00000 0.00001; energy -272350.998905
Na1 0.00074 -0.00192 0.00250
Na2 0.00035 0.00004 -0.00035
Na3 -0.00053 -0.00039 0.00048
Na4 0.00054 -0.00077 -0.00142
Na5 0.00003 -0.00280 0.00249
Na6 -0.00003 -0.00005 -0.00035
Na7 -0.00023 -0.00020 0.00061
Na8 0.00036 0.00078 -0.00020
Na9 0.00046 0.00034 -0.00010
Ca1 -0.00039 -0.00010 0.00097
Cu1 -0.00009 -0.00037 -0.00005
Cu2 -0.00095 0.00180 -0.00054
Cu3 0.00115 0.00005 -0.00119
Cu4 0.00051 0.00095 0.00092
Cu5 0.00102 0.00037 -0.00030
Cu6 0.00098 0.00119 0.00020
Cu7 0.00002 -0.00010 -0.00088
Cu8 0.00073 0.00059 -0.00130
Cu9 -0.00061 -0.00018 -0.00013
Br1 0.00035 -0.00038 -0.00016
Br2 -0.09518 -0.01829 -0.00837
Br3 -0.00014 -0.00059 0.00117
Br4 0.00216 0.00010 -0.00131
Br5 0.00107 0.00084 0.00050
Br6 -0.00015 -0.00052 0.00044
Br7 0.00604 -0.00114 0.00394
Br8 0.00109 0.00067 -0.00067
Br9 0.00021 0.00041 -0.00074
Br10 -0.00092 -0.00263 -0.00016
Br11 -0.00090 -0.00014 0.00049
Br12 0.00057 0.00013 0.00020
Br13 0.00055 0.00000 -0.00029
Br14 0.00015 -0.00035 0.00071
Br15 0.00023 0.00042 0.00045
Br16 -0.00068 -0.00050 0.00051
Br17 0.00556 0.00048 0.00029
Br18 -0.00123 -0.00094 0.00053
Br19 0.00106 0.00025 -0.00017
Br20 -0.00022 -0.00131 0.00003
Br21 -0.00060 0.00025 -0.00016
Br22 -0.00142 0.00001 0.00061
Br23 0.00024 -0.00002 -0.00012
Br24 0.00032 -0.00009 0.00036
Br25 -0.00003 0.00060 -0.00007
Br26 -0.00026 0.00032 -0.00028
Br27 0.00250 -0.00149 0.00100
Br28 0.00056 -0.00030 -0.00178
Br29 0.00053 0.00003 0.00000
Br30 0.00022 0.00023 -0.00014
Br31 0.00095 0.00042 0.00046
Br32 -0.00003 0.00040 0.00027
Br33 0.00032 0.00008 -0.00119
Br34 -0.00049 -0.00040 0.00026
Br35 0.00053 0.00089 -0.00008
Br36 -0.00123 0.00279 -0.00293
Pd1 0.07612 0.02000 0.00441
Pd2 0.00087 0.00030 0.00008
Hg1 -0.00084 0.00035 -0.00023
Hg2 0.00091 -0.00022 -0.00002
Hg3 -0.00097 0.00023 0.00058
Hg4 -0.00083 -0.00060 0.00059
Hg5 -0.00048 -0.00039 -0.00043
Hg6 -0.00053 0.00088 0.00005

Br2 moved by -0.01500 0.00000 -0.00001; energy -272350.998850
Na1 -0.00117 0.00223 -0.00186
Na2 0.00067 -0.00024 -0.00064
Na3 -0.00015 -0.00002 0.00033
Na4 -0.00152 0.00067 0.00080
Na5 -0.00126 0.00298 -0.00296
Na6 0.00044 -0.00024 0.00016
Na7 -0.00073 0.00019 0.00007
Na8 0.00094 0.00014 0.00075
Na9 0.00057 0.00006 -0.00039
Ca1 -0.00067 -0.00071 -0.00014
Cu1 -0.00068 -0.00009 -0.00029
Cu2 0.00019 -0.00188 -0.00089
Cu3 -0.00048 0.00107 0.00161
Cu4 0.00039 0.00142 0.00017
Cu5 0.00097 0.00048 -0.00033
Cu6 0.00107 0.00163 0.00064
Cu7 0.00056 -0.00010 -0.00064
Cu8 0.00096 0.00071 -0.00123
Cu9 -0.00074 0.00072 0.00013
Br1 -0.00017 -0.00020 -0.00039
Br2 0.10290 0.02099 0.00788
Br3 -0.00022 -0.00260 -0.00125
Br4 -0.00101 0.00001 0.00142
Br5 0.00052 0.00031 -0.00048
Br6 0.00025 0.00095 0.00002
Br7 -0.00580 0.00075 -0.00474
Br8 -0.00014 -0.00068 0.00146
Br9 0.00010 0.00001 -0.00053
Br10 -0.00013 0.00271 0.00000
Br11 -0.00067 -0.00045 0.00056
Br12 0.00030 -0.00018 -0.00030
Br13 0.00009 0.00134 0.00007
Br14 -0.00061 0.00006 0.00071
Br15 0.00027 0.00041 0.00023
Br16 -0.00070 -0.00042 0.00044
Br17 -0.00651 -0.00182 -0.00074
Br18 -0.00187 -0.00129 0.00090
Br19 0.00088 0.00025 0.00003
Br20 -0.00013 -0.00141 0.00033
Br21 -0.00106 0.00025 -0.00025
Br22 -0.00152 -0.00036 0.00049
Br23 0.00023 -0.00006 0.00027
Br24 0.00001 0.00030 0.00014
Br25 0.00024 0.00029 0.00025
Br26 -0.00038 0.00030 -0.00043
Br27 -0.00201 0.00038 -0.00281
Br28 -0.00092 0.00123 -0.00092
Br29 0.00047 0.00056 0.00035
Br30 0.00037 -0.00020 0.00027
Br31 -0.00017 -0.00148 -0.00133
Br32 0.00026 -0.00018 0.00056
Br33 0.00031 0.00013 0.00118
Br34 -0.00063 -0.00016 -0.00030
Br35 -0.00081 0.00067 0.00052
Br36 0.00214 -0.00467 0.00345
Pd1 -0.08266 -0.02221 -0.00458
Pd2 -0.00092 -0.00111 0.00032
Hg1 0.00008 0.00103 0.00193
Hg2 0.00047 -0.00035 0.00110
Hg3 -0.00006 0.00031 -0.00137
Hg4 -0.00042 -0.00037 -0.00110
Hg5 -0.00101 -0.00056 0.00016
Hg6 0.00131 -0.00149 0.00117

Br2 moved by -0.00517 0.01408 0.00000; energy -272350.999298
Na1 -0.00409 0.00790 -0.00841
Na2 0.00077 -0.00057 -0.00062
Na3 -0.00033 -0.00027 0.00041
Na4 -0.00318 0.00613 0.00587
Na5 -0.00180 0.00692 -0.00755
Na6 0.00042 -0.00058 0.00001
Na7 -0.00048 0.00004 0.00036
Na8 0.00093 0.00052 0.00028
Na9 0.00058 0.00012 -0.00028
Ca1 -0.00057 -0.00028 0.00032
Cu1 -0.00050 -0.00029 -0.00043
Cu2 -0.00041 -0.00008 -0.00080
Cu3 0.00033 0.00078 0.00020
Cu4 0.00052 0.00112 0.00059
Cu5 0.00094 0.00044 -0.00034
Cu6 0.00095 0.00089 0.00038
Cu7 0.00027 -0.00013 -0.00079
Cu8 0.00088 0.00066 -0.00119
Cu9 -0.00061 0.00026 -0.00001
Br1 -0.00007 -0.00026 -0.00044
Br2 0.01622 -0.03960 0.01868
Br3 0.00019 0.00033 0.00056
Br4 0.00007 0.00000 0.00040
Br5 0.00090 0.00055 0.00006
Br6 -0.00139 0.00293 0.00039
Br7 -0.00688 -0.00187 -0.00280
Br8 0.00085 0.00023 0.00014
Br9 0.00018 0.00019 -0.00057
Br10 -0.00138 0.00472 0.00006
Br11 -0.00082 -0.00014 0.00048
Br12 0.00035 -0.00015 -0.00013
Br13 0.00028 0.00097 -0.00014
Br14 -0.00031 -0.00016 0.00069
Br15 0.00029 0.00043 0.00037
Br16 -0.00067 -0.00046 0.00052
Br17 0.00070 -0.00465 -0.00020
Br18 -0.00154 -0.00119 0.00068
Br19 0.00097 0.00022 -0.00006
Br20 -0.00019 -0.00137 0.00024
Br21 -0.00088 0.00031 -0.00019
Br22 -0.00129 -0.00002 0.00064
Br23 0.00027 -0.00004 0.00017
Br24 0.00018 0.00009 0.00025
Br25 -0.00002 0.00054 -0.00006
Br26 -0.00037 0.00027 -0.00036
Br27 -0.00049 -0.00061 -0.00141
Br28 -0.00064 0.00087 -0.00083
Br29 0.00042 0.00035 0.00042
Br30 0.00028 -0.00004 0.00003
Br31 0.00059 -0.00019 -0.00029
Br32 0.00005 0.00024 0.00046
Br33 0.00040 -0.00030 -0.00009
Br34 -0.00053 -0.00028 -0.00014
Br35 -0.00041 0.00062 0.00037
Br36 0.00580 0.00030 -0.00046
Pd1 -0.00469 0.01538 -0.00724
Pd2 -0.00089 -0.00098 0.00033
Hg1 -0.00046 0.00091 0.00097
Hg2 0.00171 -0.00056 0.00062
Hg3 -0.00041 0.00034 -0.00064
Hg4 -0.00076 -0.00051 -0.00007
Hg5 -0.00087 -0.00049 -0.00015
Hg6 0.00066 -0.00049 0.00075

Br2 moved by 0.00517 -0.01408 0.00000; energy -272350.999301
Na1 0.00383 -0.00783 0.00950
Na2 0.00025 0.00037 -0.00036
Na3 -0.00034 -0.00013 0.00040
Na4 0.00232 -0.00642 -0.00683
Na5 0.00051 -0.00642 0.00666
Na6 -0.00001 0.00028 -0.00021
Na7 -0.00049 -0.00005 0.00032
Na8 0.00039 0.00042 0.00026
Na9 0.00045 0.00028 -0.00020
Ca1 -0.00050 -0.00053 0.00051
Cu1 -0.00027 -0.00017 0.00009
Cu2 -0.00036 0.00002 -0.00062
Cu3 0.00037 0.00033 0.00022
Cu4 0.00039 0.00124 0.00051
Cu5 0.00105 0.00041 -0.00029
Cu6 0.00112 0.00193 0.00046
Cu7 0.00031 -0.00007 -0.00072
Cu8 0.00081 0.00065 -0.00133
Cu9 -0.00073 0.00027 0.00001
Br1 0.00026 -0.00031 -0.00011
Br2 -0.01515 0.04002 -0.01898
Br3 -0.00056 -0.00355 -0.00065
Br4 0.00104 0.00012 -0.00025
Br5 0.00068 0.00060 -0.00004
Br6 0.00144 -0.00240 0.00007
Br7 0.00721 0.00140 0.00209
Br8 0.00009 -0.00025 0.00066
Br9 0.00013 0.00023 -0.00070
Br10 0.00037 -0.00478 -0.00023
Br11 -0.00075 -0.00045 0.00058
Br12 0.00054 0.00010 0.00004
Br13 0.00037 0.00036 -0.00007
Br14 -0.00016 -0.00014 0.00073
Br15 0.00020 0.00040 0.00031
Br16 -0.00071 -0.00046 0.00043
Br17 -0.00128 0.00346 -0.00029
Br18 -0.00157 -0.00105 0.00075
Br19 0.00098 0.00027 -0.00009
Br20 -0.00017 -0.00135 0.00012
Br21 -0.00079 0.00019 -0.00022
Br22 -0.00166 -0.00033 0.00046
Br23 0.00020 -0.00004 -0.00002
Br24 0.00015 0.00012 0.00025
Br25 0.00022 0.00036 0.00024
Br26 -0.00027 0.00035 -0.00035
Br27 0.00093 -0.00048 -0.00046
Br28 0.00027 0.00006 -0.00188
Br29 0.00057 0.00024 -0.00007
Br30 0.00031 0.00007 0.00009
Br31 0.00018 -0.00088 -0.00059
Br32 0.00018 -0.00002 0.00038
Br33 0.00023 0.00051 0.00008
Br34 -0.00061 -0.00028 0.00009
Br35 0.00013 0.00095 0.00006
Br36 -0.00504 -0.00211 0.00094
Pd1 0.00426 -0.01528 0.00725
Pd2 0.00085 0.00019 0.00007
Hg1 -0.00031 0.00049 0.00076
Hg2 -0.00029 -0.00003 0.00045
Hg3 -0.00061 0.00020 -0.00017
Hg4 -0.00048 -0.00046 -0.00045
Hg5 -0.00062 -0.00046 -0.00013
Hg6 0.00013 -0.00014 0.00050

Br2 moved by -0.00391 -0.00589 0.01323; energy -272350.999148
Na1 0.00470 -0.00975 0.01146
Na2 0.00047 0.00001 -0.00039
Na3 -0.00026 -0.00015 0.00036
Na4 -0.00200 0.00235 0.00425
Na5 0.00032 -0.00713 0.00808
Na6 0.00024 0.00001 0.00002
Na7 -0.00080 0.00034 -0.00007
Na8 0.00064 0.00025 0.00057
Na9 0.00050 0.00013 -0.00042
Ca1 -0.00060 -0.00129 -0.00046
Cu1 -0.00030 -0.00049 -0.00039
Cu2 -0.00012 -0.00075 -0.00068
Cu3 0.00057 0.00046 0.00064
Cu4 0.00035 0.00142 0.00018
Cu5 0.00098 0.00045 -0.00037
Cu6 0.00100 0.00130 0.00049
Cu7 0.00004 -0.00027 -0.00113
Cu8 0.00087 0.00074 -0.00137
Cu9 -0.00077 0.00039 0.00002
Br1 0.00018 -0.00034 -0.00014
Br2 0.02746 0.04006 -0.04492
Br3 -0.00001 -0.00120 -0.00040
Br4 -0.00050 0.00003 0.00063
Br5 0.00132 0.00108 0.00147
Br6 0.00090 -0.00061 -0.00013
Br7 0.00873 0.00119 0.00013
Br8 -0.00030 -0.00068 0.00109
Br9 0.00015 0.00020 -0.00059
Br10 0.00002 -0.00100 -0.00054
Br11 -0.00072 -0.00038 0.00058
Br12 0.00034 -0.00009 -0.00017
Br13 0.00026 0.00086 -0.00006
Br14 -0.00043 0.00004 0.00074
Br15 0.00022 0.00043 0.00034
Br16 -0.00052 -0.00025 0.00058
Br17 -0.00397 0.00071 -0.00398
Br18 -0.00179 -0.00123 0.00090
Br19 0.00081 0.00029 0.00007
Br20 -0.00008 -0.00143 0.00019
Br21 -0.00097 0.00019 -0.00030
Br22 -0.00153 -0.00030 0.00079
Br23 0.00014 -0.00015 0.00021
Br24 0.00018 0.00018 0.00028
Br25 0.00035 0.00021 0.00032
Br26 -0.00035 0.00044 -0.00028
Br27 0.00037 -0.00019 -0.00124
Br28 -0.00073 0.00106 -0.00112
Br29 0.00040 0.00061 0.00026
Br30 0.00042 -0.00002 0.00039
Br31 0.00030 -0.00066 -0.00081
Br32 0.00019 -0.00001 0.00040
Br33 -0.00012 0.00034 0.00312
Br34 -0.00062 -0.00029 0.00001
Br35 -0.00024 0.00074 0.00020
Br36 -0.00673 -0.00612 0.00281
Pd1 -0.02803 -0.02010 0.01693
Pd2 0.00004 -0.00054 0.00036
Hg1 -0.00073 0.00028 0.00116
Hg2 0.00027 -0.00040 0.00105
Hg3 -0.00001 0.00022 -0.00086
Hg4 -0.00021 -0.00012 -0.00091
Hg5 -0.00087 -0.00059 -0.00007
Hg6 0.00055 -0.00051 0.00070

Br2 moved by 0.00391 0.00589 -0.01323; energy -272350.999165
Na1 -0.00477 0.00956 -0.01032
Na2 0.00055 -0.00021 -0.00060
Na3 -0.00041 -0.00026 0.00045
Na4 0.00107 -0.00257 -0.00495
Na5 -0.00171 0.00793 -0.00912
Na6 0.00018 -0.00031 -0.00021
Na7 -0.00017 -0.00036 0.00076
Na8 0.00068 0.00069 -0.00003
Na9 0.00053 0.00028 -0.00006
Ca1 -0.00047 0.00050 0.00130
Cu1 -0.00047 0.00002 0.00005
Cu2 -0.00065 0.00068 -0.00074
Cu3 0.00012 0.00065 -0.00023
Cu4 0.00056 0.00093 0.00092
Cu5 0.00101 0.00040 -0.00026
Cu6 0.00106 0.00152 0.00034
Cu7 0.00055 0.00006 -0.00039
Cu8 0.00082 0.00057 -0.00115
Cu9 -0.00058 0.00014 -0.00002
Br1 0.00001 -0.00023 -0.00041
Br2 -0.02518 -0.03926 0.04441
Br3 -0.00035 -0.00199 0.00034
Br4 0.00162 0.00008 -0.00049
Br5 0.00027 0.00007 -0.00141
Br6 -0.00081 0.00104 0.00060
Br7 -0.00835 -0.00155 -0.00080
Br8 0.00125 0.00067 -0.00030
Br9 0.00016 0.00022 -0.00068
Br10 -0.00107 0.00110 0.00037
Br11 -0.00086 -0.00021 0.00048
Br12 0.00054 0.00005 0.00008
Br13 0.00040 0.00047 -0.00015
Br14 -0.00004 -0.00034 0.00069
Br15 0.00028 0.00040 0.00033
Br16 -0.00086 -0.00068 0.00037
Br17 0.00331 -0.00188 0.00344
Br18 -0.00132 -0.00100 0.00052
Br19 0.00114 0.00021 -0.00021
Br20 -0.00028 -0.00129 0.00017
Br21 -0.00070 0.00031 -0.00010
Br22 -0.00142 -0.00004 0.00031
Br23 0.00033 0.00007 -0.00006
Br24 0.00015 0.00003 0.00022
Br25 -0.00015 0.00069 -0.00014
Br26 -0.00029 0.00018 -0.00044
Br27 0.00005 -0.00089 -0.00065
Br28 0.00037 -0.00013 -0.00160
Br29 0.00059 -0.00002 0.00009
Br30 0.00016 0.00005 -0.00027
Br31 0.00047 -0.00043 -0.00007
Br32 0.00004 0.00023 0.00043
Br33 0.00077 -0.00014 -0.00322
Br34 -0.00051 -0.00027 -0.00006
Br35 -0.00004 0.00083 0.00023
Br36 0.00730 0.00411 -0.00228
Pd1 0.02660 0.01969 -0.01688
Pd2 -0.00010 -0.00026 0.00003
Hg1 -0.00004 0.00113 0.00057
Hg2 0.00113 -0.00019 0.00002
Hg3 -0.00102 0.00032 0.00006
Hg4 -0.00104 -0.00086 0.00040
Hg5 -0.00062 -0.00037 -0.00022
Hg6 0.00022 -0.00012 0.00055

Br3 moved by 0.01500 0.00000 0.00001; energy -272350.999278
Na1 -0.00016 0.00015 0.00031
Na2 0.00035 0.00000 -0.00073
Na3 -0.00009 -0.00034 0.00061
Na4 0.01329 0.00773 -0.00042
Na5 -0.00070 0.00011 -0.00025
Na6 0.00017 -0.00003 -0.00023
Na7 -0.00055 0.00000 0.00039
Na8 0.00066 0.00053 0.00024
Na9 0.00049 0.00039 -0.00004
Ca1 -0.00002 -0.00066 0.00065
Cu1 -0.00046 -0.00020 -0.00017
Cu2 -0.00083 0.00024 -0.00061
Cu3 0.00034 0.00061 0.00032
Cu4 0.00042 0.00119 0.00087
Cu5 0.00091 0.00054 -0.00035
Cu6 -0.00235 0.00571 -0.00066
Cu7 0.00051 -0.00010 -0.00108
Cu8 0.00086 0.00064 -0.00127
Cu9 -0.00068 0.00030 -0.00001
Br1 0.00008 -0.00028 -0.00023
Br2 0.00083 0.00055 0.00006
Br3 -0.04556 -0.01069 -0.01591
Br4 0.00066 0.00013 0.00010
Br5 0.00089 0.00063 0.00017
Br6 0.00011 0.00021 0.00031
Br7 0.00036 -0.00076 -0.00013
Br8 0.00052 0.00003 0.00020
Br9 0.00019 0.00017 -0.00060
Br10 0.00352 -0.00347 0.00684
Br11 0.00085 -0.00230 0.00070
Br12 0.00035 -0.00005 -0.00013
Br13 0.00090 0.00724 -0.00927
Br14 0.00009 -0.00043 0.00091
Br15 0.00051 0.00036 0.00030
Br16 -0.00073 -0.00050 0.00145
Br17 0.00107 -0.00114 -0.00101
Br18 -0.00162 -0.00104 0.00069
Br19 0.00101 0.00034 -0.00006
Br20 -0.00018 -0.00136 0.00012
Br21 -0.00093 0.00023 -0.00015
Br22 0.00245 0.00294 0.00499
Br23 0.00039 0.00013 0.00027
Br24 0.00007 0.00016 0.00023
Br25 0.00024 0.00039 0.00002
Br26 -0.00049 0.00026 -0.00042
Br27 0.00021 -0.00056 -0.00098
Br28 -0.00016 0.00044 -0.00136
Br29 0.00271 0.00014 -0.00176
Br30 0.00023 0.00002 0.00003
Br31 0.00039 -0.00051 -0.00046
Br32 -0.00382 -0.00157 0.00214
Br33 0.00021 0.00017 -0.00006
Br34 -0.00053 -0.00025 -0.00006
Br35 -0.00017 0.00083 0.00024
Br36 0.00043 -0.00104 -0.00005
Pd1 -0.00086 -0.00048 -0.00056
Pd2 0.02611 -0.00462 0.01492
Hg1 -0.00017 0.00067 0.00074
Hg2 0.00067 -0.00013 0.00023
Hg3 -0.00076 0.00001 -0.00041
Hg4 -0.00092 -0.00114 -0.00011
Hg5 -0.00170 -0.00013 -0.00014
Hg6 0.00038 -0.00040 0.00062

Br3 moved by -0.01500 0.00000 -0.00001; energy -272350.999288
Na1 -0.00024 0.00016 0.00033
Na2 0.00067 -0.00020 -0.00026
Na3 -0.00059 -0.00006 0.00020
Na4 -0.01363 -0.00733 -0.00018
Na5 -0.00057 0.00012 -0.00028
Na6 0.00024 -0.00027 0.00005
Na7 -0.00042 -0.00001 0.00029
Na8 0.00066 0.00041 0.00030
Na9 0.00054 0.00001 -0.00044
Ca1 -0.00106 -0.00015 0.00018
Cu1 -0.00031 -0.00026 -0.00017
Cu2 0.00007 -0.00033 -0.00082
Cu3 0.00036 0.00051 0.00011
Cu4 0.00049 0.00118 0.00022
Cu5 0.00108 0.00030 -0.00028
Cu6 0.00453 -0.00264 0.00167
Cu7 0.00008 -0.00009 -0.00044
Cu8 0.00083 0.00066 -0.00125
Cu9 -0.00067 0.00024 0.00002
Br1 0.00010 -0.00030 -0.00032
Br2 0.00075 -0.00026 -0.00070
Br3 0.04432 0.00700 0.01541
Br4 0.00044 -0.00002 0.00006
Br5 0.00069 0.00051 -0.00015
Br6 -0.00002 0.00022 0.00016
Br7 0.00006 0.00033 -0.00050
Br8 0.00041 -0.00005 0.00060
Br9 0.00011 0.00025 -0.00067
Br10 -0.00441 0.00347 -0.00679
Br11 -0.00245 0.00174 0.00036
Br12 0.00053 0.00001 0.00003
Br13 -0.00025 -0.00603 0.00915
Br14 -0.00058 0.00015 0.00051
Br15 -0.00001 0.00047 0.00038
Br16 -0.00064 -0.00043 -0.00052
Br17 -0.00165 0.00001 0.00054
Br18 -0.00149 -0.00119 0.00074
Br19 0.00094 0.00016 -0.00009
Br20 -0.00018 -0.00136 0.00024
Br21 -0.00074 0.00027 -0.00025
Br22 -0.00539 -0.00329 -0.00391
Br23 0.00008 -0.00021 -0.00012
Br24 0.00026 0.00006 0.00027
Br25 -0.00004 0.00051 0.00016
Br26 -0.00015 0.00037 -0.00030
Br27 0.00023 -0.00052 -0.00090
Br28 -0.00019 0.00049 -0.00136
Br29 -0.00165 0.00045 0.00206
Br30 0.00036 0.00001 0.00010
Br31 0.00038 -0.00057 -0.00043
Br32 0.00402 0.00176 -0.00126
Br33 0.00042 0.00004 0.00005
Br34 -0.00060 -0.00030 0.00001
Br35 -0.00012 0.00074 0.00019
Br36 0.00039 -0.00079 0.00047
Pd1 0.00004 0.00040 0.00058
Pd2 -0.02622 0.00378 -0.01453
Hg1 -0.00060 0.00073 0.00099
Hg2 0.00072 -0.00046 0.00084
Hg3 -0.00026 0.00053 -0.00041
Hg4 -0.00032 0.00016 -0.00041
Hg5 0.00023 -0.00083 -0.00014
Hg6 0.00040 -0.00023 0.00063

Br3 moved by -0.00517 0.01408 0.00000; energy -272350.998920
Na1 -0.00046 0.00058 0.00018
Na2 0.00057 -0.00010 -0.00066
Na3 -0.00085 -0.00082 0.00071
Na4 -0.00050 0.00006 -0.00042
Na5 -0.00073 -0.00041 -0.00018
Na6 0.00084 -0.00012 -0.00005
Na7 -0.00045 -0.00012 0.00051
Na8 0.00085 0.00019 0.00030
Na9 0.00051 0.00025 -0.00021
Ca1 -0.00126 -0.00050 0.00124
Cu1 -0.00036 -0.00030 -0.00016
Cu2 0.00033 -0.00038 -0.00111
Cu3 0.00062 0.00055 -0.00033
Cu4 0.00081 0.00128 -0.00023
Cu5 0.00134 0.00007 0.00000
Cu6 0.00629 0.04299 0.01848
Cu7 0.00061 0.00053 -0.00086
Cu8 0.00096 0.00067 -0.00118
Cu9 -0.00072 0.00018 0.00012
Br1 -0.00007 -0.00042 -0.00044
Br2 0.00174 0.00232 0.00129
Br3 0.00717 -0.09465 0.02749
Br4 0.00060 0.00008 0.00016
Br5 0.00067 0.00046 -0.00009
Br6 0.00002 0.00053 0.00042
Br7 -0.00077 0.00280 -0.00066
Br8 0.00057 0.00013 0.00039
Br9 -0.00001 0.00035 -0.00086
Br10 -0.00427 -0.00181 -0.00125
Br11 -0.00407 0.00674 0.00198
Br12 0.00056 0.00000 0.00038
Br13 0.00901 0.00539 -0.00526
Br14 -0.00089 0.00005 0.00042
Br15 0.00015 0.00039 0.00023
Br16 -0.00081 -0.00073 -0.00192
Br17 -0.00248 0.00039 0.00068
Br18 -0.00153 -0.00102 0.00068
Br19 0.00096 0.00019 -0.00058
Br20 -0.00028 -0.00134 0.00027
Br21 -0.00093 0.00059 -0.00006
Br22 0.00257 0.00472 0.00471
Br23 0.00044 0.00022 0.00033
Br24 0.00014 -0.00002 0.00026
Br25 -0.00001 0.00050 0.00018
Br26 -0.00014 0.00038 -0.00055
Br27 0.00021 -0.00060 -0.00088
Br28 -0.00022 0.00100 -0.00108
Br29 0.00004 -0.00010 0.00064
Br30 0.00042 0.00012 -0.00032
Br31 0.00048 -0.00032 -0.00058
Br32 -0.00079 0.00238 -0.00579
Br33 0.00070 0.00078 -0.00064
Br34 -0.00057 -0.00030 -0.00014
Br35 -0.00007 0.00054 0.00011
Br36 0.00077 -0.00132 0.00155
Pd1 -0.00046 0.00030 0.00090
Pd2 -0.01708 0.02885 -0.03954
Hg1 -0.00055 0.00075 0.00120
Hg2 0.00139 -0.00180 0.00004
Hg3 -0.00024 0.00016 -0.00001
Hg4 -0.00095 -0.00116 -0.00024
Hg5 -0.00033 -0.00011 -0.00039
Hg6 0.00051 0.00003 0.00080

Br3 moved by 0.00517 -0.01408 0.00000; energy -272350.998944
Na1 0.00006 -0.00026 0.00045
Na2 0.00046 -0.00010 -0.00033
Na3 0.00019 0.00042 0.00010
Na4 -0.00055 -0.00018 -0.00018
Na5 -0.00054 0.00064 -0.00034
Na6 -0.00044 -0.00018 -0.00013
Na7 -0.00052 0.00010 0.00017
Na8 0.00047 0.00074 0.00024
Na9 0.00052 0.00015 -0.00028
Ca1 0.00018 -0.00030 -0.00040
Cu1 -0.00042 -0.00016 -0.00019
Cu2 -0.00109 0.00030 -0.00032
Cu3 0.00009 0.00057 0.00074
Cu4 0.00011 0.00107 0.00133
Cu5 0.00065 0.00078 -0.00062
Cu6 -0.00497 -0.04324 -0.01872
Cu7 -0.00001 -0.00072 -0.00069
Cu8 0.00073 0.00063 -0.00135
Cu9 -0.00063 0.00035 -0.00012
Br1 0.00026 -0.00015 -0.00011
Br2 -0.00012 -0.00198 -0.00189
Br3 -0.00713 0.09564 -0.02874
Br4 0.00050 0.00003 0.00000
Br5 0.00091 0.00068 0.00011
Br6 0.00007 -0.00010 0.00003
Br7 0.00115 -0.00311 0.00002
Br8 0.00037 -0.00015 0.00041
Br9 0.00032 0.00007 -0.00041
Br10 0.00322 0.00193 0.00106
Br11 0.00258 -0.00753 -0.00094
Br12 0.00033 -0.00004 -0.00049
Br13 -0.00843 -0.00406 0.00512
Br14 0.00039 -0.00035 0.00099
Br15 0.00037 0.00044 0.00048
Br16 -0.00056 -0.00023 0.00286
Br17 0.00186 -0.00153 -0.00115
Br18 -0.00158 -0.00120 0.00075
Br19 0.00099 0.00031 0.00044
Br20 -0.00008 -0.00138 0.00009
Br21 -0.00073 -0.00009 -0.00035
Br22 -0.00551 -0.00513 -0.00366
Br23 0.00003 -0.00030 -0.00017
Br24 0.00018 0.00025 0.00024
Br25 0.00020 0.00040 0.00001
Br26 -0.00051 0.00024 -0.00017
Br27 0.00022 -0.00048 -0.00099
Br28 -0.00014 -0.00006 -0.00162
Br29 0.00096 0.00068 -0.00029
Br30 0.00017 -0.00009 0.00044
Br31 0.00029 -0.00076 -0.00030
Br32 0.00108 -0.00230 0.00691
Br33 -0.00005 -0.00055 0.00061
Br34 -0.00056 -0.00026 0.00008
Br35 -0.00021 0.00103 0.00032
Br36 0.00005 -0.00052 -0.00111
Pd1 -0.00038 -0.00036 -0.00082
Pd2 0.01745 -0.03057 0.04180
Hg1 -0.00021 0.00066 0.00053
Hg2 0.00001 0.00121 0.00106
Hg3 -0.00078 0.00038 -0.00081
Hg4 -0.00030 0.00016 -0.00029
Hg5 -0.00120 -0.00081 0.00012
Hg6 0.00027 -0.00066 0.00044

Br3 moved by -0.00391 -0.00589 0.01323; energy -272350.998941
Na1 -0.00019 0.00001 0.00042
Na2 0.00093 -0.00038 -0.00010
Na3 0.00014 0.00032 0.00016
Na4 -0.00489 -0.00229 -0.00049
Na5 -0.00062 0.00040 -0.00010
Na6 -0.00037 -0.00037 0.00001
Na7 -0.00058 0.00008 0.00007
Na8 0.00059 0.00057 0.00045
Na9 0.00054 -0.00011 -0.00061
Ca1 -0.00051 0.00000 -0.00080
Cu1 -0.00049 -0.00014 -0.00037
Cu2 -0.00119 0.00070 -0.00023
Cu3 0.00057 0.00050 0.00040
Cu4 0.00039 0.00113 0.00055
Cu5 0.00069 0.00080 -0.00060
Cu6 -0.00229 -0.01234 -0.00758
Cu7 0.00013 -0.00054 -0.00120
Cu8 0.00078 0.00061 -0.00137
Cu9 -0.00066 0.00035 -0.00022
Br1 0.00017 -0.00018 -0.00013
Br2 0.00145 0.00005 -0.00076
Br3 0.00051 0.06462 -0.07533
Br4 0.00049 -0.00002 -0.00019
Br5 0.00090 0.00065 0.00013
Br6 0.00009 0.00001 -0.00008
Br7 0.00032 -0.00057 -0.00092
Br8 0.00046 -0.00003 0.00028
Br9 0.00034 0.00009 -0.00038
Br10 0.00277 0.00265 -0.00147
Br11 -0.00043 -0.00041 -0.00087
Br12 0.00026 -0.00008 -0.00047
Br13 -0.00891 -0.00838 0.00834
Br14 0.00036 -0.00029 0.00100
Br15 0.00023 0.00044 0.00047
Br16 0.00011 -0.00097 0.00531
Br17 -0.00084 -0.00106 0.00015
Br18 -0.00157 -0.00120 0.00079
Br19 0.00099 0.00019 0.00058
Br20 -0.00013 -0.00140 0.00024
Br21 -0.00070 0.00000 -0.00048
Br22 -0.00014 -0.00015 0.00049
Br23 0.00024 -0.00006 0.00022
Br24 0.00021 0.00020 0.00035
Br25 0.00010 0.00049 0.00008
Br26 -0.00037 0.00028 -0.00006
Br27 0.00018 -0.00045 -0.00096
Br28 -0.00015 0.00014 -0.00137
Br29 -0.00180 0.00061 0.00188
Br30 0.00028 -0.00010 0.00048
Br31 0.00034 -0.00070 -0.00028
Br32 0.00402 -0.00493 0.00461
Br33 0.00010 -0.00051 0.00054
Br34 -0.00069 -0.00026 0.00009
Br35 -0.00030 0.00098 0.00027
Br36 -0.00019 0.00028 0.00277
Pd1 -0.00138 0.00247 0.00139
Pd2 0.01191 -0.04175 0.06297
Hg1 -0.00035 0.00061 0.00045
Hg2 0.00032 0.00060 0.00187
Hg3 -0.00066 0.00066 -0.00070
Hg4 -0.00067 -0.00054 -0.00027
Hg5 -0.00137 -0.00067 0.00025
Hg6 0.00054 -0.00061 0.00035

Br3 moved by 0.00391 0.00589 -0.01323; energy -272350.998944
Na1 -0.00021 0.00029 0.00021
Na2 0.00009 0.00019 -0.00089
Na3 -0.00079 -0.00072 0.00066
Na4 0.00399 0.00224 -0.00005
Na5 -0.00066 -0.00017 -0.00042
Na6 0.00075 0.00006 -0.00020
Na7 -0.00038 -0.00010 0.00061
Na8 0.00072 0.00036 0.00009
Na9 0.00049 0.00052 0.00013
Ca1 -0.00055 -0.00080 0.00165
Cu1 -0.00029 -0.00032 0.00003
Cu2 0.00041 -0.00077 -0.00119
Cu3 0.00013 0.00063 0.00004
Cu4 0.00053 0.00123 0.00053
Cu5 0.00131 0.00004 -0.00003
Cu6 0.00445 0.01551 0.00842
Cu7 0.00046 0.00036 -0.00032
Cu8 0.00091 0.00070 -0.00115
Cu9 -0.00069 0.00018 0.00023
Br1 0.00003 -0.00039 -0.00042
Br2 0.00012 0.00024 0.00013
Br3 -0.00224 -0.06486 0.07111
Br4 0.00063 0.00014 0.00034
Br5 0.00068 0.00049 -0.00011
Br6 0.00001 0.00042 0.00053
Br7 0.00010 0.00015 0.00030
Br8 0.00048 0.00001 0.00052
Br9 -0.00004 0.00032 -0.00089
Br10 -0.00376 -0.00247 0.00120
Br11 -0.00118 -0.00016 0.00192
Br12 0.00063 0.00004 0.00037
Br13 0.00939 0.00942 -0.00832
Br14 -0.00084 -0.00001 0.00043
Br15 0.00028 0.00039 0.00022
Br16 -0.00153 0.00005 -0.00459
Br17 0.00027 -0.00010 -0.00064
Br18 -0.00154 -0.00102 0.00064
Br19 0.00096 0.00031 -0.00072
Br20 -0.00023 -0.00132 0.00012
Br21 -0.00097 0.00050 0.00007
Br22 -0.00274 -0.00017 0.00064
Br23 0.00024 -0.00002 -0.00007
Br24 0.00012 0.00002 0.00015
Br25 0.00009 0.00041 0.00010
Br26 -0.00028 0.00034 -0.00065
Br27 0.00025 -0.00063 -0.00091
Br28 -0.00020 0.00078 -0.00134
Br29 0.00285 -0.00004 -0.00156
Br30 0.00031 0.00013 -0.00036
Br31 0.00043 -0.00039 -0.00061
Br32 -0.00359 0.00486 -0.00345
Br33 0.00055 0.00075 -0.00057
Br34 -0.00045 -0.00029 -0.00014
Br35 0.00002 0.00059 0.00016
Br36 0.00100 -0.00209 -0.00231
Pd1 0.00055 -0.00251 -0.00140
Pd2 -0.01090 0.03793 -0.05876
Hg1 -0.00041 0.00080 0.00128
Hg2 0.00107 -0.00116 -0.00075
Hg3 -0.00038 -0.00013 -0.00012
Hg4 -0.00058 -0.00046 -0.00025
Hg5 -0.00014 -0.00027 -0.00053
Hg6 0.00024 -0.00002 0.00089

Br4 moved by 0.01500 0.00000 0.00001; energy -272350.999286
Na1 -0.00024 0.00015 0.00061
Na2 0.00063 -0.00061 -0.00030
Na3 -0.00027 -0.00034 0.00027
Na4 0.01168 0.00405 0.00172
Na5 -0.00110 0.00064 0.00001
Na6 0.00035 -0.00026 0.00007
Na7 -0.00075 0.00042 -0.00009
Na8 0.01497 0.00759 -0.00150
Na9 0.00067 -0.00012 -0.00061
Ca1 -0.00115 -0.00097 -0.00083
Cu1 -0.00035 -0.00015 -0.00013
Cu2 -0.00036 0.00027 -0.00087
Cu3 0.00016 0.00046 -0.00006
Cu4 0.00026 0.00104 0.00050
Cu5 0.00007 0.00016 0.00050
Cu6 0.00096 0.00128 0.00032
Cu7 0.00035 -0.00003 -0.00076
Cu8 0.00039 0.00059 -0.00086
Cu9 -0.00087 0.00023 0.00006
Br1 -0.00009 -0.00032 -0.00059
Br2 0.00236 0.00021 -0.00101
Br3 -0.00007 -0.00151 -0.00005
Br4 -0.04511 -0.01242 0.01264
Br5 0.00071 0.00051 -0.00006
Br6 0.00008 0.00029 0.00022
Br7 0.00051 -0.00013 -0.00034
Br8 0.00038 -0.00111 0.00065
Br9 0.00024 0.00023 -0.00081
Br10 0.00044 0.00089 -0.00065
Br11 -0.00066 -0.00008 0.00058
Br12 0.00033 -0.00125 0.00031
Br13 0.00039 0.00073 -0.00010
Br14 0.00702 -0.00327 -0.00309
Br15 -0.00012 0.00018 0.00013
Br16 0.00037 -0.00069 0.00020
Br17 0.00135 -0.00058 0.00067
Br18 -0.00036 0.00222 -0.00160
Br19 0.00037 0.00077 0.00413
Br20 0.00013 -0.00130 0.00017
Br21 -0.00021 0.00108 0.00044
Br22 -0.00149 -0.00032 0.00055
Br23 0.00000 -0.00017 0.00005
Br24 0.00041 0.00041 0.00020
Br25 0.00025 0.00045 0.00012
Br26 -0.00008 0.00043 -0.00014
Br27 0.00030 -0.00060 -0.00154
Br28 -0.00010 0.00044 -0.00133
Br29 0.00121 0.00253 0.00241
Br30 0.00048 0.00004 0.00035
Br31 0.00043 -0.00054 -0.00045
Br32 0.00018 0.00019 0.00058
Br33 0.00340 -0.00131 0.00316
Br34 -0.00050 -0.00023 0.00003
Br35 -0.00014 0.00078 0.00020
Br36 0.00053 -0.00098 0.00025
Pd1 -0.00103 -0.00057 0.00011
Pd2 -0.00051 -0.00027 -0.00009
Hg1 -0.00061 0.00089 0.00121
Hg2 0.00025 -0.00055 0.00048
Hg3 0.00232 -0.00015 -0.01646
Hg4 0.00063 -0.00014 -0.00061
Hg5 0.00017 0.00142 -0.00009
Hg6 0.00043 -0.00059 0.00112

Br4 moved by -0.01500 0.00000 -0.00001; energy -272350.999269
Na1 -0.00016 0.00016 0.00002
Na2 0.00039 0.00041 -0.00069
Na3 -0.00040 -0.00007 0.00054
Na4 -0.01356 -0.00450 -0.00242
Na5 -0.00017 -0.00040 -0.00053
Na6 0.00006 -0.00004 -0.00026
Na7 -0.00022 -0.00043 0.00078
Na8 -0.01280 -0.00616 0.00197
Na9 0.00036 0.00052 0.00012
Ca1 0.00007 0.00017 0.00166
Cu1 -0.00043 -0.00031 -0.00021
Cu2 -0.00040 -0.00035 -0.00055
Cu3 0.00054 0.00066 0.00050
Cu4 0.00064 0.00132 0.00060
Cu5 0.00191 0.00068 -0.00112
Cu6 0.00111 0.00154 0.00051
Cu7 0.00024 -0.00018 -0.00076
Cu8 0.00131 0.00072 -0.00166
Cu9 -0.00048 0.00031 -0.00006
Br1 0.00028 -0.00025 0.00004
Br2 -0.00081 0.00008 0.00039
Br3 -0.00029 -0.00170 -0.00004
Br4 0.04637 0.01242 -0.01260
Br5 0.00087 0.00063 0.00008
Br6 0.00001 0.00014 0.00024
Br7 -0.00008 -0.00029 -0.00029
Br8 0.00056 0.00110 0.00014
Br9 0.00006 0.00019 -0.00046
Br10 -0.00151 -0.00081 0.00050
Br11 -0.00092 -0.00051 0.00047
Br12 0.00055 0.00120 -0.00040
Br13 0.00026 0.00061 -0.00012
Br14 -0.00741 0.00296 0.00440
Br15 0.00061 0.00065 0.00054
Br16 -0.00176 -0.00023 0.00074
Br17 -0.00187 -0.00058 -0.00114
Br18 -0.00277 -0.00448 0.00303
Br19 0.00152 -0.00028 -0.00432
Br20 -0.00049 -0.00141 0.00020
Br21 -0.00146 -0.00057 -0.00084
Br22 -0.00145 -0.00003 0.00055
Br23 0.00048 0.00009 0.00010
Br24 -0.00008 -0.00020 0.00031
Br25 -0.00004 0.00044 0.00006
Br26 -0.00056 0.00020 -0.00057
Br27 0.00014 -0.00049 -0.00031
Br28 -0.00026 0.00049 -0.00139
Br29 -0.00019 -0.00194 -0.00208
Br30 0.00011 -0.00001 -0.00023
Br31 0.00034 -0.00055 -0.00044
Br32 0.00005 0.00003 0.00025
Br33 -0.00282 0.00155 -0.00326
Br34 -0.00063 -0.00033 -0.00008
Br35 -0.00014 0.00079 0.00023
Br36 0.00028 -0.00083 0.00019
Pd1 0.00020 0.00051 -0.00007
Pd2 0.00046 -0.00053 0.00049
Hg1 -0.00016 0.00049 0.00051
Hg2 0.00115 -0.00004 0.00060
Hg3 -0.00342 0.00072 0.01609
Hg4 -0.00188 -0.00083 0.00009
Hg5 -0.00165 -0.00239 -0.00019
Hg6 0.00035 -0.00003 0.00011

Br4 moved by -0.00517 0.01408 0.00000; energy -272350.999524
Na1 -0.00018 0.00015 0.00034
Na2 0.00038 -0.00048 -0.00036
Na3 -0.00032 -0.00024 0.00036
Na4 -0.00075 -0.00032 -0.00035
Na5 -0.00026 -0.00003 -0.00041
Na6 0.00018 -0.00012 -0.00007
Na7 -0.00035 -0.00018 0.00054
Na8 0.00215 0.00102 0.00013
Na9 0.00056 -0.00007 -0.00045
Ca1 -0.00073 0.00062 0.00036
Cu1 -0.00040 -0.00030 -0.00028
Cu2 -0.00013 -0.00013 -0.00036
Cu3 0.00039 0.00060 0.00033
Cu4 0.00042 0.00117 0.00058
Cu5 0.00141 0.00070 -0.00080
Cu6 0.00103 0.00130 0.00042
Cu7 0.00027 -0.00027 -0.00075
Cu8 0.00039 0.00059 -0.00077
Cu9 -0.00059 0.00028 -0.00004
Br1 0.00001 -0.00033 -0.00045
Br2 0.00028 0.00008 -0.00011
Br3 -0.00015 -0.00158 -0.00008
Br4 0.00468 -0.01185 -0.00430
Br5 0.00078 0.00061 0.00006
Br6 0.00004 0.00022 0.00026
Br7 0.00024 -0.00028 -0.00030
Br8 -0.00056 0.00291 0.00020
Br9 0.00010 0.00018 -0.00053
Br10 -0.00017 0.00031 -0.00032
Br11 -0.00075 -0.00013 0.00058
Br12 -0.00067 0.00276 -0.00028
Br13 0.00034 0.00066 -0.00012
Br14 -0.00482 0.00068 0.00276
Br15 0.00029 0.00053 0.00045
Br16 -0.00109 -0.00030 0.00069
Br17 -0.00095 -0.00063 -0.00060
Br18 0.00066 0.00132 -0.00141
Br19 0.00143 -0.00171 -0.00049
Br20 -0.00010 -0.00156 0.00017
Br21 -0.00028 0.00074 0.00009
Br22 -0.00155 0.00007 0.00057
Br23 0.00019 0.00002 -0.00010
Br24 0.00028 0.00047 0.00022
Br25 -0.00002 0.00065 0.00006
Br26 -0.00034 0.00030 -0.00022
Br27 0.00013 -0.00030 -0.00076
Br28 -0.00013 0.00043 -0.00123
Br29 0.00231 0.00210 0.00197
Br30 0.00029 -0.00008 -0.00001
Br31 0.00039 -0.00059 -0.00043
Br32 0.00012 0.00020 0.00047
Br33 -0.00178 0.00027 -0.00178
Br34 -0.00054 -0.00024 -0.00006
Br35 -0.00008 0.00069 0.00013
Br36 0.00039 -0.00089 0.00018
Pd1 -0.00027 0.00016 -0.00003
Pd2 -0.00016 -0.00038 0.00012
Hg1 -0.00035 0.00054 0.00068
Hg2 0.00042 -0.00031 0.00053
Hg3 -0.00146 0.00323 0.00434
Hg4 -0.00035 -0.00124 0.00049
Hg5 -0.00053 -0.00166 -0.00071
Hg6 0.00025 -0.00036 0.00089

Br4 moved by 0.00517 -0.01408 0.00000; energy -272350.999528
Na1 -0.00021 0.00016 0.00029
Na2 0.00064 0.00028 -0.00063
Na3 -0.00035 -0.00016 0.00045
Na4 -0.00012 0.00025 -0.00023
Na5 -0.00101 0.00027 -0.00011
Na6 0.00023 -0.00018 -0.00012
Na7 -0.00061 0.00017 0.00014
Na8 -0.00092 -0.00014 0.00043
Na9 0.00048 0.00047 -0.00004
Ca1 -0.00034 -0.00143 0.00046
Cu1 -0.00038 -0.00017 -0.00006
Cu2 -0.00063 0.00005 -0.00107
Cu3 0.00031 0.00051 0.00010
Cu4 0.00049 0.00119 0.00052
Cu5 0.00057 0.00015 0.00018
Cu6 0.00103 0.00152 0.00041
Cu7 0.00032 0.00007 -0.00077
Cu8 0.00130 0.00072 -0.00175
Cu9 -0.00076 0.00026 0.00004
Br1 0.00017 -0.00025 -0.00009
Br2 0.00129 0.00021 -0.00052
Br3 -0.00021 -0.00162 0.00000
Br4 -0.00353 0.01196 0.00387
Br5 0.00079 0.00053 -0.00004
Br6 0.00006 0.00021 0.00021
Br7 0.00019 -0.00015 -0.00034
Br8 0.00146 -0.00281 0.00060
Br9 0.00020 0.00023 -0.00074
Br10 -0.00089 -0.00023 0.00016
Br11 -0.00083 -0.00046 0.00048
Br12 0.00160 -0.00292 0.00020
Br13 0.00031 0.00067 -0.00009
Br14 0.00435 -0.00095 -0.00137
Br15 0.00021 0.00030 0.00023
Br16 -0.00029 -0.00062 0.00026
Br17 0.00041 -0.00053 0.00011
Br18 -0.00377 -0.00357 0.00283
Br19 0.00047 0.00220 0.00028
Br20 -0.00026 -0.00116 0.00019
Br21 -0.00139 -0.00024 -0.00049
Br22 -0.00140 -0.00042 0.00053
Br23 0.00028 -0.00010 0.00025
Br24 0.00005 -0.00026 0.00028
Br25 0.00023 0.00025 0.00012
Br26 -0.00030 0.00033 -0.00049
Br27 0.00030 -0.00078 -0.00109
Br28 -0.00023 0.00050 -0.00149
Br29 -0.00133 -0.00151 -0.00164
Br30 0.00029 0.00011 0.00014
Br31 0.00038 -0.00049 -0.00046
Br32 0.00011 0.00001 0.00036
Br33 0.00240 -0.00006 0.00174
Br34 -0.00059 -0.00031 0.00001
Br35 -0.00020 0.00088 0.00030
Br36 0.00042 -0.00092 0.00025
Pd1 -0.00057 -0.00023 0.00006
Pd2 0.00011 -0.00042 0.00028
Hg1 -0.00041 0.00085 0.00104
Hg2 0.00098 -0.00028 0.00054
Hg3 0.00044 -0.00263 -0.00450
Hg4 -0.00090 0.00026 -0.00100
Hg5 -0.00096 0.00070 0.00043
Hg6 0.00052 -0.00026 0.00035

Br4 moved by -0.00391 -0.00589 0.01323; energy -272350.998845
Na1 -0.00007 0.00028 -0.00044
Na2 0.00070 0.00043 -0.00007
Na3 -0.00029 -0.00023 0.00018
Na4 -0.00149 -0.00023 -0.00002
Na5 -0.00033 -0.00018 0.00020
Na6 0.00011 0.00003 -0.00057
Na7 -0.00038 0.00009 0.00020
Na8 -0.00879 -0.00396 0.00188
Na9 0.00058 0.00025 -0.00029
Ca1 -0.00042 -0.00051 0.00031
Cu1 -0.00046 -0.00041 -0.00038
Cu2 -0.00056 0.00018 -0.00100
Cu3 0.00038 0.00045 -0.00012
Cu4 0.00051 0.00139 0.00067
Cu5 0.00139 -0.00001 -0.00029
Cu6 0.00109 0.00159 0.00069
Cu7 0.00001 -0.00034 -0.00076
Cu8 0.00124 0.00074 -0.00188
Cu9 -0.00051 0.00031 -0.00040
Br1 0.00034 -0.00035 0.00035
Br2 -0.00086 0.00001 0.00003
Br3 -0.00022 -0.00157 -0.00025
Br4 0.02805 0.01047 -0.10317
Br5 0.00087 0.00073 0.00025
Br6 -0.00016 0.00008 0.00021
Br7 0.00016 -0.00028 -0.00050
Br8 0.00099 -0.00047 -0.00061
Br9 -0.00001 0.00025 -0.00038
Br10 -0.00220 -0.00122 0.00046
Br11 -0.00094 -0.00050 0.00001
Br12 0.00152 -0.00106 -0.00090
Br13 0.00021 0.00059 -0.00014
Br14 -0.00787 0.00363 0.00200
Br15 0.00050 0.00065 0.00058
Br16 -0.00156 0.00005 0.00079
Br17 0.00027 -0.00040 -0.00024
Br18 -0.00582 -0.00875 0.00484
Br19 -0.00273 -0.00006 -0.00622
Br20 -0.00036 -0.00135 0.00022
Br21 -0.00005 0.00050 -0.00028
Br22 -0.00126 -0.00014 0.00041
Br23 0.00049 -0.00011 0.00025
Br24 -0.00019 -0.00042 0.00052
Br25 -0.00005 0.00030 -0.00007
Br26 -0.00037 0.00040 -0.00012
Br27 0.00022 -0.00046 0.00243
Br28 -0.00012 0.00049 -0.00099
Br29 0.00157 0.00167 -0.00084
Br30 0.00028 0.00001 0.00031
Br31 0.00034 -0.00045 -0.00022
Br32 0.00011 0.00015 0.00067
Br33 0.00263 -0.00031 -0.00007
Br34 -0.00063 -0.00038 0.00018
Br35 -0.00029 0.00075 0.00047
Br36 0.00044 -0.00084 0.00023
Pd1 -0.00013 0.00006 0.00073
Pd2 0.00081 -0.00064 0.00082
Hg1 -0.00015 0.00003 -0.00023
Hg2 0.00029 -0.00034 0.00071
Hg3 -0.00297 0.00097 0.09930
Hg4 -0.00225 0.00017 0.00050
Hg5 -0.00217 -0.00223 0.00106
Hg6 0.00052 0.00053 -0.00101

Br4 moved by 0.00391 0.00589 -0.01323; energy -272350.998820
Na1 -0.00033 0.00003 0.00107
Na2 0.00031 -0.00063 -0.00092
Na3 -0.00039 -0.00017 0.00063
Na4 0.00049 0.00014 -0.00059
Na5 -0.00095 0.00042 -0.00071
Na6 0.00030 -0.00032 0.00037
Na7 -0.00059 -0.00009 0.00047
Na8 0.01030 0.00496 -0.00126
Na9 0.00045 0.00015 -0.00020
Ca1 -0.00064 -0.00029 0.00050
Cu1 -0.00032 -0.00005 0.00003
Cu2 -0.00020 -0.00026 -0.00042
Cu3 0.00032 0.00067 0.00055
Cu4 0.00039 0.00097 0.00043
Cu5 0.00060 0.00084 -0.00032
Cu6 0.00097 0.00123 0.00014
Cu7 0.00058 0.00013 -0.00075
Cu8 0.00043 0.00057 -0.00062
Cu9 -0.00083 0.00023 0.00039
Br1 -0.00016 -0.00023 -0.00089
Br2 0.00241 0.00028 -0.00066
Br3 -0.00014 -0.00163 0.00017
Br4 -0.02789 -0.01007 0.10950
Br5 0.00071 0.00042 -0.00023
Br6 0.00026 0.00035 0.00025
Br7 0.00026 -0.00015 -0.00013
Br8 -0.00005 0.00044 0.00142
Br9 0.00031 0.00016 -0.00088
Br10 0.00110 0.00128 -0.00062
Br11 -0.00063 -0.00009 0.00105
Br12 -0.00063 0.00101 0.00079
Br13 0.00044 0.00074 -0.00007
Br14 0.00755 -0.00396 -0.00061
Br15 0.00000 0.00018 0.00010
Br16 0.00016 -0.00096 0.00016
Br17 -0.00083 -0.00075 -0.00027
Br18 0.00283 0.00670 -0.00350
Br19 0.00468 0.00053 0.00598
Br20 0.00000 -0.00138 0.00014
Br21 -0.00163 -0.00002 -0.00013
Br22 -0.00168 -0.00021 0.00070
Br23 -0.00002 0.00003 -0.00009
Br24 0.00052 0.00064 -0.00002
Br25 0.00026 0.00059 0.00025
Br26 -0.00027 0.00023 -0.00059
Br27 0.00021 -0.00061 -0.00417
Br28 -0.00024 0.00045 -0.00173
Br29 -0.00057 -0.00107 0.00121
Br30 0.00031 0.00001 -0.00018
Br31 0.00043 -0.00063 -0.00067
Br32 0.00012 0.00006 0.00015
Br33 -0.00201 0.00052 0.00007
Br34 -0.00050 -0.00017 -0.00022
Br35 0.00000 0.00082 -0.00004
Br36 0.00037 -0.00097 0.00020
Pd1 -0.00071 -0.00012 -0.00069
Pd2 -0.00084 -0.00017 -0.00041
Hg1 -0.00061 0.00135 0.00194
Hg2 0.00111 -0.00024 0.00036
Hg3 0.00252 -0.00084 -0.10627
Hg4 0.00102 -0.00113 -0.00103
Hg5 0.00068 0.00126 -0.00134
Hg6 0.00025 -0.00115 0.00224

Br5 moved by 0.01500 0.00000 0.00001; energy -272350.998932
Na1 0.00106 -0.00337 -0.00253
Na2 0.00040 -0.00023 -0.00056
Na3 -0.00079 0.00010 0.00002
Na4 -0.00046 -0.00011 -0.00039
Na5 -0.00062 0.00028 -0.00047
Na6 0.00021 0.00005 -0.00018
Na7 -0.00090 -0.00005 0.00044
Na8 0.00063 0.00046 0.00014
Na9 -0.00045 -0.00088 0.00018
Ca1 -0.00194 0.00022 0.00150
Cu1 0.01095 -0.01656 0.00265
Cu2 -0.00043 -0.00005 -0.00064
Cu3 -0.00021 0.00011 0.00014
Cu4 0.00027 0.00138 0.00013
Cu5 0.00139 0.00080 0.00001
Cu6 0.00101 0.00135 0.00029
Cu7 0.01825 0.00888 0.02987
Cu8 0.00103 0.00112 -0.00140
Cu9 -0.00073 0.00075 -0.00003
Br1 -0.00010 -0.00136 -0.00052
Br2 0.00107 0.00036 0.00046
Br3 -0.00008 -0.00169 0.00008
Br4 0.00047 0.00002 0.00013
Br5 -0.09266 0.00175 -0.01716
Br6 0.00000 0.00003 0.00047
Br7 0.00021 -0.00017 -0.00030
Br8 0.00034 -0.00018 0.00041
Br9 0.00180 -0.00423 -0.00062
Br10 -0.00049 0.00013 -0.00007
Br11 -0.00078 -0.00035 0.00126
Br12 0.00018 0.00001 -0.00016
Br13 0.00034 0.00073 -0.00003
Br14 -0.00066 -0.00049 0.00051
Br15 0.00930 -0.00103 -0.00901
Br16 0.00196 0.00221 0.00318
Br17 -0.00019 -0.00055 -0.00024
Br18 -0.00189 -0.00132 0.00072
Br19 0.00085 0.00009 -0.00047
Br20 -0.00007 -0.00183 0.00015
Br21 -0.00042 0.00023 0.00030
Br22 -0.00391 -0.00060 0.00283
Br23 0.00184 0.00295 -0.00233
Br24 0.00736 -0.00319 0.00362
Br25 0.00069 0.00059 0.00021
Br26 -0.00670 -0.00201 -0.00247
Br27 0.00348 -0.00248 -0.00343
Br28 0.00707 -0.00208 0.00279
Br29 0.00097 0.00015 -0.00019
Br30 0.00058 -0.00004 0.00006
Br31 0.00176 0.00259 -0.00321
Br32 0.00016 -0.00012 0.00062
Br33 0.00058 0.00029 -0.00005
Br34 0.00001 -0.00004 0.00002
Br35 -0.00009 0.00065 0.00025
Br36 0.00174 -0.00015 0.00149
Pd1 -0.00085 0.00001 -0.00050
Pd2 -0.00013 -0.00033 -0.00014
Hg1 0.03619 0.01660 -0.01003
Hg2 0.00050 0.00045 -0.00106
Hg3 -0.00028 0.00055 0.00003
Hg4 -0.00001 0.00003 0.00073
Hg5 0.00137 -0.00077 0.00175
Hg6 -0.00019 0.00033 0.00072

Br5 moved by -0.01500 0.00000 -0.00001; energy -272350.998913
Na1 -0.00148 0.00368 0.00315
Na2 0.00062 0.00002 -0.00043
Na3 0.00011 -0.00051 0.00078
Na4 -0.00052 0.00002 -0.00021
Na5 -0.00065 -0.00004 -0.00006
Na6 0.00020 -0.00034 -0.00002
Na7 -0.00006 0.00004 0.00024
Na8 0.00068 0.00048 0.00040
Na9 0.00148 0.00128 -0.00066
Ca1 0.00087 -0.00102 -0.00066
Cu1 -0.01281 0.01781 -0.00307
Cu2 -0.00033 -0.00003 -0.00078
Cu3 0.00091 0.00100 0.00029
Cu4 0.00063 0.00100 0.00095
Cu5 0.00061 0.00005 -0.00062
Cu6 0.00105 0.00147 0.00054
Cu7 -0.01722 -0.00873 -0.02995
Cu8 0.00067 0.00020 -0.00112
Cu9 -0.00060 -0.00022 0.00001
Br1 0.00028 0.00076 -0.00003
Br2 0.00052 -0.00008 -0.00109
Br3 -0.00028 -0.00152 -0.00016
Br4 0.00063 0.00009 0.00002
Br5 0.09342 -0.00345 0.01634
Br6 0.00010 0.00040 -0.00001
Br7 0.00021 -0.00026 -0.00034
Br8 0.00060 0.00016 0.00039
Br9 -0.00152 0.00461 -0.00065
Br10 -0.00055 -0.00004 -0.00009
Br11 -0.00080 -0.00024 -0.00019
Br12 0.00070 -0.00006 0.00006
Br13 0.00032 0.00061 -0.00018
Br14 0.00019 0.00019 0.00091
Br15 -0.00901 0.00191 0.00991
Br16 -0.00336 -0.00306 -0.00219
Br17 -0.00036 -0.00061 -0.00025
Br18 -0.00123 -0.00092 0.00071
Br19 0.00109 0.00041 0.00032
Br20 -0.00029 -0.00090 0.00020
Br21 -0.00125 0.00027 -0.00071
Br22 0.00095 0.00024 -0.00173
Br23 -0.00137 -0.00309 0.00251
Br24 -0.00689 0.00328 -0.00301
Br25 -0.00047 0.00030 -0.00003
Br26 0.00594 0.00261 0.00169
Br27 -0.00291 0.00126 0.00140
Br28 -0.00760 0.00306 -0.00563
Br29 0.00002 0.00044 0.00054
Br30 0.00001 0.00007 0.00007
Br31 -0.00098 -0.00356 0.00221
Br32 0.00007 0.00033 0.00021
Br33 0.00006 -0.00008 0.00003
Br34 -0.00114 -0.00051 -0.00007
Br35 -0.00020 0.00092 0.00019
Br36 -0.00095 -0.00169 -0.00108
Pd1 0.00001 -0.00008 0.00053
Pd2 0.00008 -0.00046 0.00054
Hg1 -0.03516 -0.01431 0.01133
Hg2 0.00089 -0.00104 0.00214
Hg3 -0.00075 -0.00001 -0.00083
Hg4 -0.00123 -0.00101 -0.00124
Hg5 -0.00287 -0.00019 -0.00204
Hg6 0.00096 -0.00093 0.00050

Br5 moved by -0.00517 0.01408 0.00000; energy -272350.999143
Na1 -0.00226 0.00429 0.00496
Na2 0.00053 -0.00004 -0.00054
Na3 -0.00068 -0.00030 0.00045
Na4 -0.00050 -0.00011 -0.00052
Na5 -0.00054 0.00016 -0.00032
Na6 0.00044 -0.00041 0.00010
Na7 -0.00046 -0.00016 0.00035
Na8 0.00064 0.00044 0.00020
Na9 0.00088 0.00064 -0.00027
Ca1 -0.00151 -0.00076 0.00051
Cu1 -0.02499 0.02826 -0.00309
Cu2 -0.00042 -0.00010 -0.00067
Cu3 0.00030 0.00049 0.00028
Cu4 0.00059 0.00079 0.00084
Cu5 0.00111 -0.00019 -0.00071
Cu6 0.00095 0.00144 0.00041
Cu7 0.00279 -0.00308 0.00068
Cu8 0.00116 0.00014 -0.00090
Cu9 -0.00081 -0.00043 0.00003
Br1 -0.00116 0.00189 -0.00038
Br2 0.00094 0.00013 0.00005
Br3 -0.00016 -0.00167 -0.00002
Br4 0.00052 0.00008 0.00022
Br5 0.03685 -0.05506 -0.00669
Br6 -0.00026 0.00007 0.00020
Br7 0.00022 -0.00024 -0.00022
Br8 0.00044 -0.00003 0.00031
Br9 -0.00175 0.01125 -0.00035
Br10 -0.00043 0.00018 0.00004
Br11 -0.00074 -0.00030 0.00036
Br12 0.00043 -0.00005 -0.00014
Br13 0.00038 0.00067 -0.00013
Br14 -0.00039 -0.00012 0.00086
Br15 -0.00685 0.00040 0.00597
Br16 0.00113 0.00424 0.00251
Br17 -0.00030 -0.00057 -0.00017
Br18 -0.00142 -0.00104 0.00062
Br19 0.00112 0.00031 -0.00007
Br20 -0.00035 -0.00087 0.00021
Br21 -0.00058 0.00027 -0.00030
Br22 -0.00150 -0.00064 0.00017
Br23 0.00209 0.00221 -0.00131
Br24 -0.00439 0.00215 -0.00112
Br25 -0.00005 0.00049 -0.00001
Br26 0.00019 0.00023 -0.00038
Br27 -0.00210 -0.00012 0.00031
Br28 -0.00472 0.00210 -0.00297
Br29 0.00049 0.00025 0.00040
Br30 0.00032 0.00024 0.00004
Br31 0.00117 0.00201 -0.00365
Br32 0.00018 0.00005 0.00044
Br33 0.00047 0.00039 0.00015
Br34 -0.00056 -0.00020 -0.00006
Br35 -0.00016 0.00100 0.00033
Br36 0.00093 -0.00054 0.00061
Pd1 -0.00043 -0.00001 -0.00005
Pd2 -0.00016 -0.00034 0.00007
Hg1 0.00329 0.00168 0.00201
Hg2 0.00065 -0.00012 0.00059
Hg3 -0.00045 0.00010 -0.00055
Hg4 -0.00063 -0.00036 -0.00003
Hg5 -0.00076 -0.00011 -0.00047
Hg6 0.00128 -0.00108 0.00079

Br5 moved by 0.00517 -0.01408 0.00000; energy -272350.999152
Na1 0.00193 -0.00414 -0.00458
Na2 0.00048 -0.00016 -0.00045
Na3 0.00000 -0.00011 0.00036
Na4 -0.00047 0.00002 -0.00008
Na5 -0.00073 0.00007 -0.00021
Na6 -0.00002 0.00012 -0.00028
Na7 -0.00050 0.00015 0.00033
Na8 0.00068 0.00050 0.00034
Na9 0.00014 -0.00024 -0.00022
Ca1 0.00043 -0.00006 0.00031
Cu1 0.02161 -0.02623 0.00267
Cu2 -0.00035 0.00002 -0.00075
Cu3 0.00039 0.00061 0.00016
Cu4 0.00031 0.00157 0.00024
Cu5 0.00089 0.00104 0.00007
Cu6 0.00112 0.00138 0.00043
Cu7 -0.00236 0.00279 -0.00248
Cu8 0.00052 0.00118 -0.00164
Cu9 -0.00054 0.00096 -0.00005
Br1 0.00140 -0.00256 -0.00017
Br2 0.00064 0.00015 -0.00069
Br3 -0.00020 -0.00154 -0.00006
Br4 0.00058 0.00003 -0.00006
Br5 -0.03218 0.05391 0.00723
Br6 0.00034 0.00035 0.00027
Br7 0.00020 -0.00019 -0.00041
Br8 0.00050 0.00001 0.00049
Br9 0.00203 -0.01052 -0.00090
Br10 -0.00062 -0.00009 -0.00021
Br11 -0.00083 -0.00030 0.00070
Br12 0.00046 0.00001 0.00003
Br13 0.00028 0.00066 -0.00008
Br14 -0.00008 -0.00018 0.00056
Br15 0.00723 0.00039 -0.00522
Br16 -0.00252 -0.00513 -0.00155
Br17 -0.00025 -0.00059 -0.00033
Br18 -0.00169 -0.00120 0.00081
Br19 0.00083 0.00019 -0.00007
Br20 -0.00001 -0.00185 0.00015
Br21 -0.00107 0.00023 -0.00011
Br22 -0.00145 0.00030 0.00089
Br23 -0.00166 -0.00233 0.00149
Br24 0.00474 -0.00194 0.00164
Br25 0.00026 0.00041 0.00019
Br26 -0.00078 0.00042 -0.00032
Br27 0.00259 -0.00098 -0.00222
Br28 0.00431 -0.00118 0.00024
Br29 0.00051 0.00034 -0.00004
Br30 0.00026 -0.00021 0.00009
Br31 -0.00038 -0.00305 0.00272
Br32 0.00005 0.00015 0.00039
Br33 0.00017 -0.00017 -0.00016
Br34 -0.00057 -0.00036 0.00001
Br35 -0.00012 0.00056 0.00010
Br36 -0.00013 -0.00128 -0.00019
Pd1 -0.00041 -0.00006 0.00008
Pd2 0.00011 -0.00045 0.00033
Hg1 -0.00437 -0.00046 -0.00018
Hg2 0.00073 -0.00045 0.00045
Hg3 -0.00057 0.00045 -0.00027
Hg4 -0.00062 -0.00062 -0.00049
Hg5 -0.00070 -0.00084 0.00022
Hg6 -0.00053 0.00047 0.00045

Br5 moved by -0.00391 -0.00589 0.01323; energy -272350.999310
Na1 -0.00137 0.00396 0.00396
Na2 0.00055 -0.00006 -0.00066
Na3 0.00039 -0.00017 0.00072
Na4 -0.00047 -0.00018 -0.00049
Na5 -0.00070 0.00020 -0.00046
Na6 0.00007 -0.00017 -0.00010
Na7 -0.00040 0.00005 0.00044
Na8 0.00067 0.00046 0.00017
Na9 0.00066 0.00050 -0.00022
Ca1 -0.00027 -0.00102 0.00031
Cu1 0.00417 -0.00465 0.00004
Cu2 -0.00036 -0.00005 -0.00096
Cu3 0.00044 0.00065 0.00029
Cu4 0.00036 0.00161 0.00033
Cu5 0.00095 0.00022 -0.00020
Cu6 0.00025 0.00122 0.00002
Cu7 0.00934 0.00648 0.00425
Cu8 0.00069 0.00092 -0.00126
Cu9 -0.00068 0.00073 0.00037
Br1 0.00039 -0.00057 -0.00049
Br2 0.00104 0.00026 0.00085
Br3 -0.00009 -0.00158 0.00004
Br4 0.00053 0.00008 0.00023
Br5 0.00867 0.01024 -0.03926
Br6 0.00033 0.00034 0.00022
Br7 0.00023 -0.00018 -0.00031
Br8 0.00044 -0.00003 0.00060
Br9 0.00057 -0.00218 -0.00156
Br10 -0.00051 0.00011 -0.00002
Br11 -0.00069 -0.00036 0.00071
Br12 0.00040 -0.00001 0.00043
Br13 0.00016 0.00065 0.00016
Br14 -0.00014 0.00018 0.00078
Br15 -0.00508 0.00154 0.00473
Br16 0.00104 0.00069 0.00193
Br17 -0.00027 -0.00063 -0.00028
Br18 -0.00160 -0.00109 0.00074
Br19 0.00105 0.00038 0.00008
Br20 -0.00021 -0.00141 0.00013
Br21 -0.00114 0.00016 -0.00025
Br22 -0.00083 -0.00053 0.00890
Br23 -0.00255 -0.00413 0.00189
Br24 0.00440 -0.00138 0.00198
Br25 0.00023 0.00023 0.00025
Br26 0.00330 0.00182 0.00054
Br27 -0.00271 0.00210 0.00086
Br28 0.00188 0.00048 -0.00097
Br29 0.00030 0.00049 0.00040
Br30 0.00005 -0.00003 -0.00026
Br31 -0.00151 -0.00634 0.00464
Br32 0.00013 0.00009 0.00040
Br33 0.00032 0.00021 0.00013
Br34 -0.00081 -0.00039 -0.00029
Br35 -0.00019 0.00086 0.00017
Br36 0.00051 -0.00083 0.00030
Pd1 -0.00059 -0.00010 0.00009
Pd2 0.00001 -0.00040 0.00023
Hg1 -0.02069 -0.00719 0.00495
Hg2 0.00073 -0.00035 0.00069
Hg3 -0.00047 0.00012 -0.00071
Hg4 -0.00047 -0.00037 -0.00058
Hg5 -0.00101 -0.00084 -0.00130
Hg6 0.00058 -0.00078 0.00171

Br5 moved by 0.00391 0.00589 -0.01323; energy -272350.999324
Na1 0.00098 -0.00373 -0.00334
Na2 0.00047 -0.00015 -0.00034
Na3 -0.00108 -0.00023 0.00008
Na4 -0.00051 0.00009 -0.00011
Na5 -0.00057 0.00004 -0.00006
Na6 0.00035 -0.00013 -0.00009
Na7 -0.00056 -0.00007 0.00024
Na8 0.00065 0.00047 0.00038
Na9 0.00038 -0.00010 -0.00026
Ca1 -0.00079 0.00022 0.00052
Cu1 -0.00487 0.00405 -0.00029
Cu2 -0.00040 -0.00003 -0.00047
Cu3 0.00025 0.00047 0.00015
Cu4 0.00055 0.00075 0.00077
Cu5 0.00104 0.00064 -0.00043
Cu6 0.00180 0.00160 0.00081
Cu7 -0.00828 -0.00637 -0.00547
Cu8 0.00100 0.00039 -0.00127
Cu9 -0.00067 -0.00020 -0.00039
Br1 -0.00020 -0.00001 -0.00006
Br2 0.00053 0.00002 -0.00153
Br3 -0.00027 -0.00162 -0.00012
Br4 0.00057 0.00003 -0.00007
Br5 -0.00822 -0.00928 0.03872
Br6 -0.00023 0.00009 0.00024
Br7 0.00020 -0.00024 -0.00032
Br8 0.00050 0.00002 0.00019
Br9 -0.00025 0.00258 0.00031
Br10 -0.00054 -0.00002 -0.00014
Br11 -0.00089 -0.00023 0.00034
Br12 0.00048 -0.00003 -0.00053
Br13 0.00050 0.00069 -0.00037
Br14 -0.00033 -0.00047 0.00065
Br15 0.00550 -0.00067 -0.00404
Br16 -0.00242 -0.00163 -0.00099
Br17 -0.00028 -0.00053 -0.00021
Br18 -0.00151 -0.00114 0.00069
Br19 0.00090 0.00011 -0.00022
Br20 -0.00015 -0.00131 0.00023
Br21 -0.00053 0.00033 -0.00015
Br22 -0.00209 0.00018 -0.00761
Br23 0.00293 0.00390 -0.00169
Br24 -0.00404 0.00159 -0.00148
Br25 -0.00002 0.00067 -0.00007
Br26 -0.00398 -0.00121 -0.00127
Br27 0.00319 -0.00322 -0.00276
Br28 -0.00221 0.00043 -0.00173
Br29 0.00069 0.00010 -0.00005
Br30 0.00054 0.00006 0.00039
Br31 0.00233 0.00541 -0.00565
Br32 0.00010 0.00012 0.00044
Br33 0.00031 0.00000 -0.00015
Br34 -0.00032 -0.00016 0.00024
Br35 -0.00009 0.00071 0.00026
Br36 0.00030 -0.00098 0.00014
Pd1 -0.00024 0.00003 -0.00006
Pd2 -0.00007 -0.00040 0.00017
Hg1 0.02055 0.00877 -0.00306
Hg2 0.00067 -0.00024 0.00039
Hg3 -0.00055 0.00042 -0.00010
Hg4 -0.00077 -0.00061 0.00007
Hg5 -0.00047 -0.00013 0.00102
Hg6 0.00020 0.00015 -0.00047

Br6 moved by 0.01500 0.00000 0.00001; energy -272350.998995
Na1 -0.00012 0.00033 0.00012
Na2 0.00295 -0.00372 0.00363
Na3 -0.00099 -0.00082 0.00023
Na4 -0.00036 0.00018 -0.00018
Na5 -0.00006 0.00028 -0.00069
Na6 0.00171 -0.00378 -0.00439
Na7 -0.00042 0.00011 0.00055
Na8 0.00030 0.00050 0.00047
Na9 0.00058 0.00006 -0.00002
Ca1 -0.00057 -0.00031 0.00053
Cu1 -0.00018 0.00018 0.00004
Cu2 -0.00108 -0.00036 -0.00096
Cu3 -0.00023 0.00023 -0.00005
Cu4 0.00145 0.00123 0.00007
Cu5 0.00079 0.00038 -0.00056
Cu6 0.00018 0.00161 0.00078
Cu7 0.00015 -0.00005 -0.00077
Cu8 0.00080 0.00051 -0.00125
Cu9 -0.00084 0.00007 -0.00066
Br1 0.00001 -0.00022 -0.00013
Br2 0.00059 -0.00144 -0.00011
Br3 -0.00012 -0.00160 0.00003
Br4 0.00059 0.00006 -0.00015
Br5 0.00074 0.00023 0.00016
Br6 -0.08263 -0.01771 0.00556
Br7 -0.00021 0.00288 0.00256
Br8 0.00180 -0.00013 -0.00117
Br9 0.00028 0.00015 -0.00012
Br10 -0.00075 -0.00087 -0.00011
Br11 0.00309 -0.00297 0.00803
Br12 0.00263 0.00151 -0.00202
Br13 0.00056 0.00076 -0.00019
Br14 -0.00005 0.00008 0.00059
Br15 0.00021 0.00035 -0.00026
Br16 -0.00063 -0.00058 0.00052
Br17 -0.00008 -0.00041 -0.00016
Br18 -0.00106 -0.00104 0.00058
Br19 0.00102 0.00023 -0.00015
Br20 -0.00027 -0.00144 0.00009
Br21 -0.01073 -0.00205 -0.00069
Br22 -0.00057 -0.00017 0.00051
Br23 0.00029 -0.00002 -0.00003
Br24 0.00021 -0.00001 0.00078
Br25 -0.00076 0.00045 -0.00140
Br26 0.00009 0.00026 0.00002
Br27 0.00029 -0.00068 -0.00068
Br28 0.00045 0.00533 -0.00842
Br29 0.00041 0.00029 0.00008
Br30 0.00052 0.00009 0.00012
Br31 0.00269 -0.00159 0.00170
Br32 0.00405 -0.00374 -0.00334
Br33 0.00028 -0.00018 -0.00022
Br34 0.00005 0.00018 0.00007
Br35 0.00045 0.00183 0.00109
Br36 0.00052 -0.00091 0.00027
Pd1 -0.00005 0.00024 -0.00007
Pd2 -0.00027 -0.00008 -0.00005
Hg1 -0.00065 0.00179 -0.00050
Hg2 0.07545 0.02603 -0.00205
Hg3 -0.00061 0.00025 -0.00002
Hg4 -0.00105 -0.00064 0.00100
Hg5 -0.00124 -0.00024 0.00179
Hg6 0.00042 -0.00089 -0.00039

Br6 moved by -0.01500 0.00000 -0.00001; energy -272350.998972
Na1 -0.00027 -0.00002 0.00051
Na2 -0.00188 0.00352 -0.00463
Na3 0.00032 0.00041 0.00058
Na4 -0.00061 -0.00026 -0.00042
Na5 -0.00121 -0.00006 0.00014
Na6 -0.00125 0.00344 0.00417
Na7 -0.00055 -0.00013 0.00013
Na8 0.00101 0.00044 0.00007
Na9 0.00045 0.00035 -0.00046
Ca1 -0.00050 -0.00049 0.00030
Cu1 -0.00061 -0.00065 -0.00039
Cu2 0.00031 0.00027 -0.00047
Cu3 0.00092 0.00089 0.00049
Cu4 -0.00055 0.00114 0.00103
Cu5 0.00120 0.00047 -0.00007
Cu6 0.00189 0.00120 0.00005
Cu7 0.00044 -0.00015 -0.00075
Cu8 0.00089 0.00080 -0.00127
Cu9 -0.00050 0.00046 0.00065
Br1 0.00017 -0.00036 -0.00042
Br2 0.00099 0.00172 -0.00052
Br3 -0.00025 -0.00160 -0.00011
Br4 0.00052 0.00005 0.00031
Br5 0.00084 0.00091 -0.00014
Br6 0.08716 0.02033 -0.00538
Br7 0.00065 -0.00335 -0.00322
Br8 -0.00083 0.00010 0.00193
Br9 0.00002 0.00026 -0.00115
Br10 -0.00028 0.00096 -0.00005
Br11 -0.00474 0.00243 -0.00712
Br12 -0.00173 -0.00153 0.00189
Br13 0.00010 0.00057 -0.00002
Br14 -0.00042 -0.00037 0.00083
Br15 0.00028 0.00048 0.00094
Br16 -0.00075 -0.00034 0.00043
Br17 -0.00047 -0.00074 -0.00033
Br18 -0.00205 -0.00120 0.00085
Br19 0.00092 0.00027 0.00001
Br20 -0.00008 -0.00127 0.00027
Br21 0.00906 0.00251 0.00030
Br22 -0.00237 -0.00018 0.00059
Br23 0.00018 -0.00006 0.00018
Br24 0.00012 0.00023 -0.00029
Br25 0.00096 0.00045 0.00159
Br26 -0.00072 0.00036 -0.00072
Br27 0.00015 -0.00041 -0.00119
Br28 -0.00078 -0.00446 0.00578
Br29 0.00059 0.00029 0.00028
Br30 0.00007 -0.00006 0.00001
Br31 -0.00184 0.00047 -0.00252
Br32 -0.00391 0.00406 0.00426
Br33 0.00035 0.00039 0.00020
Br34 -0.00117 -0.00073 -0.00012
Br35 -0.00073 -0.00025 -0.00065
Br36 0.00029 -0.00091 0.00016
Pd1 -0.00078 -0.00030 0.00010
Pd2 0.00021 -0.00072 0.00045
Hg1 -0.00012 -0.00037 0.00220
Hg2 -0.07861 -0.02875 0.00343
Hg3 -0.00042 0.00029 -0.00079
Hg4 -0.00019 -0.00035 -0.00150
Hg5 -0.00025 -0.00072 -0.00206
Hg6 0.00037 0.00026 0.00163

Br6 moved by -0.00517 0.01408 0.00000; energy -272350.999360
Na1 0.00002 -0.00039 0.00017
Na2 -0.00178 0.00568 -0.00584
Na3 -0.00002 0.00016 0.00039
Na4 -0.00033 -0.00065 -0.00012
Na5 -0.00249 0.00499 0.00492
Na6 -0.00198 0.00698 0.00746
Na7 -0.00046 -0.00007 0.00025
Na8 0.00016 0.00055 0.00027
Na9 0.00039 0.00030 -0.00017
Ca1 -0.00046 -0.00051 0.00034
Cu1 -0.00013 -0.00003 0.00021
Cu2 -0.00058 -0.00007 -0.00068
Cu3 0.00024 0.00008 0.00010
Cu4 0.00003 0.00136 0.00075
Cu5 0.00097 0.00037 -0.00045
Cu6 0.00123 0.00120 0.00048
Cu7 0.00035 -0.00011 -0.00067
Cu8 0.00072 0.00067 -0.00141
Cu9 -0.00073 0.00045 -0.00004
Br1 0.00030 -0.00011 0.00000
Br2 0.00018 0.00304 -0.00040
Br3 -0.00021 -0.00129 -0.00014
Br4 0.00061 0.00008 0.00005
Br5 0.00064 0.00049 -0.00005
Br6 0.01128 -0.03305 -0.00789
Br7 0.00149 0.00397 0.00202
Br8 -0.00004 -0.00005 0.00067
Br9 0.00024 0.00008 -0.00040
Br10 -0.00293 0.00434 0.00002
Br11 -0.00237 -0.00077 -0.00147
Br12 0.00119 0.00057 -0.00057
Br13 0.00030 0.00052 -0.00009
Br14 -0.00010 -0.00001 0.00078
Br15 0.00010 0.00038 0.00006
Br16 -0.00067 -0.00050 0.00044
Br17 -0.00010 -0.00057 -0.00018
Br18 -0.00164 -0.00117 0.00076
Br19 0.00098 0.00030 -0.00002
Br20 -0.00010 -0.00134 0.00024
Br21 -0.00142 -0.00148 -0.00042
Br22 -0.00166 -0.00016 0.00047
Br23 0.00021 -0.00006 0.00009
Br24 0.00017 0.00017 0.00010
Br25 0.00039 0.00004 0.00048
Br26 -0.00029 0.00029 -0.00033
Br27 0.00023 -0.00046 -0.00086
Br28 0.00089 0.00253 -0.00507
Br29 0.00051 0.00043 -0.00009
Br30 0.00022 0.00001 0.00019
Br31 -0.00057 -0.00050 -0.00081
Br32 -0.00299 0.00179 0.00196
Br33 0.00017 0.00030 0.00023
Br34 -0.00032 -0.00011 0.00008
Br35 0.00031 0.00124 0.00047
Br36 0.00020 -0.00061 0.00014
Pd1 -0.00072 -0.00084 0.00041
Pd2 0.00100 -0.00072 0.00061
Hg1 -0.00031 0.00069 0.00080
Hg2 0.00125 0.00292 0.00200
Hg3 -0.00061 0.00024 -0.00048
Hg4 -0.00047 -0.00044 -0.00047
Hg5 -0.00058 -0.00054 0.00038
Hg6 0.00007 -0.00061 0.00034

Br6 moved by 0.00517 -0.01408 0.00000; energy -272350.999356
Na1 -0.00041 0.00070 0.00045
Na2 0.00275 -0.00568 0.00454
Na3 -0.00066 -0.00057 0.00042
Na4 -0.00065 0.00056 -0.00047
Na5 0.00134 -0.00495 -0.00575
Na6 0.00235 -0.00703 -0.00725
Na7 -0.00050 0.00006 0.00043
Na8 0.00116 0.00039 0.00027
Na9 0.00064 0.00010 -0.00031
Ca1 -0.00061 -0.00029 0.00049
Cu1 -0.00064 -0.00043 -0.00054
Cu2 -0.00018 -0.00002 -0.00075
Cu3 0.00045 0.00104 0.00033
Cu4 0.00088 0.00100 0.00034
Cu5 0.00102 0.00048 -0.00018
Cu6 0.00083 0.00162 0.00036
Cu7 0.00024 -0.00010 -0.00085
Cu8 0.00097 0.00064 -0.00111
Cu9 -0.00062 0.00009 0.00004
Br1 -0.00011 -0.00046 -0.00055
Br2 0.00143 -0.00286 -0.00023
Br3 -0.00015 -0.00192 0.00006
Br4 0.00050 0.00003 0.00011
Br5 0.00094 0.00066 0.00007
Br6 -0.01153 0.03308 0.00862
Br7 -0.00110 -0.00443 -0.00267
Br8 0.00098 0.00003 0.00012
Br9 0.00006 0.00033 -0.00087
Br10 0.00182 -0.00412 -0.00019
Br11 0.00081 0.00015 0.00255
Br12 -0.00029 -0.00060 0.00047
Br13 0.00035 0.00081 -0.00012
Br14 -0.00038 -0.00028 0.00064
Br15 0.00040 0.00045 0.00061
Br16 -0.00071 -0.00043 0.00051
Br17 -0.00046 -0.00058 -0.00031
Br18 -0.00147 -0.00106 0.00067
Br19 0.00097 0.00020 -0.00012
Br20 -0.00026 -0.00138 0.00013
Br21 -0.00035 0.00195 0.00001
Br22 -0.00128 -0.00019 0.00063
Br23 0.00027 -0.00002 0.00007
Br24 0.00016 0.00005 0.00040
Br25 -0.00019 0.00085 -0.00029
Br26 -0.00035 0.00033 -0.00038
Br27 0.00020 -0.00062 -0.00101
Br28 -0.00126 -0.00156 0.00232
Br29 0.00049 0.00016 0.00044
Br30 0.00036 0.00002 -0.00007
Br31 0.00137 -0.00059 -0.00006
Br32 0.00318 -0.00158 -0.00112
Br33 0.00046 -0.00009 -0.00025
Br34 -0.00081 -0.00044 -0.00013
Br35 -0.00059 0.00033 -0.00003
Br36 0.00061 -0.00120 0.00029
Pd1 -0.00011 0.00078 -0.00039
Pd2 -0.00105 -0.00008 -0.00021
Hg1 -0.00046 0.00072 0.00092
Hg2 0.00061 -0.00335 -0.00094
Hg3 -0.00042 0.00030 -0.00033
Hg4 -0.00077 -0.00054 -0.00005
Hg5 -0.00091 -0.00042 -0.00065
Hg6 0.00071 -0.00002 0.00090

Br6 moved by -0.00391 -0.00589 0.01323; energy -272350.999319
Na1 -0.00028 0.00024 0.00055
Na2 0.00207 -0.00475 0.00557
Na3 0.00005 0.00012 0.00057
Na4 -0.00060 0.00002 -0.00031
Na5 -0.00175 0.00170 0.00230
Na6 -0.00159 0.00469 0.00548
Na7 -0.00049 -0.00034 -0.00012
Na8 0.00077 0.00033 0.00025
Na9 0.00049 0.00055 -0.00081
Ca1 -0.00063 -0.00044 0.00001
Cu1 -0.00093 -0.00025 -0.00099
Cu2 -0.00003 0.00014 -0.00031
Cu3 0.00096 0.00160 0.00064
Cu4 -0.00023 0.00064 -0.00004
Cu5 0.00081 0.00026 -0.00073
Cu6 0.00075 0.00189 0.00037
Cu7 0.00022 -0.00001 -0.00093
Cu8 0.00082 0.00068 -0.00137
Cu9 -0.00093 0.00025 0.00037
Br1 0.00017 -0.00019 -0.00026
Br2 0.00132 -0.00023 -0.00058
Br3 -0.00013 -0.00153 -0.00022
Br4 0.00050 0.00006 0.00017
Br5 0.00108 0.00079 0.00005
Br6 0.03493 0.01565 -0.02832
Br7 0.00080 -0.00055 -0.00185
Br8 -0.00037 0.00004 0.00119
Br9 0.00067 0.00031 0.00026
Br10 0.00039 -0.00134 -0.00061
Br11 0.00162 -0.00002 0.00061
Br12 -0.00143 -0.00141 0.00116
Br13 0.00029 0.00062 -0.00012
Br14 -0.00032 -0.00017 0.00092
Br15 0.00046 0.00043 0.00104
Br16 -0.00054 -0.00047 0.00058
Br17 -0.00039 -0.00073 -0.00028
Br18 -0.00171 -0.00097 0.00089
Br19 0.00095 0.00026 0.00014
Br20 -0.00008 -0.00109 0.00044
Br21 0.00448 0.00205 -0.00120
Br22 -0.00138 -0.00038 0.00079
Br23 0.00015 -0.00002 0.00028
Br24 0.00030 0.00009 0.00039
Br25 0.00031 0.00071 0.00371
Br26 -0.00060 0.00028 -0.00047
Br27 0.00017 -0.00046 -0.00114
Br28 -0.00213 -0.00650 0.00701
Br29 0.00056 -0.00003 0.00052
Br30 0.00022 0.00000 0.00013
Br31 0.00074 -0.00029 -0.00099
Br32 -0.00289 0.00277 0.00207
Br33 0.00028 0.00038 0.00018
Br34 -0.00121 -0.00077 0.00020
Br35 -0.00013 0.00048 -0.00024
Br36 0.00030 -0.00097 0.00000
Pd1 -0.00042 -0.00004 0.00041
Pd2 -0.00027 -0.00064 0.00071
Hg1 -0.00033 0.00032 0.00145
Hg2 -0.03488 -0.01276 0.00274
Hg3 -0.00042 0.00015 -0.00073
Hg4 -0.00026 -0.00048 -0.00100
Hg5 -0.00083 -0.00044 -0.00153
Hg6 0.00057 -0.00022 0.00102

Br6 moved by 0.00391 0.00589 -0.01323; energy -272350.999314
Na1 -0.00012 0.00007 0.00008
Na2 -0.00120 0.00496 -0.00699
Na3 -0.00072 -0.00053 0.00023
Na4 -0.00037 -0.00011 -0.00029
Na5 0.00052 -0.00155 -0.00287
Na6 0.00200 -0.00486 -0.00563
Na7 -0.00048 0.00033 0.00080
Na8 0.00054 0.00061 0.00029
Na9 0.00054 -0.00016 0.00033
Ca1 -0.00044 -0.00037 0.00083
Cu1 0.00014 -0.00022 0.00066
Cu2 -0.00073 -0.00022 -0.00112
Cu3 -0.00026 -0.00047 -0.00019
Cu4 0.00115 0.00173 0.00114
Cu5 0.00117 0.00060 0.00010
Cu6 0.00131 0.00092 0.00047
Cu7 0.00036 -0.00019 -0.00059
Cu8 0.00087 0.00063 -0.00115
Cu9 -0.00042 0.00029 -0.00037
Br1 0.00002 -0.00038 -0.00030
Br2 0.00026 0.00052 -0.00006
Br3 -0.00023 -0.00168 0.00014
Br4 0.00060 0.00005 -0.00001
Br5 0.00050 0.00035 -0.00003
Br6 -0.03384 -0.01542 0.02943
Br7 -0.00037 0.00015 0.00124
Br8 0.00133 -0.00006 -0.00040
Br9 -0.00036 0.00011 -0.00150
Br10 -0.00144 0.00143 0.00045
Br11 -0.00322 -0.00059 0.00048
Br12 0.00236 0.00141 -0.00128
Br13 0.00037 0.00071 -0.00010
Br14 -0.00015 -0.00012 0.00050
Br15 0.00004 0.00040 -0.00037
Br16 -0.00084 -0.00046 0.00037
Br17 -0.00016 -0.00043 -0.00021
Br18 -0.00140 -0.00126 0.00054
Br19 0.00099 0.00023 -0.00028
Br20 -0.00028 -0.00163 -0.00008
Br21 -0.00622 -0.00157 0.00076
Br22 -0.00156 0.00003 0.00031
Br23 0.00033 -0.00006 -0.00013
Br24 0.00003 0.00013 0.00011
Br25 -0.00010 0.00018 -0.00362
Br26 -0.00005 0.00035 -0.00025
Br27 0.00027 -0.00062 -0.00073
Br28 0.00171 0.00729 -0.00960
Br29 0.00043 0.00063 -0.00017
Br30 0.00037 0.00003 -0.00001
Br31 0.00003 -0.00079 0.00009
Br32 0.00310 -0.00254 -0.00124
Br33 0.00035 -0.00017 -0.00020
Br34 0.00008 0.00021 -0.00025
Br35 -0.00015 0.00109 0.00067
Br36 0.00051 -0.00085 0.00043
Pd1 -0.00042 -0.00003 -0.00038
Pd2 0.00021 -0.00016 -0.00031
Hg1 -0.00044 0.00108 0.00028
Hg2 0.03551 0.01199 -0.00194
Hg3 -0.00060 0.00039 -0.00008
Hg4 -0.00098 -0.00050 0.00050
Hg5 -0.00066 -0.00052 0.00125
Hg6 0.00021 -0.00042 0.00023

Br7 moved by 0.01500 0.00000 0.00001; energy -272350.999118
Na1 -0.00045 0.00027 0.00013
Na2 0.00063 -0.00011 -0.00047
Na3 -0.00053 0.00035 0.00083
Na4 -0.00081 0.00016 -0.00046
Na5 0.01138 0.00644 -0.00076
Na6 0.00029 -0.00014 -0.00018
Na7 -0.00037 -0.00008 0.00046
Na8 0.02103 0.00243 0.00079
Na9 0.00053 0.00010 -0.00018
Ca1 -0.00064 0.00011 0.00082
Cu1 -0.00036 -0.00022 -0.00014
Cu2 -0.00048 -0.00104 -0.00082
Cu3 0.00031 0.00063 0.00085
Cu4 0.00106 0.00161 -0.00009
Cu5 0.00124 0.00043 -0.00053
Cu6 0.00081 0.00180 0.00057
Cu7 0.00030 -0.00006 -0.00079
Cu8 0.00097 0.00072 -0.00140
Cu9 -0.00059 0.00034 0.00004
Br1 0.00010 -0.00027 -0.00020
Br2 0.00682 -0.00526 0.00888
Br3 -0.00003 -0.00257 -0.00029
Br4 0.00085 0.00019 0.00017
Br5 0.00079 0.00059 0.00003
Br6 -0.00040 0.00143 0.00131
Br7 -0.06707 -0.00271 -0.01458
Br8 0.00072 0.00007 0.00046
Br9 0.00015 0.00018 -0.00058
Br10 -0.00043 0.00005 -0.00013
Br11 -0.00016 -0.00210 0.00096
Br12 0.00050 0.00001 -0.00020
Br13 0.00028 0.00082 -0.00011
Br14 0.00082 0.00163 0.00188
Br15 0.00038 0.00057 0.00039
Br16 -0.00078 -0.00049 0.00049
Br17 -0.00129 0.00504 -0.00547
Br18 -0.00117 -0.00134 0.00117
Br19 0.00118 0.00022 -0.00006
Br20 -0.00028 -0.00136 0.00092
Br21 0.00290 -0.00162 -0.00283
Br22 -0.00144 -0.00016 0.00055
Br23 0.00034 0.00002 0.00020
Br24 0.00010 0.00014 0.00032
Br25 -0.00004 0.00075 -0.00018
Br26 -0.00026 0.00029 -0.00053
Br27 0.00019 -0.00039 -0.00098
Br28 -0.00033 0.00051 -0.00171
Br29 0.00056 0.00023 0.00018
Br30 0.00025 -0.00011 0.00001
Br31 0.00055 -0.00060 -0.00062
Br32 0.00017 -0.00033 0.00031
Br33 0.00203 -0.00047 -0.00151
Br34 -0.00055 -0.00023 -0.00017
Br35 -0.00011 0.00090 0.00010
Br36 -0.00306 -0.00290 0.00201
Pd1 0.02471 -0.00300 0.00997
Pd2 -0.00011 -0.00030 0.00013
Hg1 -0.00054 0.00060 0.00098
Hg2 0.00203 0.00004 0.00039
Hg3 -0.00117 0.00028 -0.00066
Hg4 -0.00110 -0.00059 -0.00036
Hg5 -0.00098 -0.00113 0.00007
Hg6 0.00057 -0.00038 0.00062

Br7 moved by -0.01500 0.00000 -0.00001; energy -272350.999109
Na1 0.00005 0.00005 0.00050
Na2 0.00038 -0.00009 -0.00053
Na3 -0.00015 -0.00076 -0.00002
Na4 -0.00016 -0.00025 -0.00015
Na5 -0.01195 -0.00577 0.00020
Na6 0.00012 -0.00016 0.00000
Na7 -0.00060 0.00007 0.00022
Na8 -0.02109 -0.00167 -0.00033
Na9 0.00050 0.00030 -0.00031
Ca1 -0.00043 -0.00091 0.00002
Cu1 -0.00042 -0.00024 -0.00020
Cu2 -0.00029 0.00097 -0.00060
Cu3 0.00041 0.00048 -0.00045
Cu4 -0.00015 0.00074 0.00119
Cu5 0.00075 0.00043 -0.00010
Cu6 0.00126 0.00101 0.00027
Cu7 0.00029 -0.00014 -0.00073
Cu8 0.00073 0.00058 -0.00113
Cu9 -0.00076 0.00019 -0.00004
Br1 0.00008 -0.00031 -0.00035
Br2 -0.00501 0.00541 -0.00922
Br3 -0.00033 -0.00063 0.00022
Br4 0.00026 -0.00008 -0.00002
Br5 0.00079 0.00056 -0.00001
Br6 0.00047 -0.00102 -0.00085
Br7 0.06805 0.00218 0.01371
Br8 0.00021 -0.00009 0.00034
Br9 0.00016 0.00023 -0.00069
Br10 -0.00062 0.00004 -0.00004
Br11 -0.00143 0.00154 0.00010
Br12 0.00038 -0.00006 0.00011
Br13 0.00038 0.00051 -0.00010
Br14 -0.00130 -0.00195 -0.00048
Br15 0.00012 0.00026 0.00029
Br16 -0.00061 -0.00044 0.00045
Br17 0.00067 -0.00630 0.00504
Br18 -0.00195 -0.00089 0.00025
Br19 0.00076 0.00027 -0.00008
Br20 -0.00008 -0.00136 -0.00058
Br21 -0.00463 0.00215 0.00248
Br22 -0.00150 -0.00018 0.00055
Br23 0.00013 -0.00010 -0.00006
Br24 0.00023 0.00008 0.00018
Br25 0.00025 0.00014 0.00037
Br26 -0.00038 0.00033 -0.00018
Br27 0.00024 -0.00069 -0.00089
Br28 -0.00003 0.00042 -0.00102
Br29 0.00043 0.00036 0.00017
Br30 0.00034 0.00013 0.00011
Br31 0.00023 -0.00048 -0.00026
Br32 0.00006 0.00054 0.00053
Br33 -0.00135 0.00068 0.00145
Br34 -0.00058 -0.00033 0.00013
Br35 -0.00017 0.00067 0.00033
Br36 0.00382 0.00107 -0.00155
Pd1 -0.02552 0.00300 -0.00996
Pd2 0.00005 -0.00050 0.00027
Hg1 -0.00022 0.00080 0.00076
Hg2 -0.00063 -0.00059 0.00070
Hg3 0.00014 0.00026 -0.00015
Hg4 -0.00014 -0.00040 -0.00016
Hg5 -0.00050 0.00017 -0.00036
Hg6 0.00021 -0.00025 0.00063

Br7 moved by -0.00517 0.01408 0.00000; energy -272350.999227
Na1 0.00040 0.00030 0.00020
Na2 0.00046 -0.00077 -0.00014
Na3 -0.00007 -0.00087 -0.00010
Na4 -0.00019 -0.00013 -0.00020
Na5 0.00066 0.00103 -0.00010
Na6 0.00029 -0.00075 -0.00071
Na7 -0.00064 0.00006 0.00054
Na8 -0.00388 -0.00014 0.00018
Na9 0.00058 0.00021 -0.00008
Ca1 -0.00039 -0.00067 0.00030
Cu1 -0.00037 -0.00023 -0.00032
Cu2 -0.00052 0.00049 -0.00103
Cu3 0.00138 0.00012 -0.00134
Cu4 0.00050 -0.00008 0.00304
Cu5 0.00099 0.00070 -0.00054
Cu6 0.00169 0.00033 0.00015
Cu7 0.00022 -0.00013 -0.00069
Cu8 0.00092 0.00049 -0.00114
Cu9 -0.00076 0.00017 -0.00008
Br1 0.00002 -0.00026 -0.00038
Br2 -0.00212 0.00005 -0.00310
Br3 -0.00074 0.00147 0.00075
Br4 0.00053 -0.00003 -0.00002
Br5 0.00083 0.00056 0.00004
Br6 0.00317 0.00512 0.00272
Br7 0.02102 -0.04758 0.03599
Br8 0.00050 -0.00003 0.00013
Br9 0.00019 0.00017 -0.00051
Br10 -0.00090 0.00016 0.00000
Br11 -0.00322 0.00451 -0.00049
Br12 0.00066 0.00011 -0.00006
Br13 0.00042 0.00056 0.00000
Br14 0.00078 0.00067 0.00147
Br15 0.00037 0.00053 0.00060
Br16 -0.00065 -0.00055 0.00044
Br17 0.00287 -0.00014 -0.00079
Br18 -0.00192 -0.00104 0.00034
Br19 0.00096 0.00025 -0.00001
Br20 -0.00033 -0.00159 -0.00212
Br21 -0.00546 0.00150 0.00226
Br22 -0.00163 0.00001 0.00053
Br23 0.00015 -0.00010 -0.00037
Br24 0.00034 -0.00017 0.00017
Br25 0.00062 0.00120 -0.00081
Br26 -0.00041 0.00027 -0.00016
Br27 0.00030 -0.00082 -0.00070
Br28 -0.00008 0.00033 -0.00049
Br29 0.00044 0.00045 0.00015
Br30 0.00033 0.00014 0.00000
Br31 0.00018 -0.00058 -0.00008
Br32 -0.00023 0.00104 0.00067
Br33 -0.00052 0.00011 0.00063
Br34 -0.00062 -0.00038 0.00028
Br35 0.00000 0.00094 0.00051
Br36 -0.00064 0.00061 -0.00456
Pd1 -0.01487 0.03272 -0.03345
Pd2 0.00023 -0.00068 0.00045
Hg1 -0.00020 0.00095 0.00053
Hg2 0.00018 0.00049 0.00123
Hg3 -0.00055 0.00052 -0.00031
Hg4 -0.00043 -0.00047 0.00029
Hg5 -0.00089 -0.00079 -0.00017
Hg6 0.00004 -0.00036 0.00044

Br7 moved by 0.00517 -0.01408 0.00000; energy -272350.999230
Na1 -0.00080 0.00000 0.00043
Na2 0.00055 0.00056 -0.00084
Na3 -0.00060 0.00046 0.00090
Na4 -0.00078 0.00004 -0.00040
Na5 -0.00198 -0.00084 -0.00042
Na6 0.00012 0.00045 0.00051
Na7 -0.00032 -0.00007 0.00014
Na8 0.00523 0.00103 0.00036
Na9 0.00045 0.00019 -0.00041
Ca1 -0.00068 -0.00014 0.00053
Cu1 -0.00041 -0.00024 -0.00003
Cu2 -0.00025 -0.00058 -0.00040
Cu3 -0.00065 0.00098 0.00176
Cu4 0.00041 0.00243 -0.00189
Cu5 0.00099 0.00015 -0.00009
Cu6 0.00039 0.00248 0.00068
Cu7 0.00037 -0.00007 -0.00083
Cu8 0.00076 0.00082 -0.00138
Cu9 -0.00058 0.00037 0.00008
Br1 0.00017 -0.00031 -0.00016
Br2 0.00373 0.00028 0.00249
Br3 0.00039 -0.00474 -0.00083
Br4 0.00058 0.00014 0.00018
Br5 0.00075 0.00059 -0.00002
Br6 -0.00297 -0.00459 -0.00221
Br7 -0.02091 0.04824 -0.03932
Br8 0.00044 0.00001 0.00067
Br9 0.00011 0.00024 -0.00076
Br10 -0.00015 -0.00007 -0.00016
Br11 0.00155 -0.00492 0.00151
Br12 0.00023 -0.00015 -0.00003
Br13 0.00024 0.00078 -0.00021
Br14 -0.00126 -0.00096 -0.00006
Br15 0.00013 0.00030 0.00008
Br16 -0.00073 -0.00037 0.00051
Br17 -0.00347 -0.00099 0.00029
Br18 -0.00119 -0.00119 0.00109
Br19 0.00099 0.00024 -0.00013
Br20 -0.00002 -0.00115 0.00247
Br21 0.00368 -0.00100 -0.00262
Br22 -0.00132 -0.00035 0.00058
Br23 0.00032 0.00002 0.00052
Br24 -0.00001 0.00038 0.00033
Br25 -0.00040 -0.00029 0.00097
Br26 -0.00024 0.00035 -0.00055
Br27 0.00013 -0.00026 -0.00117
Br28 -0.00028 0.00060 -0.00223
Br29 0.00056 0.00014 0.00020
Br30 0.00026 -0.00012 0.00012
Br31 0.00059 -0.00050 -0.00080
Br32 0.00046 -0.00083 0.00015
Br33 0.00115 0.00011 -0.00066
Br34 -0.00052 -0.00018 -0.00032
Br35 -0.00029 0.00063 -0.00008
Br36 0.00147 -0.00253 0.00526
Pd1 0.01448 -0.03409 0.03560
Pd2 -0.00028 -0.00011 -0.00004
Hg1 -0.00057 0.00045 0.00119
Hg2 0.00113 -0.00090 0.00008
Hg3 -0.00048 0.00002 -0.00051
Hg4 -0.00082 -0.00051 -0.00082
Hg5 -0.00060 -0.00017 -0.00011
Hg6 0.00074 -0.00027 0.00080

Br7 moved by -0.00391 -0.00589 0.01323; energy -272350.998975
Na1 -0.00060 -0.00025 0.00070
Na2 0.00060 0.00019 -0.00024
Na3 -0.00028 -0.00039 0.00019
Na4 -0.00010 -0.00057 -0.00015
Na5 -0.00450 -0.00175 -0.00023
Na6 0.00021 -0.00011 -0.00002
Na7 -0.00043 0.00014 -0.00025
Na8 -0.00705 -0.00023 -0.00026
Na9 0.00038 0.00030 -0.00064
Ca1 -0.00063 -0.00099 -0.00042
Cu1 -0.00056 -0.00030 -0.00046
Cu2 -0.00032 -0.00032 -0.00024
Cu3 -0.00134 0.00134 0.00236
Cu4 -0.00028 0.00357 -0.00203
Cu5 0.00094 -0.00002 -0.00061
Cu6 0.00037 0.00184 0.00052
Cu7 0.00033 -0.00024 -0.00088
Cu8 0.00046 0.00102 -0.00146
Cu9 -0.00070 0.00021 -0.00014
Br1 0.00024 -0.00032 -0.00005
Br2 0.00347 0.00151 -0.00166
Br3 0.00016 -0.00276 -0.00094
Br4 0.00042 0.00005 -0.00010
Br5 0.00079 0.00067 0.00004
Br6 0.00149 0.00083 -0.00063
Br7 0.00569 0.05330 -0.07268
Br8 0.00027 -0.00014 0.00031
Br9 0.00019 0.00033 -0.00050
Br10 -0.00041 0.00008 -0.00017
Br11 0.00101 -0.00330 0.00015
Br12 0.00046 0.00008 -0.00015
Br13 0.00041 0.00076 -0.00021
Br14 0.00018 0.00051 0.00081
Br15 0.00035 0.00045 0.00063
Br16 -0.00064 -0.00029 0.00057
Br17 -0.00490 -0.00534 0.00291
Br18 -0.00118 -0.00128 0.00103
Br19 0.00091 0.00032 0.00019
Br20 0.00044 -0.00149 0.00460
Br21 -0.00393 0.00112 0.00077
Br22 -0.00136 -0.00029 0.00060
Br23 0.00027 -0.00013 0.00059
Br24 0.00002 0.00034 0.00019
Br25 -0.00040 -0.00099 0.00128
Br26 -0.00032 0.00040 -0.00019
Br27 0.00006 -0.00044 -0.00115
Br28 -0.00012 0.00032 -0.00074
Br29 0.00046 0.00034 0.00024
Br30 0.00033 0.00000 0.00043
Br31 0.00034 -0.00049 -0.00044
Br32 0.00011 0.00030 0.00028
Br33 -0.00140 0.00074 0.00154
Br34 -0.00055 -0.00019 -0.00040
Br35 -0.00009 0.00077 0.00001
Br36 0.00427 -0.00499 0.00284
Pd1 0.00925 -0.04526 0.05936
Pd2 -0.00010 -0.00053 0.00058
Hg1 -0.00035 0.00070 0.00076
Hg2 -0.00094 0.00191 0.00414
Hg3 -0.00049 0.00015 -0.00044
Hg4 -0.00057 -0.00012 -0.00053
Hg5 -0.00102 -0.00092 -0.00013
Hg6 0.00068 -0.00011 0.00054

Br7 moved by 0.00391 0.00589 -0.01323; energy -272350.999004
Na1 0.00019 0.00055 -0.00006
Na2 0.00042 -0.00039 -0.00076
Na3 -0.00039 -0.00001 0.00062
Na4 -0.00088 0.00048 -0.00045
Na5 0.00334 0.00204 -0.00025
Na6 0.00020 -0.00019 -0.00017
Na7 -0.00054 -0.00015 0.00094
Na8 0.00837 0.00119 0.00073
Na9 0.00065 0.00010 0.00016
Ca1 -0.00044 0.00020 0.00126
Cu1 -0.00022 -0.00017 0.00012
Cu2 -0.00044 0.00023 -0.00119
Cu3 0.00206 -0.00022 -0.00193
Cu4 0.00122 -0.00129 0.00321
Cu5 0.00105 0.00088 -0.00003
Cu6 0.00170 0.00097 0.00032
Cu7 0.00025 0.00004 -0.00064
Cu8 0.00124 0.00027 -0.00107
Cu9 -0.00064 0.00032 0.00014
Br1 -0.00005 -0.00025 -0.00050
Br2 -0.00186 -0.00113 0.00092
Br3 -0.00052 -0.00043 0.00086
Br4 0.00069 0.00006 0.00026
Br5 0.00079 0.00048 -0.00002
Br6 -0.00139 -0.00040 0.00109
Br7 -0.00648 -0.05043 0.06833
Br8 0.00067 0.00012 0.00049
Br9 0.00012 0.00009 -0.00077
Br10 -0.00064 0.00001 0.00001
Br11 -0.00263 0.00277 0.00092
Br12 0.00042 -0.00012 0.00006
Br13 0.00024 0.00058 0.00000
Br14 -0.00064 -0.00079 0.00063
Br15 0.00015 0.00039 0.00005
Br16 -0.00074 -0.00064 0.00038
Br17 0.00419 0.00401 -0.00329
Br18 -0.00193 -0.00095 0.00040
Br19 0.00104 0.00018 -0.00034
Br20 -0.00082 -0.00123 -0.00442
Br21 0.00221 -0.00061 -0.00117
Br22 -0.00158 -0.00006 0.00050
Br23 0.00021 0.00005 -0.00043
Br24 0.00031 -0.00012 0.00032
Br25 0.00063 0.00194 -0.00113
Br26 -0.00032 0.00022 -0.00053
Br27 0.00037 -0.00064 -0.00072
Br28 -0.00024 0.00061 -0.00196
Br29 0.00053 0.00025 0.00012
Br30 0.00026 0.00002 -0.00030
Br31 0.00043 -0.00059 -0.00045
Br32 0.00013 -0.00009 0.00055
Br33 0.00207 -0.00055 -0.00158
Br34 -0.00059 -0.00036 0.00035
Br35 -0.00019 0.00080 0.00042
Br36 -0.00333 0.00293 -0.00213
Pd1 -0.00905 0.04207 -0.05577
Pd2 0.00005 -0.00026 -0.00017
Hg1 -0.00042 0.00070 0.00096
Hg2 0.00235 -0.00244 -0.00307
Hg3 -0.00054 0.00040 -0.00037
Hg4 -0.00068 -0.00086 0.00001
Hg5 -0.00046 -0.00004 -0.00015
Hg6 0.00010 -0.00053 0.00071

Br8 moved by 0.01500 0.00000 0.00001; energy -272350.999406
Na1 -0.00007 0.00007 0.00044
Na2 0.00017 0.00033 -0.00035
Na3 -0.00022 -0.00017 0.00050
Na4 -0.00034 -0.00039 -0.00018
Na5 0.01546 0.00609 0.00174
Na6 0.00018 0.00003 0.00008
Na7 -0.00056 -0.00012 -0.00008
Na8 0.00018 0.00085 -0.00013
Na9 0.00042 0.00050 -0.00057
Ca1 -0.00041 -0.00085 -0.00010
Cu1 -0.00037 -0.00025 -0.00015
Cu2 -0.00017 -0.00006 -0.00061
Cu3 0.00034 0.00056 0.00020
Cu4 -0.00052 0.00082 0.00062
Cu5 0.00096 0.00040 -0.00024
Cu6 0.00051 0.00118 0.00025
Cu7 -0.00003 -0.00014 -0.00030
Cu8 0.00030 0.00024 -0.00079
Cu9 -0.00075 0.00029 0.00006
Br1 -0.00009 -0.00034 -0.00053
Br2 0.00140 0.00077 -0.00073
Br3 -0.00013 -0.00148 0.00002
Br4 0.00046 -0.00105 0.00015
Br5 0.00066 0.00049 -0.00010
Br6 0.00135 0.00015 -0.00036
Br7 0.00046 -0.00009 -0.00041
Br8 -0.02889 -0.00692 0.00459
Br9 0.00019 0.00021 -0.00070
Br10 -0.00039 0.00006 -0.00013
Br11 -0.00049 -0.00041 0.00057
Br12 0.00037 -0.00118 -0.00007
Br13 0.00113 0.00165 0.00041
Br14 -0.00023 -0.00036 0.00074
Br15 0.00002 0.00035 0.00025
Br16 -0.00040 -0.00009 0.00043
Br17 -0.00019 -0.00060 -0.00020
Br18 0.00344 -0.00335 -0.00206
Br19 0.00071 0.00014 -0.00020
Br20 0.00054 -0.00131 0.00017
Br21 0.00065 0.00012 0.00064
Br22 -0.00007 0.00281 -0.00131
Br23 -0.00172 0.00000 0.00350
Br24 0.00048 0.00010 0.00034
Br25 0.00278 -0.00023 0.00181
Br26 -0.00022 0.00041 -0.00028
Br27 0.00022 -0.00052 -0.00100
Br28 -0.00007 0.00052 -0.00141
Br29 0.00045 0.00022 0.00018
Br30 0.00037 0.00005 0.00017
Br31 0.00049 -0.00055 -0.00100
Br32 0.00022 -0.00002 0.00039
Br33 0.00047 0.00183 0.00151
Br34 -0.00044 -0.00023 0.00011
Br35 -0.00012 0.00077 0.00017
Br36 0.00042 -0.00090 0.00025
Pd1 -0.00072 -0.00006 -0.00014
Pd2 -0.00025 -0.00031 0.00032
Hg1 -0.00039 0.00063 0.00112
Hg2 -0.00015 -0.00067 0.00067
Hg3 0.00019 0.00127 -0.00023
Hg4 0.00198 -0.00047 -0.00852
Hg5 0.00031 -0.00045 -0.00043
Hg6 0.00011 -0.00038 0.00093

Br8 moved by -0.01500 0.00000 -0.00001; energy -272350.999386
Na1 -0.00032 0.00025 0.00019
Na2 0.00085 -0.00053 -0.00064
Na3 -0.00046 -0.00024 0.00031
Na4 -0.00064 0.00029 -0.00041
Na5 -0.01778 -0.00632 -0.00235
Na6 0.00023 -0.00033 -0.00027
Na7 -0.00041 0.00011 0.00076
Na8 0.00113 0.00009 0.00067
Na9 0.00061 -0.00010 0.00008
Ca1 -0.00065 0.00004 0.00093
Cu1 -0.00041 -0.00022 -0.00019
Cu2 -0.00059 -0.00002 -0.00081
Cu3 0.00036 0.00056 0.00024
Cu4 0.00143 0.00154 0.00048
Cu5 0.00102 0.00045 -0.00040
Cu6 0.00156 0.00163 0.00058
Cu7 0.00062 -0.00006 -0.00122
Cu8 0.00139 0.00107 -0.00173
Cu9 -0.00060 0.00023 -0.00006
Br1 0.00028 -0.00023 -0.00002
Br2 0.00017 -0.00049 0.00010
Br3 -0.00023 -0.00173 -0.00010
Br4 0.00064 0.00116 0.00001
Br5 0.00092 0.00065 0.00012
Br6 -0.00128 0.00028 0.00084
Br7 -0.00004 -0.00034 -0.00022
Br8 0.03096 0.00735 -0.00440
Br9 0.00010 0.00021 -0.00056
Br10 -0.00066 0.00004 -0.00003
Br11 -0.00109 -0.00018 0.00048
Br12 0.00052 0.00114 -0.00002
Br13 -0.00047 -0.00029 -0.00060
Br14 -0.00024 0.00007 0.00068
Br15 0.00048 0.00048 0.00043
Br16 -0.00099 -0.00084 0.00052
Br17 -0.00037 -0.00056 -0.00029
Br18 -0.00654 0.00112 0.00344
Br19 0.00123 0.00036 0.00006
Br20 -0.00090 -0.00141 0.00019
Br21 -0.00228 0.00037 -0.00100
Br22 -0.00289 -0.00317 0.00241
Br23 0.00215 -0.00008 -0.00342
Br24 -0.00015 0.00012 0.00015
Br25 -0.00262 0.00113 -0.00166
Br26 -0.00041 0.00022 -0.00043
Br27 0.00021 -0.00057 -0.00087
Br28 -0.00028 0.00041 -0.00131
Br29 0.00055 0.00038 0.00017
Br30 0.00022 -0.00001 -0.00004
Br31 0.00030 -0.00054 0.00014
Br32 0.00001 0.00023 0.00045
Br33 0.00017 -0.00161 -0.00154
Br34 -0.00069 -0.00033 -0.00016
Br35 -0.00017 0.00080 0.00026
Br36 0.00039 -0.00092 0.00019
Pd1 -0.00011 -0.00001 0.00017
Pd2 0.00019 -0.00048 0.00008
Hg1 -0.00038 0.00079 0.00059
Hg2 0.00155 0.00008 0.00041
Hg3 -0.00121 -0.00074 -0.00059
Hg4 -0.00323 -0.00049 0.00877
Hg5 -0.00180 -0.00050 0.00014
Hg6 0.00067 -0.00025 0.00031

Br8 moved by -0.00517 0.01408 0.00000; energy -272350.999522
Na1 -0.00021 0.00015 0.00034
Na2 0.00084 -0.00032 -0.00050
Na3 -0.00036 -0.00022 0.00036
Na4 -0.00070 -0.00050 -0.00011
Na5 -0.00037 0.00037 -0.00013
Na6 0.00023 -0.00023 -0.00019
Na7 -0.00055 0.00034 0.00024
Na8 0.00106 0.00035 0.00051
Na9 0.00060 0.00004 -0.00013
Ca1 -0.00057 -0.00096 -0.00013
Cu1 -0.00036 -0.00024 -0.00013
Cu2 -0.00053 -0.00022 -0.00107
Cu3 0.00037 0.00057 0.00023
Cu4 0.00095 0.00145 0.00053
Cu5 0.00101 0.00035 -0.00039
Cu6 0.00076 0.00138 0.00022
Cu7 0.00005 -0.00021 -0.00037
Cu8 0.00113 0.00101 -0.00160
Cu9 -0.00068 0.00014 -0.00015
Br1 0.00021 -0.00025 -0.00010
Br2 0.00121 0.00040 -0.00050
Br3 -0.00016 -0.00150 0.00000
Br4 -0.00044 0.00286 0.00037
Br5 0.00068 0.00052 -0.00006
Br6 -0.00052 0.00016 0.00043
Br7 0.00020 -0.00025 -0.00040
Br8 0.00404 -0.01227 -0.00778
Br9 0.00009 0.00023 -0.00056
Br10 -0.00041 0.00012 -0.00010
Br11 -0.00089 -0.00033 0.00054
Br12 -0.00055 0.00303 0.00020
Br13 0.00118 0.00150 0.00032
Br14 -0.00040 0.00028 0.00072
Br15 0.00020 0.00045 0.00035
Br16 -0.00046 -0.00008 0.00050
Br17 -0.00020 -0.00059 -0.00022
Br18 -0.00519 -0.00024 0.00264
Br19 0.00097 0.00036 0.00013
Br20 -0.00060 -0.00141 0.00024
Br21 -0.00158 0.00028 -0.00063
Br22 0.00032 0.00163 -0.00108
Br23 0.00074 -0.00285 -0.00139
Br24 0.00017 -0.00006 0.00014
Br25 -0.00151 0.00043 -0.00082
Br26 -0.00022 0.00041 -0.00028
Br27 0.00024 -0.00062 -0.00090
Br28 -0.00023 0.00042 -0.00140
Br29 0.00046 0.00062 0.00016
Br30 0.00037 0.00006 0.00028
Br31 0.00033 -0.00034 -0.00016
Br32 0.00006 0.00010 0.00048
Br33 0.00152 0.00201 0.00146
Br34 -0.00062 -0.00032 -0.00008
Br35 -0.00017 0.00079 0.00037
Br36 0.00039 -0.00087 0.00028
Pd1 -0.00061 -0.00004 -0.00012
Pd2 -0.00017 -0.00033 0.00038
Hg1 -0.00051 0.00072 0.00104
Hg2 0.00095 -0.00002 0.00053
Hg3 -0.00022 -0.00054 -0.00112
Hg4 -0.00130 0.00405 0.00766
Hg5 -0.00062 -0.00149 0.00060
Hg6 0.00056 -0.00027 0.00037

Br8 moved by 0.00517 -0.01408 0.00000; energy -272350.999528
Na1 -0.00019 0.00016 0.00029
Na2 0.00018 0.00011 -0.00049
Na3 -0.00033 -0.00019 0.00045
Na4 -0.00027 0.00041 -0.00049
Na5 -0.00079 -0.00008 -0.00037
Na6 0.00019 -0.00007 0.00000
Na7 -0.00042 -0.00035 0.00044
Na8 0.00025 0.00059 0.00004
Na9 0.00043 0.00037 -0.00035
Ca1 -0.00050 0.00015 0.00096
Cu1 -0.00042 -0.00022 -0.00021
Cu2 -0.00023 0.00014 -0.00036
Cu3 0.00033 0.00055 0.00021
Cu4 -0.00004 0.00091 0.00056
Cu5 0.00097 0.00050 -0.00025
Cu6 0.00130 0.00144 0.00061
Cu7 0.00054 0.00000 -0.00115
Cu8 0.00056 0.00030 -0.00092
Cu9 -0.00067 0.00038 0.00014
Br1 -0.00003 -0.00032 -0.00045
Br2 0.00037 -0.00012 -0.00014
Br3 -0.00020 -0.00172 -0.00008
Br4 0.00158 -0.00287 -0.00021
Br5 0.00090 0.00062 0.00008
Br6 0.00060 0.00027 0.00004
Br7 0.00022 -0.00017 -0.00024
Br8 -0.00319 0.01212 0.00781
Br9 0.00021 0.00018 -0.00070
Br10 -0.00064 -0.00003 -0.00006
Br11 -0.00068 -0.00027 0.00052
Br12 0.00139 -0.00296 -0.00028
Br13 -0.00051 -0.00015 -0.00052
Br14 -0.00007 -0.00056 0.00070
Br15 0.00030 0.00038 0.00033
Br16 -0.00092 -0.00085 0.00045
Br17 -0.00035 -0.00056 -0.00028
Br18 0.00207 -0.00197 -0.00123
Br19 0.00097 0.00014 -0.00027
Br20 0.00024 -0.00131 0.00013
Br21 -0.00008 0.00022 0.00023
Br22 -0.00326 -0.00200 0.00217
Br23 -0.00030 0.00278 0.00147
Br24 0.00016 0.00027 0.00036
Br25 0.00171 0.00046 0.00099
Br26 -0.00041 0.00022 -0.00043
Br27 0.00020 -0.00046 -0.00097
Br28 -0.00013 0.00051 -0.00132
Br29 0.00054 -0.00002 0.00019
Br30 0.00022 -0.00003 -0.00015
Br31 0.00045 -0.00076 -0.00070
Br32 0.00017 0.00012 0.00035
Br33 -0.00089 -0.00179 -0.00149
Br34 -0.00052 -0.00024 0.00003
Br35 -0.00012 0.00079 0.00006
Br36 0.00042 -0.00094 0.00015
Pd1 -0.00023 -0.00003 0.00015
Pd2 0.00012 -0.00046 0.00002
Hg1 -0.00027 0.00070 0.00067
Hg2 0.00044 -0.00057 0.00055
Hg3 -0.00081 0.00107 0.00032
Hg4 0.00010 -0.00495 -0.00737
Hg5 -0.00088 0.00052 -0.00088
Hg6 0.00023 -0.00036 0.00088

Br8 moved by -0.00391 -0.00589 0.01323; energy -272350.998738
Na1 -0.00025 0.00032 -0.00013
Na2 0.00074 -0.00022 -0.00014
Na3 -0.00043 -0.00033 -0.00010
Na4 -0.00030 0.00040 0.00004
Na5 -0.00382 -0.00104 -0.00014
Na6 0.00018 -0.00039 -0.00048
Na7 -0.00078 -0.00015 0.00039
Na8 0.00044 0.00042 0.00096
Na9 0.00054 0.00031 -0.00027
Ca1 -0.00033 -0.00049 0.00037
Cu1 -0.00052 -0.00022 -0.00039
Cu2 -0.00025 -0.00026 -0.00091
Cu3 0.00043 0.00069 0.00007
Cu4 0.00039 0.00116 0.00074
Cu5 0.00085 0.00030 -0.00040
Cu6 0.00135 0.00154 0.00096
Cu7 0.00047 -0.00010 -0.00129
Cu8 0.00102 0.00085 -0.00147
Cu9 -0.00064 -0.00009 -0.00035
Br1 0.00008 -0.00026 0.00001
Br2 -0.00059 -0.00082 0.00008
Br3 -0.00039 -0.00178 -0.00028
Br4 0.00123 -0.00079 -0.00107
Br5 0.00090 0.00054 0.00026
Br6 -0.00163 0.00002 0.00068
Br7 0.00017 -0.00048 -0.00042
Br8 0.01496 0.00250 -0.12689
Br9 0.00020 0.00023 -0.00048
Br10 -0.00046 0.00003 -0.00006
Br11 -0.00079 -0.00028 -0.00013
Br12 0.00099 -0.00018 -0.00068
Br13 0.00070 0.00051 -0.00050
Br14 0.00001 0.00002 0.00056
Br15 0.00050 0.00041 0.00045
Br16 -0.00105 -0.00103 0.00063
Br17 -0.00045 -0.00051 -0.00028
Br18 -0.00726 0.00201 0.00291
Br19 0.00112 0.00041 0.00001
Br20 -0.00078 -0.00112 0.00029
Br21 0.00046 0.00060 -0.00025
Br22 -0.00533 -0.00661 0.00381
Br23 -0.00227 0.00134 -0.00494
Br24 -0.00003 0.00015 0.00024
Br25 0.00143 0.00025 -0.00011
Br26 -0.00028 0.00023 -0.00014
Br27 0.00024 -0.00065 -0.00068
Br28 -0.00004 0.00020 -0.00075
Br29 0.00041 0.00026 0.00000
Br30 0.00033 0.00012 0.00022
Br31 0.00018 -0.00073 0.00410
Br32 -0.00011 0.00042 0.00056
Br33 0.00117 0.00127 -0.00064
Br34 -0.00062 -0.00034 0.00007
Br35 -0.00025 0.00086 0.00042
Br36 0.00047 -0.00114 0.00064
Pd1 0.00028 0.00008 0.00037
Pd2 -0.00043 -0.00046 0.00044
Hg1 -0.00037 0.00146 -0.00032
Hg2 0.00102 -0.00014 0.00069
Hg3 -0.00139 -0.00076 0.00067
Hg4 0.00018 0.00174 0.12257
Hg5 -0.00224 -0.00011 0.00062
Hg6 0.00066 -0.00017 -0.00016

Br8 moved by 0.00391 0.00589 -0.01323; energy -272350.998700
Na1 -0.00015 -0.00001 0.00076
Na2 0.00028 0.00002 -0.00085
Na3 -0.00025 -0.00008 0.00090
Na4 -0.00068 -0.00049 -0.00063
Na5 0.00250 0.00127 -0.00041
Na6 0.00023 0.00009 0.00029
Na7 -0.00018 0.00014 0.00028
Na8 0.00089 0.00051 -0.00042
Na9 0.00049 0.00009 -0.00021
Ca1 -0.00074 -0.00032 0.00045
Cu1 -0.00025 -0.00025 0.00005
Cu2 -0.00051 0.00018 -0.00051
Cu3 0.00027 0.00043 0.00037
Cu4 0.00051 0.00120 0.00036
Cu5 0.00114 0.00055 -0.00023
Cu6 0.00071 0.00129 -0.00014
Cu7 0.00011 -0.00010 -0.00022
Cu8 0.00066 0.00046 -0.00105
Cu9 -0.00071 0.00062 0.00035
Br1 0.00011 -0.00032 -0.00056
Br2 0.00214 0.00109 -0.00072
Br3 0.00003 -0.00143 0.00020
Br4 -0.00013 0.00091 0.00122
Br5 0.00068 0.00060 -0.00024
Br6 0.00171 0.00041 -0.00021
Br7 0.00026 0.00005 -0.00022
Br8 -0.01426 -0.00176 0.13509
Br9 0.00011 0.00019 -0.00079
Br10 -0.00059 0.00006 -0.00010
Br11 -0.00078 -0.00031 0.00118
Br12 -0.00011 0.00012 0.00059
Br13 -0.00006 0.00081 0.00028
Br14 -0.00048 -0.00031 0.00086
Br15 0.00000 0.00042 0.00023
Br16 -0.00033 0.00011 0.00032
Br17 -0.00011 -0.00064 -0.00022
Br18 0.00426 -0.00428 -0.00151
Br19 0.00083 0.00009 -0.00014
Br20 0.00042 -0.00160 0.00007
Br21 -0.00213 -0.00010 -0.00017
Br22 0.00250 0.00640 -0.00278
Br23 0.00271 -0.00149 0.00487
Br24 0.00036 0.00006 0.00026
Br25 -0.00122 0.00064 0.00030
Br26 -0.00035 0.00040 -0.00057
Br27 0.00019 -0.00043 -0.00119
Br28 -0.00032 0.00073 -0.00197
Br29 0.00059 0.00033 0.00036
Br30 0.00025 -0.00010 -0.00010
Br31 0.00059 -0.00035 -0.00482
Br32 0.00034 -0.00020 0.00027
Br33 -0.00054 -0.00106 0.00063
Br34 -0.00052 -0.00021 -0.00012
Br35 -0.00004 0.00071 0.00000
Br36 0.00034 -0.00067 -0.00021
Pd1 -0.00110 -0.00015 -0.00033
Pd2 0.00038 -0.00033 -0.00004
Hg1 -0.00041 -0.00004 0.00204
Hg2 0.00038 -0.00045 0.00039
Hg3 0.00037 0.00129 -0.00148
Hg4 -0.00127 -0.00348 -0.13030
Hg5 0.00076 -0.00084 -0.00092
Hg6 0.00012 -0.00046 0.00140

Br9 moved by 0.01500 0.00000 0.00001; energy -272350.999169
Na1 -0.00021 0.00029 0.00027
Na2 0.00049 -0.00002 -0.00064
Na3 -0.00082 -0.00032 0.00049
Na4 -0.00055 -0.00003 -0.00039
Na5 -0.00048 0.00003 -0.00035
Na6 0.00199 -0.00216 0.00340
Na7 -0.00061 -0.00024 0.00023
Na8 0.00068 0.00054 0.00030
Na9 0.00011 0.00014 -0.00024
Ca1 -0.00233 -0.00073 0.00024
Cu1 0.00224 0.01097 -0.00016
Cu2 -0.00084 -0.00008 -0.00007
Cu3 0.00031 -0.00044 0.00032
Cu4 0.00051 0.00065 0.00034
Cu5 0.00209 0.00210 0.01543
Cu6 0.00100 0.00146 0.00042
Cu7 0.00053 0.00058 -0.00074
Cu8 0.00114 0.00064 -0.00118
Cu9 0.02591 0.00748 -0.00825
Br1 0.00009 -0.00199 -0.00036
Br2 0.00084 0.00019 -0.00029
Br3 -0.00014 -0.00176 0.00012
Br4 0.00064 0.00004 -0.00008
Br5 0.00243 -0.00081 0.00034
Br6 0.00018 0.00036 0.00091
Br7 0.00021 -0.00017 -0.00026
Br8 0.00051 -0.00006 0.00044
Br9 -0.06073 -0.02129 -0.00429
Br10 -0.00044 0.00003 -0.00005
Br11 -0.00072 -0.00031 0.00052
Br12 0.00053 0.00004 -0.00066
Br13 0.00033 0.00077 -0.00014
Br14 0.00055 0.00046 0.00001
Br15 0.00221 0.00306 -0.00239
Br16 0.00658 -0.00448 0.00478
Br17 -0.00009 -0.00030 -0.00020
Br18 -0.00164 -0.00127 0.00071
Br19 0.00325 0.00009 -0.00116
Br20 0.00041 0.00198 0.00219
Br21 -0.00054 0.00030 -0.00009
Br22 -0.00171 -0.00011 0.00062
Br23 0.00023 -0.00004 -0.00006
Br24 0.00011 -0.00004 0.00011
Br25 0.00048 0.00087 0.00019
Br26 -0.00006 0.00018 -0.00027
Br27 0.00026 -0.00071 -0.00073
Br28 0.00321 0.00459 0.00125
Br29 0.00095 0.00025 0.00028
Br30 0.00352 0.00072 -0.00094
Br31 0.00679 -0.00563 -0.00802
Br32 0.00037 -0.00009 0.00067
Br33 0.00049 0.00012 0.00003
Br34 -0.00026 0.00001 0.00001
Br35 0.00174 0.00467 -0.00382
Br36 0.00048 -0.00089 0.00026
Pd1 -0.00048 0.00005 -0.00014
Pd2 -0.00015 -0.00018 -0.00011
Hg1 -0.00084 0.00187 0.00009
Hg2 0.00015 -0.00024 -0.00025
Hg3 -0.00057 0.00050 0.00023
Hg4 -0.00077 -0.00045 -0.00001
Hg5 -0.00033 -0.00067 0.00083
Hg6 0.00074 -0.00051 0.00027

Br9 moved by -0.01500 0.00000 -0.00001; energy -272350.999176
Na1 -0.00018 0.00002 0.00036
Na2 0.00053 -0.00019 -0.00035
Na3 0.00016 -0.00009 0.00032
Na4 -0.00042 -0.00006 -0.00021
Na5 -0.00079 0.00021 -0.00017
Na6 -0.00156 0.00188 -0.00366
Na7 -0.00036 0.00023 0.00045
Na8 0.00064 0.00040 0.00024
Na9 0.00092 0.00026 -0.00024
Ca1 0.00126 -0.00007 0.00060
Cu1 -0.00288 -0.01174 -0.00021
Cu2 0.00007 0.00000 -0.00136
Cu3 0.00039 0.00157 0.00012
Cu4 0.00040 0.00171 0.00076
Cu5 -0.00024 -0.00121 -0.01582
Cu6 0.00106 0.00136 0.00041
Cu7 0.00007 -0.00078 -0.00077
Cu8 0.00056 0.00066 -0.00134
Cu9 -0.02507 -0.00623 0.00708
Br1 0.00010 0.00144 -0.00020
Br2 0.00074 0.00010 -0.00035
Br3 -0.00022 -0.00144 -0.00020
Br4 0.00047 0.00008 0.00025
Br5 -0.00089 0.00201 -0.00032
Br6 -0.00009 0.00007 -0.00046
Br7 0.00022 -0.00026 -0.00037
Br8 0.00042 0.00004 0.00036
Br9 0.05869 0.02124 0.00416
Br10 -0.00061 0.00007 -0.00012
Br11 -0.00086 -0.00028 0.00054
Br12 0.00036 -0.00009 0.00056
Br13 0.00033 0.00056 -0.00007
Br14 -0.00100 -0.00074 0.00137
Br15 -0.00172 -0.00225 0.00311
Br16 -0.00786 0.00349 -0.00374
Br17 -0.00046 -0.00085 -0.00030
Br18 -0.00147 -0.00096 0.00072
Br19 -0.00141 0.00042 0.00107
Br20 -0.00078 -0.00468 -0.00182
Br21 -0.00114 0.00020 -0.00032
Br22 -0.00124 -0.00024 0.00048
Br23 0.00024 -0.00004 0.00021
Br24 0.00021 0.00026 0.00039
Br25 -0.00028 0.00002 -0.00001
Br26 -0.00059 0.00045 -0.00045
Br27 0.00018 -0.00037 -0.00114
Br28 -0.00361 -0.00371 -0.00401
Br29 0.00005 0.00034 0.00007
Br30 -0.00281 -0.00065 0.00106
Br31 -0.00595 0.00448 0.00698
Br32 -0.00014 0.00031 0.00015
Br33 0.00014 0.00009 -0.00005
Br34 -0.00089 -0.00057 -0.00006
Br35 -0.00202 -0.00307 0.00420
Br36 0.00033 -0.00092 0.00017
Pd1 -0.00035 -0.00012 0.00017
Pd2 0.00009 -0.00062 0.00052
Hg1 0.00009 -0.00048 0.00165
Hg2 0.00125 -0.00035 0.00134
Hg3 -0.00047 0.00004 -0.00106
Hg4 -0.00047 -0.00053 -0.00050
Hg5 -0.00117 -0.00030 -0.00112
Hg6 0.00004 -0.00012 0.00099

Br9 moved by -0.00517 0.01408 0.00000; energy -272350.999168
Na1 -0.00001 -0.00042 0.00003
Na2 0.00056 -0.00013 -0.00042
Na3 -0.00010 0.00010 0.00048
Na4 -0.00045 -0.00007 -0.00022
Na5 -0.00074 0.00017 -0.00030
Na6 -0.00286 0.00428 -0.00627
Na7 -0.00077 -0.00007 0.00038
Na8 0.00067 0.00048 0.00023
Na9 0.00034 0.00006 -0.00021
Ca1 0.00021 0.00021 0.00015
Cu1 0.01070 0.03150 0.00282
Cu2 -0.00106 -0.00013 0.00013
Cu3 0.00036 0.00005 0.00026
Cu4 0.00054 0.00049 0.00034
Cu5 0.00135 -0.00082 -0.00072
Cu6 0.00111 0.00138 0.00055
Cu7 0.00078 -0.00056 -0.00015
Cu8 0.00089 0.00017 -0.00172
Cu9 -0.00540 -0.00090 0.00143
Br1 -0.00127 0.00399 -0.00021
Br2 0.00096 0.00018 -0.00026
Br3 -0.00023 -0.00142 -0.00017
Br4 0.00054 0.00005 0.00018
Br5 -0.00387 0.01029 0.00030
Br6 -0.00005 0.00002 0.00002
Br7 0.00019 -0.00027 -0.00024
Br8 0.00045 0.00004 0.00042
Br9 0.00150 -0.06353 0.00139
Br10 -0.00055 0.00009 -0.00016
Br11 -0.00076 -0.00030 0.00040
Br12 0.00050 -0.00001 -0.00034
Br13 0.00028 0.00069 -0.00014
Br14 0.00018 -0.00080 0.00062
Br15 0.00281 0.00277 -0.00147
Br16 -0.00562 0.00159 -0.00207
Br17 -0.00002 -0.00036 -0.00024
Br18 -0.00176 -0.00112 0.00079
Br19 0.00011 0.00028 0.00024
Br20 0.00124 0.00317 0.00247
Br21 -0.00096 0.00019 -0.00017
Br22 -0.00141 -0.00016 0.00033
Br23 0.00027 0.00001 0.00011
Br24 -0.00003 0.00058 0.00020
Br25 0.00055 0.00087 0.00016
Br26 -0.00029 0.00035 -0.00032
Br27 0.00001 -0.00004 -0.00095
Br28 0.00176 0.00365 -0.00079
Br29 0.00028 0.00028 0.00002
Br30 0.00052 -0.00051 0.00028
Br31 -0.00315 0.00229 0.00431
Br32 0.00000 0.00011 0.00029
Br33 0.00033 0.00002 0.00001
Br34 -0.00045 -0.00006 0.00004
Br35 0.00183 0.00497 -0.00376
Br36 0.00049 -0.00085 0.00028
Pd1 -0.00062 0.00008 -0.00011
Pd2 0.00004 -0.00059 0.00030
Hg1 0.00115 0.00011 0.00090
Hg2 0.00086 0.00000 0.00045
Hg3 -0.00045 0.00033 -0.00058
Hg4 -0.00049 -0.00064 -0.00031
Hg5 -0.00101 -0.00034 0.00067
Hg6 0.00001 -0.00178 0.00030

Br9 moved by 0.00517 -0.01408 0.00000; energy -272350.999156
Na1 -0.00038 0.00073 0.00062
Na2 0.00046 -0.00007 -0.00058
Na3 -0.00057 -0.00051 0.00033
Na4 -0.00053 -0.00002 -0.00038
Na5 -0.00053 0.00007 -0.00022
Na6 0.00317 -0.00449 0.00582
Na7 -0.00020 0.00005 0.00030
Na8 0.00065 0.00046 0.00030
Na9 0.00069 0.00034 -0.00028
Ca1 -0.00128 -0.00101 0.00068
Cu1 -0.01270 -0.03422 -0.00336
Cu2 0.00029 0.00005 -0.00155
Cu3 0.00034 0.00106 0.00018
Cu4 0.00037 0.00186 0.00076
Cu5 0.00059 0.00161 -0.00018
Cu6 0.00095 0.00144 0.00028
Cu7 -0.00019 0.00035 -0.00137
Cu8 0.00080 0.00114 -0.00082
Cu9 0.00389 0.00146 -0.00142
Br1 0.00139 -0.00441 -0.00035
Br2 0.00062 0.00011 -0.00038
Br3 -0.00013 -0.00179 0.00009
Br4 0.00056 0.00007 -0.00002
Br5 0.00557 -0.00940 -0.00028
Br6 0.00014 0.00041 0.00044
Br7 0.00023 -0.00015 -0.00040
Br8 0.00048 -0.00005 0.00039
Br9 0.00032 0.06626 -0.00196
Br10 -0.00050 0.00000 -0.00001
Br11 -0.00081 -0.00029 0.00065
Br12 0.00038 -0.00003 0.00023
Br13 0.00037 0.00064 -0.00007
Br14 -0.00066 0.00049 0.00077
Br15 -0.00236 -0.00197 0.00218
Br16 0.00426 -0.00251 0.00306
Br17 -0.00054 -0.00079 -0.00025
Br18 -0.00135 -0.00111 0.00064
Br19 0.00181 0.00021 -0.00037
Br20 -0.00158 -0.00588 -0.00208
Br21 -0.00070 0.00031 -0.00023
Br22 -0.00154 -0.00018 0.00078
Br23 0.00021 -0.00009 0.00005
Br24 0.00036 -0.00036 0.00030
Br25 -0.00034 0.00003 0.00002
Br26 -0.00035 0.00028 -0.00039
Br27 0.00042 -0.00103 -0.00092
Br28 -0.00214 -0.00273 -0.00193
Br29 0.00072 0.00031 0.00033
Br30 0.00006 0.00054 -0.00014
Br31 0.00395 -0.00336 -0.00522
Br32 0.00023 0.00010 0.00055
Br33 0.00031 0.00020 -0.00002
Br34 -0.00068 -0.00049 -0.00009
Br35 -0.00207 -0.00339 0.00415
Br36 0.00032 -0.00096 0.00015
Pd1 -0.00022 -0.00014 0.00013
Pd2 -0.00009 -0.00021 0.00010
Hg1 -0.00192 0.00128 0.00083
Hg2 0.00053 -0.00058 0.00061
Hg3 -0.00058 0.00021 -0.00024
Hg4 -0.00076 -0.00035 -0.00021
Hg5 -0.00046 -0.00062 -0.00095
Hg6 0.00075 0.00113 0.00095

Br9 moved by -0.00391 -0.00589 0.01323; energy -272350.999016
Na1 -0.00032 0.00037 0.00051
Na2 0.00052 0.00005 -0.00085
Na3 -0.00007 -0.00005 0.00060
Na4 -0.00041 -0.00004 -0.00058
Na5 -0.00060 0.00000 -0.00059
Na6 0.00394 -0.00501 0.00684
Na7 -0.00049 -0.00001 0.00054
Na8 0.00066 0.00000 -0.00013
Na9 0.00090 0.00035 -0.00004
Ca1 -0.00099 -0.00084 0.00105
Cu1 -0.00683 -0.01644 -0.00036
Cu2 0.00055 0.00005 -0.00215
Cu3 0.00032 0.00068 0.00021
Cu4 0.00061 0.00092 0.00047
Cu5 0.00870 0.00459 0.02566
Cu6 0.00096 0.00147 0.00019
Cu7 0.00018 0.00065 -0.00087
Cu8 0.00102 0.00068 -0.00101
Cu9 -0.01936 -0.00526 0.00497
Br1 0.00052 -0.00190 -0.00076
Br2 0.00061 0.00014 -0.00032
Br3 -0.00015 -0.00181 0.00013
Br4 0.00037 0.00011 0.00032
Br5 0.00212 -0.00270 -0.00107
Br6 0.00048 0.00062 0.00121
Br7 0.00027 -0.00007 -0.00017
Br8 0.00039 0.00004 0.00053
Br9 0.01931 0.03589 -0.06891
Br10 -0.00049 -0.00003 0.00004
Br11 -0.00071 -0.00034 0.00077
Br12 0.00024 -0.00017 0.00086
Br13 0.00034 0.00058 -0.00004
Br14 -0.00214 -0.00062 0.00882
Br15 -0.00341 -0.00314 0.00426
Br16 0.00646 -0.00327 0.00361
Br17 -0.00060 -0.00082 -0.00002
Br18 -0.00162 -0.00090 0.00063
Br19 -0.00028 0.00037 0.00031
Br20 0.00067 0.00033 0.00144
Br21 -0.00105 0.00020 -0.00016
Br22 -0.00141 -0.00038 0.00066
Br23 0.00026 -0.00003 0.00013
Br24 0.00027 -0.00023 0.00026
Br25 0.00024 0.00047 0.00041
Br26 -0.00053 0.00030 -0.00081
Br27 0.00028 -0.00060 -0.00119
Br28 0.00026 -0.00045 -0.00152
Br29 0.00069 0.00024 0.00043
Br30 -0.00040 0.00035 0.00100
Br31 -0.00595 0.00447 0.00498
Br32 0.00033 0.00002 0.00055
Br33 0.00029 0.00031 0.00014
Br34 -0.00068 -0.00042 -0.00029
Br35 -0.00386 -0.00717 0.00694
Br36 0.00040 -0.00093 0.00014
Pd1 -0.00025 -0.00020 0.00010
Pd2 0.00002 -0.00021 0.00010
Hg1 -0.00056 -0.00009 0.00263
Hg2 0.00033 -0.00058 0.00045
Hg3 0.00027 -0.00019 -0.00074
Hg4 -0.00046 -0.00049 -0.00055
Hg5 -0.00049 0.00039 -0.00160
Hg6 0.00032 0.00079 0.00182

Br9 moved by 0.00391 0.00589 -0.01323; energy -272350.999035
Na1 -0.00007 -0.00006 0.00012
Na2 0.00050 -0.00025 -0.00014
Na3 -0.00059 -0.00036 0.00020
Na4 -0.00057 -0.00005 -0.00002
Na5 -0.00068 0.00024 0.00007
Na6 -0.00378 0.00496 -0.00736
Na7 -0.00047 0.00000 0.00014
Na8 0.00066 0.00093 0.00067
Na9 0.00014 0.00005 -0.00044
Ca1 -0.00006 0.00003 -0.00021
Cu1 0.00590 0.01551 -0.00020
Cu2 -0.00132 -0.00013 0.00074
Cu3 0.00038 0.00043 0.00023
Cu4 0.00030 0.00145 0.00063
Cu5 -0.00587 -0.00328 -0.02474
Cu6 0.00110 0.00135 0.00064
Cu7 0.00040 -0.00085 -0.00065
Cu8 0.00066 0.00063 -0.00152
Cu9 0.01946 0.00611 -0.00535
Br1 -0.00034 0.00134 0.00022
Br2 0.00097 0.00015 -0.00032
Br3 -0.00021 -0.00139 -0.00021
Br4 0.00074 0.00000 -0.00017
Br5 -0.00052 0.00385 0.00107
Br6 -0.00040 -0.00020 -0.00079
Br7 0.00015 -0.00036 -0.00047
Br8 0.00054 -0.00006 0.00027
Br9 -0.02105 -0.03599 0.06699
Br10 -0.00055 0.00012 -0.00021
Br11 -0.00087 -0.00025 0.00028
Br12 0.00064 0.00012 -0.00094
Br13 0.00031 0.00075 -0.00017
Br14 0.00160 0.00031 -0.00719
Br15 0.00383 0.00390 -0.00350
Br16 -0.00774 0.00232 -0.00264
Br17 0.00005 -0.00033 -0.00048
Br18 -0.00149 -0.00133 0.00080
Br19 0.00220 0.00014 -0.00044
Br20 -0.00104 -0.00310 -0.00109
Br21 -0.00062 0.00030 -0.00025
Br22 -0.00153 0.00003 0.00045
Br23 0.00021 -0.00005 0.00002
Br24 0.00006 0.00045 0.00024
Br25 -0.00004 0.00041 -0.00023
Br26 -0.00012 0.00033 0.00010
Br27 0.00016 -0.00048 -0.00067
Br28 -0.00057 0.00142 -0.00118
Br29 0.00031 0.00035 -0.00008
Br30 0.00099 -0.00032 -0.00089
Br31 0.00682 -0.00564 -0.00593
Br32 -0.00011 0.00019 0.00029
Br33 0.00034 -0.00010 -0.00016
Br34 -0.00046 -0.00013 0.00024
Br35 0.00366 0.00895 -0.00667
Br36 0.00042 -0.00088 0.00030
Pd1 -0.00060 0.00014 -0.00007
Pd2 -0.00007 -0.00059 0.00030
Hg1 -0.00019 0.00147 -0.00091
Hg2 0.00107 0.00000 0.00062
Hg3 -0.00129 0.00073 -0.00008
Hg4 -0.00078 -0.00048 0.00004
Hg5 -0.00101 -0.00136 0.00131
Hg6 0.00046 -0.00143 -0.00059

Br10 moved by 0.01500 0.00000 0.00001; energy -272350.998957
Na1 0.00111 -0.00227 -0.00206
Na2 0.00109 -0.00102 -0.00147
Na3 0.00012 -0.00064 0.00108
Na4 0.00066 -0.00307 0.00260
Na5 -0.00077 0.00035 -0.00011
Na6 0.00050 -0.00035 -0.00011
Na7 -0.00049 0.00000 0.00041
Na8 0.00028 0.00042 0.00013
Na9 0.00045 0.00039 -0.00010
Ca1 -0.00006 -0.00072 0.00069
Cu1 -0.00033 -0.00023 -0.00017
Cu2 -0.00013 -0.00186 -0.00128
Cu3 -0.00015 0.00106 0.00037
Cu4 0.00059 0.00124 0.00039
Cu5 0.00092 0.00039 -0.00042
Cu6 0.00144 0.00192 0.00087
Cu7 0.00038 -0.00008 -0.00085
Cu8 0.00061 0.00059 -0.00153
Cu9 -0.00084 0.00047 0.00008
Br1 0.00074 -0.00003 0.00067
Br2 0.00040 -0.00093 -0.00029
Br3 0.00373 -0.00412 0.00365
Br4 0.00153 0.00080 -0.00119
Br5 0.00082 0.00068 0.00009
Br6 -0.00019 -0.00242 0.00003
Br7 0.00030 -0.00059 -0.00032
Br8 0.00060 0.00016 0.00058
Br9 0.00023 0.00021 -0.00057
Br10 -0.08696 -0.01634 -0.00005
Br11 -0.00116 0.00021 0.00092
Br12 0.00286 0.00010 -0.00077
Br13 0.00489 0.00602 -0.00015
Br14 0.00005 -0.00019 0.00067
Br15 0.00042 0.00041 0.00061
Br16 -0.00082 -0.00047 0.00057
Br17 -0.00055 -0.00001 -0.00025
Br18 -0.00146 -0.00083 0.00073
Br19 0.00102 0.00029 -0.00011
Br20 -0.00015 -0.00137 0.00024
Br21 -0.00073 0.00029 -0.00023
Br22 -0.00130 -0.00035 0.00049
Br23 0.00025 -0.00002 0.00012
Br24 0.00021 0.00016 0.00032
Br25 0.00003 0.00028 -0.00003
Br26 -0.00042 0.00041 -0.00037
Br27 0.00066 0.00051 0.00024
Br28 -0.00018 0.00020 -0.00121
Br29 0.00030 0.00054 -0.00087
Br30 0.00031 0.00004 -0.00005
Br31 0.00044 -0.00020 -0.00074
Br32 0.00006 0.00306 -0.00266
Br33 0.00019 0.00025 0.00001
Br34 -0.00040 -0.00030 0.00007
Br35 0.00125 0.00035 0.00056
Br36 0.00236 -0.00261 -0.00153
Pd1 0.00004 -0.00013 0.00030
Pd2 0.06671 0.01986 0.00065
Hg1 0.00014 -0.00001 0.00048
Hg2 0.00164 0.00050 0.00074
Hg3 -0.00094 0.00021 0.00032
Hg4 -0.00055 -0.00068 -0.00038
Hg5 -0.00121 -0.00033 0.00033
Hg6 -0.00053 -0.00022 -0.00014

Br10 moved by -0.01500 0.00000 -0.00001; energy -272350.998946
Na1 -0.00146 0.00256 0.00267
Na2 -0.00008 0.00081 0.00048
Na3 -0.00080 0.00024 -0.00028
Na4 -0.00158 0.00295 -0.00317
Na5 -0.00050 -0.00011 -0.00042
Na6 -0.00009 0.00005 -0.00007
Na7 -0.00047 -0.00001 0.00027
Na8 0.00103 0.00051 0.00041
Na9 0.00058 0.00002 -0.00038
Ca1 -0.00100 -0.00009 0.00014
Cu1 -0.00044 -0.00024 -0.00016
Cu2 -0.00064 0.00178 -0.00015
Cu3 0.00084 0.00006 0.00006
Cu4 0.00032 0.00112 0.00071
Cu5 0.00107 0.00046 -0.00021
Cu6 0.00060 0.00087 -0.00004
Cu7 0.00020 -0.00012 -0.00067
Cu8 0.00108 0.00072 -0.00100
Cu9 -0.00051 0.00008 -0.00008
Br1 -0.00055 -0.00055 -0.00122
Br2 0.00119 0.00123 -0.00035
Br3 -0.00420 0.00096 -0.00384
Br4 -0.00042 -0.00068 0.00132
Br5 0.00076 0.00046 -0.00007
Br6 0.00027 0.00282 0.00043
Br7 0.00012 0.00015 -0.00031
Br8 0.00034 -0.00018 0.00021
Br9 0.00007 0.00020 -0.00069
Br10 0.09142 0.01864 0.00007
Br11 -0.00041 -0.00080 0.00014
Br12 -0.00192 -0.00015 0.00062
Br13 -0.00461 -0.00490 -0.00008
Br14 -0.00052 -0.00009 0.00075
Br15 0.00008 0.00042 0.00007
Br16 -0.00056 -0.00045 0.00038
Br17 -0.00001 -0.00115 -0.00024
Br18 -0.00165 -0.00140 0.00069
Br19 0.00092 0.00021 -0.00003
Br20 -0.00021 -0.00135 0.00013
Br21 -0.00093 0.00021 -0.00018
Br22 -0.00163 0.00000 0.00061
Br23 0.00023 -0.00006 0.00003
Br24 0.00013 0.00006 0.00018
Br25 0.00017 0.00061 0.00020
Br26 -0.00022 0.00022 -0.00034
Br27 -0.00023 -0.00157 -0.00209
Br28 -0.00017 0.00073 -0.00151
Br29 0.00069 0.00005 0.00122
Br30 0.00028 -0.00001 0.00018
Br31 0.00033 -0.00088 -0.00014
Br32 0.00024 -0.00287 0.00354
Br33 0.00044 -0.00004 -0.00003
Br34 -0.00073 -0.00026 -0.00011
Br35 -0.00150 0.00121 -0.00010
Br36 -0.00158 0.00081 0.00198
Pd1 -0.00089 0.00007 -0.00026
Pd2 -0.07197 -0.02260 -0.00035
Hg1 -0.00090 0.00140 0.00123
Hg2 -0.00023 -0.00110 0.00033
Hg3 -0.00008 0.00033 -0.00112
Hg4 -0.00070 -0.00030 -0.00013
Hg5 -0.00029 -0.00064 -0.00059
Hg6 0.00131 -0.00042 0.00137

Br10 moved by -0.00517 0.01408 0.00000; energy -272350.999300
Na1 -0.00151 0.00432 0.00422
Na2 -0.00185 0.00510 0.00485
Na3 -0.00053 -0.00024 0.00032
Na4 -0.00219 0.00676 -0.00664
Na5 -0.00040 -0.00049 -0.00025
Na6 -0.00162 0.00342 -0.00318
Na7 -0.00043 -0.00006 0.00029
Na8 0.00061 0.00035 0.00030
Na9 0.00050 0.00020 -0.00035
Ca1 -0.00056 -0.00024 0.00041
Cu1 -0.00035 -0.00032 -0.00019
Cu2 -0.00021 0.00020 -0.00061
Cu3 0.00079 0.00013 0.00021
Cu4 0.00055 0.00113 0.00023
Cu5 0.00100 0.00045 -0.00026
Cu6 0.00088 0.00177 0.00026
Cu7 0.00021 -0.00012 -0.00084
Cu8 0.00080 0.00059 -0.00132
Cu9 -0.00063 0.00015 0.00002
Br1 0.00036 -0.00046 -0.00012
Br2 -0.00161 0.00442 -0.00048
Br3 -0.00483 -0.00382 -0.00095
Br4 0.00102 0.00037 -0.00033
Br5 0.00086 0.00070 0.00015
Br6 -0.00071 0.00496 0.00031
Br7 0.00019 0.00003 -0.00023
Br8 0.00043 0.00001 0.00036
Br9 0.00011 0.00025 -0.00072
Br10 0.01364 -0.04072 0.00778
Br11 -0.00055 0.00039 0.00114
Br12 -0.00002 -0.00010 0.00037
Br13 0.00121 -0.00367 -0.00011
Br14 -0.00018 -0.00028 0.00069
Br15 0.00022 0.00041 0.00034
Br16 -0.00068 -0.00044 0.00062
Br17 -0.00045 -0.00040 -0.00034
Br18 -0.00145 -0.00102 0.00075
Br19 0.00098 0.00022 0.00002
Br20 -0.00015 -0.00139 0.00023
Br21 -0.00087 0.00030 -0.00023
Br22 -0.00152 -0.00026 0.00055
Br23 0.00024 -0.00001 0.00011
Br24 0.00018 0.00013 0.00038
Br25 0.00000 0.00060 0.00034
Br26 -0.00029 0.00037 -0.00032
Br27 0.00063 -0.00017 -0.00056
Br28 -0.00021 0.00073 -0.00153
Br29 0.00060 -0.00021 0.00044
Br30 0.00033 -0.00001 0.00005
Br31 0.00037 -0.00050 -0.00043
Br32 0.00674 0.00289 -0.00230
Br33 0.00031 0.00014 -0.00021
Br34 -0.00073 -0.00033 0.00004
Br35 -0.00033 0.00060 -0.00003
Br36 -0.00134 0.00046 0.00096
Pd1 0.00055 -0.00001 0.00018
Pd2 -0.00559 0.01419 -0.00559
Hg1 -0.00044 0.00046 0.00065
Hg2 -0.00045 -0.00134 0.00093
Hg3 -0.00061 0.00032 -0.00018
Hg4 -0.00066 -0.00057 -0.00030
Hg5 -0.00057 -0.00037 -0.00048
Hg6 0.00025 0.00006 0.00061

Br10 moved by 0.00517 -0.01408 0.00000; energy -272350.999294
Na1 0.00108 -0.00382 -0.00333
Na2 0.00299 -0.00551 -0.00617
Na3 -0.00015 -0.00017 0.00049
Na4 0.00116 -0.00659 0.00568
Na5 -0.00087 0.00073 -0.00026
Na6 0.00213 -0.00387 0.00321
Na7 -0.00053 0.00005 0.00039
Na8 0.00071 0.00059 0.00024
Na9 0.00053 0.00020 -0.00014
Ca1 -0.00051 -0.00057 0.00042
Cu1 -0.00042 -0.00015 -0.00015
Cu2 -0.00055 -0.00029 -0.00082
Cu3 -0.00009 0.00099 0.00023
Cu4 0.00035 0.00124 0.00086
Cu5 0.00099 0.00040 -0.00037
Cu6 0.00119 0.00105 0.00058
Cu7 0.00038 -0.00008 -0.00068
Cu8 0.00089 0.00072 -0.00120
Cu9 -0.00072 0.00038 -0.00002
Br1 -0.00018 -0.00012 -0.00044
Br2 0.00313 -0.00399 -0.00016
Br3 0.00442 0.00056 0.00084
Br4 0.00009 -0.00025 0.00049
Br5 0.00072 0.00045 -0.00013
Br6 0.00085 -0.00468 0.00015
Br7 0.00024 -0.00046 -0.00041
Br8 0.00051 -0.00003 0.00044
Br9 0.00020 0.00017 -0.00055
Br10 -0.01500 0.04063 -0.00777
Br11 -0.00103 -0.00099 -0.00009
Br12 0.00091 0.00006 -0.00046
Br13 -0.00059 0.00501 -0.00010
Br14 -0.00029 -0.00001 0.00073
Br15 0.00028 0.00042 0.00034
Br16 -0.00070 -0.00048 0.00033
Br17 -0.00011 -0.00075 -0.00015
Br18 -0.00166 -0.00122 0.00068
Br19 0.00096 0.00027 -0.00016
Br20 -0.00021 -0.00133 0.00013
Br21 -0.00080 0.00020 -0.00018
Br22 -0.00142 -0.00009 0.00055
Br23 0.00023 -0.00007 0.00004
Br24 0.00015 0.00009 0.00012
Br25 0.00021 0.00029 -0.00017
Br26 -0.00035 0.00026 -0.00039
Br27 -0.00020 -0.00091 -0.00131
Br28 -0.00014 0.00020 -0.00118
Br29 0.00040 0.00080 -0.00007
Br30 0.00026 0.00004 0.00008
Br31 0.00041 -0.00058 -0.00046
Br32 -0.00659 -0.00269 0.00320
Br33 0.00033 0.00007 0.00019
Br34 -0.00040 -0.00023 -0.00009
Br35 0.00005 0.00097 0.00046
Br36 0.00213 -0.00227 -0.00052
Pd1 -0.00137 -0.00006 -0.00015
Pd2 0.00589 -0.01485 0.00597
Hg1 -0.00033 0.00094 0.00107
Hg2 0.00187 0.00076 0.00015
Hg3 -0.00041 0.00022 -0.00063
Hg4 -0.00058 -0.00040 -0.00021
Hg5 -0.00091 -0.00059 0.00020
Hg6 0.00054 -0.00069 0.00064

Br10 moved by -0.00391 -0.00589 0.01323; energy -272350.999190
Na1 -0.00100 0.00252 0.00356
Na2 -0.00065 0.00225 0.00304
Na3 -0.00024 0.00004 0.00021
Na4 0.00089 -0.00655 0.00693
Na5 -0.00068 0.00023 -0.00021
Na6 0.00235 -0.00408 0.00498
Na7 -0.00053 0.00003 0.00020
Na8 0.00090 0.00056 0.00034
Na9 0.00058 -0.00021 -0.00060
Ca1 -0.00116 0.00022 -0.00041
Cu1 -0.00033 -0.00020 -0.00023
Cu2 -0.00049 0.00061 -0.00015
Cu3 0.00068 0.00023 0.00018
Cu4 0.00035 0.00106 0.00044
Cu5 0.00100 0.00048 -0.00038
Cu6 0.00068 0.00075 0.00004
Cu7 0.00025 -0.00016 -0.00080
Cu8 0.00050 0.00046 -0.00178
Cu9 -0.00066 0.00031 -0.00006
Br1 0.00117 0.00021 0.00193
Br2 0.00187 -0.00107 -0.00069
Br3 0.00615 0.00148 -0.00026
Br4 -0.00053 -0.00077 0.00096
Br5 0.00076 0.00060 0.00004
Br6 0.00044 -0.00064 -0.00022
Br7 0.00015 -0.00010 -0.00043
Br8 0.00039 -0.00012 0.00033
Br9 0.00017 0.00013 -0.00051
Br10 0.02992 0.03156 -0.04220
Br11 -0.00053 -0.00010 0.00047
Br12 -0.00098 -0.00013 0.00007
Br13 -0.00172 0.00045 -0.00362
Br14 -0.00043 -0.00011 0.00076
Br15 0.00007 0.00042 0.00027
Br16 -0.00048 -0.00044 0.00035
Br17 -0.00016 -0.00080 -0.00030
Br18 -0.00174 -0.00141 0.00109
Br19 0.00082 0.00013 0.00002
Br20 -0.00006 -0.00137 0.00031
Br21 -0.00083 0.00018 -0.00027
Br22 -0.00149 -0.00006 0.00067
Br23 0.00020 -0.00007 0.00013
Br24 0.00026 0.00032 0.00038
Br25 0.00010 0.00066 0.00018
Br26 -0.00016 0.00031 -0.00007
Br27 0.00023 -0.00057 -0.00128
Br28 -0.00019 0.00057 -0.00137
Br29 0.00037 -0.00014 0.00357
Br30 0.00033 -0.00005 0.00026
Br31 0.00040 -0.00063 -0.00039
Br32 -0.00941 -0.00744 0.00442
Br33 0.00043 -0.00020 0.00014
Br34 -0.00073 -0.00028 0.00003
Br35 -0.00012 0.00093 -0.00002
Br36 -0.00107 0.00028 0.00103
Pd1 -0.00090 -0.00014 0.00000
Pd2 -0.02414 -0.01946 0.01824
Hg1 -0.00063 0.00075 0.00090
Hg2 0.00072 -0.00032 0.00063
Hg3 0.00002 0.00067 -0.00097
Hg4 -0.00057 -0.00038 -0.00030
Hg5 -0.00047 -0.00062 -0.00031
Hg6 -0.00005 -0.00075 0.00077

Br10 moved by 0.00391 0.00589 -0.01323; energy -272350.999189
Na1 0.00061 -0.00213 -0.00290
Na2 0.00171 -0.00256 -0.00411
Na3 -0.00044 -0.00045 0.00060
Na4 -0.00202 0.00694 -0.00797
Na5 -0.00059 0.00001 -0.00032
Na6 -0.00178 0.00354 -0.00491
Na7 -0.00044 -0.00004 0.00049
Na8 0.00041 0.00038 0.00020
Na9 0.00045 0.00062 0.00012
Ca1 0.00010 -0.00103 0.00126
Cu1 -0.00045 -0.00026 -0.00010
Cu2 -0.00027 -0.00071 -0.00128
Cu3 0.00001 0.00089 0.00026
Cu4 0.00055 0.00130 0.00065
Cu5 0.00099 0.00037 -0.00025
Cu6 0.00138 0.00208 0.00080
Cu7 0.00034 -0.00004 -0.00071
Cu8 0.00118 0.00085 -0.00074
Cu9 -0.00069 0.00022 0.00006
Br1 -0.00096 -0.00077 -0.00243
Br2 -0.00029 0.00135 0.00006
Br3 -0.00653 -0.00466 0.00015
Br4 0.00166 0.00091 -0.00082
Br5 0.00082 0.00055 -0.00002
Br6 -0.00035 0.00109 0.00068
Br7 0.00028 -0.00032 -0.00020
Br8 0.00055 0.00010 0.00047
Br9 0.00014 0.00028 -0.00076
Br10 -0.03013 -0.03118 0.04228
Br11 -0.00105 -0.00048 0.00060
Br12 0.00188 0.00009 -0.00018
Br13 0.00229 0.00090 0.00335
Br14 -0.00004 -0.00018 0.00067
Br15 0.00043 0.00041 0.00040
Br16 -0.00090 -0.00049 0.00060
Br17 -0.00040 -0.00036 -0.00020
Br18 -0.00137 -0.00082 0.00034
Br19 0.00112 0.00037 -0.00016
Br20 -0.00030 -0.00135 0.00006
Br21 -0.00084 0.00032 -0.00013
Br22 -0.00145 -0.00030 0.00043
Br23 0.00028 -0.00001 0.00002
Br24 0.00007 -0.00011 0.00012
Br25 0.00011 0.00023 0.00000
Br26 -0.00048 0.00031 -0.00065
Br27 0.00020 -0.00051 -0.00059
Br28 -0.00017 0.00037 -0.00135
Br29 0.00064 0.00074 -0.00331
Br30 0.00026 0.00008 -0.00014
Br31 0.00038 -0.00046 -0.00050
Br32 0.00933 0.00736 -0.00345
Br33 0.00020 0.00041 -0.00016
Br34 -0.00040 -0.00027 -0.00009
Br35 -0.00018 0.00064 0.00045
Br36 0.00187 -0.00209 -0.00060
Pd1 0.00007 0.00007 0.00003
Pd2 0.02359 0.01839 -0.01783
Hg1 -0.00013 0.00065 0.00083
Hg2 0.00067 -0.00028 0.00045
Hg3 -0.00105 -0.00013 0.00017
Hg4 -0.00067 -0.00060 -0.00022
Hg5 -0.00102 -0.00034 0.00003
Hg6 0.00083 0.00012 0.00048

Br11 moved by 0.01500 0.00000 0.00001; energy -272350.999070
Na1 -0.00022 0.00017 0.00026
Na2 0.01000 0.00520 0.00054
Na3 -0.00037 -0.00029 0.00060
Na4 -0.00042 0.00000 -0.00039
Na5 -0.00106 0.00077 -0.00050
Na6 0.00035 -0.00053 -0.00046
Na7 -0.00043 0.00059 0.00093
Na8 0.00089 0.00022 0.00032
Na9 0.00073 -0.00025 0.00038
Ca1 -0.00040 -0.00041 0.00077
Cu1 -0.00047 -0.00022 -0.00026
Cu2 -0.00091 0.00011 -0.00082
Cu3 0.00022 0.00064 0.00032
Cu4 0.00775 -0.01213 -0.01304
Cu5 0.00088 0.00026 -0.00035
Cu6 0.02653 -0.02490 0.00301
Cu7 0.00068 0.00008 -0.00133
Cu8 0.00088 0.00065 -0.00140
Cu9 -0.00067 0.00022 -0.00003
Br1 0.00016 -0.00026 -0.00023
Br2 0.00067 0.00006 -0.00031
Br3 0.00146 -0.00451 -0.00044
Br4 0.00068 0.00015 -0.00002
Br5 0.00080 0.00062 0.00015
Br6 0.00401 -0.00004 0.00407
Br7 0.00084 -0.00253 0.00091
Br8 0.00077 -0.00001 0.00049
Br9 0.00022 0.00026 -0.00050
Br10 -0.00090 0.00016 0.00015
Br11 -0.07238 0.03958 0.00864
Br12 0.00104 0.00009 -0.00012
Br13 0.00245 -0.00040 -0.00168
Br14 -0.00017 -0.00022 0.00066
Br15 0.00123 0.00050 0.00091
Br16 -0.00083 -0.00050 0.00049
Br17 -0.00027 -0.00052 -0.00035
Br18 0.00042 0.00139 0.00236
Br19 0.00119 0.00042 0.00005
Br20 -0.00036 -0.00010 -0.00009
Br21 -0.00036 0.00191 -0.00234
Br22 0.00631 -0.00345 0.00485
Br23 0.00065 -0.00010 -0.00011
Br24 -0.00093 0.00037 0.00052
Br25 0.01265 0.00033 -0.00531
Br26 -0.00033 0.00028 -0.00042
Br27 0.00020 -0.00051 -0.00097
Br28 -0.00017 0.00029 -0.00118
Br29 0.00053 0.00107 -0.00029
Br30 0.00027 -0.00001 -0.00002
Br31 0.00050 -0.00060 -0.00029
Br32 0.00003 -0.00003 0.00068
Br33 0.00044 -0.00015 -0.00009
Br34 -0.00068 -0.00028 -0.00022
Br35 0.00007 0.00074 0.00005
Br36 0.00062 -0.00120 0.00028
Pd1 -0.00036 0.00033 -0.00061
Pd2 -0.00043 -0.00112 -0.00124
Hg1 -0.00037 0.00083 0.00064
Hg2 0.00148 -0.00173 0.00224
Hg3 -0.00102 -0.00034 -0.00032
Hg4 -0.00201 -0.00068 -0.00034
Hg5 -0.00270 0.00007 0.00019
Hg6 0.00059 -0.00031 0.00060

Br11 moved by -0.01500 0.00000 -0.00001; energy -272350.999090
Na1 -0.00018 0.00014 0.00037
Na2 -0.00847 -0.00502 -0.00145
Na3 -0.00030 -0.00011 0.00021
Na4 -0.00056 -0.00009 -0.00021
Na5 -0.00021 -0.00053 -0.00002
Na6 0.00007 0.00023 0.00027
Na7 -0.00054 -0.00059 -0.00024
Na8 0.00043 0.00071 0.00022
Na9 0.00031 0.00065 -0.00087
Ca1 -0.00067 -0.00039 0.00006
Cu1 -0.00031 -0.00025 -0.00008
Cu2 0.00016 -0.00019 -0.00060
Cu3 0.00047 0.00048 0.00012
Cu4 -0.00683 0.01422 0.01368
Cu5 0.00110 0.00059 -0.00028
Cu6 -0.02591 0.02980 -0.00228
Cu7 -0.00011 -0.00029 -0.00019
Cu8 0.00080 0.00066 -0.00111
Cu9 -0.00067 0.00031 0.00003
Br1 0.00002 -0.00031 -0.00032
Br2 0.00091 0.00022 -0.00033
Br3 -0.00183 0.00136 0.00036
Br4 0.00042 -0.00004 0.00018
Br5 0.00078 0.00052 -0.00013
Br6 -0.00383 0.00047 -0.00351
Br7 -0.00042 0.00209 -0.00154
Br8 0.00017 -0.00001 0.00031
Br9 0.00008 0.00016 -0.00076
Br10 -0.00015 -0.00007 -0.00031
Br11 0.07162 -0.04236 -0.00698
Br12 -0.00016 -0.00013 0.00003
Br13 -0.00185 0.00177 0.00152
Br14 -0.00030 -0.00007 0.00076
Br15 -0.00074 0.00033 -0.00024
Br16 -0.00055 -0.00042 0.00046
Br17 -0.00028 -0.00064 -0.00014
Br18 -0.00355 -0.00367 -0.00097
Br19 0.00075 0.00008 -0.00020
Br20 -0.00002 -0.00263 0.00045
Br21 -0.00129 -0.00143 0.00196
Br22 -0.00939 0.00315 -0.00385
Br23 -0.00017 0.00002 0.00026
Br24 0.00127 -0.00017 0.00003
Br25 -0.01219 0.00054 0.00535
Br26 -0.00031 0.00034 -0.00029
Br27 0.00024 -0.00057 -0.00090
Br28 -0.00019 0.00064 -0.00155
Br29 0.00047 -0.00047 0.00064
Br30 0.00032 0.00003 0.00014
Br31 0.00028 -0.00048 -0.00060
Br32 0.00020 0.00026 0.00015
Br33 0.00019 0.00036 0.00008
Br34 -0.00045 -0.00028 0.00017
Br35 -0.00035 0.00083 0.00038
Br36 0.00020 -0.00062 0.00015
Pd1 -0.00049 -0.00040 0.00063
Pd2 0.00039 0.00030 0.00164
Hg1 -0.00040 0.00057 0.00109
Hg2 -0.00014 0.00117 -0.00121
Hg3 0.00000 0.00089 -0.00049
Hg4 0.00076 -0.00029 -0.00018
Hg5 0.00122 -0.00104 -0.00048
Hg6 0.00019 -0.00032 0.00064

Br11 moved by -0.00517 0.01408 0.00000; energy -272350.998935
Na1 -0.00021 -0.00007 0.00009
Na2 0.00205 0.00223 -0.00014
Na3 -0.00039 0.00040 0.00041
Na4 -0.00075 -0.00063 -0.00023
Na5 -0.00016 -0.00034 -0.00017
Na6 -0.00006 0.00034 0.00001
Na7 -0.00042 -0.00034 0.00000
Na8 0.00034 -0.00031 0.00023
Na9 0.00027 0.00067 -0.00034
Ca1 -0.00048 -0.00080 0.00072
Cu1 -0.00030 -0.00025 0.00001
Cu2 0.00007 -0.00020 -0.00075
Cu3 0.00064 0.00032 0.00009
Cu4 -0.00955 0.01758 0.01736
Cu5 0.00116 0.00043 -0.00033
Cu6 -0.03582 0.03574 -0.00602
Cu7 0.00016 -0.00020 -0.00021
Cu8 0.00123 0.00117 -0.00093
Cu9 -0.00066 0.00037 0.00002
Br1 0.00013 -0.00029 -0.00018
Br2 0.00098 0.00038 -0.00028
Br3 -0.00266 0.00597 0.00231
Br4 0.00071 0.00027 0.00006
Br5 0.00074 0.00054 -0.00013
Br6 -0.00382 -0.00107 -0.00212
Br7 -0.00168 0.00459 -0.00262
Br8 0.00026 -0.00008 0.00032
Br9 0.00012 0.00018 -0.00073
Br10 0.00009 0.00088 0.00057
Br11 0.06390 -0.07442 -0.01005
Br12 0.00007 -0.00003 -0.00003
Br13 -0.00244 0.00155 0.00133
Br14 -0.00035 0.00019 0.00076
Br15 -0.00057 0.00036 -0.00027
Br16 -0.00067 -0.00045 0.00043
Br17 -0.00038 -0.00072 -0.00008
Br18 0.00114 0.00081 0.00228
Br19 0.00111 0.00049 0.00002
Br20 -0.00081 -0.00191 0.00201
Br21 0.00306 0.00203 -0.00303
Br22 -0.00809 0.00265 -0.00194
Br23 0.00011 -0.00004 0.00031
Br24 0.00049 -0.00079 -0.00101
Br25 -0.00802 -0.00093 0.00376
Br26 -0.00031 0.00032 -0.00052
Br27 0.00031 -0.00039 -0.00099
Br28 -0.00032 0.00078 -0.00164
Br29 0.00094 0.00115 -0.00049
Br30 0.00024 0.00009 0.00015
Br31 0.00038 -0.00055 -0.00064
Br32 0.00018 -0.00009 0.00037
Br33 0.00022 0.00046 0.00004
Br34 -0.00055 -0.00030 0.00008
Br35 -0.00042 0.00090 0.00051
Br36 0.00002 -0.00037 0.00022
Pd1 -0.00053 -0.00088 0.00109
Pd2 0.00068 0.00196 0.00261
Hg1 -0.00050 0.00053 0.00123
Hg2 -0.00087 0.00223 -0.00319
Hg3 -0.00077 -0.00064 -0.00040
Hg4 -0.00028 0.00000 -0.00020
Hg5 0.00075 -0.00117 -0.00021
Hg6 0.00032 -0.00029 0.00048

Br11 moved by 0.00517 -0.01408 0.00000; energy -272350.998951
Na1 -0.00019 0.00038 0.00054
Na2 -0.00103 -0.00246 -0.00085
Na3 -0.00029 -0.00082 0.00040
Na4 -0.00023 0.00054 -0.00037
Na5 -0.00112 0.00058 -0.00035
Na6 0.00048 -0.00065 -0.00020
Na7 -0.00055 0.00033 0.00068
Na8 0.00099 0.00125 0.00031
Na9 0.00076 -0.00027 -0.00015
Ca1 -0.00059 -0.00001 0.00011
Cu1 -0.00048 -0.00021 -0.00035
Cu2 -0.00082 0.00012 -0.00067
Cu3 0.00006 0.00080 0.00035
Cu4 0.01101 -0.01567 -0.01745
Cu5 0.00083 0.00043 -0.00031
Cu6 0.03459 -0.03024 0.00652
Cu7 0.00042 0.00001 -0.00132
Cu8 0.00046 0.00013 -0.00159
Cu9 -0.00069 0.00016 -0.00002
Br1 0.00005 -0.00028 -0.00037
Br2 0.00060 -0.00009 -0.00036
Br3 0.00226 -0.00894 -0.00231
Br4 0.00040 -0.00015 0.00010
Br5 0.00085 0.00061 0.00016
Br6 0.00395 0.00153 0.00261
Br7 0.00217 -0.00519 0.00205
Br8 0.00068 0.00006 0.00048
Br9 0.00019 0.00023 -0.00054
Br10 -0.00112 -0.00077 -0.00072
Br11 -0.06268 0.07150 0.01236
Br12 0.00081 -0.00001 -0.00006
Br13 0.00302 -0.00019 -0.00149
Br14 -0.00012 -0.00048 0.00066
Br15 0.00107 0.00047 0.00094
Br16 -0.00071 -0.00048 0.00053
Br17 -0.00018 -0.00044 -0.00042
Br18 -0.00427 -0.00304 -0.00087
Br19 0.00083 0.00001 -0.00016
Br20 0.00046 -0.00087 -0.00173
Br21 -0.00478 -0.00153 0.00265
Br22 0.00506 -0.00299 0.00300
Br23 0.00037 -0.00004 -0.00015
Br24 -0.00014 0.00097 0.00157
Br25 0.00827 0.00187 -0.00361
Br26 -0.00033 0.00031 -0.00019
Br27 0.00012 -0.00069 -0.00088
Br28 -0.00004 0.00016 -0.00109
Br29 0.00007 -0.00054 0.00083
Br30 0.00035 -0.00006 -0.00002
Br31 0.00040 -0.00054 -0.00025
Br32 0.00005 0.00031 0.00046
Br33 0.00042 -0.00025 -0.00006
Br34 -0.00059 -0.00026 -0.00013
Br35 0.00013 0.00067 -0.00008
Br36 0.00079 -0.00144 0.00022
Pd1 -0.00031 0.00081 -0.00110
Pd2 -0.00072 -0.00273 -0.00217
Hg1 -0.00026 0.00088 0.00049
Hg2 0.00228 -0.00285 0.00440
Hg3 -0.00026 0.00118 -0.00041
Hg4 -0.00097 -0.00099 -0.00032
Hg5 -0.00224 0.00022 -0.00008
Hg6 0.00046 -0.00034 0.00076

Br11 moved by -0.00391 -0.00589 0.01323; energy -272350.999193
Na1 -0.00025 0.00005 0.00005
Na2 -0.00253 -0.00242 0.00003
Na3 0.00001 -0.00069 -0.00036
Na4 -0.00060 0.00007 0.00006
Na5 -0.00089 0.00014 0.00067
Na6 0.00018 -0.00067 -0.00071
Na7 -0.00062 -0.00039 -0.00002
Na8 0.00068 0.00110 0.00117
Na9 0.00078 0.00043 -0.00076
Ca1 -0.00072 -0.00003 -0.00009
Cu1 -0.00060 -0.00015 -0.00059
Cu2 -0.00001 -0.00008 -0.00058
Cu3 0.00051 0.00073 0.00007
Cu4 -0.00877 0.01740 0.02321
Cu5 0.00100 0.00081 -0.00043
Cu6 0.00602 -0.00547 0.00373
Cu7 -0.00076 0.00046 -0.00084
Cu8 0.00129 0.00009 -0.00058
Cu9 -0.00069 0.00021 -0.00022
Br1 0.00015 -0.00009 -0.00006
Br2 0.00073 0.00002 -0.00033
Br3 0.00034 -0.00212 -0.00157
Br4 0.00048 -0.00001 -0.00036
Br5 0.00145 0.00064 0.00042
Br6 0.00684 0.00144 0.00198
Br7 0.00114 -0.00213 -0.00046
Br8 0.00047 0.00004 -0.00024
Br9 0.00013 0.00008 -0.00045
Br10 -0.00028 0.00036 -0.00010
Br11 0.00837 0.00646 -0.06014
Br12 0.00051 -0.00009 -0.00044
Br13 -0.00096 0.00122 0.00110
Br14 -0.00025 -0.00029 0.00063
Br15 0.00051 0.00024 0.00071
Br16 -0.00056 -0.00079 0.00040
Br17 -0.00017 -0.00064 -0.00023
Br18 -0.00079 -0.00041 0.00036
Br19 0.00097 0.00024 0.00013
Br20 -0.00094 -0.00244 -0.00016
Br21 -0.00886 -0.00610 0.00577
Br22 0.00235 -0.00071 0.00124
Br23 0.00010 0.00007 0.00031
Br24 0.00299 -0.00315 0.01312
Br25 -0.00908 0.00143 0.00224
Br26 -0.00061 -0.00016 0.00013
Br27 0.00015 -0.00073 -0.00018
Br28 0.00006 0.00019 -0.00064
Br29 0.00016 -0.00090 0.00064
Br30 0.00035 0.00001 0.00035
Br31 0.00031 -0.00067 0.00004
Br32 -0.00004 0.00083 0.00104
Br33 0.00034 0.00018 -0.00012
Br34 -0.00084 -0.00025 0.00017
Br35 -0.00020 0.00094 0.00041
Br36 0.00023 -0.00068 0.00031
Pd1 -0.00035 -0.00006 -0.00008
Pd2 -0.00008 0.00024 0.00170
Hg1 -0.00047 0.00169 -0.00060
Hg2 0.00287 -0.00394 0.00923
Hg3 -0.00049 0.00014 -0.00019
Hg4 -0.00036 -0.00079 0.00021
Hg5 -0.00142 0.00022 0.00033
Hg6 0.00075 -0.00109 -0.00046

Br11 moved by 0.00391 0.00589 -0.01323; energy -272350.999170
Na1 -0.00015 0.00027 0.00059
Na2 0.00359 0.00222 -0.00096
Na3 -0.00068 0.00026 0.00116
Na4 -0.00038 -0.00016 -0.00066
Na5 -0.00039 0.00010 -0.00118
Na6 0.00024 0.00037 0.00052
Na7 -0.00034 0.00037 0.00069
Na8 0.00063 -0.00016 -0.00061
Na9 0.00025 -0.00003 0.00027
Ca1 -0.00035 -0.00078 0.00092
Cu1 -0.00018 -0.00031 0.00024
Cu2 -0.00075 0.00000 -0.00084
Cu3 0.00019 0.00039 0.00036
Cu4 0.01029 -0.01606 -0.02313
Cu5 0.00099 0.00003 -0.00020
Cu6 -0.00394 0.00814 -0.00273
Cu7 0.00136 -0.00066 -0.00069
Cu8 0.00039 0.00122 -0.00195
Cu9 -0.00065 0.00032 0.00022
Br1 0.00003 -0.00049 -0.00049
Br2 0.00085 0.00027 -0.00031
Br3 -0.00068 -0.00112 0.00148
Br4 0.00062 0.00012 0.00051
Br5 0.00013 0.00051 -0.00040
Br6 -0.00660 -0.00097 -0.00151
Br7 -0.00071 0.00168 -0.00018
Br8 0.00047 -0.00006 0.00103
Br9 0.00018 0.00034 -0.00081
Br10 -0.00076 -0.00027 -0.00007
Br11 -0.01081 -0.00541 0.06153
Br12 0.00038 0.00004 0.00034
Br13 0.00160 0.00012 -0.00131
Br14 -0.00022 -0.00001 0.00079
Br15 -0.00001 0.00059 -0.00003
Br16 -0.00082 -0.00013 0.00055
Br17 -0.00038 -0.00052 -0.00026
Br18 -0.00229 -0.00179 0.00108
Br19 0.00098 0.00027 -0.00027
Br20 0.00058 -0.00030 0.00053
Br21 0.00692 0.00638 -0.00598
Br22 -0.00526 0.00033 -0.00013
Br23 0.00038 -0.00015 -0.00016
Br24 -0.00274 0.00344 -0.01297
Br25 0.00935 -0.00057 -0.00206
Br26 -0.00003 0.00079 -0.00084
Br27 0.00029 -0.00036 -0.00170
Br28 -0.00042 0.00075 -0.00210
Br29 0.00085 0.00150 -0.00029
Br30 0.00024 0.00002 -0.00022
Br31 0.00046 -0.00042 -0.00092
Br32 0.00027 -0.00061 -0.00018
Br33 0.00029 0.00003 0.00010
Br34 -0.00029 -0.00030 -0.00022
Br35 -0.00009 0.00064 0.00002
Br36 0.00058 -0.00113 0.00012
Pd1 -0.00049 -0.00001 0.00011
Pd2 0.00003 -0.00104 -0.00132
Hg1 -0.00029 -0.00030 0.00232
Hg2 -0.00125 0.00308 -0.00756
Hg3 -0.00054 0.00039 -0.00062
Hg4 -0.00088 -0.00018 -0.00073
Hg5 -0.00008 -0.00117 -0.00061
Hg6 0.00003 0.00048 0.00170

Br12 moved by 0.01500 0.00000 0.00001; energy -272350.999308
Na1 -0.00024 0.00031 0.00047
Na2 0.00518 0.00160 0.00122
Na3 -0.00030 -0.00005 0.00015
Na4 -0.00092 0.00026 -0.00014
Na5 -0.00054 -0.00035 -0.00022
Na6 0.00010 -0.00013 0.00027
Na7 -0.00045 -0.00018 0.00013
Na8 0.00090 0.00030 0.00000
Na9 0.00029 0.00005 -0.00063
Ca1 -0.00101 0.00002 -0.00021
Cu1 0.00026 0.00001 -0.00051
Cu2 0.00846 0.00572 0.00666
Cu3 0.00018 0.00050 -0.00020
Cu4 -0.00009 0.00093 0.00046
Cu5 0.00067 0.00016 -0.00013
Cu6 0.00031 0.00168 0.00055
Cu7 -0.00001 -0.00029 -0.00042
Cu8 0.00086 0.00066 -0.00125
Cu9 -0.00067 0.00003 0.00018
Br1 0.00008 -0.00033 -0.00040
Br2 0.00092 0.00009 -0.00041
Br3 -0.00027 -0.00151 -0.00024
Br4 0.00045 -0.00119 0.00071
Br5 0.00053 0.00046 -0.00016
Br6 0.00220 0.00178 -0.00056
Br7 0.00027 0.00004 -0.00016
Br8 0.00039 -0.00107 0.00053
Br9 0.00024 0.00031 -0.00079
Br10 0.00183 0.00043 -0.00081
Br11 -0.00019 -0.00047 0.00070
Br12 -0.04204 -0.01078 0.01763
Br13 0.01080 -0.00117 0.00262
Br14 0.00047 0.00422 -0.00078
Br15 0.00116 0.00086 0.00500
Br16 -0.00035 -0.00031 0.00041
Br17 0.00207 0.00257 0.00176
Br18 -0.00179 -0.00113 0.00075
Br19 0.00075 0.00015 -0.00011
Br20 0.00007 -0.00077 0.00017
Br21 -0.00095 0.00015 -0.00023
Br22 0.00309 -0.00253 -0.00216
Br23 0.00006 -0.00011 -0.00003
Br24 0.00077 -0.00010 0.00010
Br25 0.00077 0.00157 0.00106
Br26 -0.00005 0.00039 -0.00019
Br27 0.00027 -0.00063 -0.00096
Br28 -0.00009 0.00081 -0.00151
Br29 0.00175 -0.00079 0.00177
Br30 0.00030 0.00003 0.00010
Br31 0.00037 -0.00052 -0.00057
Br32 0.00027 0.00005 0.00027
Br33 0.00034 0.00001 0.00003
Br34 -0.00050 -0.00033 -0.00002
Br35 -0.00062 0.00083 0.00040
Br36 0.00035 -0.00094 0.00019
Pd1 -0.00062 0.00023 0.00032
Pd2 -0.00086 -0.00296 0.00079
Hg1 -0.00069 0.00067 0.00134
Hg2 -0.00041 -0.00061 0.00047
Hg3 0.00081 0.00054 -0.00090
Hg4 0.00010 0.00013 -0.00036
Hg5 0.00483 0.00063 -0.03322
Hg6 0.00016 0.00003 0.00105

Br12 moved by -0.01500 0.00000 -0.00001; energy -272350.999296
Na1 -0.00016 0.00000 0.00016
Na2 -0.00460 -0.00198 -0.00235
Na3 -0.00038 -0.00036 0.00065
Na4 -0.00005 -0.00036 -0.00046
Na5 -0.00073 0.00059 -0.00031
Na6 0.00031 -0.00017 -0.00048
Na7 -0.00052 0.00017 0.00055
Na8 0.00042 0.00064 0.00054
Na9 0.00074 0.00036 0.00016
Ca1 -0.00005 -0.00084 0.00106
Cu1 -0.00106 -0.00048 0.00017
Cu2 -0.00865 -0.00541 -0.00720
Cu3 0.00052 0.00061 0.00064
Cu4 0.00100 0.00143 0.00064
Cu5 0.00132 0.00069 -0.00049
Cu6 0.00174 0.00113 0.00027
Cu7 0.00060 0.00008 -0.00108
Cu8 0.00083 0.00065 -0.00127
Cu9 -0.00067 0.00050 -0.00018
Br1 0.00011 -0.00025 -0.00015
Br2 0.00065 0.00019 -0.00022
Br3 -0.00009 -0.00169 0.00016
Br4 0.00066 0.00132 -0.00056
Br5 0.00105 0.00068 0.00018
Br6 -0.00215 -0.00139 0.00104
Br7 0.00015 -0.00047 -0.00047
Br8 0.00054 0.00105 0.00027
Br9 0.00006 0.00011 -0.00048
Br10 -0.00295 -0.00033 0.00067
Br11 -0.00139 -0.00012 0.00036
Br12 0.04278 0.01050 -0.01819
Br13 -0.00990 0.00242 -0.00275
Br14 -0.00094 -0.00447 0.00219
Br15 -0.00070 -0.00003 -0.00435
Br16 -0.00103 -0.00062 0.00053
Br17 -0.00261 -0.00365 -0.00223
Br18 -0.00132 -0.00110 0.00068
Br19 0.00119 0.00035 -0.00004
Br20 -0.00043 -0.00196 0.00019
Br21 -0.00072 0.00035 -0.00018
Br22 -0.00595 0.00215 0.00324
Br23 0.00042 0.00003 0.00017
Br24 -0.00044 0.00031 0.00039
Br25 -0.00057 -0.00070 -0.00090
Br26 -0.00059 0.00023 -0.00053
Br27 0.00017 -0.00045 -0.00091
Br28 -0.00026 0.00011 -0.00120
Br29 -0.00079 0.00141 -0.00146
Br30 0.00029 0.00000 0.00002
Br31 0.00040 -0.00057 -0.00031
Br32 -0.00004 0.00016 0.00056
Br33 0.00029 0.00021 -0.00005
Br34 -0.00063 -0.00022 -0.00003
Br35 0.00040 0.00076 -0.00007
Br36 0.00046 -0.00087 0.00024
Pd1 -0.00020 -0.00029 -0.00029
Pd2 0.00083 0.00214 -0.00037
Hg1 -0.00007 0.00073 0.00038
Hg2 0.00182 0.00003 0.00060
Hg3 -0.00184 -0.00001 0.00009
Hg4 -0.00134 -0.00111 -0.00016
Hg5 -0.00654 -0.00152 0.03268
Hg6 0.00062 -0.00065 0.00020

Br12 moved by -0.00517 0.01408 0.00000; energy -272350.999541
Na1 -0.00020 0.00014 0.00027
Na2 0.00049 -0.00025 -0.00048
Na3 -0.00034 -0.00026 0.00051
Na4 -0.00022 -0.00004 -0.00034
Na5 -0.00083 -0.00013 -0.00022
Na6 0.00028 -0.00016 -0.00009
Na7 -0.00054 -0.00008 0.00029
Na8 0.00060 0.00010 0.00015
Na9 0.00053 0.00034 -0.00024
Ca1 -0.00035 -0.00053 0.00059
Cu1 -0.00055 -0.00023 -0.00012
Cu2 0.00038 -0.00114 -0.00104
Cu3 0.00018 0.00047 -0.00010
Cu4 0.00034 0.00103 0.00047
Cu5 0.00060 0.00031 0.00008
Cu6 0.00143 0.00146 0.00043
Cu7 0.00048 0.00013 -0.00102
Cu8 0.00087 0.00055 -0.00126
Cu9 -0.00074 0.00040 0.00005
Br1 0.00007 -0.00027 -0.00028
Br2 0.00089 0.00009 -0.00035
Br3 -0.00018 -0.00163 -0.00004
Br4 -0.00058 0.00297 -0.00052
Br5 0.00091 0.00059 0.00008
Br6 0.00072 0.00077 -0.00008
Br7 0.00022 -0.00016 -0.00020
Br8 -0.00057 0.00289 0.00102
Br9 0.00018 0.00021 -0.00070
Br10 -0.00124 -0.00013 0.00007
Br11 -0.00089 -0.00021 0.00044
Br12 0.00519 -0.00920 -0.00312
Br13 -0.00402 0.00099 -0.00089
Br14 0.00133 0.00279 -0.00063
Br15 0.00033 -0.00102 -0.00051
Br16 -0.00072 -0.00061 0.00040
Br17 0.00161 0.00170 0.00078
Br18 -0.00168 -0.00075 0.00066
Br19 0.00089 0.00027 -0.00021
Br20 -0.00007 -0.00095 0.00015
Br21 -0.00081 0.00035 -0.00016
Br22 -0.00431 0.00073 0.00191
Br23 0.00026 0.00002 0.00019
Br24 -0.00010 0.00026 0.00038
Br25 0.00050 0.00080 0.00043
Br26 -0.00041 0.00027 -0.00043
Br27 0.00021 -0.00057 -0.00094
Br28 -0.00012 0.00064 -0.00130
Br29 -0.00003 0.00042 -0.00032
Br30 0.00026 0.00002 -0.00001
Br31 0.00044 -0.00066 -0.00036
Br32 0.00012 0.00006 0.00044
Br33 0.00026 0.00029 -0.00001
Br34 -0.00056 -0.00025 0.00006
Br35 0.00003 0.00001 0.00089
Br36 0.00041 -0.00096 0.00026
Pd1 -0.00079 0.00030 0.00010
Pd2 0.00030 0.00051 0.00009
Hg1 -0.00024 0.00070 0.00070
Hg2 0.00062 -0.00042 0.00050
Hg3 -0.00018 -0.00028 0.00030
Hg4 -0.00055 -0.00095 -0.00090
Hg5 -0.00064 -0.00130 0.00358
Hg6 0.00048 -0.00044 0.00055

Br12 moved by 0.00517 -0.01408 0.00000; energy -272350.999546
Na1 -0.00020 0.00017 0.00036
Na2 0.00060 0.00006 -0.00050
Na3 -0.00033 -0.00014 0.00030
Na4 -0.00076 -0.00005 -0.00026
Na5 -0.00045 0.00037 -0.00031
Na6 0.00014 -0.00013 -0.00010
Na7 -0.00042 0.00007 0.00039
Na8 0.00072 0.00084 0.00040
Na9 0.00050 0.00007 -0.00024
Ca1 -0.00072 -0.00027 0.00024
Cu1 -0.00024 -0.00023 -0.00022
Cu2 -0.00127 0.00098 -0.00050
Cu3 0.00051 0.00065 0.00054
Cu4 0.00057 0.00132 0.00062
Cu5 0.00139 0.00054 -0.00071
Cu6 0.00063 0.00135 0.00040
Cu7 0.00011 -0.00033 -0.00050
Cu8 0.00082 0.00076 -0.00126
Cu9 -0.00062 0.00014 -0.00005
Br1 0.00011 -0.00030 -0.00027
Br2 0.00069 0.00020 -0.00028
Br3 -0.00018 -0.00158 -0.00004
Br4 0.00164 -0.00274 0.00065
Br5 0.00067 0.00055 -0.00006
Br6 -0.00064 -0.00035 0.00055
Br7 0.00020 -0.00027 -0.00044
Br8 0.00155 -0.00303 -0.00024
Br9 0.00012 0.00021 -0.00057
Br10 0.00018 0.00022 -0.00024
Br11 -0.00068 -0.00038 0.00061
Br12 -0.00408 0.00921 0.00256
Br13 0.00469 0.00037 0.00069
Br14 -0.00179 -0.00311 0.00204
Br15 0.00014 0.00185 0.00114
Br16 -0.00066 -0.00032 0.00055
Br17 -0.00216 -0.00285 -0.00127
Br18 -0.00143 -0.00148 0.00076
Br19 0.00105 0.00023 0.00007
Br20 -0.00029 -0.00177 0.00022
Br21 -0.00086 0.00015 -0.00024
Br22 0.00136 -0.00107 -0.00080
Br23 0.00021 -0.00010 -0.00004
Br24 0.00042 -0.00004 0.00011
Br25 -0.00029 0.00009 -0.00026
Br26 -0.00024 0.00036 -0.00029
Br27 0.00022 -0.00051 -0.00093
Br28 -0.00023 0.00029 -0.00141
Br29 0.00102 0.00017 0.00067
Br30 0.00033 0.00001 0.00014
Br31 0.00034 -0.00043 -0.00052
Br32 0.00011 0.00015 0.00039
Br33 0.00037 -0.00008 -0.00001
Br34 -0.00058 -0.00031 -0.00011
Br35 -0.00031 0.00157 -0.00047
Br36 0.00040 -0.00086 0.00017
Pd1 -0.00005 -0.00036 -0.00007
Pd2 -0.00036 -0.00131 0.00031
Hg1 -0.00052 0.00069 0.00103
Hg2 0.00078 -0.00016 0.00057
Hg3 -0.00085 0.00082 -0.00111
Hg4 -0.00070 -0.00003 0.00039
Hg5 -0.00096 0.00036 -0.00326
Hg6 0.00031 -0.00020 0.00069

Br12 moved by -0.00391 -0.00589 0.01323; energy -272350.998790
Na1 -0.00013 -0.00022 -0.00006
Na2 0.00074 0.00022 0.00021
Na3 -0.00033 0.00006 0.00018
Na4 -0.00044 -0.00029 0.00001
Na5 -0.00055 0.00043 -0.00004
Na6 0.00055 0.00028 -0.00075
Na7 -0.00041 0.00005 0.00023
Na8 0.00052 0.00075 0.00090
Na9 0.00051 0.00009 -0.00028
Ca1 -0.00038 -0.00015 0.00034
Cu1 -0.00222 -0.00082 0.00001
Cu2 0.00016 0.00106 -0.00233
Cu3 0.00035 0.00026 -0.00006
Cu4 0.00062 0.00137 0.00074
Cu5 0.00153 0.00101 -0.00037
Cu6 0.00111 0.00104 0.00048
Cu7 0.00048 -0.00028 -0.00057
Cu8 0.00056 0.00067 -0.00126
Cu9 -0.00062 0.00160 -0.00106
Br1 -0.00032 -0.00016 0.00020
Br2 0.00091 0.00019 -0.00033
Br3 -0.00021 -0.00125 -0.00023
Br4 0.00137 -0.00074 -0.00072
Br5 0.00075 0.00049 0.00045
Br6 -0.00287 -0.00181 0.00090
Br7 0.00005 -0.00040 -0.00060
Br8 0.00092 -0.00060 -0.00046
Br9 -0.00044 -0.00030 -0.00001
Br10 -0.00182 0.00013 0.00017
Br11 -0.00105 -0.00027 0.00008
Br12 0.03050 0.01119 -0.11033
Br13 0.00335 0.00130 -0.00005
Br14 -0.00264 -0.00755 0.00362
Br15 -0.00284 0.00050 -0.00511
Br16 -0.00090 -0.00066 0.00050
Br17 0.00078 -0.00085 -0.00002
Br18 -0.00117 -0.00138 0.00072
Br19 0.00123 0.00024 0.00016
Br20 -0.00043 -0.00224 0.00051
Br21 -0.00024 0.00030 -0.00010
Br22 -0.00391 0.00130 0.00354
Br23 0.00033 0.00004 0.00015
Br24 -0.00046 0.00043 0.00031
Br25 -0.00010 0.00038 -0.00017
Br26 -0.00052 0.00023 -0.00024
Br27 -0.00003 -0.00002 -0.00061
Br28 0.00027 0.00020 0.00045
Br29 0.00085 0.00029 0.00012
Br30 0.00055 -0.00019 0.00046
Br31 0.00030 -0.00075 0.00005
Br32 0.00002 0.00020 0.00035
Br33 0.00030 0.00000 -0.00015
Br34 -0.00035 0.00004 0.00034
Br35 -0.00308 0.00137 0.01773
Br36 0.00031 -0.00073 0.00025
Pd1 -0.00083 -0.00006 0.00029
Pd2 0.00010 -0.00126 0.00090
Hg1 0.00016 0.00079 -0.00026
Hg2 0.00167 0.00047 0.00014
Hg3 -0.00217 0.00075 -0.00010
Hg4 -0.00129 -0.00091 0.00041
Hg5 -0.02030 -0.00323 0.09139
Hg6 0.00121 -0.00257 -0.00104

Br12 moved by 0.00391 0.00589 -0.01323; energy -272350.998765
Na1 -0.00027 0.00053 0.00069
Na2 0.00030 -0.00041 -0.00121
Na3 -0.00034 -0.00047 0.00062
Na4 -0.00054 0.00020 -0.00061
Na5 -0.00072 -0.00019 -0.00049
Na6 -0.00013 -0.00058 0.00056
Na7 -0.00056 -0.00006 0.00045
Na8 0.00080 0.00018 -0.00036
Na9 0.00053 0.00031 -0.00021
Ca1 -0.00069 -0.00065 0.00049
Cu1 0.00143 0.00035 -0.00033
Cu2 -0.00074 -0.00106 0.00096
Cu3 0.00035 0.00086 0.00050
Cu4 0.00028 0.00099 0.00036
Cu5 0.00045 -0.00014 -0.00024
Cu6 0.00095 0.00178 0.00034
Cu7 0.00011 0.00007 -0.00093
Cu8 0.00113 0.00064 -0.00126
Cu9 -0.00073 -0.00104 0.00105
Br1 0.00049 -0.00042 -0.00074
Br2 0.00066 0.00010 -0.00031
Br3 -0.00015 -0.00195 0.00015
Br4 -0.00027 0.00085 0.00090
Br5 0.00083 0.00065 -0.00043
Br6 0.00291 0.00219 -0.00043
Br7 0.00038 -0.00002 -0.00003
Br8 0.00001 0.00059 0.00126
Br9 0.00074 0.00071 -0.00126
Br10 0.00075 -0.00004 -0.00034
Br11 -0.00052 -0.00032 0.00097
Br12 -0.03169 -0.01142 0.11613
Br13 -0.00274 0.00006 -0.00019
Br14 0.00228 0.00750 -0.00230
Br15 0.00339 0.00034 0.00562
Br16 -0.00048 -0.00027 0.00044
Br17 -0.00136 -0.00035 -0.00049
Br18 -0.00194 -0.00085 0.00071
Br19 0.00071 0.00026 -0.00030
Br20 0.00007 -0.00047 -0.00014
Br21 -0.00143 0.00019 -0.00031
Br22 0.00109 -0.00169 -0.00249
Br23 0.00014 -0.00012 0.00001
Br24 0.00079 -0.00022 0.00018
Br25 0.00030 0.00051 0.00035
Br26 -0.00012 0.00040 -0.00047
Br27 0.00046 -0.00106 -0.00127
Br28 -0.00063 0.00072 -0.00318
Br29 0.00014 0.00031 0.00023
Br30 0.00004 0.00021 -0.00034
Br31 0.00047 -0.00033 -0.00094
Br32 0.00021 0.00001 0.00049
Br33 0.00034 0.00021 0.00013
Br34 -0.00078 -0.00058 -0.00039
Br35 0.00278 0.00024 -0.01687
Br36 0.00051 -0.00108 0.00019
Pd1 0.00000 -0.00001 -0.00027
Pd2 -0.00015 0.00046 -0.00051
Hg1 -0.00092 0.00061 0.00198
Hg2 -0.00026 -0.00106 0.00093
Hg3 0.00117 -0.00020 -0.00072
Hg4 0.00005 -0.00007 -0.00093
Hg5 0.02056 0.00221 -0.09771
Hg6 -0.00042 0.00190 0.00228

Br13 moved by 0.01500 0.00000 0.00001; energy -272350.998712
Na1 -0.00013 -0.00003 -0.00002
Na2 -0.00013 -0.00022 -0.00036
Na3 -0.00005 -0.00292 0.00298
Na4 -0.00055 -0.00035 0.00011
Na5 -0.00086 0.00003 -0.00023
Na6 -0.00011 -0.00005 -0.00038
Na7 -0.00053 0.00007 0.00044
Na8 0.00073 0.00056 0.00023
Na9 0.00047 0.00017 -0.00019
Ca1 -0.00054 -0.00057 0.00060
Cu1 -0.00046 -0.00024 -0.00017
Cu2 0.01682 -0.02082 -0.00662
Cu3 0.00065 0.00059 0.00026
Cu4 0.00021 0.00115 0.00103
Cu5 0.00106 0.00045 -0.00022
Cu6 0.00142 -0.00053 0.00063
Cu7 0.00040 -0.00004 -0.00078
Cu8 0.00089 0.00067 -0.00125
Cu9 -0.00082 0.00013 0.00025
Br1 0.00039 -0.00036 -0.00039
Br2 0.00101 0.00018 -0.00032
Br3 0.00034 0.00793 -0.00604
Br4 0.00062 0.00010 -0.00002
Br5 0.00080 0.00063 -0.00015
Br6 0.00027 0.00026 0.00028
Br7 0.00016 -0.00014 -0.00020
Br8 0.00126 0.00117 0.00158
Br9 0.00015 0.00016 -0.00064
Br10 0.00446 0.00286 0.00026
Br11 0.00138 -0.00243 -0.00125
Br12 0.01065 -0.00085 0.00599
Br13 -0.12208 -0.00390 -0.00072
Br14 -0.00042 -0.00028 0.00074
Br15 0.00021 0.00044 0.00026
Br16 -0.00056 -0.00045 0.00021
Br17 0.00309 -0.00396 -0.00068
Br18 -0.00170 -0.00110 0.00072
Br19 0.00094 0.00024 -0.00015
Br20 -0.00015 -0.00134 0.00016
Br21 -0.00067 -0.00075 -0.00006
Br22 -0.00174 0.00021 0.00030
Br23 0.00024 -0.00005 0.00014
Br24 0.00010 0.00015 0.00025
Br25 0.00063 0.00057 0.00001
Br26 -0.00033 0.00038 -0.00042
Br27 0.00026 -0.00045 -0.00082
Br28 -0.00019 0.00059 -0.00130
Br29 0.00065 0.00026 0.00019
Br30 0.00038 0.00011 -0.00030
Br31 0.00080 0.00046 -0.00145
Br32 0.00475 -0.00097 0.00526
Br33 0.00037 0.00021 -0.00005
Br34 -0.00056 -0.00038 -0.00023
Br35 0.00497 -0.00080 -0.00339
Br36 0.00026 0.00034 0.00171
Pd1 -0.00102 0.00116 -0.00064
Pd2 0.07211 0.02167 0.00448
Hg1 -0.00019 0.00027 0.00139
Hg2 0.00060 -0.00030 0.00015
Hg3 -0.00046 0.00033 -0.00035
Hg4 -0.00033 -0.00032 -0.00072
Hg5 -0.00014 -0.00042 -0.00145
Hg6 0.00019 0.00049 0.00134

Br13 moved by -0.01500 0.00000 -0.00001; energy -272350.998721
Na1 -0.00025 0.00032 0.00063
Na2 0.00115 0.00005 -0.00061
Na3 -0.00066 0.00255 -0.00222
Na4 -0.00041 0.00024 -0.00069
Na5 -0.00041 0.00021 -0.00030
Na6 0.00052 -0.00023 0.00017
Na7 -0.00043 -0.00008 0.00024
Na8 0.00058 0.00038 0.00031
Na9 0.00056 0.00024 -0.00029
Ca1 -0.00053 -0.00023 0.00024
Cu1 -0.00031 -0.00023 -0.00017
Cu2 -0.01916 0.02269 0.00564
Cu3 0.00005 0.00053 0.00018
Cu4 0.00070 0.00122 0.00008
Cu5 0.00092 0.00040 -0.00041
Cu6 0.00063 0.00333 0.00021
Cu7 0.00019 -0.00016 -0.00074
Cu8 0.00079 0.00063 -0.00127
Cu9 -0.00053 0.00041 -0.00025
Br1 -0.00021 -0.00021 -0.00015
Br2 0.00055 0.00011 -0.00032
Br3 -0.00081 -0.01107 0.00590
Br4 0.00049 0.00002 0.00016
Br5 0.00078 0.00051 0.00017
Br6 -0.00018 0.00015 0.00019
Br7 0.00026 -0.00029 -0.00043
Br8 -0.00033 -0.00122 -0.00081
Br9 0.00015 0.00026 -0.00063
Br10 -0.00503 -0.00254 -0.00039
Br11 -0.00292 0.00181 0.00227
Br12 -0.01004 0.00084 -0.00627
Br13 0.11900 0.00094 -0.00014
Br14 -0.00005 -0.00002 0.00068
Br15 0.00029 0.00039 0.00042
Br16 -0.00083 -0.00048 0.00074
Br17 -0.00366 0.00278 0.00019
Br18 -0.00140 -0.00113 0.00071
Br19 0.00100 0.00026 0.00001
Br20 -0.00021 -0.00138 0.00020
Br21 -0.00100 0.00124 -0.00035
Br22 -0.00117 -0.00057 0.00080
Br23 0.00024 -0.00003 0.00001
Br24 0.00023 0.00007 0.00025
Br25 -0.00044 0.00031 0.00017
Br26 -0.00031 0.00025 -0.00030
Br27 0.00017 -0.00062 -0.00104
Br28 -0.00017 0.00034 -0.00142
Br29 0.00034 0.00034 0.00015
Br30 0.00021 -0.00008 0.00042
Br31 -0.00003 -0.00156 0.00058
Br32 -0.00442 0.00112 -0.00429
Br33 0.00026 0.00001 0.00003
Br34 -0.00057 -0.00017 0.00018
Br35 -0.00537 0.00240 0.00393
Br36 0.00054 -0.00217 -0.00129
Pd1 0.00020 -0.00123 0.00067
Pd2 -0.06690 -0.02033 -0.00383
Hg1 -0.00057 0.00112 0.00033
Hg2 0.00081 -0.00028 0.00094
Hg3 -0.00057 0.00021 -0.00045
Hg4 -0.00092 -0.00067 0.00021
Hg5 -0.00137 -0.00053 0.00119
Hg6 0.00058 -0.00114 -0.00011

Br13 moved by -0.00517 0.01408 0.00000; energy -272350.999035
Na1 -0.00029 -0.00005 0.00025
Na2 0.00065 0.00027 -0.00022
Na3 -0.00172 0.00633 -0.00776
Na4 -0.00061 -0.00033 -0.00028
Na5 -0.00057 0.00015 -0.00026
Na6 0.00012 0.00003 -0.00032
Na7 -0.00045 -0.00002 0.00032
Na8 0.00068 0.00018 0.00045
Na9 0.00051 0.00024 -0.00025
Ca1 -0.00045 -0.00040 0.00051
Cu1 -0.00041 -0.00023 -0.00020
Cu2 -0.02885 0.03144 0.00726
Cu3 0.00021 0.00020 -0.00001
Cu4 0.00055 0.00115 0.00029
Cu5 0.00096 0.00042 -0.00030
Cu6 0.00302 0.00194 -0.00186
Cu7 0.00032 -0.00009 -0.00080
Cu8 0.00081 0.00063 -0.00132
Cu9 -0.00065 0.00030 0.00005
Br1 0.00022 -0.00021 -0.00015
Br2 0.00008 0.00020 -0.00026
Br3 0.00588 0.00211 -0.00252
Br4 0.00059 0.00006 0.00006
Br5 0.00084 0.00058 0.00007
Br6 0.00006 0.00008 0.00015
Br7 0.00038 -0.00030 -0.00024
Br8 0.00110 0.00074 0.00061
Br9 0.00025 0.00029 -0.00067
Br10 0.00301 -0.00333 -0.00002
Br11 -0.00253 0.00092 0.00163
Br12 -0.00483 -0.00005 -0.00212
Br13 0.04116 -0.06910 0.00974
Br14 -0.00019 -0.00020 0.00071
Br15 0.00026 0.00040 0.00048
Br16 -0.00069 -0.00052 0.00055
Br17 -0.00398 0.01097 0.00018
Br18 -0.00145 -0.00105 0.00071
Br19 0.00099 0.00027 0.00004
Br20 -0.00018 -0.00139 0.00017
Br21 -0.00211 0.00262 -0.00019
Br22 -0.00138 -0.00034 0.00125
Br23 0.00023 -0.00002 0.00007
Br24 0.00020 0.00009 0.00029
Br25 -0.00018 0.00041 0.00017
Br26 -0.00037 0.00030 -0.00042
Br27 0.00023 -0.00055 -0.00091
Br28 -0.00014 0.00043 -0.00139
Br29 0.00051 0.00026 0.00002
Br30 0.00023 -0.00003 -0.00001
Br31 0.00073 -0.00030 -0.00057
Br32 -0.00483 -0.00267 0.00007
Br33 0.00029 0.00017 -0.00004
Br34 -0.00077 -0.00035 0.00014
Br35 -0.00274 0.00146 0.00133
Br36 0.00073 0.00141 0.00055
Pd1 0.00028 -0.00184 0.00057
Pd2 -0.00488 0.01663 -0.00739
Hg1 -0.00038 0.00067 0.00084
Hg2 0.00113 0.00001 0.00099
Hg3 -0.00062 0.00018 -0.00045
Hg4 -0.00069 -0.00058 -0.00015
Hg5 -0.00059 -0.00024 0.00010
Hg6 0.00033 -0.00034 0.00045

Br13 moved by 0.00517 -0.01408 0.00000; energy -272350.999035
Na1 -0.00011 0.00035 0.00038
Na2 0.00035 -0.00047 -0.00077
Na3 0.00109 -0.00692 0.00891
Na4 -0.00037 0.00023 -0.00032
Na5 -0.00070 0.00009 -0.00026
Na6 0.00028 -0.00033 0.00012
Na7 -0.00052 0.00001 0.00036
Na8 0.00064 0.00076 0.00010
Na9 0.00052 0.00016 -0.00024
Ca1 -0.00062 -0.00040 0.00033
Cu1 -0.00037 -0.00024 -0.00014
Cu2 0.02514 -0.02921 -0.00804
Cu3 0.00048 0.00092 0.00044
Cu4 0.00036 0.00121 0.00082
Cu5 0.00103 0.00043 -0.00033
Cu6 -0.00096 0.00088 0.00271
Cu7 0.00027 -0.00011 -0.00071
Cu8 0.00088 0.00068 -0.00120
Cu9 -0.00069 0.00023 -0.00005
Br1 -0.00002 -0.00036 -0.00040
Br2 0.00148 0.00008 -0.00037
Br3 -0.00617 -0.00535 0.00240
Br4 0.00052 0.00005 0.00010
Br5 0.00074 0.00057 -0.00005
Br6 0.00004 0.00035 0.00032
Br7 0.00006 -0.00013 -0.00039
Br8 -0.00018 -0.00077 0.00018
Br9 0.00005 0.00013 -0.00060
Br10 -0.00397 0.00344 -0.00015
Br11 0.00099 -0.00153 -0.00059
Br12 0.00567 -0.00001 0.00205
Br13 -0.03738 0.06824 -0.01105
Br14 -0.00028 -0.00010 0.00071
Br15 0.00024 0.00044 0.00021
Br16 -0.00069 -0.00041 0.00040
Br17 0.00341 -0.01180 -0.00067
Br18 -0.00166 -0.00118 0.00071
Br19 0.00095 0.00023 -0.00018
Br20 -0.00018 -0.00132 0.00019
Br21 0.00049 -0.00224 -0.00021
Br22 -0.00157 0.00000 -0.00013
Br23 0.00024 -0.00006 0.00008
Br24 0.00013 0.00013 0.00021
Br25 0.00039 0.00049 0.00001
Br26 -0.00027 0.00032 -0.00030
Br27 0.00021 -0.00053 -0.00096
Br28 -0.00022 0.00050 -0.00132
Br29 0.00049 0.00033 0.00033
Br30 0.00035 0.00006 0.00013
Br31 0.00004 -0.00079 -0.00031
Br32 0.00511 0.00291 0.00082
Br33 0.00034 0.00005 0.00002
Br34 -0.00037 -0.00021 -0.00019
Br35 0.00242 0.00009 -0.00088
Br36 0.00010 -0.00319 -0.00011
Pd1 -0.00111 0.00176 -0.00054
Pd2 0.00446 -0.01754 0.00780
Hg1 -0.00039 0.00073 0.00088
Hg2 0.00024 -0.00059 0.00008
Hg3 -0.00041 0.00036 -0.00036
Hg4 -0.00055 -0.00039 -0.00037
Hg5 -0.00087 -0.00071 -0.00041
Hg6 0.00044 -0.00028 0.00081

Br13 moved by -0.00391 -0.00589 0.01323; energy -272350.999202
Na1 -0.00029 0.00034 0.00057
Na2 0.00077 -0.00016 -0.00065
Na3 0.00145 -0.00909 0.01151
Na4 -0.00013 0.00033 -0.00050
Na5 -0.00048 0.00015 -0.00028
Na6 0.00051 -0.00025 0.00020
Na7 -0.00047 -0.00021 0.00013
Na8 0.00061 0.00054 0.00029
Na9 0.00052 0.00019 -0.00035
Ca1 -0.00079 -0.00001 -0.00010
Cu1 -0.00034 -0.00017 -0.00019
Cu2 0.00103 -0.00047 0.00110
Cu3 0.00038 0.00051 0.00036
Cu4 0.00061 0.00113 0.00022
Cu5 0.00098 0.00043 -0.00041
Cu6 0.00214 0.00383 -0.00085
Cu7 0.00054 0.00004 -0.00087
Cu8 0.00083 0.00061 -0.00125
Cu9 -0.00034 0.00047 -0.00016
Br1 -0.00019 -0.00024 -0.00022
Br2 0.00084 0.00001 -0.00038
Br3 -0.01088 -0.01467 0.00576
Br4 0.00052 0.00003 0.00009
Br5 0.00083 0.00055 0.00033
Br6 -0.00013 0.00024 0.00021
Br7 0.00016 -0.00012 -0.00046
Br8 0.00033 -0.00025 -0.00020
Br9 0.00008 0.00015 -0.00059
Br10 -0.00390 0.00036 -0.00371
Br11 -0.00233 0.00086 0.00191
Br12 0.00085 0.00045 -0.00082
Br13 0.03175 0.04020 -0.03543
Br14 -0.00019 -0.00011 0.00067
Br15 0.00034 0.00039 0.00039
Br16 -0.00080 -0.00057 0.00055
Br17 -0.00105 -0.00336 -0.00109
Br18 -0.00147 -0.00115 0.00070
Br19 0.00101 0.00024 -0.00009
Br20 -0.00024 -0.00134 0.00022
Br21 -0.00009 -0.00041 -0.00034
Br22 -0.00072 -0.00042 0.00474
Br23 0.00028 0.00000 0.00009
Br24 0.00017 0.00012 0.00022
Br25 -0.00027 0.00043 0.00019
Br26 -0.00031 0.00016 -0.00022
Br27 0.00015 -0.00056 -0.00102
Br28 -0.00019 0.00046 -0.00137
Br29 0.00043 0.00026 0.00035
Br30 0.00015 -0.00014 0.00140
Br31 -0.00030 -0.00149 0.00025
Br32 0.00547 0.00290 -0.00117
Br33 0.00030 -0.00002 0.00016
Br34 -0.00053 -0.00014 0.00009
Br35 -0.00387 0.00152 0.00286
Br36 0.00064 -0.00092 -0.00003
Pd1 -0.00009 -0.00017 0.00036
Pd2 -0.02216 -0.02012 0.01588
Hg1 -0.00039 0.00111 0.00038
Hg2 0.00052 -0.00062 0.00055
Hg3 -0.00051 0.00031 -0.00039
Hg4 -0.00092 -0.00074 0.00012
Hg5 -0.00147 -0.00035 0.00023
Hg6 0.00065 -0.00104 0.00006

Br13 moved by 0.00391 0.00589 -0.01323; energy -272350.999215
Na1 -0.00010 -0.00003 0.00006
Na2 0.00025 -0.00004 -0.00034
Na3 -0.00196 0.00812 -0.01011
Na4 -0.00085 -0.00042 -0.00010
Na5 -0.00079 0.00009 -0.00025
Na6 -0.00010 -0.00004 -0.00039
Na7 -0.00050 0.00020 0.00055
Na8 0.00070 0.00040 0.00025
Na9 0.00051 0.00021 -0.00014
Ca1 -0.00028 -0.00078 0.00092
Cu1 -0.00044 -0.00029 -0.00015
Cu2 -0.00173 0.00020 -0.00254
Cu3 0.00032 0.00061 0.00008
Cu4 0.00030 0.00123 0.00087
Cu5 0.00100 0.00042 -0.00022
Cu6 0.00005 -0.00109 0.00148
Cu7 0.00004 -0.00025 -0.00065
Cu8 0.00085 0.00070 -0.00127
Cu9 -0.00101 0.00007 0.00016
Br1 0.00037 -0.00034 -0.00033
Br2 0.00075 0.00028 -0.00025
Br3 0.01090 0.01187 -0.00600
Br4 0.00058 0.00008 0.00007
Br5 0.00075 0.00060 -0.00031
Br6 0.00022 0.00019 0.00025
Br7 0.00026 -0.00031 -0.00017
Br8 0.00062 0.00024 0.00098
Br9 0.00023 0.00027 -0.00068
Br10 0.00291 -0.00026 0.00361
Br11 0.00077 -0.00145 -0.00087
Br12 0.00009 -0.00050 0.00075
Br13 -0.03241 -0.03853 0.03497
Br14 -0.00028 -0.00019 0.00076
Br15 0.00016 0.00044 0.00029
Br16 -0.00059 -0.00036 0.00041
Br17 0.00054 0.00212 0.00058
Br18 -0.00164 -0.00109 0.00073
Br19 0.00093 0.00026 -0.00005
Br20 -0.00012 -0.00138 0.00014
Br21 -0.00157 0.00090 -0.00007
Br22 -0.00224 0.00006 -0.00378
Br23 0.00020 -0.00008 0.00007
Br24 0.00016 0.00010 0.00028
Br25 0.00047 0.00046 -0.00001
Br26 -0.00033 0.00047 -0.00049
Br27 0.00029 -0.00052 -0.00085
Br28 -0.00016 0.00047 -0.00135
Br29 0.00056 0.00033 0.00001
Br30 0.00044 0.00017 -0.00123
Br31 0.00105 0.00038 -0.00112
Br32 -0.00523 -0.00274 0.00202
Br33 0.00033 0.00023 -0.00018
Br34 -0.00061 -0.00041 -0.00014
Br35 0.00355 0.00006 -0.00240
Br36 0.00017 -0.00092 0.00045
Pd1 -0.00076 0.00013 -0.00033
Pd2 0.02258 0.01956 -0.01545
Hg1 -0.00038 0.00029 0.00134
Hg2 0.00087 0.00003 0.00053
Hg3 -0.00052 0.00023 -0.00043
Hg4 -0.00033 -0.00024 -0.00063
Hg5 -0.00002 -0.00061 -0.00052
Hg6 0.00013 0.00040 0.00118

Br14 moved by 0.01500 0.00000 0.00001; energy -272350.999188
Na1 -0.00034 0.00018 0.00045
Na2 0.00036 -0.00030 -0.00048
Na3 -0.00042 -0.00022 0.00036
Na4 -0.00171 -0.00056 -0.00034
Na5 -0.00101 0.00018 -0.00016
Na6 0.00034 -0.00023 -0.00007
Na7 -0.00103 0.00007 0.00026
Na8 0.00216 -0.00135 -0.00194
Na9 0.00026 0.00000 -0.00033
Ca1 -0.00379 -0.00201 0.00035
Cu1 -0.00008 -0.00030 -0.00013
Cu2 -0.00022 -0.00001 -0.00051
Cu3 0.00028 0.00048 0.00023
Cu4 0.00044 0.00080 0.00028
Cu5 0.01306 0.00555 -0.02359
Cu6 0.00071 0.00174 0.00015
Cu7 0.00066 0.00098 -0.00067
Cu8 0.00160 0.00053 -0.00144
Cu9 -0.00084 0.00023 0.00012
Br1 -0.00015 -0.00029 -0.00036
Br2 0.00117 0.00021 -0.00039
Br3 0.00015 -0.00217 0.00050
Br4 0.00768 -0.00214 -0.00740
Br5 0.00036 0.00025 -0.00015
Br6 0.00023 0.00043 0.00029
Br7 0.00128 0.00128 0.00113
Br8 0.00047 -0.00018 0.00060
Br9 0.00092 0.00094 -0.00217
Br10 -0.00024 0.00021 -0.00015
Br11 -0.00072 -0.00039 0.00049
Br12 0.00115 0.00189 -0.00176
Br13 0.00014 0.00064 -0.00012
Br14 -0.05735 -0.01301 0.03297
Br15 0.00107 0.00261 0.00217
Br16 0.00963 -0.00501 -0.00405
Br17 -0.00035 -0.00055 -0.00024
Br18 -0.00193 -0.00421 0.00107
Br19 0.00586 -0.00027 0.00397
Br20 0.00208 0.00466 -0.00215
Br21 -0.00111 0.00018 -0.00021
Br22 -0.00070 -0.00179 0.00031
Br23 0.00023 -0.00016 0.00001
Br24 0.00023 -0.00026 0.00021
Br25 0.00050 0.00069 0.00026
Br26 0.00052 0.00048 -0.00052
Br27 0.00021 -0.00058 -0.00146
Br28 -0.00013 0.00055 -0.00129
Br29 0.00095 0.00075 0.00036
Br30 0.00067 0.00011 0.00007
Br31 0.00049 -0.00060 -0.00062
Br32 0.00023 -0.00031 0.00093
Br33 0.00146 -0.00017 0.00010
Br34 -0.00038 -0.00007 -0.00018
Br35 -0.00008 0.00080 0.00002
Br36 0.00045 -0.00105 0.00034
Pd1 -0.00058 0.00008 -0.00052
Pd2 0.00006 0.00024 -0.00036
Hg1 -0.00074 0.00126 0.00186
Hg2 0.00096 -0.00059 0.00018
Hg3 0.01141 -0.00228 0.00379
Hg4 -0.00061 0.00027 -0.00037
Hg5 0.00336 0.01240 -0.00089
Hg6 0.00072 -0.00056 0.00119

Br14 moved by -0.01500 0.00000 -0.00001; energy -272350.999193
Na1 -0.00005 0.00014 0.00018
Na2 0.00065 0.00010 -0.00051
Na3 -0.00026 -0.00018 0.00045
Na4 0.00074 0.00048 -0.00026
Na5 -0.00026 0.00005 -0.00037
Na6 0.00007 -0.00007 -0.00013
Na7 0.00007 -0.00008 0.00042
Na8 -0.00082 0.00228 0.00248
Na9 0.00077 0.00040 -0.00016
Ca1 0.00274 0.00121 0.00048
Cu1 -0.00069 -0.00018 -0.00021
Cu2 -0.00054 -0.00008 -0.00091
Cu3 0.00042 0.00063 0.00021
Cu4 0.00047 0.00157 0.00081
Cu5 -0.01056 -0.00432 0.02153
Cu6 0.00136 0.00108 0.00068
Cu7 -0.00006 -0.00118 -0.00085
Cu8 0.00009 0.00078 -0.00108
Cu9 -0.00049 0.00031 -0.00013
Br1 0.00034 -0.00028 -0.00019
Br2 0.00040 0.00008 -0.00024
Br3 -0.00051 -0.00105 -0.00056
Br4 -0.00676 0.00233 0.00781
Br5 0.00121 0.00089 0.00017
Br6 -0.00013 0.00000 0.00018
Br7 -0.00085 -0.00168 -0.00174
Br8 0.00047 0.00017 0.00020
Br9 -0.00062 -0.00052 0.00095
Br10 -0.00081 -0.00012 -0.00002
Br11 -0.00085 -0.00020 0.00057
Br12 -0.00026 -0.00194 0.00169
Br13 0.00051 0.00069 -0.00009
Br14 0.05736 0.01203 -0.02995
Br15 -0.00056 -0.00178 -0.00151
Br16 -0.01084 0.00397 0.00490
Br17 -0.00021 -0.00061 -0.00027
Br18 -0.00117 0.00200 0.00036
Br19 -0.00403 0.00079 -0.00423
Br20 -0.00244 -0.00731 0.00250
Br21 -0.00056 0.00032 -0.00020
Br22 -0.00226 0.00145 0.00080
Br23 0.00025 0.00008 0.00015
Br24 0.00010 0.00048 0.00029
Br25 -0.00029 0.00020 -0.00008
Br26 -0.00116 0.00014 -0.00020
Br27 0.00023 -0.00050 -0.00040
Br28 -0.00023 0.00039 -0.00143
Br29 0.00005 -0.00017 -0.00001
Br30 -0.00009 -0.00008 0.00006
Br31 0.00028 -0.00048 -0.00027
Br32 0.00000 0.00052 -0.00009
Br33 -0.00084 0.00039 -0.00012
Br34 -0.00075 -0.00048 0.00013
Br35 -0.00020 0.00077 0.00041
Br36 0.00036 -0.00076 0.00009
Pd1 -0.00025 -0.00014 0.00055
Pd2 -0.00009 -0.00103 0.00075
Hg1 -0.00002 0.00014 -0.00013
Hg2 0.00043 0.00000 0.00090
Hg3 -0.01349 0.00321 -0.00485
Hg4 -0.00064 -0.00125 -0.00015
Hg5 -0.00476 -0.01354 0.00061
Hg6 0.00006 -0.00007 0.00006

Br14 moved by -0.00517 0.01408 0.00000; energy -272350.999253
Na1 -0.00011 0.00006 0.00023
Na2 -0.00023 -0.00020 -0.00073
Na3 -0.00025 -0.00023 0.00050
Na4 0.00047 0.00057 -0.00030
Na5 -0.00063 -0.00026 -0.00038
Na6 -0.00001 -0.00004 0.00011
Na7 -0.00072 -0.00027 0.00050
Na8 -0.00113 0.00558 0.00417
Na9 -0.00048 -0.00002 -0.00005
Ca1 0.00170 0.00097 0.00049
Cu1 -0.00065 -0.00012 -0.00101
Cu2 -0.00001 0.00021 0.00015
Cu3 0.00023 0.00030 0.00010
Cu4 0.00017 0.00048 0.00028
Cu5 0.00083 -0.00078 0.00113
Cu6 0.00165 0.00093 0.00059
Cu7 0.00078 -0.00058 -0.00115
Cu8 0.00057 -0.00019 -0.00063
Cu9 -0.00051 0.00029 0.00017
Br1 0.00006 -0.00031 -0.00058
Br2 0.00047 0.00004 -0.00018
Br3 -0.00056 -0.00132 -0.00040
Br4 -0.00488 0.00056 0.00578
Br5 0.00062 0.00059 0.00027
Br6 0.00019 0.00035 0.00034
Br7 0.00153 0.00070 0.00101
Br8 0.00026 0.00039 0.00060
Br9 0.00045 -0.00049 -0.00060
Br10 -0.00067 -0.00016 -0.00011
Br11 -0.00088 0.00005 0.00051
Br12 0.00425 0.00374 -0.00424
Br13 0.00027 0.00058 -0.00014
Br14 0.00844 -0.04888 -0.00644
Br15 0.00536 0.00525 0.00526
Br16 -0.00660 0.00144 0.00229
Br17 -0.00037 -0.00060 -0.00020
Br18 -0.00432 0.00704 -0.00065
Br19 -0.00277 0.00011 -0.00338
Br20 0.00241 0.00401 -0.00124
Br21 -0.00039 0.00054 0.00014
Br22 -0.00352 0.00427 0.00142
Br23 -0.00001 0.00030 -0.00018
Br24 -0.00016 0.00099 0.00027
Br25 0.00060 0.00116 0.00027
Br26 -0.00066 0.00013 -0.00029
Br27 0.00018 -0.00042 -0.00047
Br28 0.00005 0.00034 -0.00033
Br29 0.00037 -0.00053 0.00011
Br30 -0.00005 -0.00014 -0.00020
Br31 0.00038 -0.00064 -0.00037
Br32 0.00005 0.00040 0.00003
Br33 -0.00041 0.00034 -0.00009
Br34 -0.00022 -0.00001 -0.00004
Br35 -0.00008 0.00045 -0.00050
Br36 0.00053 -0.00102 0.00026
Pd1 -0.00017 0.00039 -0.00007
Pd2 0.00005 -0.00069 0.00049
Hg1 0.00018 0.00040 0.00024
Hg2 0.00019 -0.00038 -0.00012
Hg3 -0.00505 0.00229 -0.00316
Hg4 0.00070 -0.00241 -0.00032
Hg5 0.00266 0.01464 -0.00042
Hg6 -0.00020 -0.00019 0.00126

Br14 moved by 0.00517 -0.01408 0.00000; energy -272350.999254
Na1 -0.00028 0.00025 0.00041
Na2 0.00125 0.00000 -0.00027
Na3 -0.00043 -0.00018 0.00031
Na4 -0.00145 -0.00066 -0.00030
Na5 -0.00064 0.00050 -0.00015
Na6 0.00042 -0.00026 -0.00031
Na7 -0.00025 0.00027 0.00018
Na8 0.00239 -0.00437 -0.00333
Na9 0.00151 0.00042 -0.00043
Ca1 -0.00277 -0.00177 0.00034
Cu1 -0.00014 -0.00036 0.00067
Cu2 -0.00076 -0.00029 -0.00158
Cu3 0.00047 0.00082 0.00034
Cu4 0.00073 0.00188 0.00082
Cu5 0.00105 0.00160 -0.00159
Cu6 0.00040 0.00189 0.00024
Cu7 -0.00020 0.00036 -0.00036
Cu8 0.00111 0.00150 -0.00188
Cu9 -0.00084 0.00025 -0.00018
Br1 0.00012 -0.00027 0.00003
Br2 0.00111 0.00025 -0.00046
Br3 0.00021 -0.00190 0.00033
Br4 0.00595 -0.00046 -0.00557
Br5 0.00096 0.00055 -0.00026
Br6 -0.00010 0.00008 0.00012
Br7 -0.00110 -0.00114 -0.00165
Br8 0.00067 -0.00042 0.00021
Br9 -0.00016 0.00089 -0.00063
Br10 -0.00038 0.00026 -0.00006
Br11 -0.00069 -0.00064 0.00055
Br12 -0.00343 -0.00382 0.00421
Br13 0.00039 0.00075 -0.00008
Br14 -0.00756 0.04942 0.00748
Br15 -0.00495 -0.00446 -0.00469
Br16 0.00523 -0.00234 -0.00135
Br17 -0.00019 -0.00056 -0.00030
Br18 0.00112 -0.00905 0.00205
Br19 0.00469 0.00038 0.00322
Br20 -0.00275 -0.00674 0.00159
Br21 -0.00128 -0.00004 -0.00055
Br22 0.00066 -0.00473 -0.00033
Br23 0.00048 -0.00038 0.00033
Br24 0.00049 -0.00077 0.00023
Br25 -0.00039 -0.00027 -0.00009
Br26 0.00001 0.00049 -0.00042
Br27 0.00025 -0.00066 -0.00141
Br28 -0.00040 0.00059 -0.00240
Br29 0.00062 0.00112 0.00024
Br30 0.00063 0.00017 0.00032
Br31 0.00039 -0.00045 -0.00051
Br32 0.00018 -0.00019 0.00081
Br33 0.00104 -0.00012 0.00008
Br34 -0.00092 -0.00055 -0.00001
Br35 -0.00021 0.00111 0.00093
Br36 0.00028 -0.00079 0.00017
Pd1 -0.00066 -0.00045 0.00010
Pd2 -0.00010 -0.00011 -0.00009
Hg1 -0.00095 0.00100 0.00149
Hg2 0.00120 -0.00020 0.00119
Hg3 0.00355 -0.00167 0.00225
Hg4 -0.00191 0.00144 -0.00020
Hg5 -0.00469 -0.01675 0.00019
Hg6 0.00098 -0.00044 -0.00001

Br14 moved by -0.00391 -0.00589 0.01323; energy -272350.999043
Na1 -0.00023 0.00018 0.00015
Na2 0.00109 0.00009 -0.00025
Na3 -0.00031 -0.00016 0.00021
Na4 -0.00023 0.00003 -0.00008
Na5 -0.00059 0.00017 -0.00016
Na6 0.00010 0.00010 -0.00055
Na7 -0.00007 0.00010 0.00033
Na8 -0.00035 0.00256 0.00294
Na9 0.00078 0.00023 -0.00019
Ca1 -0.00059 -0.00027 0.00068
Cu1 -0.00029 -0.00065 -0.00045
Cu2 -0.00075 0.00010 -0.00173
Cu3 0.00019 0.00048 -0.00023
Cu4 0.00056 0.00159 0.00087
Cu5 -0.02229 -0.00735 0.03698
Cu6 0.00089 0.00162 0.00054
Cu7 0.00002 -0.00051 -0.00064
Cu8 0.00057 0.00115 -0.00146
Cu9 -0.00029 0.00040 -0.00035
Br1 0.00009 -0.00037 -0.00011
Br2 0.00077 0.00014 -0.00033
Br3 0.00003 -0.00171 0.00015
Br4 -0.00345 0.00149 0.00145
Br5 0.00086 0.00077 0.00001
Br6 -0.00020 0.00009 0.00036
Br7 0.00027 -0.00010 -0.00057
Br8 0.00058 -0.00009 0.00010
Br9 -0.00089 -0.00010 0.00757
Br10 -0.00061 0.00004 -0.00002
Br11 -0.00082 -0.00037 0.00047
Br12 -0.00280 -0.00417 0.00430
Br13 0.00046 0.00073 -0.00012
Br14 0.04605 0.02887 -0.06087
Br15 -0.00066 -0.00052 0.00052
Br16 -0.00708 0.00178 0.00321
Br17 0.00029 -0.00034 0.00153
Br18 -0.00035 -0.00384 0.00071
Br19 0.00262 0.00039 0.00210
Br20 -0.00454 -0.00947 0.00320
Br21 -0.00081 0.00032 -0.00018
Br22 -0.00122 -0.00128 0.00016
Br23 0.00032 -0.00013 0.00013
Br24 0.00021 0.00001 0.00024
Br25 -0.00027 0.00005 -0.00020
Br26 -0.00042 0.00047 -0.00015
Br27 0.00023 -0.00052 -0.00081
Br28 -0.00022 0.00047 -0.00142
Br29 0.00039 0.00053 -0.00017
Br30 0.00047 0.00000 0.00031
Br31 0.00015 -0.00031 -0.00017
Br32 0.00014 0.00004 0.00057
Br33 0.00023 0.00001 -0.00028
Br34 -0.00076 -0.00048 0.00026
Br35 -0.00034 0.00076 0.00092
Br36 0.00044 -0.00085 0.00022
Pd1 -0.00074 -0.00028 0.00004
Pd2 -0.00003 -0.00038 0.00018
Hg1 -0.00052 0.00038 0.00059
Hg2 0.00079 -0.00034 0.00061
Hg3 -0.00230 0.00030 -0.00002
Hg4 -0.00120 0.00003 0.00005
Hg5 -0.00394 -0.01166 -0.00113
Hg6 0.00056 -0.00021 0.00000

Br14 moved by 0.00391 0.00589 -0.01323; energy -272350.999000
Na1 -0.00017 0.00013 0.00048
Na2 -0.00006 -0.00029 -0.00074
Na3 -0.00037 -0.00024 0.00059
Na4 -0.00075 -0.00012 -0.00051
Na5 -0.00068 0.00007 -0.00037
Na6 0.00032 -0.00040 0.00035
Na7 -0.00089 -0.00011 0.00035
Na8 0.00167 -0.00158 -0.00240
Na9 0.00025 0.00017 -0.00029
Ca1 -0.00045 -0.00053 0.00015
Cu1 -0.00049 0.00018 0.00012
Cu2 -0.00003 -0.00018 0.00028
Cu3 0.00050 0.00063 0.00066
Cu4 0.00035 0.00078 0.00023
Cu5 0.02697 0.00892 -0.04101
Cu6 0.00117 0.00120 0.00029
Cu7 0.00055 0.00029 -0.00088
Cu8 0.00111 0.00016 -0.00105
Cu9 -0.00106 0.00014 0.00033
Br1 0.00010 -0.00020 -0.00043
Br2 0.00081 0.00015 -0.00031
Br3 -0.00038 -0.00150 -0.00022
Br4 0.00447 -0.00134 -0.00127
Br5 0.00073 0.00038 0.00001
Br6 0.00028 0.00033 0.00011
Br7 0.00014 -0.00034 -0.00007
Br8 0.00036 0.00007 0.00070
Br9 0.00119 0.00050 -0.00907
Br10 -0.00044 0.00005 -0.00014
Br11 -0.00075 -0.00022 0.00058
Br12 0.00359 0.00401 -0.00423
Br13 0.00020 0.00061 -0.00010
Br14 -0.04927 -0.02969 0.06597
Br15 0.00115 0.00134 0.00014
Br16 0.00577 -0.00274 -0.00227
Br17 -0.00083 -0.00080 -0.00196
Br18 -0.00276 0.00164 0.00073
Br19 -0.00070 0.00011 -0.00228
Br20 0.00429 0.00696 -0.00288
Br21 -0.00086 0.00017 -0.00022
Br22 -0.00170 0.00091 0.00093
Br23 0.00016 0.00005 0.00002
Br24 0.00012 0.00020 0.00026
Br25 0.00047 0.00084 0.00038
Br26 -0.00023 0.00015 -0.00056
Br27 0.00020 -0.00056 -0.00106
Br28 -0.00014 0.00046 -0.00129
Br29 0.00059 0.00006 0.00052
Br30 0.00011 0.00002 -0.00019
Br31 0.00062 -0.00078 -0.00072
Br32 0.00009 0.00018 0.00027
Br33 0.00040 0.00020 0.00026
Br34 -0.00038 -0.00008 -0.00031
Br35 0.00005 0.00082 -0.00048
Br36 0.00037 -0.00097 0.00021
Pd1 -0.00010 0.00021 -0.00001
Pd2 -0.00002 -0.00042 0.00021
Hg1 -0.00024 0.00101 0.00113
Hg2 0.00061 -0.00025 0.00047
Hg3 0.00139 0.00020 -0.00075
Hg4 -0.00003 -0.00100 -0.00057
Hg5 0.00239 0.01046 0.00066
Hg6 0.00023 -0.00042 0.00123

Br15 moved by 0.01500 0.00000 0.00001; energy -272350.999233
Na1 -0.00016 0.00037 0.00058
Na2 0.00040 -0.00024 -0.00007
Na3 -0.00040 -0.00001 0.00025
Na4 -0.00063 0.00023 0.00011
Na5 -0.00048 -0.00005 -0.00004
Na6 0.00028 -0.00006 0.00003
Na7 -0.00043 -0.00034 0.00025
Na8 0.00083 0.00011 -0.00025
Na9 0.01427 0.00520 -0.00169
Ca1 -0.00141 0.00031 -0.00002
Cu1 0.00769 0.00658 -0.01283
Cu2 -0.00009 0.00005 -0.00066
Cu3 0.00051 0.00018 -0.00008
Cu4 -0.00023 0.00097 0.00058
Cu5 0.00079 0.00007 -0.00006
Cu6 0.00020 0.00147 -0.00037
Cu7 -0.00028 -0.00057 0.00001
Cu8 0.00077 0.00057 -0.00127
Cu9 -0.00095 0.00027 0.00014
Br1 -0.00002 -0.00038 -0.00025
Br2 0.00077 0.00019 -0.00034
Br3 0.00008 -0.00162 0.00000
Br4 0.00019 -0.00003 0.00021
Br5 0.01002 -0.00360 -0.00518
Br6 0.00001 0.00004 0.00038
Br7 0.00034 -0.00004 -0.00009
Br8 0.00024 -0.00015 0.00055
Br9 0.00212 0.00371 -0.00262
Br10 -0.00035 0.00008 -0.00022
Br11 0.00020 -0.00081 0.00089
Br12 0.00135 0.00042 -0.00310
Br13 0.00029 0.00067 -0.00002
Br14 0.00058 0.00566 0.00250
Br15 -0.05175 -0.01301 -0.01025
Br16 -0.00035 -0.00034 0.00039
Br17 -0.00024 -0.00050 -0.00011
Br18 -0.00177 -0.00115 0.00060
Br19 0.00127 -0.00145 -0.00024
Br20 0.00003 -0.00099 0.00017
Br21 -0.00049 0.00026 0.00006
Br22 0.00702 -0.00381 0.00232
Br23 0.00003 -0.00079 -0.00026
Br24 0.00064 0.00018 0.00007
Br25 0.00112 0.00220 -0.00114
Br26 0.00068 0.00027 0.00010
Br27 0.00067 -0.00071 -0.00103
Br28 0.00059 0.00060 0.00176
Br29 0.00340 -0.00139 -0.00201
Br30 0.00045 -0.00005 0.00013
Br31 0.00053 -0.00056 -0.00037
Br32 0.00020 -0.00012 0.00058
Br33 0.00031 -0.00009 -0.00004
Br34 0.00053 0.00062 0.00060
Br35 -0.00007 0.00119 0.00030
Br36 0.00034 -0.00088 0.00029
Pd1 -0.00039 -0.00005 -0.00015
Pd2 -0.00016 -0.00039 -0.00005
Hg1 -0.00179 -0.00017 0.00100
Hg2 0.00040 0.00029 -0.00054
Hg3 0.00109 0.00065 0.00021
Hg4 0.00033 0.00047 -0.00016
Hg5 0.00132 0.00103 0.02999
Hg6 -0.00043 -0.00053 0.00048

Br15 moved by -0.01500 0.00000 -0.00001; energy -272350.999222
Na1 -0.00023 -0.00006 0.00005
Na2 0.00062 0.00004 -0.00093
Na3 -0.00028 -0.00040 0.00056
Na4 -0.00034 -0.00033 -0.00071
Na5 -0.00079 0.00029 -0.00049
Na6 0.00013 -0.00023 -0.00022
Na7 -0.00054 0.00033 0.00043
Na8 0.00048 0.00082 0.00079
Na9 -0.01414 -0.00518 0.00128
Ca1 0.00036 -0.00113 0.00087
Cu1 -0.00813 -0.00672 0.01165
Cu2 -0.00068 -0.00013 -0.00076
Cu3 0.00018 0.00094 0.00052
Cu4 0.00114 0.00139 0.00052
Cu5 0.00120 0.00079 -0.00055
Cu6 0.00185 0.00134 0.00119
Cu7 0.00088 0.00035 -0.00151
Cu8 0.00092 0.00073 -0.00125
Cu9 -0.00040 0.00027 -0.00015
Br1 0.00021 -0.00020 -0.00030
Br2 0.00081 0.00010 -0.00030
Br3 -0.00044 -0.00158 -0.00008
Br4 0.00092 0.00015 -0.00005
Br5 -0.00829 0.00467 0.00508
Br6 0.00008 0.00039 0.00008
Br7 0.00008 -0.00039 -0.00054
Br8 0.00070 0.00013 0.00025
Br9 -0.00180 -0.00323 0.00133
Br10 -0.00070 0.00001 0.00006
Br11 -0.00177 0.00022 0.00017
Br12 -0.00052 -0.00047 0.00303
Br13 0.00037 0.00067 -0.00019
Br14 -0.00106 -0.00593 -0.00109
Br15 0.05292 0.01387 0.01150
Br16 -0.00104 -0.00059 0.00056
Br17 -0.00031 -0.00065 -0.00039
Br18 -0.00135 -0.00108 0.00083
Br19 0.00068 0.00197 0.00010
Br20 -0.00039 -0.00174 0.00019
Br21 -0.00118 0.00023 -0.00047
Br22 -0.00986 0.00342 -0.00116
Br23 0.00044 0.00071 0.00041
Br24 -0.00033 0.00004 0.00043
Br25 -0.00093 -0.00133 0.00134
Br26 -0.00135 0.00036 -0.00083
Br27 -0.00023 -0.00037 -0.00084
Br28 -0.00091 0.00034 -0.00442
Br29 -0.00249 0.00202 0.00243
Br30 0.00014 0.00008 -0.00001
Br31 0.00024 -0.00052 -0.00052
Br32 0.00003 0.00033 0.00025
Br33 0.00032 0.00031 0.00002
Br34 -0.00168 -0.00119 -0.00067
Br35 -0.00021 0.00038 0.00011
Br36 0.00047 -0.00093 0.00015
Pd1 -0.00045 -0.00002 0.00018
Pd2 0.00011 -0.00041 0.00045
Hg1 0.00104 0.00157 0.00073
Hg2 0.00100 -0.00088 0.00161
Hg3 -0.00212 -0.00012 -0.00102
Hg4 -0.00157 -0.00145 -0.00036
Hg5 -0.00303 -0.00193 -0.03011
Hg6 0.00123 -0.00009 0.00077

Br15 moved by -0.00517 0.01408 0.00000; energy -272350.999545
Na1 -0.00020 0.00003 0.00019
Na2 0.00053 0.00015 -0.00051
Na3 -0.00032 -0.00022 0.00047
Na4 -0.00036 -0.00013 -0.00045
Na5 -0.00064 -0.00001 -0.00018
Na6 0.00028 -0.00022 0.00003
Na7 -0.00063 -0.00025 0.00029
Na8 0.00073 0.00015 0.00001
Na9 0.00050 -0.00059 -0.00029
Ca1 0.00007 -0.00048 0.00056
Cu1 0.00128 -0.00124 -0.00121
Cu2 -0.00052 -0.00006 -0.00073
Cu3 0.00033 0.00068 0.00011
Cu4 0.00023 0.00103 0.00043
Cu5 0.00051 0.00051 -0.00020
Cu6 0.00142 0.00150 0.00093
Cu7 0.00058 0.00034 -0.00103
Cu8 0.00085 0.00053 -0.00128
Cu9 -0.00101 0.00027 0.00027
Br1 0.00005 -0.00022 -0.00026
Br2 0.00080 0.00014 -0.00028
Br3 -0.00032 -0.00164 -0.00006
Br4 0.00046 0.00012 0.00023
Br5 -0.00374 0.00151 0.00231
Br6 0.00000 0.00022 0.00015
Br7 0.00031 -0.00011 -0.00024
Br8 0.00049 0.00005 0.00033
Br9 0.00197 0.00229 -0.00150
Br10 -0.00059 0.00002 -0.00003
Br11 -0.00105 -0.00014 0.00023
Br12 0.00052 -0.00146 0.00067
Br13 0.00037 0.00066 -0.00016
Br14 0.00155 0.00346 0.00221
Br15 0.00576 -0.00885 0.00473
Br16 -0.00072 -0.00068 0.00041
Br17 -0.00023 -0.00057 -0.00019
Br18 -0.00164 -0.00070 0.00065
Br19 -0.00093 0.00375 -0.00043
Br20 -0.00014 -0.00115 0.00021
Br21 -0.00087 0.00030 -0.00023
Br22 -0.00584 0.00085 -0.00073
Br23 -0.00047 0.00239 0.00021
Br24 0.00008 0.00018 0.00030
Br25 0.00098 0.00136 -0.00054
Br26 -0.00053 0.00025 -0.00047
Br27 0.00007 -0.00044 -0.00078
Br28 -0.00041 -0.00039 -0.00321
Br29 -0.00111 0.00060 0.00119
Br30 0.00027 0.00005 -0.00001
Br31 0.00037 -0.00064 -0.00048
Br32 0.00009 0.00017 0.00033
Br33 0.00024 0.00036 0.00003
Br34 -0.00019 0.00003 0.00018
Br35 -0.00007 0.00102 0.00012
Br36 0.00045 -0.00098 0.00021
Pd1 -0.00046 0.00004 0.00000
Pd2 0.00005 -0.00041 0.00027
Hg1 0.00025 0.00121 0.00071
Hg2 0.00076 -0.00049 0.00073
Hg3 -0.00002 -0.00067 -0.00103
Hg4 -0.00045 -0.00122 0.00028
Hg5 -0.00001 -0.00174 -0.00402
Hg6 0.00030 -0.00052 0.00059

Br15 moved by 0.00517 -0.01408 0.00000; energy -272350.999536
Na1 -0.00019 0.00028 0.00044
Na2 0.00049 -0.00036 -0.00048
Na3 -0.00035 -0.00019 0.00034
Na4 -0.00062 0.00004 -0.00015
Na5 -0.00063 0.00025 -0.00035
Na6 0.00014 -0.00008 -0.00023
Na7 -0.00033 0.00024 0.00039
Na8 0.00058 0.00079 0.00053
Na9 0.00065 0.00103 -0.00020
Ca1 -0.00114 -0.00032 0.00027
Cu1 -0.00216 0.00065 0.00104
Cu2 -0.00025 -0.00002 -0.00069
Cu3 0.00037 0.00045 0.00033
Cu4 0.00068 0.00134 0.00066
Cu5 0.00148 0.00035 -0.00043
Cu6 0.00064 0.00131 -0.00010
Cu7 0.00001 -0.00054 -0.00049
Cu8 0.00084 0.00077 -0.00124
Cu9 -0.00034 0.00026 -0.00027
Br1 0.00013 -0.00035 -0.00029
Br2 0.00078 0.00014 -0.00035
Br3 -0.00004 -0.00157 -0.00002
Br4 0.00065 -0.00001 -0.00007
Br5 0.00534 -0.00034 -0.00232
Br6 0.00010 0.00022 0.00031
Br7 0.00011 -0.00032 -0.00039
Br8 0.00045 -0.00007 0.00047
Br9 -0.00166 -0.00188 0.00023
Br10 -0.00046 0.00007 -0.00013
Br11 -0.00053 -0.00045 0.00083
Br12 0.00032 0.00141 -0.00072
Br13 0.00029 0.00068 -0.00005
Br14 -0.00201 -0.00377 -0.00077
Br15 -0.00508 0.00972 -0.00361
Br16 -0.00066 -0.00025 0.00054
Br17 -0.00032 -0.00059 -0.00031
Br18 -0.00148 -0.00153 0.00078
Br19 0.00280 -0.00310 0.00027
Br20 -0.00022 -0.00158 0.00015
Br21 -0.00081 0.00020 -0.00018
Br22 0.00290 -0.00118 0.00186
Br23 0.00098 -0.00258 -0.00007
Br24 0.00025 0.00004 0.00020
Br25 -0.00079 -0.00048 0.00073
Br26 -0.00012 0.00038 -0.00024
Br27 0.00036 -0.00064 -0.00109
Br28 0.00005 0.00132 0.00046
Br29 0.00209 -0.00001 -0.00082
Br30 0.00032 -0.00003 0.00014
Br31 0.00041 -0.00044 -0.00041
Br32 0.00014 0.00005 0.00050
Br33 0.00039 -0.00015 -0.00005
Br34 -0.00095 -0.00059 -0.00023
Br35 -0.00021 0.00055 0.00031
Br36 0.00036 -0.00084 0.00022
Pd1 -0.00037 -0.00011 0.00003
Pd2 -0.00010 -0.00039 0.00013
Hg1 -0.00102 0.00019 0.00101
Hg2 0.00064 -0.00012 0.00037
Hg3 -0.00101 0.00122 0.00022
Hg4 -0.00080 0.00024 -0.00080
Hg5 -0.00156 0.00079 0.00314
Hg6 0.00048 -0.00011 0.00066

Br15 moved by -0.00391 -0.00589 0.01323; energy -272350.998840
Na1 -0.00030 -0.00017 -0.00003
Na2 0.00044 -0.00009 -0.00086
Na3 -0.00034 0.00000 0.00036
Na4 -0.00051 -0.00028 -0.00050
Na5 -0.00073 0.00024 -0.00056
Na6 0.00009 0.00001 -0.00026
Na7 -0.00058 0.00010 0.00061
Na8 0.00075 0.00033 0.00006
Na9 -0.00742 -0.00243 0.00099
Ca1 -0.00076 -0.00066 0.00107
Cu1 -0.01025 -0.00797 0.01227
Cu2 0.00052 0.00022 -0.00096
Cu3 0.00034 0.00006 0.00012
Cu4 0.00090 0.00126 0.00079
Cu5 0.00122 0.00039 -0.00031
Cu6 0.00115 0.00169 0.00049
Cu7 0.00041 0.00009 -0.00062
Cu8 0.00098 0.00068 -0.00118
Cu9 -0.00004 0.00030 -0.00055
Br1 -0.00014 -0.00026 -0.00032
Br2 0.00089 0.00019 -0.00026
Br3 -0.00026 -0.00171 0.00001
Br4 0.00056 0.00010 0.00016
Br5 -0.00929 0.00400 0.00400
Br6 -0.00045 -0.00017 0.00056
Br7 0.00016 -0.00007 -0.00002
Br8 0.00047 0.00000 0.00045
Br9 -0.00378 -0.00461 0.00250
Br10 -0.00033 0.00013 0.00000
Br11 -0.00057 -0.00054 0.00086
Br12 0.00415 0.00116 -0.00275
Br13 0.00026 0.00078 -0.00005
Br14 0.00032 0.00131 0.00237
Br15 0.00820 0.00949 -0.11121
Br16 -0.00077 -0.00039 0.00025
Br17 -0.00025 -0.00068 -0.00019
Br18 -0.00170 -0.00123 0.00067
Br19 0.00178 -0.00111 -0.00051
Br20 -0.00030 -0.00143 -0.00001
Br21 0.00013 0.00026 0.00018
Br22 0.00202 -0.00147 0.00191
Br23 0.00038 -0.00043 -0.00033
Br24 0.00017 0.00006 -0.00001
Br25 -0.00133 -0.00174 0.00134
Br26 0.00035 0.00042 -0.00029
Br27 -0.00019 -0.00016 -0.00062
Br28 0.00384 -0.00067 0.01571
Br29 -0.00163 0.00157 0.00115
Br30 0.00034 -0.00001 0.00013
Br31 0.00050 -0.00072 -0.00021
Br32 0.00023 -0.00020 0.00056
Br33 0.00041 0.00013 -0.00012
Br34 -0.00014 0.00003 0.00001
Br35 -0.00064 0.00072 0.00153
Br36 0.00045 -0.00092 0.00036
Pd1 -0.00058 -0.00011 -0.00006
Pd2 -0.00016 -0.00044 0.00004
Hg1 0.00025 0.00146 0.00106
Hg2 0.00028 0.00117 -0.00134
Hg3 -0.00038 0.00040 0.00023
Hg4 -0.00051 -0.00025 -0.00013
Hg5 0.01100 0.00291 0.07072
Hg6 0.00037 -0.00075 0.00074

Br15 moved by 0.00391 0.00589 -0.01323; energy -272350.998835
Na1 -0.00010 0.00048 0.00066
Na2 0.00060 -0.00011 -0.00013
Na3 -0.00033 -0.00041 0.00045
Na4 -0.00047 0.00018 -0.00011
Na5 -0.00054 0.00000 0.00003
Na6 0.00033 -0.00030 0.00007
Na7 -0.00039 -0.00011 0.00008
Na8 0.00056 0.00060 0.00047
Na9 0.00829 0.00280 -0.00151
Ca1 -0.00031 -0.00014 -0.00022
Cu1 0.01102 0.00827 -0.01469
Cu2 -0.00132 -0.00032 -0.00050
Cu3 0.00035 0.00104 0.00030
Cu4 0.00003 0.00110 0.00031
Cu5 0.00077 0.00047 -0.00030
Cu6 0.00091 0.00113 0.00034
Cu7 0.00019 -0.00030 -0.00087
Cu8 0.00071 0.00063 -0.00134
Cu9 -0.00132 0.00026 0.00054
Br1 0.00032 -0.00032 -0.00023
Br2 0.00069 0.00010 -0.00037
Br3 -0.00010 -0.00150 -0.00009
Br4 0.00055 0.00001 0.00000
Br5 0.01102 -0.00295 -0.00402
Br6 0.00054 0.00060 -0.00009
Br7 0.00026 -0.00036 -0.00061
Br8 0.00046 -0.00002 0.00035
Br9 0.00418 0.00516 -0.00384
Br10 -0.00072 -0.00004 -0.00016
Br11 -0.00100 -0.00006 0.00020
Br12 -0.00327 -0.00117 0.00299
Br13 0.00040 0.00056 -0.00017
Br14 -0.00077 -0.00153 -0.00095
Br15 -0.01051 -0.01000 0.11111
Br16 -0.00061 -0.00054 0.00069
Br17 -0.00029 -0.00047 -0.00030
Br18 -0.00141 -0.00100 0.00075
Br19 0.00015 0.00161 0.00036
Br20 -0.00006 -0.00129 0.00036
Br21 -0.00181 0.00023 -0.00058
Br22 -0.00483 0.00109 -0.00082
Br23 0.00009 0.00035 0.00047
Br24 0.00016 0.00016 0.00050
Br25 0.00147 0.00256 -0.00114
Br26 -0.00098 0.00021 -0.00042
Br27 0.00063 -0.00092 -0.00125
Br28 -0.00431 0.00161 -0.01889
Br29 0.00258 -0.00095 -0.00080
Br30 0.00025 0.00004 -0.00001
Br31 0.00027 -0.00037 -0.00067
Br32 0.00000 0.00042 0.00027
Br33 0.00022 0.00008 0.00010
Br34 -0.00097 -0.00056 -0.00005
Br35 0.00035 0.00086 -0.00106
Br36 0.00036 -0.00089 0.00007
Pd1 -0.00026 0.00005 0.00008
Pd2 0.00010 -0.00036 0.00036
Hg1 -0.00101 -0.00008 0.00066
Hg2 0.00112 -0.00176 0.00241
Hg3 -0.00063 0.00014 -0.00102
Hg4 -0.00073 -0.00072 -0.00037
Hg5 -0.01128 -0.00335 -0.06793
Hg6 0.00041 0.00010 0.00050

Br16 moved by 0.01500 0.00000 0.00001; energy -272350.999004
Na1 -0.00002 -0.00014 -0.00001
Na2 0.00041 0.00032 -0.00106
Na3 -0.00030 -0.00023 0.00103
Na4 -0.00055 -0.00023 -0.00118
Na5 -0.00056 -0.00012 -0.00068
Na6 0.00000 0.00034 -0.00058
Na7 -0.00041 -0.00050 0.00037
Na8 0.00068 0.00087 0.00055
Na9 0.00002 0.00076 -0.00006
Ca1 0.02865 0.01007 -0.00474
Cu1 -0.00104 -0.00052 -0.00019
Cu2 -0.00037 -0.00008 -0.00069
Cu3 0.00021 0.00048 0.00032
Cu4 0.00059 0.00150 0.00050
Cu5 0.01844 -0.01458 0.00056
Cu6 0.00157 0.00153 0.00073
Cu7 0.00132 0.00803 0.00134
Cu8 0.00090 0.00113 -0.00121
Cu9 0.00033 0.00066 0.00020
Br1 0.00009 -0.00044 -0.00041
Br2 0.00080 0.00016 -0.00012
Br3 -0.00023 -0.00175 0.00079
Br4 0.00162 0.00002 -0.00060
Br5 0.00345 0.00350 0.00405
Br6 0.00011 0.00026 0.00044
Br7 0.00012 -0.00021 -0.00028
Br8 0.00076 0.00034 0.00023
Br9 0.00732 -0.00237 0.00829
Br10 -0.00066 0.00001 0.00010
Br11 -0.00093 -0.00033 0.00062
Br12 0.00078 0.00007 -0.00014
Br13 0.00046 0.00071 -0.00017
Br14 0.00991 -0.00266 -0.00460
Br15 0.00060 0.00051 0.00039
Br16 -0.08146 -0.00582 0.00225
Br17 -0.00035 -0.00059 -0.00030
Br18 -0.00157 -0.00104 0.00086
Br19 0.00373 0.00087 0.00006
Br20 0.00079 -0.00255 0.00015
Br21 -0.00073 0.00021 -0.00030
Br22 0.00133 0.00508 -0.00293
Br23 0.00043 0.00018 0.00016
Br24 0.00199 -0.00287 0.00030
Br25 0.00018 0.00040 0.00017
Br26 0.00017 -0.00139 -0.00305
Br27 0.00004 -0.00071 -0.00098
Br28 0.00013 0.00057 -0.00131
Br29 0.00406 -0.00087 0.00237
Br30 0.00006 0.00204 -0.00233
Br31 0.00000 -0.00075 -0.00028
Br32 0.00020 0.00024 0.00023
Br33 0.00107 0.00234 0.00143
Br34 -0.00059 -0.00032 -0.00015
Br35 -0.00043 0.00078 0.00014
Br36 0.00055 -0.00083 0.00036
Pd1 -0.00039 -0.00001 -0.00005
Pd2 -0.00019 -0.00048 0.00022
Hg1 0.00213 0.00096 -0.00021
Hg2 0.00048 -0.00030 0.00042
Hg3 -0.00296 0.00042 -0.00149
Hg4 -0.00137 -0.00161 -0.00040
Hg5 -0.00202 -0.00102 0.00005
Hg6 0.00061 -0.00006 0.00079

Br16 moved by -0.01500 0.00000 -0.00001; energy -272350.999025
Na1 -0.00037 0.00045 0.00064
Na2 0.00061 -0.00051 0.00006
Na3 -0.00038 -0.00018 -0.00021
Na4 -0.00042 0.00014 0.00057
Na5 -0.00070 0.00035 0.00015
Na6 0.00041 -0.00064 0.00039
Na7 -0.00055 0.00048 0.00031
Na8 0.00063 0.00007 -0.00001
Na9 0.00101 -0.00034 -0.00042
Ca1 -0.02799 -0.01011 0.00523
Cu1 0.00025 0.00005 -0.00016
Cu2 -0.00040 0.00000 -0.00073
Cu3 0.00049 0.00063 0.00011
Cu4 0.00032 0.00087 0.00061
Cu5 -0.01809 0.01699 -0.00137
Cu6 0.00049 0.00130 0.00010
Cu7 -0.00063 -0.00826 -0.00283
Cu8 0.00078 0.00018 -0.00131
Cu9 -0.00167 -0.00012 -0.00020
Br1 0.00010 -0.00014 -0.00014
Br2 0.00078 0.00012 -0.00052
Br3 -0.00014 -0.00145 -0.00090
Br4 -0.00051 0.00009 0.00076
Br5 -0.00188 -0.00234 -0.00405
Br6 -0.00001 0.00017 0.00003
Br7 0.00030 -0.00022 -0.00035
Br8 0.00017 -0.00036 0.00057
Br9 -0.00712 0.00285 -0.00974
Br10 -0.00039 0.00008 -0.00026
Br11 -0.00065 -0.00027 0.00043
Br12 0.00011 -0.00012 0.00004
Br13 0.00019 0.00062 -0.00005
Br14 -0.01056 0.00243 0.00619
Br15 -0.00009 0.00032 0.00029
Br16 0.08000 0.00246 -0.00075
Br17 -0.00021 -0.00057 -0.00020
Br18 -0.00153 -0.00119 0.00057
Br19 -0.00174 -0.00036 -0.00020
Br20 -0.00114 -0.00018 0.00021
Br21 -0.00094 0.00028 -0.00011
Br22 -0.00425 -0.00547 0.00405
Br23 0.00004 -0.00026 -0.00001
Br24 -0.00169 0.00313 0.00020
Br25 0.00002 0.00048 0.00001
Br26 -0.00077 0.00199 0.00228
Br27 0.00039 -0.00038 -0.00089
Br28 -0.00048 0.00036 -0.00141
Br29 -0.00296 0.00144 -0.00196
Br30 0.00050 -0.00200 0.00244
Br31 0.00076 -0.00033 -0.00062
Br32 0.00003 -0.00003 0.00060
Br33 -0.00042 -0.00209 -0.00142
Br34 -0.00055 -0.00023 0.00010
Br35 0.00014 0.00080 0.00028
Br36 0.00025 -0.00098 0.00007
Pd1 -0.00045 -0.00006 0.00008
Pd2 0.00014 -0.00032 0.00018
Hg1 -0.00288 0.00046 0.00196
Hg2 0.00091 -0.00029 0.00066
Hg3 0.00191 0.00011 0.00067
Hg4 0.00012 0.00062 -0.00012
Hg5 0.00053 0.00006 -0.00033
Hg6 0.00018 -0.00057 0.00044

Br16 moved by -0.00517 0.01408 0.00000; energy -272350.998966
Na1 -0.00003 -0.00011 -0.00005
Na2 0.00057 -0.00017 -0.00032
Na3 -0.00050 0.00021 0.00049
Na4 -0.00056 0.00025 -0.00047
Na5 -0.00059 -0.00009 -0.00042
Na6 0.00034 -0.00055 0.00026
Na7 -0.00052 -0.00057 0.00033
Na8 0.00058 0.00011 0.00006
Na9 0.00093 0.00010 -0.00021
Ca1 -0.00215 0.00117 0.00089
Cu1 -0.00029 0.00025 -0.00015
Cu2 -0.00046 0.00000 -0.00056
Cu3 0.00032 0.00057 0.00015
Cu4 0.00054 0.00011 0.00036
Cu5 -0.01746 0.01760 -0.00035
Cu6 0.00142 0.00173 0.00058
Cu7 0.00702 0.03375 0.01220
Cu8 0.00111 -0.00113 -0.00110
Cu9 -0.00065 0.00031 -0.00026
Br1 0.00010 0.00014 -0.00005
Br2 0.00075 0.00012 -0.00018
Br3 -0.00020 -0.00180 -0.00101
Br4 -0.00003 0.00015 0.00083
Br5 0.00231 0.00513 0.00304
Br6 -0.00009 0.00012 0.00009
Br7 0.00022 -0.00032 -0.00020
Br8 0.00072 0.00038 0.00018
Br9 -0.00612 0.00178 -0.00756
Br10 -0.00048 0.00008 -0.00011
Br11 -0.00077 -0.00028 0.00014
Br12 0.00047 -0.00014 -0.00022
Br13 0.00029 0.00060 -0.00022
Br14 -0.00803 0.00107 0.00391
Br15 0.00025 0.00021 0.00036
Br16 0.02490 -0.08349 -0.00763
Br17 -0.00019 -0.00059 -0.00020
Br18 -0.00154 -0.00070 0.00061
Br19 0.00103 0.00038 -0.00028
Br20 -0.00297 0.00543 0.00050
Br21 -0.00078 0.00031 -0.00016
Br22 0.00370 0.00567 -0.00377
Br23 0.00034 0.00017 0.00004
Br24 -0.00313 0.00948 0.00106
Br25 0.00014 0.00071 0.00010
Br26 -0.00099 0.00031 0.00072
Br27 0.00011 -0.00033 -0.00085
Br28 -0.00047 0.00031 -0.00133
Br29 -0.00128 -0.00001 -0.00066
Br30 0.00179 0.00171 -0.00222
Br31 0.00037 -0.00057 -0.00088
Br32 0.00018 0.00003 0.00043
Br33 0.00179 0.00169 0.00069
Br34 -0.00071 -0.00013 0.00007
Br35 -0.00011 0.00092 0.00012
Br36 0.00050 -0.00077 0.00033
Pd1 -0.00041 0.00007 -0.00004
Pd2 -0.00004 -0.00038 0.00007
Hg1 -0.00075 0.00138 0.00263
Hg2 0.00083 -0.00027 0.00063
Hg3 0.00043 -0.00024 -0.00021
Hg4 -0.00116 -0.00165 -0.00027
Hg5 -0.00124 0.00084 0.00003
Hg6 0.00066 -0.00104 0.00006

Br16 moved by 0.00517 -0.01408 0.00000; energy -272350.998970
Na1 -0.00037 0.00042 0.00068
Na2 0.00045 -0.00004 -0.00067
Na3 -0.00018 -0.00062 0.00032
Na4 -0.00041 -0.00034 -0.00013
Na5 -0.00068 0.00033 -0.00011
Na6 0.00007 0.00025 -0.00046
Na7 -0.00045 0.00056 0.00035
Na8 0.00074 0.00083 0.00048
Na9 0.00009 0.00030 -0.00027
Ca1 0.00086 -0.00205 -0.00003
Cu1 -0.00049 -0.00071 -0.00019
Cu2 -0.00030 -0.00008 -0.00086
Cu3 0.00038 0.00054 0.00028
Cu4 0.00036 0.00225 0.00071
Cu5 0.01738 -0.01538 -0.00042
Cu6 0.00065 0.00108 0.00027
Cu7 -0.00733 -0.03674 -0.01471
Cu8 0.00060 0.00246 -0.00143
Cu9 -0.00069 0.00022 0.00026
Br1 0.00008 -0.00072 -0.00050
Br2 0.00083 0.00017 -0.00046
Br3 -0.00017 -0.00138 0.00090
Br4 0.00113 -0.00004 -0.00066
Br5 -0.00080 -0.00404 -0.00308
Br6 0.00018 0.00031 0.00038
Br7 0.00020 -0.00011 -0.00044
Br8 0.00022 -0.00040 0.00062
Br9 0.00633 -0.00137 0.00621
Br10 -0.00056 0.00002 -0.00005
Br11 -0.00080 -0.00031 0.00092
Br12 0.00041 0.00010 0.00012
Br13 0.00036 0.00073 0.00000
Br14 0.00746 -0.00137 -0.00243
Br15 0.00025 0.00062 0.00032
Br16 -0.02294 0.08416 0.00976
Br17 -0.00036 -0.00056 -0.00029
Br18 -0.00158 -0.00153 0.00082
Br19 0.00090 0.00012 0.00014
Br20 0.00257 -0.00797 -0.00012
Br21 -0.00089 0.00019 -0.00024
Br22 -0.00674 -0.00609 0.00495
Br23 0.00013 -0.00025 0.00011
Br24 0.00358 -0.00949 -0.00057
Br25 0.00008 0.00018 0.00008
Br26 0.00038 0.00033 -0.00145
Br27 0.00032 -0.00073 -0.00102
Br28 0.00011 0.00062 -0.00139
Br29 0.00230 0.00061 0.00102
Br30 -0.00117 -0.00166 0.00231
Br31 0.00040 -0.00051 0.00000
Br32 0.00006 0.00018 0.00041
Br33 -0.00112 -0.00147 -0.00070
Br34 -0.00042 -0.00043 -0.00012
Br35 -0.00018 0.00065 0.00031
Br36 0.00031 -0.00104 0.00010
Pd1 -0.00042 -0.00014 0.00007
Pd2 -0.00001 -0.00042 0.00033
Hg1 0.00000 0.00003 -0.00094
Hg2 0.00056 -0.00032 0.00044
Hg3 -0.00146 0.00078 -0.00059
Hg4 -0.00008 0.00067 -0.00025
Hg5 -0.00025 -0.00181 -0.00031
Hg6 0.00013 0.00041 0.00120

Br16 moved by -0.00391 -0.00589 0.01323; energy -272350.999386
Na1 -0.00023 0.00004 0.00020
Na2 0.00050 -0.00008 -0.00041
Na3 -0.00010 -0.00021 -0.00024
Na4 -0.00052 -0.00018 -0.00015
Na5 -0.00061 0.00022 -0.00017
Na6 0.00004 0.00003 -0.00034
Na7 -0.00054 0.00042 0.00067
Na8 0.00063 0.00025 0.00009
Na9 0.00061 -0.00001 -0.00002
Ca1 -0.01751 -0.00702 0.00380
Cu1 -0.00054 -0.00051 0.00007
Cu2 -0.00036 0.00004 -0.00094
Cu3 0.00038 0.00048 0.00012
Cu4 0.00036 0.00141 0.00065
Cu5 0.00488 -0.00260 -0.00265
Cu6 0.00055 0.00095 0.00017
Cu7 -0.00205 -0.00471 -0.00541
Cu8 0.00085 0.00096 -0.00126
Cu9 -0.00092 -0.00032 0.00083
Br1 0.00001 -0.00042 -0.00036
Br2 0.00084 0.00020 -0.00032
Br3 0.00073 -0.00340 0.00446
Br4 0.00013 0.00014 0.00033
Br5 0.00145 0.00027 0.00051
Br6 0.00012 0.00022 0.00032
Br7 0.00026 -0.00020 -0.00030
Br8 0.00020 -0.00031 0.00071
Br9 0.00358 -0.00043 0.00239
Br10 -0.00040 0.00021 -0.00017
Br11 -0.00072 -0.00033 0.00057
Br12 0.00024 -0.00010 0.00004
Br13 0.00005 0.00066 -0.00004
Br14 -0.00509 0.00064 0.00326
Br15 0.00003 0.00037 0.00003
Br16 0.02294 0.02853 -0.01682
Br17 -0.00024 -0.00062 -0.00019
Br18 -0.00155 -0.00119 0.00061
Br19 -0.00034 -0.00004 -0.00023
Br20 0.00023 -0.00291 -0.00020
Br21 -0.00091 0.00023 -0.00010
Br22 -0.00642 -0.00738 0.00469
Br23 0.00007 -0.00020 -0.00028
Br24 0.00096 -0.00187 -0.00028
Br25 0.00009 0.00039 0.00003
Br26 -0.00143 0.00140 0.00078
Br27 0.00019 -0.00020 -0.00079
Br28 -0.00024 0.00052 -0.00127
Br29 0.00085 0.00063 -0.00026
Br30 -0.00153 -0.00382 0.00315
Br31 0.00043 -0.00035 -0.00050
Br32 0.00028 -0.00049 0.00090
Br33 0.00018 -0.00049 -0.00074
Br34 -0.00047 -0.00028 -0.00007
Br35 -0.00013 0.00068 0.00034
Br36 0.00041 -0.00082 0.00034
Pd1 -0.00048 -0.00016 -0.00004
Pd2 -0.00026 0.00092 -0.00024
Hg1 -0.00143 0.00083 0.00310
Hg2 0.00064 -0.00013 0.00036
Hg3 0.00063 0.00003 0.00031
Hg4 0.00004 0.00050 0.00003
Hg5 0.00042 -0.00016 0.00000
Hg6 0.00025 -0.00022 0.00096

Br16 moved by 0.00391 0.00589 -0.01323; energy -272350.999363
Na1 -0.00017 0.00027 0.00043
Na2 0.00052 -0.00012 -0.00059
Na3 -0.00057 -0.00019 0.00105
Na4 -0.00045 0.00009 -0.00044
Na5 -0.00067 0.00002 -0.00036
Na6 0.00037 -0.00033 0.00015
Na7 -0.00043 -0.00043 0.00001
Na8 0.00069 0.00068 0.00046
Na9 0.00042 0.00041 -0.00046
Ca1 0.01693 0.00634 -0.00286
Cu1 -0.00024 0.00005 -0.00041
Cu2 -0.00040 -0.00012 -0.00048
Cu3 0.00032 0.00064 0.00031
Cu4 0.00055 0.00096 0.00045
Cu5 -0.00277 0.00331 0.00209
Cu6 0.00152 0.00184 0.00068
Cu7 0.00264 0.00462 0.00385
Cu8 0.00084 0.00035 -0.00126
Cu9 -0.00043 0.00087 -0.00086
Br1 0.00018 -0.00016 -0.00019
Br2 0.00075 0.00009 -0.00031
Br3 -0.00106 0.00016 -0.00436
Br4 0.00098 -0.00003 -0.00018
Br5 0.00016 0.00091 -0.00045
Br6 -0.00002 0.00021 0.00015
Br7 0.00016 -0.00022 -0.00034
Br8 0.00073 0.00029 0.00010
Br9 -0.00330 0.00084 -0.00363
Br10 -0.00065 -0.00012 0.00000
Br11 -0.00085 -0.00026 0.00049
Br12 0.00064 0.00005 -0.00014
Br13 0.00060 0.00068 -0.00017
Br14 0.00461 -0.00091 -0.00184
Br15 0.00046 0.00046 0.00065
Br16 -0.02501 -0.02954 0.01750
Br17 -0.00032 -0.00054 -0.00030
Br18 -0.00156 -0.00104 0.00082
Br19 0.00228 0.00054 0.00009
Br20 -0.00059 0.00019 0.00056
Br21 -0.00076 0.00026 -0.00031
Br22 0.00339 0.00687 -0.00354
Br23 0.00040 0.00012 0.00043
Br24 -0.00062 0.00210 0.00077
Br25 0.00012 0.00050 0.00015
Br26 0.00083 -0.00079 -0.00150
Br27 0.00024 -0.00087 -0.00109
Br28 -0.00011 0.00041 -0.00145
Br29 0.00014 -0.00004 0.00062
Br30 0.00220 0.00398 -0.00311
Br31 0.00034 -0.00073 -0.00040
Br32 -0.00004 0.00069 -0.00006
Br33 0.00045 0.00070 0.00073
Br34 -0.00066 -0.00028 0.00001
Br35 -0.00016 0.00089 0.00009
Br36 0.00040 -0.00099 0.00010
Pd1 -0.00035 0.00009 0.00007
Pd2 0.00021 -0.00169 0.00064
Hg1 0.00068 0.00055 -0.00142
Hg2 0.00075 -0.00045 0.00072
Hg3 -0.00166 0.00051 -0.00112
Hg4 -0.00127 -0.00147 -0.00054
Hg5 -0.00191 -0.00080 -0.00028
Hg6 0.00054 -0.00041 0.00028

Br17 moved by 0.01500 0.00000 0.00001; energy -272350.998871
Na1 -0.00078 0.00054 -0.00019
Na2 0.00009 -0.00027 -0.00054
Na3 -0.00044 -0.00012 0.00038
Na4 -0.00088 0.00037 0.00017
Na5 -0.00049 -0.00042 0.00026
Na6 -0.00013 -0.00031 -0.00013
Na7 -0.00045 -0.00008 0.00041
Na8 0.00088 0.00041 0.00096
Na9 0.00045 0.00019 -0.00020
Ca1 -0.00068 -0.00031 0.00042
Cu1 -0.00047 -0.00033 -0.00036
Cu2 -0.00094 0.00101 0.00143
Cu3 0.00323 0.00423 0.00708
Cu4 0.00057 0.00154 0.00018
Cu5 0.00129 0.00058 -0.00041
Cu6 0.00109 0.00155 0.00051
Cu7 0.00032 -0.00013 -0.00083
Cu8 0.00104 0.00067 -0.00130
Cu9 -0.00033 -0.00039 0.00029
Br1 0.00026 -0.00031 -0.00037
Br2 0.00703 0.00351 -0.00124
Br3 0.00119 -0.00342 -0.00108
Br4 0.00213 -0.00007 0.00109
Br5 0.00087 0.00058 0.00004
Br6 0.00024 0.00047 0.00027
Br7 -0.00081 0.00284 -0.00445
Br8 0.00056 0.00011 0.00028
Br9 0.00034 0.00055 -0.00079
Br10 -0.00079 -0.00024 -0.00015
Br11 -0.00078 -0.00040 0.00059
Br12 0.00278 0.00283 0.00311
Br13 0.00370 -0.00199 -0.00121
Br14 -0.00030 -0.00026 0.00127
Br15 0.00029 0.00047 0.00040
Br16 -0.00076 -0.00040 0.00053
Br17 -0.10058 -0.02208 -0.01106
Br18 -0.00158 -0.00130 0.00077
Br19 0.00104 0.00025 0.00003
Br20 -0.00019 -0.00139 0.00002
Br21 -0.00089 -0.00127 -0.00034
Br22 -0.00161 -0.00005 0.00063
Br23 0.00026 -0.00004 0.00004
Br24 0.00006 0.00024 0.00007
Br25 0.00018 0.00055 0.00014
Br26 -0.00023 0.00031 -0.00037
Br27 0.00188 -0.00135 -0.00164
Br28 -0.00013 0.00219 -0.00024
Br29 0.00063 0.00033 0.00024
Br30 0.00022 0.00008 0.00012
Br31 0.00052 -0.00044 -0.00030
Br32 0.00011 0.00019 0.00016
Br33 0.00047 0.00000 -0.00015
Br34 -0.00057 -0.00041 -0.00003
Br35 0.00246 0.00454 -0.00333
Br36 0.01120 -0.00728 0.00815
Pd1 0.06896 0.01394 -0.00067
Pd2 -0.00010 -0.00029 0.00051
Hg1 -0.00064 0.00110 0.00109
Hg2 0.00107 -0.00026 0.00046
Hg3 -0.00053 0.00045 -0.00088
Hg4 -0.00076 -0.00047 -0.00023
Hg5 -0.00029 -0.00061 -0.00121
Hg6 -0.00027 0.00010 0.00158

Br17 moved by -0.01500 0.00000 -0.00001; energy -272350.998908
Na1 0.00040 -0.00021 0.00080
Na2 0.00093 0.00007 -0.00045
Na3 -0.00024 -0.00029 0.00043
Na4 -0.00010 -0.00044 -0.00075
Na5 -0.00077 0.00064 -0.00077
Na6 0.00054 0.00001 -0.00006
Na7 -0.00051 0.00006 0.00028
Na8 0.00046 0.00050 -0.00040
Na9 0.00058 0.00022 -0.00028
Ca1 -0.00038 -0.00049 0.00042
Cu1 -0.00031 -0.00013 0.00002
Cu2 0.00021 -0.00101 -0.00287
Cu3 -0.00264 -0.00302 -0.00653
Cu4 0.00033 0.00082 0.00092
Cu5 0.00070 0.00026 -0.00022
Cu6 0.00097 0.00126 0.00033
Cu7 0.00026 -0.00007 -0.00068
Cu8 0.00065 0.00064 -0.00123
Cu9 -0.00102 0.00092 -0.00029
Br1 -0.00007 -0.00026 -0.00017
Br2 -0.00504 -0.00303 0.00056
Br3 -0.00154 0.00020 0.00098
Br4 -0.00108 0.00019 -0.00099
Br5 0.00070 0.00057 -0.00002
Br6 -0.00015 -0.00005 0.00019
Br7 0.00115 -0.00320 0.00375
Br8 0.00038 -0.00012 0.00051
Br9 -0.00004 -0.00014 -0.00048
Br10 -0.00025 0.00033 -0.00001
Br11 -0.00079 -0.00019 0.00046
Br12 -0.00190 -0.00290 -0.00325
Br13 -0.00304 0.00341 0.00101
Br14 -0.00016 -0.00003 0.00015
Br15 0.00021 0.00035 0.00027
Br16 -0.00062 -0.00053 0.00042
Br17 0.09426 0.01904 0.01057
Br18 -0.00153 -0.00092 0.00065
Br19 0.00091 0.00025 -0.00018
Br20 -0.00017 -0.00132 0.00034
Br21 -0.00077 0.00179 -0.00006
Br22 -0.00133 -0.00029 0.00048
Br23 0.00021 -0.00004 0.00010
Br24 0.00027 -0.00002 0.00042
Br25 0.00002 0.00034 0.00003
Br26 -0.00041 0.00032 -0.00034
Br27 -0.00151 0.00029 -0.00016
Br28 -0.00022 -0.00129 -0.00248
Br29 0.00036 0.00026 0.00011
Br30 0.00036 -0.00005 0.00001
Br31 0.00026 -0.00064 -0.00058
Br32 0.00012 0.00002 0.00067
Br33 0.00016 0.00021 0.00012
Br34 -0.00054 -0.00013 -0.00002
Br35 -0.00274 -0.00298 0.00380
Br36 -0.01017 0.00538 -0.00758
Pd1 -0.06444 -0.01249 0.00058
Pd2 0.00006 -0.00055 -0.00012
Hg1 -0.00012 0.00028 0.00061
Hg2 0.00031 -0.00032 0.00060
Hg3 -0.00050 0.00009 0.00010
Hg4 -0.00048 -0.00051 -0.00028
Hg5 -0.00120 -0.00035 0.00095
Hg6 0.00103 -0.00073 -0.00038

Br17 moved by -0.00517 0.01408 0.00000; energy -272350.999039
Na1 0.00012 0.00004 0.00037
Na2 0.00045 -0.00002 -0.00048
Na3 -0.00018 -0.00046 0.00058
Na4 -0.00032 -0.00019 -0.00038
Na5 -0.00074 0.00028 -0.00048
Na6 0.00005 -0.00017 -0.00010
Na7 -0.00050 0.00006 0.00027
Na8 -0.00067 0.00361 -0.00319
Na9 0.00057 0.00021 -0.00031
Ca1 -0.00051 -0.00046 0.00036
Cu1 -0.00069 -0.00022 -0.00034
Cu2 0.00107 0.03881 -0.00147
Cu3 -0.00159 0.00026 -0.00066
Cu4 0.00041 0.00104 0.00072
Cu5 0.00095 0.00036 -0.00037
Cu6 0.00116 0.00136 0.00044
Cu7 0.00028 -0.00006 -0.00075
Cu8 0.00076 0.00065 -0.00125
Cu9 -0.00043 0.00011 0.00019
Br1 -0.00005 -0.00027 -0.00024
Br2 -0.00018 -0.00463 0.00006
Br3 -0.00118 -0.00023 -0.00002
Br4 0.00000 0.00005 -0.00012
Br5 0.00079 0.00059 -0.00003
Br6 0.00013 0.00019 0.00013
Br7 0.00590 0.00113 -0.00128
Br8 0.00042 -0.00007 0.00050
Br9 0.00035 0.00040 -0.00063
Br10 0.00009 0.00051 0.00003
Br11 -0.00073 -0.00037 0.00040
Br12 0.00254 0.00233 0.00094
Br13 -0.00390 0.01168 0.00095
Br14 -0.00019 -0.00012 0.00077
Br15 0.00031 0.00043 0.00025
Br16 -0.00068 -0.00050 0.00040
Br17 0.01440 -0.07621 0.01243
Br18 -0.00155 -0.00107 0.00068
Br19 0.00097 0.00025 -0.00003
Br20 -0.00019 -0.00132 0.00034
Br21 -0.00215 0.00486 -0.00001
Br22 -0.00140 -0.00020 0.00061
Br23 0.00023 -0.00004 0.00016
Br24 0.00025 0.00000 0.00029
Br25 0.00013 0.00045 0.00013
Br26 -0.00041 0.00026 -0.00038
Br27 -0.00024 -0.00036 -0.00097
Br28 0.00109 0.00272 0.00000
Br29 0.00044 0.00030 0.00017
Br30 0.00028 -0.00003 0.00006
Br31 0.00029 -0.00057 -0.00054
Br32 0.00007 -0.00005 0.00060
Br33 0.00030 0.00014 0.00006
Br34 -0.00029 -0.00062 0.00100
Br35 0.00231 0.00456 -0.00147
Br36 -0.00758 -0.00090 -0.00228
Pd1 -0.00964 0.01479 -0.00783
Pd2 0.00069 -0.00223 0.00021
Hg1 -0.00028 0.00080 0.00096
Hg2 0.00006 -0.00052 0.00111
Hg3 -0.00048 0.00023 -0.00041
Hg4 -0.00058 -0.00051 -0.00037
Hg5 -0.00109 -0.00055 -0.00034
Hg6 0.00058 -0.00050 0.00055

Br17 moved by 0.00517 -0.01408 0.00000; energy -272350.999037
Na1 -0.00053 0.00028 0.00026
Na2 0.00057 -0.00019 -0.00051
Na3 -0.00050 0.00005 0.00022
Na4 -0.00066 0.00011 -0.00022
Na5 -0.00054 -0.00005 -0.00004
Na6 0.00036 -0.00014 -0.00009
Na7 -0.00047 -0.00007 0.00041
Na8 0.00195 -0.00256 0.00356
Na9 0.00046 0.00019 -0.00017
Ca1 -0.00056 -0.00035 0.00048
Cu1 -0.00009 -0.00025 0.00000
Cu2 -0.00259 -0.04260 0.00012
Cu3 0.00228 0.00083 0.00106
Cu4 0.00050 0.00132 0.00038
Cu5 0.00103 0.00049 -0.00025
Cu6 0.00091 0.00146 0.00039
Cu7 0.00031 -0.00014 -0.00077
Cu8 0.00093 0.00065 -0.00127
Cu9 -0.00092 0.00042 -0.00019
Br1 0.00024 -0.00030 -0.00032
Br2 0.00183 0.00496 -0.00069
Br3 0.00084 -0.00300 -0.00006
Br4 0.00110 0.00006 0.00027
Br5 0.00079 0.00056 0.00005
Br6 -0.00004 0.00025 0.00034
Br7 -0.00542 -0.00154 0.00058
Br8 0.00051 0.00005 0.00030
Br9 -0.00004 0.00002 -0.00064
Br10 -0.00117 -0.00043 -0.00019
Br11 -0.00084 -0.00021 0.00065
Br12 -0.00170 -0.00239 -0.00103
Br13 0.00476 -0.01062 -0.00122
Br14 -0.00028 -0.00018 0.00066
Br15 0.00019 0.00040 0.00044
Br16 -0.00071 -0.00042 0.00055
Br17 -0.01408 0.07878 -0.01275
Br18 -0.00156 -0.00116 0.00074
Br19 0.00098 0.00024 -0.00011
Br20 -0.00017 -0.00139 0.00001
Br21 0.00041 -0.00415 -0.00039
Br22 -0.00155 -0.00014 0.00049
Br23 0.00025 -0.00004 -0.00001
Br24 0.00008 0.00022 0.00021
Br25 0.00008 0.00044 0.00005
Br26 -0.00023 0.00036 -0.00034
Br27 0.00066 -0.00072 -0.00089
Br28 -0.00143 -0.00176 -0.00271
Br29 0.00056 0.00029 0.00018
Br30 0.00031 0.00006 0.00006
Br31 0.00048 -0.00051 -0.00035
Br32 0.00016 0.00028 0.00022
Br33 0.00034 0.00007 -0.00009
Br34 -0.00084 0.00006 -0.00110
Br35 -0.00262 -0.00301 0.00190
Br36 0.00846 -0.00085 0.00277
Pd1 0.00851 -0.01500 0.00790
Pd2 -0.00073 0.00145 0.00020
Hg1 -0.00048 0.00060 0.00077
Hg2 0.00132 -0.00010 -0.00004
Hg3 -0.00054 0.00031 -0.00040
Hg4 -0.00066 -0.00047 -0.00014
Hg5 -0.00038 -0.00040 0.00004
Hg6 0.00020 -0.00010 0.00071

Br17 moved by -0.00391 -0.00589 0.01323; energy -272350.999201
Na1 -0.00046 -0.00004 0.00047
Na2 0.00053 -0.00019 -0.00052
Na3 -0.00040 -0.00015 0.00047
Na4 -0.00047 0.00003 -0.00033
Na5 -0.00064 0.00017 -0.00031
Na6 0.00052 -0.00006 -0.00006
Na7 -0.00067 0.00031 0.00017
Na8 0.00249 -0.00312 0.00446
Na9 0.00054 -0.00017 -0.00042
Ca1 -0.00055 -0.00036 0.00037
Cu1 -0.00038 -0.00017 -0.00017
Cu2 -0.00006 -0.01931 0.00026
Cu3 -0.00029 0.00311 0.00178
Cu4 0.00050 0.00116 0.00049
Cu5 0.00119 0.00062 -0.00050
Cu6 0.00100 0.00122 0.00036
Cu7 0.00034 -0.00018 -0.00080
Cu8 0.00087 0.00066 -0.00128
Cu9 -0.00100 0.00075 -0.00026
Br1 0.00027 -0.00017 -0.00022
Br2 -0.00071 0.00103 -0.00357
Br3 -0.00099 -0.00084 0.00083
Br4 0.00094 0.00007 -0.00002
Br5 0.00076 0.00064 0.00002
Br6 0.00000 0.00021 0.00028
Br7 -0.00629 -0.00411 0.00243
Br8 0.00049 0.00001 0.00041
Br9 0.00004 0.00001 -0.00032
Br10 -0.00068 -0.00013 -0.00019
Br11 -0.00091 -0.00009 0.00060
Br12 0.00038 -0.00054 -0.00027
Br13 0.00039 -0.00262 -0.00095
Br14 -0.00022 -0.00007 0.00220
Br15 0.00033 0.00049 0.00049
Br16 -0.00071 -0.00045 0.00053
Br17 0.02313 0.04837 -0.03512
Br18 -0.00157 -0.00118 0.00079
Br19 0.00102 0.00024 -0.00004
Br20 -0.00025 -0.00145 0.00013
Br21 -0.00047 -0.00129 -0.00039
Br22 -0.00151 -0.00013 0.00055
Br23 0.00030 -0.00002 0.00009
Br24 0.00005 0.00012 0.00027
Br25 0.00008 0.00044 0.00038
Br26 -0.00036 0.00036 -0.00037
Br27 -0.00070 -0.00020 -0.00065
Br28 0.00057 -0.00041 -0.00055
Br29 0.00049 0.00030 0.00023
Br30 0.00036 -0.00005 0.00002
Br31 0.00038 -0.00062 -0.00048
Br32 0.00006 0.00020 0.00041
Br33 0.00033 0.00007 -0.00001
Br34 -0.00248 -0.00162 0.00757
Br35 -0.00429 -0.00409 0.00402
Br36 0.01013 0.00070 0.00039
Pd1 -0.02101 -0.01670 0.01565
Pd2 -0.00020 0.00031 0.00019
Hg1 -0.00034 0.00055 0.00086
Hg2 0.00110 -0.00038 0.00023
Hg3 -0.00082 0.00038 -0.00040
Hg4 -0.00069 -0.00051 -0.00032
Hg5 -0.00079 -0.00080 -0.00026
Hg6 0.00134 -0.00030 0.00042

Br17 moved by 0.00391 0.00589 -0.01323; energy -272350.999197
Na1 0.00007 0.00036 0.00016
Na2 0.00049 -0.00002 -0.00047
Na3 -0.00028 -0.00026 0.00034
Na4 -0.00051 -0.00012 -0.00027
Na5 -0.00063 0.00007 -0.00021
Na6 -0.00011 -0.00023 -0.00013
Na7 -0.00029 -0.00032 0.00051
Na8 -0.00129 0.00428 -0.00413
Na9 0.00049 0.00057 -0.00006
Ca1 -0.00052 -0.00044 0.00046
Cu1 -0.00039 -0.00030 -0.00016
Cu2 -0.00074 0.01854 -0.00189
Cu3 0.00123 -0.00183 -0.00113
Cu4 0.00041 0.00120 0.00061
Cu5 0.00079 0.00022 -0.00012
Cu6 0.00106 0.00160 0.00048
Cu7 0.00025 -0.00003 -0.00072
Cu8 0.00082 0.00064 -0.00125
Cu9 -0.00035 -0.00021 0.00026
Br1 -0.00009 -0.00040 -0.00033
Br2 0.00242 -0.00075 0.00299
Br3 0.00063 -0.00236 -0.00091
Br4 0.00018 0.00004 0.00019
Br5 0.00082 0.00051 0.00000
Br6 0.00009 0.00022 0.00018
Br7 0.00693 0.00387 -0.00316
Br8 0.00044 -0.00003 0.00039
Br9 0.00026 0.00040 -0.00095
Br10 -0.00036 0.00022 0.00003
Br11 -0.00067 -0.00050 0.00046
Br12 0.00053 0.00052 0.00019
Br13 0.00026 0.00400 0.00072
Br14 -0.00026 -0.00023 -0.00084
Br15 0.00016 0.00034 0.00019
Br16 -0.00067 -0.00048 0.00041
Br17 -0.02464 -0.04968 0.03464
Br18 -0.00154 -0.00105 0.00064
Br19 0.00092 0.00026 -0.00010
Br20 -0.00011 -0.00126 0.00024
Br21 -0.00121 0.00180 -0.00001
Br22 -0.00143 -0.00022 0.00055
Br23 0.00018 -0.00006 0.00006
Br24 0.00028 0.00009 0.00023
Br25 0.00012 0.00045 -0.00019
Br26 -0.00027 0.00027 -0.00034
Br27 0.00110 -0.00087 -0.00120
Br28 -0.00093 0.00131 -0.00217
Br29 0.00051 0.00029 0.00012
Br30 0.00022 0.00008 0.00011
Br31 0.00039 -0.00046 -0.00040
Br32 0.00017 0.00001 0.00042
Br33 0.00031 0.00014 -0.00001
Br34 0.00132 0.00105 -0.00743
Br35 0.00392 0.00556 -0.00351
Br36 -0.00928 -0.00254 0.00005
Pd1 0.02078 0.01701 -0.01562
Pd2 0.00015 -0.00111 0.00021
Hg1 -0.00043 0.00084 0.00086
Hg2 0.00029 -0.00020 0.00084
Hg3 -0.00020 0.00016 -0.00041
Hg4 -0.00055 -0.00047 -0.00020
Hg5 -0.00069 -0.00015 -0.00003
Hg6 -0.00055 -0.00033 0.00081

Br18 moved by 0.01500 0.00000 0.00001; energy -272350.999177
Na1 0.00002 -0.00010 0.00050
Na2 0.00010 -0.00034 -0.00039
Na3 -0.00025 -0.00019 0.00044
Na4 -0.00106 -0.00035 -0.00017
Na5 -0.00191 -0.00025 -0.00017
Na6 0.00026 0.00012 0.00010
Na7 -0.00253 -0.00067 0.00035
Na8 0.00296 -0.00121 0.00276
Na9 0.00008 -0.00009 -0.00045
Ca1 -0.00183 -0.00101 0.00008
Cu1 -0.00029 -0.00008 -0.00027
Cu2 -0.00037 0.00002 -0.00049
Cu3 0.00019 0.00059 0.00024
Cu4 0.00057 0.00115 0.00125
Cu5 0.00124 0.00160 0.00022
Cu6 0.00158 0.00114 0.00047
Cu7 0.00102 -0.00033 -0.00097
Cu8 0.01172 0.00486 -0.01725
Cu9 -0.00085 0.00050 0.00015
Br1 -0.00206 -0.00071 -0.00287
Br2 0.00111 0.00027 -0.00043
Br3 -0.00025 -0.00160 -0.00007
Br4 0.00176 0.00285 -0.00319
Br5 0.00046 0.00059 -0.00013
Br6 0.00054 0.00031 0.00025
Br7 0.00060 -0.00046 0.00011
Br8 0.00540 -0.00201 -0.00547
Br9 0.00007 -0.00004 -0.00084
Br10 -0.00043 0.00019 -0.00020
Br11 0.00121 0.00336 0.00361
Br12 0.00020 -0.00024 0.00022
Br13 0.00018 0.00072 -0.00003
Br14 -0.00063 -0.00317 0.00061
Br15 0.00004 0.00025 0.00004
Br16 -0.00071 -0.00045 0.00048
Br17 -0.00031 -0.00058 -0.00027
Br18 -0.05752 -0.00511 0.01690
Br19 0.00267 0.00301 0.00297
Br20 0.01295 -0.00556 -0.00412
Br21 -0.00127 0.00015 0.00000
Br22 -0.00175 -0.00190 0.00067
Br23 0.00616 -0.00182 0.00669
Br24 0.00185 0.00413 -0.00115
Br25 0.00152 0.00053 0.00025
Br26 0.00003 0.00081 -0.00037
Br27 0.00021 -0.00030 -0.00134
Br28 -0.00020 0.00058 -0.00149
Br29 0.00091 0.00100 0.00018
Br30 0.00082 -0.00019 -0.00006
Br31 0.00030 -0.00041 -0.00092
Br32 0.00013 0.00001 0.00053
Br33 0.00099 0.00045 0.00023
Br34 0.00060 0.00018 0.00004
Br35 0.00002 0.00065 -0.00012
Br36 0.00063 -0.00138 0.00070
Pd1 -0.00058 0.00048 -0.00043
Pd2 0.00003 -0.00035 0.00005
Hg1 -0.00011 0.00010 0.00138
Hg2 0.00060 -0.00026 -0.00018
Hg3 0.00342 0.00524 -0.00059
Hg4 0.01042 -0.00433 -0.00111
Hg5 -0.00024 0.00071 -0.00014
Hg6 -0.00046 -0.00102 0.00319

Br18 moved by -0.01500 0.00000 -0.00001; energy -272350.999222
Na1 -0.00042 0.00042 0.00013
Na2 0.00092 0.00013 -0.00060
Na3 -0.00043 -0.00021 0.00037
Na4 0.00007 0.00026 -0.00043
Na5 0.00066 0.00049 -0.00036
Na6 0.00015 -0.00042 -0.00030
Na7 0.00157 0.00066 0.00033
Na8 -0.00166 0.00210 -0.00215
Na9 0.00095 0.00049 -0.00004
Ca1 0.00075 0.00022 0.00075
Cu1 -0.00048 -0.00038 -0.00007
Cu2 -0.00039 -0.00010 -0.00093
Cu3 0.00051 0.00053 0.00020
Cu4 0.00034 0.00122 -0.00014
Cu5 0.00076 -0.00074 -0.00085
Cu6 0.00049 0.00168 0.00037
Cu7 -0.00044 0.00013 -0.00055
Cu8 -0.00948 -0.00321 0.01367
Cu9 -0.00049 0.00004 -0.00016
Br1 0.00223 0.00014 0.00238
Br2 0.00047 0.00001 -0.00020
Br3 -0.00012 -0.00160 -0.00001
Br4 -0.00065 -0.00276 0.00340
Br5 0.00112 0.00055 0.00015
Br6 -0.00045 0.00012 0.00022
Br7 -0.00017 0.00003 -0.00074
Br8 -0.00458 0.00206 0.00646
Br9 0.00023 0.00046 -0.00042
Br10 -0.00062 -0.00010 0.00004
Br11 -0.00276 -0.00386 -0.00247
Br12 0.00068 0.00020 -0.00031
Br13 0.00048 0.00061 -0.00018
Br14 0.00013 0.00290 0.00080
Br15 0.00046 0.00058 0.00064
Br16 -0.00067 -0.00048 0.00047
Br17 -0.00025 -0.00058 -0.00023
Br18 0.05475 0.00227 -0.01451
Br19 -0.00072 -0.00253 -0.00315
Br20 -0.01298 0.00272 0.00432
Br21 -0.00040 0.00034 -0.00042
Br22 -0.00118 0.00155 0.00043
Br23 -0.00583 0.00180 -0.00674
Br24 -0.00152 -0.00387 0.00163
Br25 -0.00134 0.00036 -0.00007
Br26 -0.00067 -0.00018 -0.00034
Br27 0.00023 -0.00078 -0.00053
Br28 -0.00016 0.00035 -0.00123
Br29 0.00009 -0.00040 0.00017
Br30 -0.00023 0.00022 0.00018
Br31 0.00048 -0.00067 0.00004
Br32 0.00010 0.00021 0.00031
Br33 -0.00036 -0.00025 -0.00024
Br34 -0.00174 -0.00073 -0.00009
Br35 -0.00031 0.00092 0.00055
Br36 0.00018 -0.00043 -0.00027
Pd1 -0.00025 -0.00055 0.00046
Pd2 -0.00008 -0.00045 0.00035
Hg1 -0.00066 0.00130 0.00034
Hg2 0.00081 -0.00032 0.00125
Hg3 -0.00451 -0.00494 -0.00021
Hg4 -0.01260 0.00379 0.00065
Hg5 -0.00126 -0.00169 -0.00014
Hg6 0.00127 0.00040 -0.00197

Br18 moved by -0.00517 0.01408 0.00000; energy -272350.999309
Na1 -0.00032 0.00013 0.00057
Na2 0.00039 -0.00053 -0.00047
Na3 -0.00050 -0.00022 0.00026
Na4 -0.00132 -0.00016 -0.00029
Na5 0.00014 0.00069 -0.00031
Na6 0.00026 -0.00002 -0.00014
Na7 0.00063 0.00072 0.00021
Na8 -0.00135 0.00449 -0.00522
Na9 0.00030 -0.00024 -0.00031
Ca1 -0.00230 -0.00062 0.00051
Cu1 -0.00025 -0.00048 -0.00025
Cu2 -0.00029 -0.00021 -0.00061
Cu3 0.00040 0.00044 0.00046
Cu4 0.00052 0.00176 0.00064
Cu5 0.00154 0.00010 -0.00107
Cu6 0.00080 0.00087 -0.00002
Cu7 0.00029 -0.00084 -0.00047
Cu8 -0.00074 0.00207 -0.00050
Cu9 -0.00054 0.00017 -0.00023
Br1 0.00032 -0.00117 -0.00100
Br2 0.00084 0.00009 -0.00036
Br3 -0.00009 -0.00149 -0.00005
Br4 0.00327 0.00268 -0.00445
Br5 0.00072 0.00058 0.00003
Br6 -0.00005 0.00015 0.00039
Br7 -0.00013 -0.00013 -0.00070
Br8 -0.00337 0.00078 0.00526
Br9 0.00003 0.00024 -0.00040
Br10 -0.00029 0.00019 -0.00018
Br11 0.00091 0.00125 0.00216
Br12 0.00051 0.00041 -0.00026
Br13 0.00040 0.00072 -0.00013
Br14 -0.00298 0.00777 0.00008
Br15 0.00028 0.00087 0.00048
Br16 -0.00061 -0.00003 0.00061
Br17 -0.00045 -0.00059 -0.00037
Br18 0.01478 -0.03825 0.00557
Br19 0.00475 0.00347 0.00475
Br20 -0.00580 -0.00108 0.00184
Br21 -0.00087 0.00006 -0.00036
Br22 -0.00296 0.00438 0.00088
Br23 -0.00472 0.00062 -0.00536
Br24 0.00240 0.00341 -0.00108
Br25 -0.00065 0.00051 0.00000
Br26 0.00023 0.00080 -0.00022
Br27 0.00023 -0.00052 -0.00138
Br28 -0.00017 0.00053 -0.00133
Br29 0.00099 0.00125 0.00016
Br30 0.00037 -0.00008 0.00028
Br31 0.00051 -0.00063 0.00002
Br32 0.00014 -0.00006 0.00068
Br33 0.00050 -0.00078 -0.00010
Br34 -0.00071 -0.00029 -0.00018
Br35 -0.00008 0.00067 0.00009
Br36 0.00028 -0.00055 -0.00015
Pd1 -0.00029 -0.00041 0.00025
Pd2 -0.00039 -0.00032 0.00010
Hg1 -0.00093 0.00072 0.00097
Hg2 0.00086 0.00008 0.00034
Hg3 0.00187 0.00738 -0.00024
Hg4 -0.00705 0.00253 -0.00044
Hg5 -0.00047 -0.00357 -0.00025
Hg6 0.00024 -0.00028 0.00131

Br18 moved by 0.00517 -0.01408 0.00000; energy -272350.999323
Na1 -0.00008 0.00019 0.00006
Na2 0.00063 0.00033 -0.00052
Na3 -0.00017 -0.00018 0.00055
Na4 0.00035 0.00007 -0.00031
Na5 -0.00140 -0.00045 -0.00021
Na6 0.00016 -0.00028 -0.00005
Na7 -0.00159 -0.00073 0.00047
Na8 0.00273 -0.00363 0.00601
Na9 0.00074 0.00064 -0.00017
Ca1 0.00124 -0.00019 0.00032
Cu1 -0.00052 0.00001 -0.00009
Cu2 -0.00048 0.00013 -0.00082
Cu3 0.00030 0.00068 -0.00003
Cu4 0.00038 0.00059 0.00045
Cu5 0.00045 0.00074 0.00045
Cu6 0.00126 0.00196 0.00085
Cu7 0.00029 0.00063 -0.00104
Cu8 0.00235 -0.00078 -0.00192
Cu9 -0.00080 0.00037 0.00023
Br1 -0.00012 0.00060 0.00051
Br2 0.00073 0.00020 -0.00028
Br3 -0.00027 -0.00172 -0.00002
Br4 -0.00220 -0.00259 0.00467
Br5 0.00086 0.00057 -0.00001
Br6 0.00014 0.00028 0.00008
Br7 0.00056 -0.00030 0.00007
Br8 0.00426 -0.00080 -0.00439
Br9 0.00027 0.00018 -0.00087
Br10 -0.00076 -0.00010 0.00002
Br11 -0.00246 -0.00185 -0.00110
Br12 0.00037 -0.00046 0.00017
Br13 0.00026 0.00062 -0.00009
Br14 0.00259 -0.00827 0.00137
Br15 0.00021 -0.00004 0.00019
Br16 -0.00077 -0.00090 0.00034
Br17 -0.00011 -0.00056 -0.00012
Br18 -0.01696 0.03655 -0.00453
Br19 -0.00285 -0.00300 -0.00496
Br20 0.00545 -0.00160 -0.00150
Br21 -0.00080 0.00044 -0.00005
Br22 -0.00003 -0.00459 0.00023
Br23 0.00512 -0.00071 0.00542
Br24 -0.00204 -0.00318 0.00156
Br25 0.00085 0.00038 0.00018
Br26 -0.00087 -0.00017 -0.00050
Br27 0.00021 -0.00057 -0.00049
Br28 -0.00018 0.00041 -0.00139
Br29 0.00001 -0.00066 0.00019
Br30 0.00022 0.00011 -0.00016
Br31 0.00026 -0.00046 -0.00091
Br32 0.00009 0.00028 0.00016
Br33 0.00014 0.00099 0.00008
Br34 -0.00043 -0.00027 0.00013
Br35 -0.00021 0.00090 0.00034
Br36 0.00052 -0.00126 0.00058
Pd1 -0.00054 0.00034 -0.00021
Pd2 0.00034 -0.00048 0.00030
Hg1 0.00016 0.00068 0.00076
Hg2 0.00054 -0.00066 0.00074
Hg3 -0.00326 -0.00733 -0.00055
Hg4 0.00531 -0.00339 -0.00006
Hg5 -0.00098 0.00264 -0.00003
Hg6 0.00056 -0.00034 -0.00009

Br18 moved by -0.00391 -0.00589 0.01323; energy -272350.999157
Na1 -0.00055 0.00077 -0.00036
Na2 0.00064 0.00014 -0.00055
Na3 -0.00023 -0.00036 0.00017
Na4 0.00059 0.00031 -0.00030
Na5 -0.00016 0.00010 -0.00017
Na6 0.00023 -0.00093 -0.00063
Na7 0.00004 -0.00004 0.00060
Na8 0.00280 -0.00508 0.00897
Na9 0.00101 0.00068 0.00007
Ca1 0.00064 -0.00014 0.00101
Cu1 -0.00060 -0.00021 -0.00012
Cu2 -0.00032 0.00007 -0.00111
Cu3 0.00043 0.00070 -0.00009
Cu4 -0.00014 0.00079 0.00044
Cu5 0.00040 -0.00021 0.00002
Cu6 0.00101 0.00156 0.00059
Cu7 -0.00025 0.00059 -0.00069
Cu8 -0.01374 -0.00689 0.02164
Cu9 -0.00064 0.00008 -0.00009
Br1 0.00142 0.00045 0.01157
Br2 0.00047 0.00002 -0.00015
Br3 -0.00022 -0.00170 0.00003
Br4 -0.00317 -0.00499 0.00574
Br5 0.00096 0.00048 0.00004
Br6 -0.00023 0.00020 0.00030
Br7 0.00061 -0.00035 0.00001
Br8 -0.00239 0.00142 0.00270
Br9 0.00023 0.00037 -0.00070
Br10 -0.00065 -0.00004 0.00040
Br11 -0.00083 -0.00039 -0.00042
Br12 0.00054 -0.00015 -0.00006
Br13 0.00036 0.00063 -0.00014
Br14 0.00141 -0.00343 0.00058
Br15 0.00022 0.00019 0.00029
Br16 -0.00059 -0.00070 0.00032
Br17 -0.00014 -0.00058 -0.00010
Br18 0.02735 0.02580 -0.05172
Br19 -0.00005 -0.00085 -0.00181
Br20 -0.00807 0.00125 0.00149
Br21 -0.00017 0.00088 0.00060
Br22 -0.00060 -0.00136 0.00013
Br23 0.00195 -0.00012 0.00126
Br24 -0.00318 -0.00561 0.00194
Br25 -0.00033 0.00029 -0.00018
Br26 -0.00061 -0.00021 -0.00026
Br27 0.00019 -0.00100 -0.00017
Br28 -0.00009 0.00026 -0.00105
Br29 -0.00004 -0.00058 -0.00005
Br30 0.00000 0.00028 0.00010
Br31 0.00039 -0.00062 -0.00021
Br32 0.00017 0.00038 0.00047
Br33 -0.00024 0.00036 -0.00044
Br34 -0.00139 -0.00067 0.00004
Br35 -0.00051 0.00108 0.00086
Br36 0.00039 -0.00095 0.00031
Pd1 -0.00029 0.00011 -0.00008
Pd2 0.00005 -0.00048 0.00030
Hg1 -0.00039 0.00128 0.00038
Hg2 0.00007 -0.00068 0.00043
Hg3 -0.00261 -0.00288 -0.00016
Hg4 -0.00238 -0.00080 0.00011
Hg5 -0.00090 0.00081 0.00011
Hg6 0.00215 0.00067 -0.00225

Br18 moved by 0.00391 0.00589 -0.01323; energy -272350.999101
Na1 0.00016 -0.00046 0.00100
Na2 0.00039 -0.00033 -0.00044
Na3 -0.00045 -0.00005 0.00064
Na4 -0.00156 -0.00040 -0.00029
Na5 -0.00111 0.00013 -0.00036
Na6 0.00019 0.00063 0.00044
Na7 -0.00101 0.00003 0.00008
Na8 -0.00125 0.00570 -0.00794
Na9 0.00002 -0.00027 -0.00055
Ca1 -0.00171 -0.00067 -0.00018
Cu1 -0.00018 -0.00025 -0.00022
Cu2 -0.00044 -0.00015 -0.00032
Cu3 0.00027 0.00042 0.00053
Cu4 0.00104 0.00157 0.00066
Cu5 0.00158 0.00106 -0.00065
Cu6 0.00106 0.00126 0.00024
Cu7 0.00083 -0.00079 -0.00083
Cu8 0.01732 0.00887 -0.02631
Cu9 -0.00072 0.00045 0.00009
Br1 -0.00126 -0.00104 -0.01240
Br2 0.00110 0.00027 -0.00048
Br3 -0.00014 -0.00151 -0.00011
Br4 0.00418 0.00497 -0.00542
Br5 0.00062 0.00067 -0.00002
Br6 0.00033 0.00023 0.00016
Br7 -0.00018 -0.00007 -0.00065
Br8 0.00330 -0.00142 -0.00190
Br9 0.00007 0.00005 -0.00056
Br10 -0.00041 0.00013 -0.00057
Br11 -0.00076 -0.00022 0.00146
Br12 0.00034 0.00010 -0.00003
Br13 0.00029 0.00071 -0.00007
Br14 -0.00186 0.00313 0.00083
Br15 0.00028 0.00064 0.00039
Br16 -0.00080 -0.00023 0.00062
Br17 -0.00042 -0.00058 -0.00040
Br18 -0.03256 -0.02815 0.05507
Br19 0.00199 0.00136 0.00168
Br20 0.00779 -0.00400 -0.00113
Br21 -0.00149 -0.00038 -0.00099
Br22 -0.00235 0.00101 0.00098
Br23 -0.00147 0.00003 -0.00108
Br24 0.00360 0.00597 -0.00149
Br25 0.00054 0.00060 0.00036
Br26 -0.00003 0.00084 -0.00045
Br27 0.00024 -0.00008 -0.00170
Br28 -0.00027 0.00067 -0.00167
Br29 0.00104 0.00117 0.00040
Br30 0.00059 -0.00025 0.00002
Br31 0.00038 -0.00046 -0.00068
Br32 0.00006 -0.00017 0.00037
Br33 0.00087 -0.00015 0.00042
Br34 0.00026 0.00012 -0.00009
Br35 0.00023 0.00049 -0.00044
Br36 0.00042 -0.00087 0.00012
Pd1 -0.00055 -0.00017 0.00011
Pd2 -0.00009 -0.00032 0.00010
Hg1 -0.00036 0.00011 0.00134
Hg2 0.00132 0.00009 0.00065
Hg3 0.00150 0.00324 -0.00076
Hg4 0.00115 -0.00017 -0.00066
Hg5 -0.00058 -0.00177 -0.00039
Hg6 -0.00136 -0.00130 0.00347

Br19 moved by 0.01500 0.00000 0.00001; energy -272350.999306
Na1 -0.00014 0.00006 0.00043
Na2 0.00060 -0.00039 -0.00019
Na3 -0.00020 -0.00023 -0.00002
Na4 -0.00042 -0.00017 0.00026
Na5 -0.00077 0.00051 0.00015
Na6 0.00032 -0.00009 -0.00002
Na7 -0.00087 0.00065 0.00026
Na8 0.00070 0.00039 -0.00036
Na9 0.00082 -0.00020 -0.00032
Ca1 0.02375 0.00640 -0.00668
Cu1 -0.00046 -0.00004 0.00017
Cu2 -0.00039 0.00000 -0.00083
Cu3 0.00034 0.00057 0.00014
Cu4 0.00024 0.00106 0.00055
Cu5 -0.00022 0.00058 -0.00022
Cu6 0.00099 0.00132 0.00036
Cu7 0.00028 -0.00060 -0.00087
Cu8 0.00018 0.00024 -0.00091
Cu9 -0.00173 -0.00012 -0.00008
Br1 0.00161 0.00148 -0.00141
Br2 0.00088 0.00017 -0.00047
Br3 -0.00015 -0.00160 -0.00001
Br4 -0.00005 0.00036 -0.00413
Br5 0.00067 0.00068 0.00010
Br6 0.00010 0.00024 0.00023
Br7 0.00042 -0.00015 -0.00030
Br8 0.00021 -0.00010 0.00045
Br9 0.00253 0.00016 -0.00139
Br10 -0.00047 0.00008 -0.00022
Br11 -0.00057 -0.00006 0.00069
Br12 0.00022 -0.00019 0.00011
Br13 0.00030 0.00068 -0.00006
Br14 0.00471 -0.00231 0.00309
Br15 0.00054 -0.00148 0.00051
Br16 0.00202 0.00060 0.00027
Br17 -0.00021 -0.00056 -0.00016
Br18 0.00013 0.00354 0.00213
Br19 -0.04249 -0.01152 -0.00781
Br20 0.00013 -0.00137 0.00013
Br21 -0.00090 0.00030 -0.00006
Br22 -0.00132 -0.00014 0.00040
Br23 0.00007 -0.00092 -0.00014
Br24 0.00031 0.00050 0.00022
Br25 0.00018 0.00040 0.00012
Br26 0.00220 0.00287 0.00142
Br27 0.00030 0.00000 -0.00091
Br28 -0.00022 0.00050 -0.00140
Br29 0.00010 0.00218 -0.00204
Br30 0.00244 -0.00038 0.00166
Br31 0.00077 -0.00062 -0.00032
Br32 0.00016 -0.00013 0.00097
Br33 0.00200 -0.00171 -0.00273
Br34 -0.00058 -0.00028 -0.00001
Br35 0.00014 0.00061 0.00027
Br36 0.00045 -0.00093 0.00025
Pd1 -0.00053 -0.00002 -0.00005
Pd2 0.00004 -0.00027 0.00010
Hg1 -0.00159 0.00018 0.00054
Hg2 0.00072 -0.00033 0.00044
Hg3 0.00143 -0.00047 0.01745
Hg4 0.00083 -0.00039 -0.00015
Hg5 -0.00026 0.00107 -0.00061
Hg6 -0.00026 -0.00060 0.00098

Br19 moved by -0.01500 0.00000 -0.00001; energy -272350.999268
Na1 -0.00026 0.00025 0.00020
Na2 0.00042 0.00019 -0.00080
Na3 -0.00047 -0.00018 0.00083
Na4 -0.00057 0.00008 -0.00086
Na5 -0.00050 -0.00027 -0.00068
Na6 0.00010 -0.00020 -0.00018
Na7 -0.00009 -0.00067 0.00042
Na8 0.00062 0.00054 0.00091
Na9 0.00021 0.00060 -0.00016
Ca1 -0.02653 -0.00781 0.00800
Cu1 -0.00031 -0.00043 -0.00051
Cu2 -0.00037 -0.00008 -0.00060
Cu3 0.00036 0.00055 0.00029
Cu4 0.00066 0.00130 0.00054
Cu5 0.00222 0.00026 -0.00040
Cu6 0.00107 0.00150 0.00047
Cu7 0.00031 0.00041 -0.00064
Cu8 0.00151 0.00107 -0.00161
Cu9 0.00039 0.00065 0.00009
Br1 -0.00141 -0.00202 0.00084
Br2 0.00070 0.00012 -0.00017
Br3 -0.00022 -0.00160 -0.00007
Br4 0.00109 -0.00025 0.00434
Br5 0.00091 0.00046 -0.00009
Br6 0.00000 0.00019 0.00023
Br7 0.00000 -0.00027 -0.00033
Br8 0.00073 0.00008 0.00035
Br9 -0.00214 0.00025 0.00008
Br10 -0.00058 0.00001 0.00006
Br11 -0.00101 -0.00053 0.00036
Br12 0.00066 0.00014 -0.00021
Br13 0.00036 0.00066 -0.00015
Br14 -0.00517 0.00202 -0.00166
Br15 -0.00005 0.00229 0.00017
Br16 -0.00345 -0.00154 0.00068
Br17 -0.00034 -0.00060 -0.00033
Br18 -0.00326 -0.00580 -0.00071
Br19 0.04635 0.01267 0.00751
Br20 -0.00050 -0.00134 0.00023
Br21 -0.00078 0.00020 -0.00035
Br22 -0.00162 -0.00021 0.00071
Br23 0.00041 0.00084 0.00029
Br24 0.00001 -0.00028 0.00028
Br25 0.00003 0.00049 0.00006
Br26 -0.00287 -0.00228 -0.00215
Br27 0.00013 -0.00108 -0.00097
Br28 -0.00014 0.00043 -0.00132
Br29 0.00093 -0.00158 0.00240
Br30 -0.00190 0.00041 -0.00156
Br31 0.00001 -0.00047 -0.00058
Br32 0.00007 0.00035 -0.00016
Br33 -0.00138 0.00195 0.00276
Br34 -0.00055 -0.00027 -0.00004
Br35 -0.00042 0.00096 0.00016
Br36 0.00036 -0.00088 0.00018
Pd1 -0.00030 -0.00005 0.00008
Pd2 -0.00008 -0.00054 0.00030
Hg1 0.00083 0.00122 0.00119
Hg2 0.00067 -0.00026 0.00064
Hg3 -0.00260 0.00101 -0.01858
Hg4 -0.00208 -0.00058 -0.00037
Hg5 -0.00122 -0.00203 0.00032
Hg6 0.00104 -0.00003 0.00026

Br19 moved by -0.00517 0.01408 0.00000; energy -272350.999523
Na1 -0.00021 0.00018 0.00033
Na2 0.00057 -0.00037 -0.00032
Na3 -0.00038 -0.00018 0.00047
Na4 -0.00060 0.00042 -0.00035
Na5 -0.00052 -0.00011 -0.00051
Na6 0.00029 -0.00017 -0.00011
Na7 -0.00011 -0.00029 0.00046
Na8 0.00055 0.00074 0.00020
Na9 0.00036 -0.00027 -0.00038
Ca1 -0.00238 0.00044 0.00089
Cu1 -0.00021 -0.00027 -0.00056
Cu2 -0.00035 -0.00005 -0.00062
Cu3 0.00036 0.00056 0.00024
Cu4 0.00042 0.00112 0.00055
Cu5 0.00130 0.00060 -0.00041
Cu6 0.00104 0.00133 0.00044
Cu7 0.00035 -0.00012 -0.00080
Cu8 0.00057 0.00054 -0.00091
Cu9 -0.00031 0.00044 0.00007
Br1 0.00126 0.00101 -0.00119
Br2 0.00076 0.00011 -0.00023
Br3 -0.00011 -0.00163 -0.00010
Br4 0.00123 -0.00183 0.00062
Br5 0.00068 0.00054 0.00008
Br6 0.00002 0.00025 0.00026
Br7 0.00011 -0.00024 -0.00026
Br8 0.00045 0.00009 0.00056
Br9 -0.00080 0.00020 -0.00031
Br10 -0.00050 0.00002 -0.00016
Br11 -0.00070 -0.00008 0.00063
Br12 0.00042 0.00002 -0.00015
Br13 0.00033 0.00068 -0.00013
Br14 -0.00244 0.00029 -0.00025
Br15 -0.00142 0.00383 -0.00036
Br16 -0.00105 -0.00048 0.00056
Br17 -0.00030 -0.00058 -0.00029
Br18 0.00046 0.00146 0.00168
Br19 0.00486 -0.01195 -0.00096
Br20 -0.00017 -0.00143 0.00015
Br21 -0.00081 0.00031 -0.00015
Br22 -0.00162 0.00003 0.00055
Br23 -0.00044 0.00226 0.00023
Br24 0.00015 0.00026 0.00023
Br25 0.00002 0.00068 0.00008
Br26 0.00159 0.00135 0.00047
Br27 0.00021 -0.00025 -0.00089
Br28 -0.00013 0.00038 -0.00141
Br29 0.00210 0.00177 -0.00146
Br30 -0.00059 -0.00016 -0.00047
Br31 0.00041 -0.00066 -0.00031
Br32 0.00009 0.00012 0.00035
Br33 -0.00153 0.00046 0.00152
Br34 -0.00059 -0.00026 -0.00004
Br35 -0.00018 0.00078 0.00007
Br36 0.00043 -0.00093 0.00022
Pd1 -0.00037 -0.00001 0.00002
Pd2 -0.00013 -0.00031 0.00026
Hg1 -0.00081 0.00062 0.00076
Hg2 0.00072 -0.00044 0.00044
Hg3 -0.00164 0.00189 0.00023
Hg4 -0.00047 -0.00126 -0.00083
Hg5 -0.00045 -0.00104 0.00054
Hg6 0.00026 -0.00039 0.00075

Br19 moved by 0.00517 -0.01408 0.00000; energy -272350.999525
Na1 -0.00018 0.00013 0.00030
Na2 0.00045 0.00016 -0.00067
Na3 -0.00029 -0.00023 0.00034
Na4 -0.00038 -0.00051 -0.00025
Na5 -0.00076 0.00035 -0.00001
Na6 0.00012 -0.00013 -0.00007
Na7 -0.00085 0.00028 0.00022
Na8 0.00076 0.00020 0.00034
Na9 0.00068 0.00067 -0.00010
Ca1 0.00150 -0.00121 -0.00012
Cu1 -0.00056 -0.00020 0.00022
Cu2 -0.00041 -0.00003 -0.00080
Cu3 0.00034 0.00055 0.00020
Cu4 0.00048 0.00124 0.00055
Cu5 0.00069 0.00025 -0.00022
Cu6 0.00103 0.00149 0.00040
Cu7 0.00024 -0.00009 -0.00071
Cu8 0.00112 0.00077 -0.00161
Cu9 -0.00104 0.00009 -0.00007
Br1 -0.00105 -0.00156 0.00062
Br2 0.00082 0.00018 -0.00040
Br3 -0.00025 -0.00157 0.00002
Br4 -0.00016 0.00193 -0.00038
Br5 0.00090 0.00060 -0.00006
Br6 0.00008 0.00018 0.00020
Br7 0.00031 -0.00019 -0.00038
Br8 0.00049 -0.00011 0.00024
Br9 0.00112 0.00021 -0.00096
Br10 -0.00055 0.00007 -0.00001
Br11 -0.00087 -0.00051 0.00042
Br12 0.00046 -0.00006 0.00006
Br13 0.00032 0.00065 -0.00009
Br14 0.00196 -0.00057 0.00166
Br15 0.00199 -0.00314 0.00107
Br16 -0.00032 -0.00043 0.00039
Br17 -0.00025 -0.00057 -0.00021
Br18 -0.00357 -0.00371 -0.00025
Br19 -0.00306 0.01250 0.00153
Br20 -0.00019 -0.00129 0.00021
Br21 -0.00086 0.00019 -0.00026
Br22 -0.00132 -0.00038 0.00055
Br23 0.00089 -0.00225 -0.00007
Br24 0.00017 -0.00005 0.00027
Br25 0.00019 0.00021 0.00010
Br26 -0.00225 -0.00074 -0.00120
Br27 0.00023 -0.00083 -0.00098
Br28 -0.00023 0.00055 -0.00131
Br29 -0.00111 -0.00117 0.00183
Br30 0.00117 0.00019 0.00059
Br31 0.00036 -0.00042 -0.00058
Br32 0.00014 0.00011 0.00047
Br33 0.00215 -0.00025 -0.00152
Br34 -0.00054 -0.00029 -0.00001
Br35 -0.00011 0.00079 0.00036
Br36 0.00038 -0.00088 0.00022
Pd1 -0.00047 -0.00005 0.00001
Pd2 0.00008 -0.00050 0.00014
Hg1 0.00005 0.00078 0.00096
Hg2 0.00068 -0.00014 0.00064
Hg3 0.00058 -0.00137 -0.00179
Hg4 -0.00078 0.00029 0.00031
Hg5 -0.00104 0.00007 -0.00083
Hg6 0.00052 -0.00024 0.00049

Br19 moved by -0.00391 -0.00589 0.01323; energy -272350.998827
Na1 -0.00030 0.00023 0.00011
Na2 0.00031 0.00040 -0.00114
Na3 -0.00054 -0.00029 -0.00013
Na4 -0.00012 -0.00013 -0.00099
Na5 -0.00057 -0.00014 -0.00064
Na6 0.00037 0.00001 -0.00064
Na7 -0.00065 -0.00008 0.00089
Na8 0.00039 0.00025 0.00014
Na9 0.00031 0.00046 0.00051
Ca1 -0.02073 -0.00710 0.00898
Cu1 -0.00017 -0.00054 -0.00017
Cu2 -0.00036 -0.00002 -0.00098
Cu3 0.00023 0.00034 0.00016
Cu4 0.00061 0.00125 0.00062
Cu5 0.00122 0.00067 -0.00012
Cu6 0.00112 0.00146 0.00035
Cu7 0.00049 0.00023 -0.00072
Cu8 0.00130 0.00078 -0.00115
Cu9 -0.00060 0.00031 -0.00056
Br1 -0.00272 -0.00280 0.00054
Br2 0.00068 0.00013 -0.00019
Br3 -0.00021 -0.00205 0.00041
Br4 0.00424 0.00174 -0.00287
Br5 0.00053 0.00041 -0.00007
Br6 -0.00002 0.00021 0.00041
Br7 0.00017 -0.00017 -0.00006
Br8 0.00047 0.00013 0.00042
Br9 -0.00136 0.00015 -0.00042
Br10 -0.00059 0.00011 0.00012
Br11 -0.00080 -0.00036 0.00070
Br12 0.00051 -0.00012 0.00008
Br13 0.00027 0.00073 -0.00012
Br14 0.00232 -0.00122 0.00261
Br15 0.00069 -0.00066 -0.00008
Br16 -0.00152 -0.00104 0.00033
Br17 -0.00020 -0.00051 -0.00018
Br18 -0.00039 0.00146 0.00125
Br19 0.01019 0.00623 -0.11439
Br20 -0.00028 -0.00138 -0.00002
Br21 -0.00073 0.00037 -0.00003
Br22 -0.00160 -0.00024 0.00047
Br23 0.00046 -0.00077 -0.00066
Br24 0.00015 0.00008 -0.00004
Br25 0.00017 0.00037 -0.00001
Br26 0.00109 0.00110 -0.00077
Br27 0.00021 -0.00070 -0.00020
Br28 -0.00011 0.00069 -0.00120
Br29 -0.00246 -0.00454 0.00294
Br30 0.00144 0.00025 -0.00006
Br31 0.00039 -0.00044 -0.00011
Br32 0.00048 -0.00072 0.00302
Br33 -0.00218 0.00157 0.00103
Br34 -0.00029 -0.00014 -0.00008
Br35 -0.00023 0.00073 0.00057
Br36 0.00045 -0.00091 0.00029
Pd1 -0.00044 0.00001 -0.00009
Pd2 -0.00023 0.00028 -0.00026
Hg1 -0.00115 0.00047 0.00094
Hg2 0.00066 -0.00037 -0.00005
Hg3 0.00930 0.00422 0.09962
Hg4 -0.00035 -0.00082 0.00055
Hg5 -0.00047 0.00042 0.00028
Hg6 0.00118 0.00000 0.00085

Br19 moved by 0.00391 0.00589 -0.01323; energy -272350.998858
Na1 -0.00009 0.00008 0.00053
Na2 0.00071 -0.00061 0.00015
Na3 -0.00013 -0.00011 0.00094
Na4 -0.00085 0.00004 0.00040
Na5 -0.00071 0.00038 0.00012
Na6 0.00004 -0.00032 0.00046
Na7 -0.00032 0.00007 -0.00022
Na8 0.00092 0.00068 0.00041
Na9 0.00072 -0.00007 -0.00100
Ca1 0.01902 0.00618 -0.00817
Cu1 -0.00061 0.00008 -0.00018
Cu2 -0.00041 -0.00006 -0.00045
Cu3 0.00047 0.00078 0.00027
Cu4 0.00030 0.00111 0.00047
Cu5 0.00076 0.00017 -0.00051
Cu6 0.00094 0.00136 0.00049
Cu7 0.00010 -0.00044 -0.00080
Cu8 0.00039 0.00053 -0.00137
Cu9 -0.00075 0.00023 0.00056
Br1 0.00300 0.00231 -0.00111
Br2 0.00090 0.00016 -0.00045
Br3 -0.00015 -0.00114 -0.00050
Br4 -0.00311 -0.00159 0.00323
Br5 0.00104 0.00073 0.00009
Br6 0.00012 0.00022 0.00005
Br7 0.00025 -0.00026 -0.00058
Br8 0.00047 -0.00015 0.00038
Br9 0.00170 0.00026 -0.00085
Br10 -0.00046 -0.00003 -0.00028
Br11 -0.00078 -0.00024 0.00035
Br12 0.00038 0.00007 -0.00018
Br13 0.00039 0.00060 -0.00009
Br14 -0.00276 0.00094 -0.00120
Br15 -0.00019 0.00149 0.00075
Br16 0.00015 0.00011 0.00062
Br17 -0.00036 -0.00065 -0.00032
Br18 -0.00273 -0.00371 0.00017
Br19 -0.00896 -0.00650 0.10946
Br20 -0.00008 -0.00133 0.00039
Br21 -0.00094 0.00012 -0.00038
Br22 -0.00135 -0.00011 0.00064
Br23 0.00002 0.00069 0.00082
Br24 0.00018 0.00014 0.00054
Br25 0.00004 0.00052 0.00019
Br26 -0.00168 -0.00044 0.00008
Br27 0.00023 -0.00037 -0.00168
Br28 -0.00024 0.00023 -0.00152
Br29 0.00339 0.00504 -0.00253
Br30 -0.00084 -0.00022 0.00020
Br31 0.00039 -0.00065 -0.00077
Br32 -0.00027 0.00096 -0.00231
Br33 0.00279 -0.00135 -0.00105
Br34 -0.00084 -0.00042 0.00003
Br35 -0.00005 0.00084 -0.00015
Br36 0.00036 -0.00091 0.00014
Pd1 -0.00040 -0.00008 0.00012
Pd2 0.00019 -0.00110 0.00067
Hg1 0.00037 0.00092 0.00078
Hg2 0.00073 -0.00021 0.00114
Hg3 -0.00903 -0.00285 -0.09580
Hg4 -0.00091 -0.00014 -0.00107
Hg5 -0.00102 -0.00139 -0.00055
Hg6 -0.00042 -0.00063 0.00040

Br20 moved by 0.01500 0.00000 0.00001; energy -272350.999092
Na1 -0.00028 0.00061 -0.00010
Na2 0.00082 -0.00032 -0.00090
Na3 -0.00048 -0.00001 0.00073
Na4 -0.00056 0.00017 -0.00064
Na5 -0.00086 0.00010 -0.00085
Na6 0.00039 -0.00048 -0.00036
Na7 0.01229 0.00431 -0.00261
Na8 0.00094 0.00025 0.00053
Na9 0.00074 -0.00009 -0.00002
Ca1 -0.00121 0.00027 0.00055
Cu1 -0.00060 -0.00023 0.00000
Cu2 -0.00043 -0.00005 -0.00065
Cu3 -0.00003 0.00041 0.00066
Cu4 0.00003 -0.00557 -0.00547
Cu5 0.00344 0.00924 0.00059
Cu6 0.00102 0.00150 0.00042
Cu7 -0.00005 0.00080 -0.00054
Cu8 0.02383 -0.01458 0.00927
Cu9 -0.00025 0.00042 0.00016
Br1 0.00526 -0.00202 0.00515
Br2 0.00074 0.00012 -0.00023
Br3 -0.00018 -0.00171 -0.00003
Br4 0.00087 0.00025 0.00005
Br5 0.00090 0.00043 -0.00006
Br6 -0.00005 0.00027 0.00034
Br7 0.00011 -0.00041 0.00027
Br8 0.00119 -0.00019 -0.00014
Br9 0.00075 0.00193 0.00128
Br10 -0.00049 0.00008 0.00008
Br11 -0.00096 -0.00104 -0.00071
Br12 0.00069 0.00019 -0.00016
Br13 0.00036 0.00068 -0.00016
Br14 0.00203 0.00342 -0.00203
Br15 0.00046 0.00054 0.00032
Br16 0.00028 -0.00306 0.00007
Br17 -0.00028 -0.00059 -0.00033
Br18 0.01125 -0.00231 -0.00491
Br19 0.00129 0.00037 -0.00004
Br20 -0.07003 0.00968 -0.00160
Br21 -0.00087 0.00028 -0.00025
Br22 -0.00145 -0.00035 0.00062
Br23 0.00078 0.00000 0.00038
Br24 0.00231 -0.00419 0.00118
Br25 0.00381 0.00489 0.00245
Br26 -0.00037 0.00000 -0.00043
Br27 0.00008 -0.00067 -0.00092
Br28 -0.00004 0.00062 -0.00135
Br29 0.00060 0.00029 0.00025
Br30 0.00201 -0.00156 -0.00190
Br31 0.00027 -0.00063 -0.00055
Br32 0.00026 0.00019 0.00048
Br33 0.00307 -0.00085 0.00113
Br34 -0.00031 0.00075 -0.00134
Br35 -0.00026 0.00076 0.00011
Br36 0.00053 -0.00103 0.00026
Pd1 -0.00053 0.00020 -0.00007
Pd2 -0.00010 -0.00036 0.00015
Hg1 -0.00026 0.00114 0.00079
Hg2 0.00093 -0.00055 0.00058
Hg3 -0.00133 -0.00082 -0.00042
Hg4 -0.00287 0.00024 -0.00046
Hg5 -0.00121 -0.00111 -0.00028
Hg6 0.00202 -0.00065 0.00165

Br20 moved by -0.01500 0.00000 -0.00001; energy -272350.999093
Na1 -0.00012 -0.00030 0.00073
Na2 0.00020 0.00012 -0.00009
Na3 -0.00020 -0.00040 0.00008
Na4 -0.00042 -0.00026 0.00004
Na5 -0.00041 0.00013 0.00031
Na6 0.00003 0.00018 0.00017
Na7 -0.01245 -0.00402 0.00309
Na8 0.00038 0.00069 0.00001
Na9 0.00029 0.00050 -0.00046
Ca1 0.00013 -0.00106 0.00029
Cu1 -0.00018 -0.00024 -0.00034
Cu2 -0.00033 -0.00003 -0.00078
Cu3 0.00072 0.00071 -0.00022
Cu4 0.00107 0.00774 0.00638
Cu5 -0.00137 -0.00847 -0.00126
Cu6 0.00104 0.00132 0.00042
Cu7 0.00063 -0.00100 -0.00098
Cu8 -0.02397 0.01746 -0.01245
Cu9 -0.00109 0.00011 -0.00016
Br1 -0.00517 0.00147 -0.00582
Br2 0.00083 0.00017 -0.00040
Br3 -0.00018 -0.00150 -0.00005
Br4 0.00025 -0.00014 0.00011
Br5 0.00068 0.00072 0.00008
Br6 0.00014 0.00016 0.00013
Br7 0.00031 -0.00001 -0.00092
Br8 -0.00026 0.00018 0.00095
Br9 -0.00044 -0.00151 -0.00255
Br10 -0.00055 0.00001 -0.00024
Br11 -0.00062 0.00044 0.00177
Br12 0.00019 -0.00023 0.00007
Br13 0.00029 0.00065 -0.00006
Br14 -0.00248 -0.00373 0.00346
Br15 0.00004 0.00029 0.00036
Br16 -0.00166 0.00213 0.00088
Br17 -0.00027 -0.00057 -0.00016
Br18 -0.01468 0.00014 0.00650
Br19 0.00066 0.00013 -0.00010
Br20 0.07067 -0.01408 0.00301
Br21 -0.00080 0.00022 -0.00016
Br22 -0.00149 0.00000 0.00048
Br23 -0.00031 -0.00008 -0.00023
Br24 -0.00199 0.00440 -0.00069
Br25 -0.00360 -0.00395 -0.00224
Br26 -0.00027 0.00062 -0.00028
Br27 0.00036 -0.00041 -0.00095
Br28 -0.00032 0.00031 -0.00136
Br29 0.00039 0.00029 0.00011
Br30 -0.00138 0.00156 0.00198
Br31 0.00050 -0.00046 -0.00034
Br32 -0.00003 0.00002 0.00035
Br33 -0.00234 0.00103 -0.00111
Br34 -0.00084 -0.00129 0.00127
Br35 -0.00003 0.00081 0.00032
Br36 0.00028 -0.00078 0.00017
Pd1 -0.00031 -0.00027 0.00010
Pd2 0.00005 -0.00044 0.00025
Hg1 -0.00051 0.00027 0.00093
Hg2 0.00047 -0.00003 0.00050
Hg3 0.00029 0.00137 -0.00039
Hg4 0.00164 -0.00124 -0.00006
Hg5 -0.00028 0.00015 0.00000
Hg6 -0.00120 0.00001 -0.00042

Br20 moved by -0.00517 0.01408 0.00000; energy -272350.998879
Na1 -0.00019 -0.00011 0.00060
Na2 0.00065 -0.00039 -0.00084
Na3 -0.00018 -0.00047 0.00016
Na4 -0.00045 -0.00023 -0.00010
Na5 -0.00057 0.00065 -0.00032
Na6 -0.00007 0.00034 -0.00020
Na7 0.00045 0.00101 0.00031
Na8 0.00044 0.00084 0.00026
Na9 0.00022 -0.00020 -0.00005
Ca1 0.00020 -0.00128 0.00052
Cu1 -0.00082 -0.00122 0.00011
Cu2 -0.00021 0.00003 -0.00084
Cu3 0.00019 0.00032 0.00031
Cu4 -0.00323 0.02622 0.02272
Cu5 0.00201 0.01062 -0.00074
Cu6 0.00094 0.00147 0.00022
Cu7 0.00175 -0.00231 -0.00130
Cu8 -0.02925 0.01600 -0.01554
Cu9 -0.00063 0.00034 -0.00007
Br1 -0.00335 0.00079 -0.00329
Br2 0.00085 0.00016 -0.00040
Br3 -0.00018 -0.00155 -0.00007
Br4 0.00050 -0.00019 0.00004
Br5 0.00031 0.00095 0.00000
Br6 0.00000 0.00019 0.00045
Br7 0.00024 -0.00036 -0.00076
Br8 0.00027 0.00002 0.00085
Br9 0.00304 0.00525 0.00393
Br10 -0.00054 0.00000 -0.00016
Br11 0.00046 -0.00011 0.00015
Br12 0.00091 0.00052 -0.00051
Br13 0.00034 0.00063 -0.00008
Br14 0.00457 0.00602 -0.00210
Br15 0.00053 0.00072 0.00053
Br16 -0.00210 0.00663 0.00142
Br17 -0.00031 -0.00055 -0.00032
Br18 -0.00994 -0.00187 0.00382
Br19 0.00085 0.00013 -0.00014
Br20 0.03664 -0.09095 -0.00800
Br21 -0.00066 0.00030 -0.00021
Br22 -0.00160 0.00017 0.00059
Br23 0.00007 -0.00008 -0.00015
Br24 -0.00462 0.01267 -0.00252
Br25 0.00683 0.00617 0.00332
Br26 -0.00018 0.00094 -0.00048
Br27 0.00019 -0.00038 -0.00108
Br28 0.00023 0.00104 -0.00121
Br29 0.00041 0.00069 0.00014
Br30 -0.00150 0.00131 0.00176
Br31 0.00033 -0.00035 -0.00034
Br32 0.00002 0.00001 0.00040
Br33 -0.00165 0.00049 -0.00087
Br34 -0.00014 0.00009 -0.00063
Br35 -0.00033 0.00073 0.00046
Br36 0.00049 -0.00080 0.00007
Pd1 -0.00040 -0.00025 0.00006
Pd2 -0.00003 -0.00036 0.00029
Hg1 -0.00009 -0.00014 0.00150
Hg2 0.00064 -0.00019 0.00058
Hg3 -0.00074 0.00160 -0.00044
Hg4 0.00022 -0.00080 -0.00018
Hg5 -0.00116 -0.00260 -0.00031
Hg6 -0.00069 0.00166 -0.00132

Br20 moved by 0.00517 -0.01408 0.00000; energy -272350.998925
Na1 -0.00021 0.00042 0.00003
Na2 0.00037 0.00019 -0.00015
Na3 -0.00050 0.00007 0.00065
Na4 -0.00053 0.00014 -0.00050
Na5 -0.00070 -0.00041 -0.00020
Na6 0.00049 -0.00064 0.00001
Na7 -0.00148 -0.00106 0.00038
Na8 0.00088 0.00009 0.00029
Na9 0.00081 0.00060 -0.00043
Ca1 -0.00128 0.00047 0.00031
Cu1 0.00004 0.00076 -0.00046
Cu2 -0.00055 -0.00011 -0.00059
Cu3 0.00050 0.00080 0.00013
Cu4 0.00400 -0.02203 -0.02013
Cu5 -0.00058 -0.01144 0.00001
Cu6 0.00111 0.00136 0.00061
Cu7 -0.00113 0.00212 -0.00022
Cu8 0.02888 -0.01376 0.01228
Cu9 -0.00071 0.00019 0.00006
Br1 0.00344 -0.00137 0.00268
Br2 0.00073 0.00012 -0.00023
Br3 -0.00018 -0.00166 -0.00001
Br4 0.00061 0.00031 0.00012
Br5 0.00126 0.00019 0.00002
Br6 0.00009 0.00024 0.00001
Br7 0.00017 -0.00006 0.00011
Br8 0.00067 -0.00004 -0.00005
Br9 -0.00280 -0.00490 -0.00529
Br10 -0.00050 0.00009 0.00000
Br11 -0.00204 -0.00046 0.00095
Br12 -0.00003 -0.00056 0.00042
Br13 0.00032 0.00070 -0.00014
Br14 -0.00511 -0.00638 0.00356
Br15 -0.00003 0.00011 0.00015
Br16 0.00079 -0.00774 -0.00049
Br17 -0.00025 -0.00061 -0.00018
Br18 0.00677 -0.00038 -0.00236
Br19 0.00110 0.00036 0.00001
Br20 -0.03410 0.08714 0.00782
Br21 -0.00101 0.00020 -0.00020
Br22 -0.00134 -0.00053 0.00052
Br23 0.00040 0.00000 0.00030
Br24 0.00484 -0.01215 0.00297
Br25 -0.00651 -0.00523 -0.00310
Br26 -0.00045 -0.00031 -0.00024
Br27 0.00025 -0.00071 -0.00079
Br28 -0.00059 -0.00012 -0.00152
Br29 0.00059 -0.00010 0.00021
Br30 0.00213 -0.00129 -0.00167
Br31 0.00044 -0.00074 -0.00055
Br32 0.00021 0.00020 0.00043
Br33 0.00233 -0.00028 0.00087
Br34 -0.00097 -0.00063 0.00056
Br35 0.00004 0.00084 -0.00003
Br36 0.00032 -0.00102 0.00036
Pd1 -0.00044 0.00019 -0.00003
Pd2 -0.00003 -0.00043 0.00011
Hg1 -0.00067 0.00155 0.00024
Hg2 0.00076 -0.00041 0.00050
Hg3 -0.00029 -0.00107 -0.00037
Hg4 -0.00146 -0.00018 -0.00034
Hg5 -0.00033 0.00165 0.00003
Hg6 0.00148 -0.00228 0.00252

Br20 moved by -0.00391 -0.00589 0.01323; energy -272350.999384
Na1 -0.00026 0.00040 0.00002
Na2 0.00042 -0.00010 -0.00046
Na3 -0.00032 -0.00025 0.00022
Na4 -0.00046 0.00002 -0.00034
Na5 -0.00068 0.00002 -0.00029
Na6 0.00025 -0.00035 -0.00034
Na7 -0.00884 -0.00309 0.00210
Na8 0.00079 0.00046 -0.00005
Na9 0.00069 0.00041 0.00000
Ca1 -0.00039 -0.00029 0.00084
Cu1 -0.00037 -0.00027 -0.00013
Cu2 -0.00044 -0.00013 -0.00096
Cu3 0.00071 0.00078 -0.00006
Cu4 -0.00072 0.00441 0.00608
Cu5 -0.00104 -0.00871 -0.00178
Cu6 0.00124 0.00132 0.00048
Cu7 -0.00014 0.00035 -0.00051
Cu8 0.00857 -0.00474 -0.00066
Cu9 -0.00078 0.00028 0.00009
Br1 0.00249 -0.00052 0.00266
Br2 0.00065 0.00015 -0.00034
Br3 -0.00023 -0.00151 0.00005
Br4 0.00044 0.00007 0.00014
Br5 0.00092 0.00049 0.00000
Br6 0.00003 0.00023 0.00035
Br7 0.00090 -0.00200 0.00353
Br8 0.00025 0.00010 0.00056
Br9 0.00047 0.00018 -0.00030
Br10 -0.00048 0.00011 0.00005
Br11 -0.00149 0.00161 0.00154
Br12 0.00013 -0.00038 0.00050
Br13 0.00029 0.00066 -0.00007
Br14 -0.00526 -0.00631 0.00454
Br15 0.00003 0.00027 0.00009
Br16 -0.00050 -0.00213 -0.00003
Br17 -0.00041 -0.00048 -0.00024
Br18 -0.00704 -0.00009 0.00202
Br19 0.00085 0.00020 -0.00029
Br20 0.01139 0.02302 -0.02290
Br21 -0.00084 0.00030 -0.00010
Br22 -0.00140 -0.00018 0.00045
Br23 -0.00001 -0.00002 -0.00028
Br24 0.00142 -0.00309 0.00053
Br25 -0.00049 0.00047 -0.00121
Br26 -0.00036 0.00023 -0.00035
Br27 0.00032 -0.00076 -0.00080
Br28 -0.00035 0.00013 -0.00116
Br29 0.00042 0.00024 0.00005
Br30 -0.00103 0.00101 0.00099
Br31 0.00043 -0.00061 -0.00038
Br32 0.00016 0.00018 0.00059
Br33 0.00084 -0.00006 0.00006
Br34 -0.00134 -0.00170 0.00103
Br35 -0.00003 0.00080 0.00026
Br36 0.00040 -0.00120 0.00052
Pd1 -0.00042 0.00098 -0.00039
Pd2 -0.00005 -0.00034 0.00013
Hg1 -0.00050 0.00090 0.00064
Hg2 0.00070 -0.00039 0.00005
Hg3 0.00011 0.00034 -0.00011
Hg4 0.00020 -0.00089 0.00000
Hg5 -0.00029 0.00102 0.00008
Hg6 0.00045 -0.00151 0.00329

Br20 moved by 0.00391 0.00589 -0.01323; energy -272350.999362
Na1 -0.00013 -0.00009 0.00061
Na2 0.00059 -0.00010 -0.00053
Na3 -0.00036 -0.00016 0.00058
Na4 -0.00052 -0.00011 -0.00026
Na5 -0.00059 0.00021 -0.00023
Na6 0.00016 0.00006 0.00015
Na7 0.00812 0.00314 -0.00138
Na8 0.00053 0.00048 0.00059
Na9 0.00035 -0.00001 -0.00049
Ca1 -0.00067 -0.00052 -0.00001
Cu1 -0.00041 -0.00020 -0.00021
Cu2 -0.00032 0.00005 -0.00047
Cu3 -0.00002 0.00033 0.00050
Cu4 0.00166 -0.00197 -0.00519
Cu5 0.00296 0.00921 0.00092
Cu6 0.00083 0.00150 0.00036
Cu7 0.00072 -0.00056 -0.00101
Cu8 -0.00691 0.00601 -0.00162
Cu9 -0.00057 0.00026 -0.00009
Br1 -0.00232 -0.00007 -0.00322
Br2 0.00093 0.00013 -0.00030
Br3 -0.00013 -0.00169 -0.00012
Br4 0.00067 0.00004 0.00002
Br5 0.00066 0.00065 0.00002
Br6 0.00007 0.00020 0.00012
Br7 -0.00046 0.00154 -0.00406
Br8 0.00069 -0.00012 0.00024
Br9 -0.00015 0.00024 -0.00095
Br10 -0.00057 -0.00002 -0.00022
Br11 -0.00011 -0.00219 -0.00046
Br12 0.00075 0.00033 -0.00059
Br13 0.00036 0.00068 -0.00014
Br14 0.00472 0.00593 -0.00307
Br15 0.00046 0.00056 0.00059
Br16 -0.00087 0.00121 0.00097
Br17 -0.00015 -0.00067 -0.00026
Br18 0.00391 -0.00211 -0.00061
Br19 0.00109 0.00029 0.00015
Br20 -0.01190 -0.02547 0.02339
Br21 -0.00084 0.00020 -0.00031
Br22 -0.00154 -0.00017 0.00066
Br23 0.00049 -0.00006 0.00043
Br24 -0.00109 0.00332 -0.00002
Br25 0.00065 0.00037 0.00138
Br26 -0.00028 0.00040 -0.00036
Br27 0.00012 -0.00033 -0.00106
Br28 0.00000 0.00081 -0.00157
Br29 0.00058 0.00036 0.00030
Br30 0.00164 -0.00100 -0.00088
Br31 0.00034 -0.00048 -0.00051
Br32 0.00007 0.00003 0.00024
Br33 -0.00021 0.00028 -0.00008
Br34 0.00026 0.00122 -0.00113
Br35 -0.00025 0.00077 0.00016
Br36 0.00041 -0.00062 -0.00008
Pd1 -0.00042 -0.00103 0.00042
Pd2 0.00000 -0.00045 0.00027
Hg1 -0.00027 0.00050 0.00109
Hg2 0.00069 -0.00019 0.00102
Hg3 -0.00114 0.00020 -0.00070
Hg4 -0.00143 -0.00009 -0.00052
Hg5 -0.00119 -0.00197 -0.00036
Hg6 0.00032 0.00093 -0.00214

Br21 moved by 0.01500 0.00000 0.00001; energy -272350.998842
Na1 -0.00066 0.00009 0.00034
Na2 0.00005 -0.00013 -0.00087
Na3 0.00039 -0.00108 -0.00067
Na4 -0.00097 -0.00012 -0.00029
Na5 -0.00137 -0.00048 -0.00055
Na6 -0.00004 -0.00009 0.00022
Na7 -0.00063 0.00009 0.00042
Na8 0.00249 -0.00372 -0.00529
Na9 0.00079 -0.00002 -0.00008
Ca1 -0.00069 -0.00009 0.00091
Cu1 -0.00112 -0.00089 -0.00105
Cu2 -0.00082 0.00018 -0.00067
Cu3 0.00109 0.00119 0.00051
Cu4 0.00021 0.00108 0.00084
Cu5 0.00099 0.00042 -0.00034
Cu6 0.00187 0.00155 -0.00021
Cu7 0.00037 -0.00010 -0.00096
Cu8 0.00116 0.00078 -0.00137
Cu9 -0.00097 0.00077 0.00062
Br1 0.00023 -0.00005 -0.00044
Br2 0.00102 0.00018 -0.00038
Br3 -0.00028 -0.00175 0.00002
Br4 0.00117 0.00087 0.00151
Br5 0.00120 0.00098 -0.00003
Br6 -0.00985 -0.00397 0.00152
Br7 0.00401 -0.00375 -0.00428
Br8 0.00191 -0.00027 0.00216
Br9 0.00045 0.00018 -0.00080
Br10 -0.00042 0.00005 -0.00005
Br11 -0.00034 0.00407 -0.00638
Br12 0.00033 -0.00003 0.00058
Br13 0.00050 -0.00065 0.00019
Br14 -0.00051 0.00023 0.00083
Br15 0.00059 0.00051 0.00158
Br16 -0.00059 -0.00036 0.00047
Br17 -0.00034 -0.00196 -0.00046
Br18 -0.00199 -0.00132 0.00124
Br19 0.00091 0.00026 0.00003
Br20 -0.00022 -0.00118 0.00025
Br21 -0.10395 -0.02466 0.00716
Br22 -0.00169 -0.00039 0.00064
Br23 0.00025 -0.00006 0.00027
Br24 0.00017 0.00022 -0.00031
Br25 0.00062 0.00037 0.00025
Br26 -0.00005 0.00052 -0.00188
Br27 0.00107 0.00120 -0.00280
Br28 0.00573 -0.00299 0.00885
Br29 0.00054 0.00066 0.00009
Br30 0.00039 -0.00025 -0.00021
Br31 0.00262 -0.00087 -0.00208
Br32 -0.00034 0.00372 0.00317
Br33 0.00067 0.00012 -0.00008
Br34 -0.00104 -0.00039 -0.00036
Br35 -0.00018 0.00070 0.00014
Br36 0.00043 -0.00115 0.00027
Pd1 -0.00050 0.00051 -0.00025
Pd2 0.00039 -0.00025 0.00019
Hg1 -0.00173 -0.00016 0.00301
Hg2 0.09715 0.03367 -0.00279
Hg3 0.00001 0.00017 -0.00148
Hg4 -0.00031 -0.00028 -0.00158
Hg5 -0.00129 -0.00084 -0.00121
Hg6 0.00110 -0.00105 0.00191

Br21 moved by -0.01500 0.00000 -0.00001; energy -272350.998895
Na1 0.00027 0.00023 0.00029
Na2 0.00097 -0.00007 -0.00012
Na3 -0.00105 0.00070 0.00152
Na4 -0.00001 0.00003 -0.00031
Na5 0.00010 0.00072 0.00002
Na6 0.00046 -0.00021 -0.00041
Na7 -0.00033 -0.00010 0.00027
Na8 -0.00124 0.00468 0.00586
Na9 0.00024 0.00042 -0.00041
Ca1 -0.00038 -0.00071 -0.00008
Cu1 0.00033 0.00042 0.00071
Cu2 0.00006 -0.00027 -0.00076
Cu3 -0.00039 -0.00007 -0.00006
Cu4 0.00070 0.00129 0.00026
Cu5 0.00100 0.00043 -0.00028
Cu6 0.00020 0.00127 0.00104
Cu7 0.00022 -0.00010 -0.00055
Cu8 0.00053 0.00053 -0.00115
Cu9 -0.00037 -0.00025 -0.00063
Br1 -0.00005 -0.00053 -0.00011
Br2 0.00055 0.00011 -0.00025
Br3 -0.00008 -0.00146 -0.00010
Br4 -0.00007 -0.00077 -0.00137
Br5 0.00037 0.00016 0.00005
Br6 0.00994 0.00442 -0.00104
Br7 -0.00351 0.00322 0.00355
Br8 -0.00102 0.00026 -0.00141
Br9 -0.00015 0.00023 -0.00047
Br10 -0.00063 0.00004 -0.00012
Br11 -0.00127 -0.00462 0.00736
Br12 0.00056 -0.00001 -0.00068
Br13 0.00016 0.00200 -0.00040
Br14 0.00004 -0.00052 0.00060
Br15 -0.00010 0.00032 -0.00091
Br16 -0.00080 -0.00056 0.00048
Br17 -0.00022 0.00081 -0.00003
Br18 -0.00112 -0.00091 0.00019
Br19 0.00103 0.00024 -0.00017
Br20 -0.00014 -0.00154 0.00011
Br21 0.09658 0.02283 -0.00761
Br22 -0.00125 0.00004 0.00046
Br23 0.00023 -0.00003 -0.00012
Br24 0.00016 0.00000 0.00081
Br25 -0.00042 0.00053 -0.00007
Br26 -0.00059 0.00010 0.00115
Br27 -0.00064 -0.00232 0.00097
Br28 -0.00597 0.00384 -0.01136
Br29 0.00046 -0.00007 0.00026
Br30 0.00020 0.00029 0.00034
Br31 -0.00192 -0.00019 0.00124
Br32 0.00055 -0.00346 -0.00231
Br33 -0.00003 0.00009 0.00006
Br34 -0.00009 -0.00017 0.00031
Br35 -0.00010 0.00087 0.00029
Br36 0.00038 -0.00067 0.00016
Pd1 -0.00034 -0.00057 0.00027
Pd2 -0.00044 -0.00055 0.00021
Hg1 0.00097 0.00156 -0.00132
Hg2 -0.09000 -0.03193 0.00379
Hg3 -0.00104 0.00037 0.00067
Hg4 -0.00095 -0.00069 0.00108
Hg5 -0.00020 -0.00012 0.00093
Hg6 -0.00033 0.00043 -0.00068

Br21 moved by -0.00517 0.01408 0.00000; energy -272350.999393
Na1 -0.00008 -0.00002 0.00033
Na2 0.00029 -0.00015 -0.00047
Na3 -0.00362 0.00804 0.00826
Na4 -0.00053 -0.00029 -0.00029
Na5 -0.00031 0.00049 -0.00023
Na6 -0.00029 -0.00011 -0.00015
Na7 -0.00046 -0.00005 0.00029
Na8 -0.00215 0.00742 0.01019
Na9 0.00035 0.00030 -0.00026
Ca1 -0.00052 -0.00063 0.00005
Cu1 0.00008 -0.00002 0.00029
Cu2 -0.00021 -0.00115 -0.00082
Cu3 0.00064 0.00031 0.00072
Cu4 0.00026 0.00145 0.00075
Cu5 0.00109 0.00042 -0.00039
Cu6 0.00104 0.00103 0.00083
Cu7 0.00036 -0.00015 -0.00066
Cu8 0.00085 0.00074 -0.00141
Cu9 -0.00052 0.00015 -0.00008
Br1 0.00026 -0.00024 -0.00008
Br2 0.00071 0.00019 -0.00034
Br3 -0.00016 -0.00122 -0.00018
Br4 0.00111 0.00054 0.00043
Br5 0.00063 0.00044 -0.00007
Br6 0.00136 -0.00081 -0.00003
Br7 -0.00284 0.00159 0.00170
Br8 -0.00016 0.00006 0.00011
Br9 0.00009 0.00017 -0.00064
Br10 -0.00052 0.00011 -0.00013
Br11 0.00063 0.00055 -0.00222
Br12 0.00039 0.00005 -0.00021
Br13 -0.00068 0.00326 -0.00025
Br14 -0.00021 -0.00001 0.00085
Br15 0.00014 0.00043 -0.00005
Br16 -0.00076 -0.00045 0.00047
Br17 -0.00166 0.00378 -0.00047
Br18 -0.00150 -0.00127 0.00108
Br19 0.00104 0.00032 0.00008
Br20 -0.00014 -0.00136 0.00025
Br21 0.01172 -0.02861 -0.01985
Br22 -0.00165 -0.00011 0.00053
Br23 0.00026 -0.00007 0.00009
Br24 0.00004 0.00015 0.00005
Br25 0.00036 0.00038 0.00003
Br26 -0.00050 0.00003 0.00041
Br27 0.00080 -0.00014 -0.00108
Br28 -0.00237 0.00062 -0.00459
Br29 0.00058 0.00039 0.00024
Br30 0.00014 0.00014 0.00028
Br31 -0.00047 -0.00057 -0.00012
Br32 0.00169 0.00451 0.00250
Br33 0.00021 0.00017 0.00021
Br34 -0.00045 -0.00025 -0.00004
Br35 -0.00006 0.00094 0.00016
Br36 0.00019 -0.00067 0.00007
Pd1 0.00013 -0.00037 0.00036
Pd2 -0.00010 -0.00117 0.00073
Hg1 0.00012 0.00103 0.00059
Hg2 -0.00277 0.00076 0.00269
Hg3 -0.00066 0.00018 -0.00082
Hg4 -0.00071 -0.00037 -0.00022
Hg5 -0.00050 -0.00066 0.00009
Hg6 0.00005 -0.00023 0.00048

Br21 moved by 0.00517 -0.01408 0.00000; energy -272350.999378
Na1 -0.00032 0.00033 0.00030
Na2 0.00074 -0.00005 -0.00052
Na3 0.00275 -0.00810 -0.00700
Na4 -0.00045 0.00020 -0.00031
Na5 -0.00096 -0.00025 -0.00029
Na6 0.00070 -0.00019 -0.00004
Na7 -0.00051 0.00003 0.00039
Na8 0.00352 -0.00669 -0.01009
Na9 0.00068 0.00011 -0.00022
Ca1 -0.00055 -0.00018 0.00078
Cu1 -0.00086 -0.00044 -0.00063
Cu2 -0.00052 0.00108 -0.00060
Cu3 0.00006 0.00080 -0.00029
Cu4 0.00065 0.00091 0.00035
Cu5 0.00090 0.00043 -0.00023
Cu6 0.00102 0.00179 0.00001
Cu7 0.00023 -0.00005 -0.00086
Cu8 0.00084 0.00057 -0.00111
Cu9 -0.00082 0.00038 0.00008
Br1 -0.00008 -0.00033 -0.00046
Br2 0.00087 0.00009 -0.00030
Br3 -0.00019 -0.00198 0.00010
Br4 -0.00001 -0.00044 -0.00028
Br5 0.00095 0.00070 0.00009
Br6 -0.00117 0.00129 0.00049
Br7 0.00329 -0.00201 -0.00234
Br8 0.00108 -0.00008 0.00068
Br9 0.00021 0.00025 -0.00063
Br10 -0.00052 -0.00001 -0.00003
Br11 -0.00219 -0.00117 0.00330
Br12 0.00049 -0.00010 0.00011
Br13 0.00130 -0.00183 0.00004
Br14 -0.00026 -0.00028 0.00057
Br15 0.00035 0.00039 0.00072
Br16 -0.00062 -0.00048 0.00048
Br17 0.00117 -0.00513 -0.00002
Br18 -0.00162 -0.00096 0.00035
Br19 0.00091 0.00017 -0.00022
Br20 -0.00022 -0.00136 0.00011
Br21 -0.01283 0.02916 0.01944
Br22 -0.00129 -0.00024 0.00058
Br23 0.00021 -0.00001 0.00006
Br24 0.00029 0.00007 0.00045
Br25 -0.00016 0.00052 0.00015
Br26 -0.00014 0.00059 -0.00113
Br27 -0.00037 -0.00095 -0.00078
Br28 0.00200 0.00035 0.00184
Br29 0.00042 0.00020 0.00011
Br30 0.00045 -0.00011 -0.00015
Br31 0.00123 -0.00051 -0.00076
Br32 -0.00141 -0.00426 -0.00165
Br33 0.00043 0.00004 -0.00023
Br34 -0.00068 -0.00030 -0.00001
Br35 -0.00023 0.00063 0.00027
Br36 0.00062 -0.00114 0.00036
Pd1 -0.00098 0.00030 -0.00034
Pd2 0.00005 0.00037 -0.00033
Hg1 -0.00088 0.00037 0.00113
Hg2 0.00360 -0.00154 -0.00159
Hg3 -0.00036 0.00036 0.00001
Hg4 -0.00053 -0.00060 -0.00029
Hg5 -0.00098 -0.00029 -0.00036
Hg6 0.00074 -0.00040 0.00076

Br21 moved by -0.00391 -0.00589 0.01323; energy -272350.999365
Na1 -0.00004 0.00024 0.00036
Na2 0.00112 0.00017 -0.00022
Na3 -0.00176 0.00296 0.00288
Na4 -0.00033 -0.00002 -0.00030
Na5 -0.00020 0.00035 -0.00012
Na6 0.00023 -0.00022 -0.00011
Na7 -0.00043 -0.00008 0.00018
Na8 -0.00211 0.00748 0.00865
Na9 0.00041 0.00053 -0.00061
Ca1 -0.00049 -0.00097 -0.00027
Cu1 -0.00095 -0.00038 -0.00068
Cu2 -0.00033 0.00018 -0.00076
Cu3 0.00004 0.00088 0.00006
Cu4 0.00092 0.00099 -0.00019
Cu5 0.00100 0.00033 -0.00043
Cu6 0.00017 0.00188 0.00060
Cu7 0.00008 -0.00001 -0.00080
Cu8 0.00089 0.00069 -0.00138
Cu9 -0.00056 -0.00001 -0.00021
Br1 0.00012 -0.00034 -0.00009
Br2 0.00077 0.00014 -0.00036
Br3 -0.00010 -0.00155 -0.00019
Br4 0.00063 0.00000 -0.00035
Br5 0.00114 0.00053 0.00017
Br6 0.00313 0.00201 -0.00144
Br7 -0.00236 0.00187 0.00134
Br8 0.00086 -0.00008 -0.00009
Br9 0.00016 0.00030 -0.00046
Br10 -0.00059 -0.00001 -0.00017
Br11 -0.00342 -0.00572 0.00820
Br12 0.00049 -0.00002 -0.00012
Br13 0.00080 0.00020 -0.00024
Br14 -0.00014 -0.00003 0.00077
Br15 0.00038 0.00043 0.00047
Br16 -0.00079 -0.00050 0.00056
Br17 0.00021 -0.00175 -0.00024
Br18 -0.00122 -0.00105 0.00116
Br19 0.00110 0.00032 0.00008
Br20 -0.00022 -0.00145 0.00021
Br21 0.04078 0.00587 -0.02390
Br22 -0.00109 -0.00024 0.00060
Br23 0.00029 -0.00005 0.00010
Br24 0.00036 -0.00022 0.00090
Br25 -0.00052 0.00048 0.00020
Br26 -0.00120 0.00020 0.00323
Br27 -0.00087 -0.00207 -0.00008
Br28 0.00177 0.00051 -0.00036
Br29 0.00047 0.00005 0.00052
Br30 0.00021 0.00024 0.00024
Br31 -0.00085 -0.00034 0.00015
Br32 0.00058 -0.00018 -0.00086
Br33 0.00014 0.00020 0.00017
Br34 -0.00060 -0.00039 0.00015
Br35 -0.00014 0.00081 0.00023
Br36 0.00034 -0.00079 0.00004
Pd1 -0.00053 -0.00038 0.00047
Pd2 -0.00002 -0.00035 0.00052
Hg1 0.00071 0.00144 0.00016
Hg2 -0.03589 -0.01207 0.00176
Hg3 -0.00085 -0.00006 -0.00028
Hg4 -0.00109 -0.00042 0.00020
Hg5 -0.00101 -0.00046 -0.00009
Hg6 0.00039 -0.00002 0.00007

Br21 moved by 0.00391 0.00589 -0.01323; energy -272350.999367
Na1 -0.00035 0.00008 0.00028
Na2 -0.00010 -0.00037 -0.00077
Na3 0.00105 -0.00330 -0.00207
Na4 -0.00065 -0.00007 -0.00030
Na5 -0.00107 -0.00011 -0.00041
Na6 0.00019 -0.00008 -0.00008
Na7 -0.00054 0.00007 0.00050
Na8 0.00345 -0.00678 -0.00823
Na9 0.00062 -0.00012 0.00012
Ca1 -0.00058 0.00015 0.00110
Cu1 0.00017 -0.00008 0.00034
Cu2 -0.00043 -0.00026 -0.00067
Cu3 0.00065 0.00023 0.00037
Cu4 -0.00002 0.00138 0.00129
Cu5 0.00099 0.00052 -0.00020
Cu6 0.00190 0.00094 0.00023
Cu7 0.00051 -0.00019 -0.00071
Cu8 0.00080 0.00062 -0.00115
Cu9 -0.00079 0.00054 0.00020
Br1 0.00006 -0.00024 -0.00046
Br2 0.00081 0.00015 -0.00027
Br3 -0.00026 -0.00166 0.00012
Br4 0.00048 0.00011 0.00050
Br5 0.00044 0.00061 -0.00015
Br6 -0.00294 -0.00154 0.00192
Br7 0.00280 -0.00231 -0.00198
Br8 0.00008 0.00006 0.00090
Br9 0.00014 0.00012 -0.00081
Br10 -0.00046 0.00011 0.00000
Br11 0.00194 0.00526 -0.00730
Br12 0.00039 -0.00003 0.00003
Br13 -0.00015 0.00114 0.00003
Br14 -0.00033 -0.00026 0.00065
Br15 0.00011 0.00040 0.00020
Br16 -0.00059 -0.00042 0.00039
Br17 -0.00077 0.00059 -0.00026
Br18 -0.00189 -0.00118 0.00026
Br19 0.00085 0.00018 -0.00023
Br20 -0.00014 -0.00127 0.00015
Br21 -0.04307 -0.00533 0.02328
Br22 -0.00186 -0.00012 0.00051
Br23 0.00019 -0.00003 0.00005
Br24 -0.00003 0.00043 -0.00041
Br25 0.00073 0.00042 -0.00002
Br26 0.00054 0.00044 -0.00382
Br27 0.00126 0.00094 -0.00177
Br28 -0.00212 0.00046 -0.00241
Br29 0.00053 0.00054 -0.00017
Br30 0.00038 -0.00021 -0.00012
Br31 0.00159 -0.00073 -0.00102
Br32 -0.00035 0.00036 0.00167
Br33 0.00049 0.00002 -0.00018
Br34 -0.00053 -0.00016 -0.00020
Br35 -0.00015 0.00076 0.00020
Br36 0.00047 -0.00103 0.00039
Pd1 -0.00030 0.00032 -0.00044
Pd2 -0.00003 -0.00045 -0.00012
Hg1 -0.00146 -0.00003 0.00156
Hg2 0.03773 0.01147 -0.00028
Hg3 -0.00018 0.00060 -0.00053
Hg4 -0.00015 -0.00055 -0.00073
Hg5 -0.00048 -0.00049 -0.00018
Hg6 0.00039 -0.00060 0.00117

Br22 moved by 0.01500 0.00000 0.00001; energy -272350.998967
Na1 -0.00016 0.00027 0.00039
Na2 -0.00055 -0.00074 -0.00056
Na3 -0.00029 -0.00027 0.00045
Na4 -0.00104 -0.00025 -0.00013
Na5 -0.00118 0.00001 -0.00019
Na6 0.00006 -0.00015 -0.00010
Na7 -0.00095 -0.00013 0.00032
Na8 0.00075 0.00085 0.00043
Na9 -0.00099 -0.00042 -0.00026
Ca1 -0.00167 -0.00085 0.00015
Cu1 -0.00044 -0.00013 -0.00113
Cu2 -0.00004 0.00014 -0.00002
Cu3 0.00032 0.00038 0.00020
Cu4 -0.00024 0.00167 0.00077
Cu5 0.00178 0.00039 -0.00026
Cu6 0.02548 0.00538 0.02216
Cu7 0.00777 0.00280 -0.01042
Cu8 0.00092 0.00150 -0.00117
Cu9 -0.00055 0.00021 0.00008
Br1 -0.00006 -0.00053 -0.00048
Br2 0.00084 0.00036 -0.00027
Br3 0.00374 0.00418 0.00518
Br4 0.00053 -0.00003 0.00027
Br5 -0.00163 -0.00034 -0.00036
Br6 0.00095 0.00034 0.00065
Br7 0.00024 -0.00037 -0.00025
Br8 0.00188 0.00240 -0.00251
Br9 -0.00008 0.00019 -0.00065
Br10 -0.00037 0.00005 -0.00005
Br11 0.00713 -0.00448 0.00537
Br12 0.00490 -0.00136 -0.00209
Br13 0.00005 0.00066 0.00065
Br14 0.00054 -0.00207 0.00036
Br15 0.00858 -0.00111 0.00590
Br16 0.00209 0.00614 -0.00134
Br17 -0.00041 -0.00055 -0.00032
Br18 -0.00184 -0.00278 0.00088
Br19 0.00112 0.00014 -0.00021
Br20 -0.00016 -0.00149 0.00021
Br21 -0.00106 -0.00003 0.00004
Br22 -0.08579 -0.00592 -0.01301
Br23 0.00151 0.00183 0.00247
Br24 0.00910 -0.00388 -0.00440
Br25 0.00077 0.00054 -0.00001
Br26 0.00086 0.00077 -0.00023
Br27 0.00026 -0.00068 -0.00107
Br28 0.00002 0.00035 -0.00024
Br29 0.00112 0.00021 0.00027
Br30 0.00037 0.00032 -0.00013
Br31 0.00037 -0.00039 -0.00091
Br32 0.00015 0.00002 0.00039
Br33 0.00078 0.00078 0.00010
Br34 0.00008 -0.00026 -0.00020
Br35 -0.00012 0.00061 -0.00024
Br36 0.00050 -0.00100 0.00042
Pd1 -0.00037 -0.00012 -0.00031
Pd2 -0.00037 -0.00007 -0.00107
Hg1 -0.00084 0.00058 0.00300
Hg2 0.00030 0.00061 -0.00123
Hg3 -0.00058 0.00107 -0.00049
Hg4 0.00219 0.00407 -0.00010
Hg5 0.01380 -0.01010 -0.00618
Hg6 -0.00004 0.00065 0.00146

Br22 moved by -0.01500 0.00000 -0.00001; energy -272350.999014
Na1 -0.00023 0.00004 0.00024
Na2 0.00158 0.00054 -0.00043
Na3 -0.00038 -0.00015 0.00037
Na4 0.00007 0.00017 -0.00048
Na5 -0.00009 0.00023 -0.00033
Na6 0.00036 -0.00015 -0.00009
Na7 -0.00002 0.00012 0.00036
Na8 0.00057 0.00008 0.00011
Na9 0.00203 0.00083 -0.00022
Ca1 0.00062 0.00005 0.00069
Cu1 -0.00035 -0.00033 0.00081
Cu2 -0.00074 -0.00022 -0.00142
Cu3 0.00038 0.00075 0.00023
Cu4 0.00115 0.00070 0.00033
Cu5 0.00020 0.00046 -0.00037
Cu6 -0.02194 -0.00218 -0.01950
Cu7 -0.00688 -0.00275 0.00829
Cu8 0.00077 -0.00020 -0.00135
Cu9 -0.00080 0.00032 -0.00008
Br1 0.00024 -0.00005 -0.00007
Br2 0.00074 -0.00007 -0.00036
Br3 -0.00410 -0.00731 -0.00519
Br4 0.00057 0.00014 -0.00012
Br5 0.00322 0.00149 0.00046
Br6 -0.00085 0.00009 -0.00019
Br7 0.00018 -0.00006 -0.00039
Br8 -0.00095 -0.00246 0.00336
Br9 0.00039 0.00023 -0.00062
Br10 -0.00069 0.00004 -0.00011
Br11 -0.00857 0.00377 -0.00423
Br12 -0.00414 0.00136 0.00212
Br13 0.00062 0.00067 -0.00090
Br14 -0.00102 0.00181 0.00107
Br15 -0.00830 0.00200 -0.00546
Br16 -0.00349 -0.00702 0.00227
Br17 -0.00014 -0.00061 -0.00018
Br18 -0.00128 0.00055 0.00054
Br19 0.00082 0.00036 0.00007
Br20 -0.00020 -0.00123 0.00015
Br21 -0.00062 0.00052 -0.00045
Br22 0.08223 0.00432 0.01267
Br23 -0.00104 -0.00194 -0.00236
Br24 -0.00858 0.00401 0.00477
Br25 -0.00057 0.00035 0.00019
Br26 -0.00151 -0.00015 -0.00049
Br27 0.00018 -0.00040 -0.00080
Br28 -0.00038 0.00058 -0.00250
Br29 -0.00013 0.00039 0.00008
Br30 0.00022 -0.00029 0.00026
Br31 0.00041 -0.00070 0.00002
Br32 0.00007 0.00021 0.00043
Br33 -0.00015 -0.00057 -0.00012
Br34 -0.00121 -0.00030 0.00014
Br35 -0.00016 0.00096 0.00068
Br36 0.00032 -0.00082 0.00001
Pd1 -0.00047 0.00005 0.00034
Pd2 0.00033 -0.00072 0.00149
Hg1 0.00009 0.00082 -0.00131
Hg2 0.00111 -0.00121 0.00231
Hg3 -0.00044 -0.00054 -0.00033
Hg4 -0.00349 -0.00521 -0.00042
Hg5 -0.01639 0.00991 0.00622
Hg6 0.00083 -0.00128 -0.00020

Br22 moved by -0.00517 0.01408 0.00000; energy -272350.999298
Na1 -0.00018 0.00020 0.00022
Na2 0.00125 0.00054 -0.00038
Na3 -0.00031 -0.00019 0.00052
Na4 -0.00060 -0.00029 -0.00026
Na5 -0.00115 -0.00009 -0.00020
Na6 0.00032 -0.00018 -0.00010
Na7 -0.00097 -0.00018 0.00030
Na8 0.00083 -0.00016 0.00017
Na9 0.00149 0.00083 -0.00035
Ca1 -0.00095 -0.00080 0.00045
Cu1 -0.00032 -0.00032 0.00057
Cu2 -0.00069 -0.00005 -0.00128
Cu3 0.00039 0.00077 0.00011
Cu4 0.00082 0.00081 0.00018
Cu5 0.00096 -0.00030 0.00003
Cu6 -0.00068 -0.00177 -0.00243
Cu7 0.00143 0.00235 -0.00445
Cu8 0.00117 0.00023 -0.00162
Cu9 -0.00087 0.00035 0.00013
Br1 0.00006 -0.00021 -0.00009
Br2 0.00095 0.00029 -0.00032
Br3 0.00139 0.00238 0.00171
Br4 0.00042 0.00028 0.00010
Br5 0.00125 0.00027 -0.00059
Br6 -0.00026 0.00019 -0.00013
Br7 0.00021 0.00002 -0.00038
Br8 0.00277 0.00199 -0.00338
Br9 0.00029 0.00025 -0.00082
Br10 -0.00074 -0.00010 -0.00008
Br11 -0.00657 0.00279 -0.00184
Br12 -0.00333 0.00054 0.00167
Br13 0.00079 0.00063 -0.00054
Br14 -0.00204 0.00452 0.00098
Br15 -0.00609 0.00072 -0.00413
Br16 0.00333 0.00498 -0.00162
Br17 -0.00012 -0.00058 -0.00014
Br18 -0.00306 0.00327 0.00064
Br19 0.00095 0.00050 0.00001
Br20 -0.00035 -0.00102 0.00025
Br21 -0.00096 0.00033 -0.00042
Br22 0.02336 -0.03772 0.00616
Br23 0.00216 0.00152 0.00307
Br24 -0.00497 0.00162 0.00281
Br25 -0.00006 0.00017 0.00025
Br26 -0.00059 0.00018 -0.00052
Br27 0.00025 -0.00059 -0.00093
Br28 -0.00036 0.00061 -0.00232
Br29 0.00021 0.00038 0.00017
Br30 0.00048 0.00024 -0.00002
Br31 0.00034 -0.00052 -0.00075
Br32 0.00014 0.00013 0.00049
Br33 0.00058 0.00098 0.00013
Br34 -0.00080 -0.00032 0.00015
Br35 -0.00014 0.00095 0.00060
Br36 0.00042 -0.00107 0.00042
Pd1 -0.00059 -0.00004 -0.00006
Pd2 -0.00008 -0.00053 0.00027
Hg1 -0.00023 0.00067 0.00079
Hg2 0.00104 -0.00095 0.00180
Hg3 0.00014 -0.00130 -0.00035
Hg4 0.00145 0.00366 -0.00009
Hg5 -0.01427 0.00898 0.00544
Hg6 0.00070 -0.00080 0.00000

Br22 moved by 0.00517 -0.01408 0.00000; energy -272350.999290
Na1 -0.00021 0.00011 0.00041
Na2 -0.00023 -0.00074 -0.00061
Na3 -0.00037 -0.00022 0.00029
Na4 -0.00037 0.00021 -0.00034
Na5 -0.00012 0.00033 -0.00032
Na6 0.00009 -0.00012 -0.00009
Na7 0.00001 0.00017 0.00038
Na8 0.00049 0.00110 0.00037
Na9 -0.00046 -0.00043 -0.00014
Ca1 -0.00011 0.00001 0.00039
Cu1 -0.00047 -0.00014 -0.00090
Cu2 -0.00008 -0.00003 -0.00015
Cu3 0.00030 0.00035 0.00032
Cu4 0.00008 0.00156 0.00092
Cu5 0.00102 0.00115 -0.00065
Cu6 0.00258 0.00469 0.00320
Cu7 -0.00088 -0.00262 0.00297
Cu8 0.00052 0.00107 -0.00089
Cu9 -0.00048 0.00019 -0.00013
Br1 0.00013 -0.00036 -0.00046
Br2 0.00063 0.00000 -0.00031
Br3 -0.00176 -0.00565 -0.00180
Br4 0.00068 -0.00018 0.00006
Br5 0.00036 0.00088 0.00065
Br6 0.00036 0.00025 0.00059
Br7 0.00022 -0.00045 -0.00025
Br8 -0.00187 -0.00203 0.00423
Br9 0.00001 0.00017 -0.00045
Br10 -0.00030 0.00020 -0.00009
Br11 0.00503 -0.00341 0.00290
Br12 0.00418 -0.00058 -0.00174
Br13 -0.00015 0.00070 0.00031
Br14 0.00154 -0.00470 0.00045
Br15 0.00651 0.00011 0.00472
Br16 -0.00465 -0.00588 0.00252
Br17 -0.00044 -0.00058 -0.00036
Br18 -0.00001 -0.00566 0.00078
Br19 0.00099 0.00000 -0.00016
Br20 -0.00001 -0.00169 0.00011
Br21 -0.00071 0.00016 0.00001
Br22 -0.02490 0.03728 -0.00515
Br23 -0.00170 -0.00161 -0.00294
Br24 0.00534 -0.00138 -0.00234
Br25 0.00027 0.00072 -0.00007
Br26 -0.00006 0.00044 -0.00019
Br27 0.00019 -0.00048 -0.00094
Br28 0.00000 0.00032 -0.00040
Br29 0.00078 0.00021 0.00019
Br30 0.00011 -0.00021 0.00015
Br31 0.00043 -0.00057 -0.00013
Br32 0.00009 0.00008 0.00035
Br33 0.00005 -0.00077 -0.00015
Br34 -0.00033 -0.00023 -0.00020
Br35 -0.00014 0.00062 -0.00018
Br36 0.00040 -0.00074 0.00002
Pd1 -0.00024 -0.00003 0.00009
Pd2 0.00004 -0.00026 0.00013
Hg1 -0.00052 0.00073 0.00090
Hg2 0.00035 0.00036 -0.00073
Hg3 -0.00114 0.00185 -0.00046
Hg4 -0.00289 -0.00484 -0.00043
Hg5 0.01176 -0.00959 -0.00549
Hg6 0.00008 0.00017 0.00125

Br22 moved by -0.00391 -0.00589 0.01323; energy -272350.999171
Na1 -0.00020 -0.00040 -0.00011
Na2 0.00084 -0.00013 -0.00035
Na3 -0.00034 0.00018 -0.00007
Na4 -0.00048 0.00000 -0.00026
Na5 0.00002 0.00039 -0.00021
Na6 0.00024 -0.00013 -0.00032
Na7 -0.00018 0.00012 0.00052
Na8 0.00056 0.00055 0.00025
Na9 0.00093 0.00018 0.00007
Ca1 0.00072 0.00021 0.00079
Cu1 -0.00066 0.00051 -0.00027
Cu2 -0.00019 -0.00052 -0.00137
Cu3 0.00035 0.00051 0.00008
Cu4 0.00060 0.00119 0.00094
Cu5 0.00024 0.00094 -0.00037
Cu6 0.01259 0.00245 0.01443
Cu7 -0.01036 -0.00692 0.01936
Cu8 0.00063 0.00010 -0.00109
Cu9 -0.00068 0.00040 -0.00029
Br1 0.00009 -0.00012 -0.00021
Br2 0.00076 0.00010 -0.00004
Br3 0.00149 -0.00025 0.00058
Br4 0.00061 0.00001 -0.00015
Br5 0.00357 0.00146 0.00934
Br6 -0.00022 0.00009 0.00040
Br7 0.00020 -0.00027 -0.00028
Br8 -0.00276 -0.00403 0.00511
Br9 0.00025 0.00001 -0.00051
Br10 -0.00055 0.00009 0.00000
Br11 0.00230 -0.00083 0.00098
Br12 -0.00221 0.00069 0.00261
Br13 0.00002 0.00126 0.00426
Br14 -0.00002 -0.00055 0.00062
Br15 0.00101 0.00026 0.00142
Br16 -0.00651 -0.01051 0.00292
Br17 -0.00022 -0.00051 -0.00021
Br18 -0.00070 -0.00196 0.00043
Br19 0.00079 0.00014 -0.00019
Br20 -0.00006 -0.00139 0.00008
Br21 -0.00061 0.00033 -0.00014
Br22 0.01016 0.01836 -0.05731
Br23 -0.00022 -0.00046 -0.00125
Br24 -0.00629 0.00310 0.00255
Br25 -0.00015 0.00048 -0.00023
Br26 -0.00149 -0.00018 -0.00035
Br27 0.00002 -0.00018 -0.00065
Br28 -0.00017 0.00041 -0.00123
Br29 0.00022 0.00036 -0.00020
Br30 0.00020 -0.00038 0.00047
Br31 0.00040 -0.00093 0.00047
Br32 0.00009 0.00020 0.00030
Br33 -0.00005 -0.00069 -0.00035
Br34 -0.00089 -0.00015 0.00011
Br35 -0.00029 0.00093 0.00074
Br36 0.00044 -0.00077 0.00024
Pd1 -0.00043 -0.00009 0.00006
Pd2 -0.00067 -0.00058 0.00012
Hg1 0.00082 0.00109 -0.00196
Hg2 0.00078 -0.00016 0.00030
Hg3 -0.00055 0.00049 -0.00009
Hg4 -0.00251 -0.00374 -0.00053
Hg5 -0.00191 0.00046 -0.00023
Hg6 0.00066 -0.00119 0.00020

Br22 moved by 0.00391 0.00589 -0.01323; energy -272350.999129
Na1 -0.00019 0.00071 0.00074
Na2 0.00018 -0.00007 -0.00064
Na3 -0.00033 -0.00058 0.00088
Na4 -0.00049 -0.00009 -0.00034
Na5 -0.00128 -0.00016 -0.00032
Na6 0.00017 -0.00017 0.00013
Na7 -0.00078 -0.00013 0.00016
Na8 0.00076 0.00039 0.00029
Na9 0.00010 0.00022 -0.00056
Ca1 -0.00180 -0.00101 0.00004
Cu1 -0.00012 -0.00098 -0.00007
Cu2 -0.00058 0.00043 -0.00006
Cu3 0.00035 0.00060 0.00035
Cu4 0.00031 0.00117 0.00016
Cu5 0.00175 -0.00009 -0.00026
Cu6 -0.01005 0.00056 -0.01345
Cu7 0.01234 0.00743 -0.02295
Cu8 0.00106 0.00120 -0.00143
Cu9 -0.00067 0.00013 0.00029
Br1 0.00010 -0.00045 -0.00034
Br2 0.00082 0.00019 -0.00060
Br3 -0.00188 -0.00300 -0.00071
Br4 0.00049 0.00010 0.00030
Br5 -0.00204 -0.00033 -0.00956
Br6 0.00031 0.00034 0.00006
Br7 0.00022 -0.00015 -0.00035
Br8 0.00360 0.00388 -0.00418
Br9 0.00005 0.00040 -0.00076
Br10 -0.00050 0.00000 -0.00017
Br11 -0.00388 0.00025 0.00005
Br12 0.00307 -0.00073 -0.00264
Br13 0.00063 0.00010 -0.00437
Br14 -0.00045 0.00025 0.00080
Br15 -0.00051 0.00057 -0.00074
Br16 0.00525 0.00982 -0.00202
Br17 -0.00033 -0.00065 -0.00029
Br18 -0.00241 -0.00027 0.00099
Br19 0.00116 0.00036 0.00005
Br20 -0.00030 -0.00133 0.00028
Br21 -0.00105 0.00017 -0.00026
Br22 -0.01505 -0.01952 0.06063
Br23 0.00069 0.00038 0.00140
Br24 0.00671 -0.00293 -0.00208
Br25 0.00035 0.00041 0.00041
Br26 0.00087 0.00081 -0.00036
Br27 0.00042 -0.00091 -0.00123
Br28 -0.00018 0.00052 -0.00149
Br29 0.00078 0.00023 0.00056
Br30 0.00039 0.00041 -0.00035
Br31 0.00038 -0.00015 -0.00136
Br32 0.00015 0.00002 0.00053
Br33 0.00068 0.00090 0.00033
Br34 -0.00024 -0.00040 -0.00016
Br35 0.00000 0.00064 -0.00031
Br36 0.00037 -0.00104 0.00019
Pd1 -0.00041 0.00002 -0.00003
Pd2 0.00061 -0.00022 0.00029
Hg1 -0.00158 0.00031 0.00366
Hg2 0.00062 -0.00043 0.00078
Hg3 -0.00047 0.00005 -0.00072
Hg4 0.00121 0.00267 -0.00008
Hg5 0.00051 -0.00144 -0.00016
Hg6 0.00012 0.00056 0.00104

Br23 moved by 0.01500 0.00000 0.00001; energy -272350.999347
Na1 0.00005 0.00022 0.00018
Na2 0.00040 0.00015 -0.00021
Na3 -0.00027 -0.00030 0.00025
Na4 -0.00040 -0.00026 -0.00004
Na5 -0.00057 0.00009 0.00013
Na6 0.00021 -0.00004 0.00001
Na7 0.01745 0.00662 -0.00355
Na8 0.00054 0.00075 -0.00030
Na9 0.00022 0.00060 -0.00035
Ca1 -0.00027 -0.00114 0.00023
Cu1 -0.00011 -0.00030 -0.00029
Cu2 -0.00039 -0.00005 -0.00073
Cu3 0.00055 0.00075 -0.00003
Cu4 -0.00036 0.00104 0.00057
Cu5 0.00090 0.00035 -0.00025
Cu6 0.00074 0.00141 0.00012
Cu7 -0.00008 -0.00040 -0.00042
Cu8 -0.00008 0.00044 -0.00080
Cu9 -0.00105 0.00016 -0.00022
Br1 0.00388 -0.00101 -0.00240
Br2 0.00079 0.00018 -0.00041
Br3 -0.00002 -0.00133 0.00013
Br4 0.00031 -0.00008 0.00023
Br5 0.00240 0.00318 -0.00148
Br6 0.00010 0.00020 0.00014
Br7 0.00032 -0.00026 -0.00028
Br8 -0.00149 -0.00017 -0.00303
Br9 0.00014 0.00024 -0.00059
Br10 -0.00051 0.00006 -0.00012
Br11 -0.00037 -0.00029 0.00049
Br12 0.00026 -0.00006 -0.00001
Br13 0.00033 0.00066 -0.00006
Br14 -0.00025 -0.00042 0.00068
Br15 0.00005 -0.00043 0.00007
Br16 -0.00050 -0.00028 0.00043
Br17 -0.00025 -0.00058 -0.00017
Br18 0.00445 -0.00416 0.00309
Br19 0.00080 -0.00053 -0.00022
Br20 0.00036 -0.00133 0.00007
Br21 -0.00083 0.00028 -0.00013
Br22 -0.00020 0.00234 0.00153
Br23 -0.03639 -0.00849 -0.01131
Br24 0.00039 0.00010 0.00021
Br25 0.00208 -0.00029 -0.00145
Br26 -0.00031 0.00038 -0.00034
Br27 0.00050 -0.00066 -0.00086
Br28 -0.00024 0.00042 -0.00139
Br29 0.00044 0.00027 0.00018
Br30 0.00098 0.00092 0.00070
Br31 0.00050 -0.00022 -0.00048
Br32 0.00010 0.00011 0.00051
Br33 0.00037 0.00177 -0.00145
Br34 0.00217 -0.00049 0.00124
Br35 0.00014 0.00078 0.00016
Br36 0.00045 -0.00115 0.00085
Pd1 -0.00029 0.00015 -0.00015
Pd2 -0.00003 -0.00041 0.00008
Hg1 -0.00089 0.00061 0.00106
Hg2 0.00059 -0.00028 0.00049
Hg3 0.00026 0.00142 -0.00058
Hg4 0.00274 0.00033 0.01953
Hg5 0.00022 -0.00049 0.00003
Hg6 -0.00103 -0.00112 0.00065

Br23 moved by -0.01500 0.00000 -0.00001; energy -272350.999334
Na1 -0.00045 0.00010 0.00045
Na2 0.00062 -0.00036 -0.00078
Na3 -0.00040 -0.00011 0.00056
Na4 -0.00058 0.00016 -0.00056
Na5 -0.00071 0.00014 -0.00065
Na6 0.00021 -0.00026 -0.00020
Na7 -0.01956 -0.00713 0.00447
Na8 0.00078 0.00019 0.00084
Na9 0.00081 -0.00020 -0.00014
Ca1 -0.00080 0.00034 0.00059
Cu1 -0.00067 -0.00017 -0.00006
Cu2 -0.00037 -0.00003 -0.00069
Cu3 0.00015 0.00037 0.00047
Cu4 0.00127 0.00132 0.00053
Cu5 0.00108 0.00050 -0.00038
Cu6 0.00133 0.00141 0.00072
Cu7 0.00066 0.00020 -0.00110
Cu8 0.00177 0.00086 -0.00171
Cu9 -0.00030 0.00037 0.00022
Br1 -0.00356 0.00040 0.00177
Br2 0.00079 0.00011 -0.00023
Br3 -0.00034 -0.00188 -0.00021
Br4 0.00079 0.00019 -0.00007
Br5 -0.00081 -0.00199 0.00148
Br6 -0.00001 0.00023 0.00032
Br7 0.00011 -0.00016 -0.00036
Br8 0.00237 0.00015 0.00390
Br9 0.00016 0.00018 -0.00068
Br10 -0.00053 0.00003 -0.00005
Br11 -0.00120 -0.00031 0.00056
Br12 0.00062 0.00001 -0.00009
Br13 0.00033 0.00067 -0.00015
Br14 -0.00022 0.00012 0.00074
Br15 0.00045 0.00126 0.00061
Br16 -0.00089 -0.00065 0.00052
Br17 -0.00030 -0.00058 -0.00032
Br18 -0.00754 0.00192 -0.00162
Br19 0.00114 0.00102 0.00008
Br20 -0.00073 -0.00138 0.00029
Br21 -0.00085 0.00022 -0.00028
Br22 -0.00275 -0.00270 -0.00042
Br23 0.03819 0.00892 0.01182
Br24 -0.00006 0.00011 0.00029
Br25 -0.00191 0.00119 0.00166
Br26 -0.00033 0.00024 -0.00037
Br27 -0.00007 -0.00041 -0.00102
Br28 -0.00012 0.00051 -0.00133
Br29 0.00055 0.00032 0.00017
Br30 -0.00040 -0.00090 -0.00058
Br31 0.00027 -0.00086 -0.00042
Br32 0.00013 0.00010 0.00032
Br33 0.00027 -0.00155 0.00143
Br34 -0.00337 -0.00006 -0.00133
Br35 -0.00042 0.00079 0.00026
Br36 0.00035 -0.00064 -0.00043
Pd1 -0.00054 -0.00024 0.00019
Pd2 -0.00002 -0.00039 0.00032
Hg1 0.00012 0.00079 0.00066
Hg2 0.00081 -0.00031 0.00058
Hg3 -0.00128 -0.00089 -0.00023
Hg4 -0.00417 -0.00133 -0.02062
Hg5 -0.00171 -0.00046 -0.00032
Hg6 0.00182 0.00049 0.00059

Br23 moved by -0.00517 0.01408 0.00000; energy -272350.999526
Na1 -0.00017 0.00015 0.00036
Na2 0.00058 -0.00028 -0.00060
Na3 -0.00035 -0.00025 0.00032
Na4 -0.00046 -0.00030 -0.00003
Na5 -0.00068 0.00049 -0.00017
Na6 0.00021 -0.00020 -0.00015
Na7 -0.00034 -0.00012 0.00027
Na8 0.00074 0.00033 0.00057
Na9 0.00086 -0.00003 -0.00019
Ca1 -0.00091 -0.00139 0.00008
Cu1 -0.00041 -0.00051 0.00015
Cu2 -0.00037 -0.00005 -0.00078
Cu3 0.00028 0.00057 0.00035
Cu4 0.00088 0.00136 0.00058
Cu5 0.00100 0.00036 -0.00035
Cu6 0.00082 0.00136 0.00014
Cu7 0.00004 -0.00028 -0.00046
Cu8 0.00120 0.00095 -0.00157
Cu9 -0.00085 0.00016 -0.00016
Br1 -0.00203 -0.00010 0.00084
Br2 0.00081 0.00014 -0.00040
Br3 -0.00008 -0.00138 0.00007
Br4 0.00051 0.00012 -0.00008
Br5 0.00310 0.00302 -0.00146
Br6 0.00004 0.00021 0.00028
Br7 0.00023 -0.00024 -0.00043
Br8 0.00115 -0.00276 0.00190
Br9 0.00015 0.00025 -0.00062
Br10 -0.00051 0.00008 -0.00008
Br11 -0.00099 -0.00032 0.00063
Br12 0.00044 0.00003 0.00002
Br13 0.00032 0.00069 -0.00007
Br14 -0.00035 0.00024 0.00073
Br15 -0.00040 0.00299 0.00081
Br16 -0.00056 -0.00025 0.00051
Br17 -0.00029 -0.00057 -0.00025
Br18 -0.00532 -0.00002 -0.00066
Br19 0.00022 0.00242 -0.00017
Br20 -0.00033 -0.00139 0.00024
Br21 -0.00085 0.00021 -0.00026
Br22 -0.00014 0.00116 0.00128
Br23 0.00488 -0.01146 0.00572
Br24 0.00013 0.00000 0.00023
Br25 -0.00128 0.00054 0.00091
Br26 -0.00030 0.00041 -0.00030
Br27 0.00018 -0.00064 -0.00106
Br28 -0.00018 0.00045 -0.00138
Br29 0.00041 0.00062 0.00013
Br30 0.00081 0.00042 0.00054
Br31 0.00044 -0.00022 -0.00052
Br32 0.00014 0.00001 0.00036
Br33 0.00168 0.00209 -0.00161
Br34 -0.00209 -0.00036 -0.00060
Br35 -0.00024 0.00075 0.00035
Br36 0.00042 -0.00096 0.00003
Pd1 -0.00046 -0.00007 0.00013
Pd2 -0.00004 -0.00040 0.00015
Hg1 -0.00091 0.00059 0.00093
Hg2 0.00074 -0.00023 0.00056
Hg3 -0.00018 -0.00058 0.00025
Hg4 -0.00170 0.00310 -0.00571
Hg5 -0.00071 -0.00110 -0.00085
Hg6 0.00102 0.00020 0.00053

Br23 moved by 0.00517 -0.01408 0.00000; energy -272350.999530
Na1 -0.00024 0.00016 0.00028
Na2 0.00044 0.00008 -0.00039
Na3 -0.00033 -0.00016 0.00049
Na4 -0.00052 0.00021 -0.00057
Na5 -0.00059 -0.00025 -0.00036
Na6 0.00020 -0.00010 -0.00004
Na7 -0.00050 0.00016 0.00038
Na8 0.00058 0.00060 -0.00002
Na9 0.00017 0.00043 -0.00029
Ca1 -0.00015 0.00058 0.00075
Cu1 -0.00037 0.00004 -0.00048
Cu2 -0.00039 -0.00003 -0.00064
Cu3 0.00043 0.00055 0.00009
Cu4 0.00003 0.00100 0.00051
Cu5 0.00099 0.00049 -0.00028
Cu6 0.00124 0.00146 0.00069
Cu7 0.00055 0.00008 -0.00106
Cu8 0.00049 0.00035 -0.00095
Cu9 -0.00049 0.00037 0.00016
Br1 0.00226 -0.00047 -0.00141
Br2 0.00077 0.00015 -0.00024
Br3 -0.00029 -0.00183 -0.00015
Br4 0.00059 -0.00001 0.00023
Br5 -0.00147 -0.00183 0.00145
Br6 0.00005 0.00022 0.00018
Br7 0.00019 -0.00018 -0.00021
Br8 -0.00025 0.00274 -0.00102
Br9 0.00015 0.00016 -0.00065
Br10 -0.00054 0.00001 -0.00009
Br11 -0.00059 -0.00027 0.00043
Br12 0.00044 -0.00007 -0.00011
Br13 0.00034 0.00065 -0.00014
Br14 -0.00013 -0.00053 0.00070
Br15 0.00087 -0.00205 -0.00011
Br16 -0.00083 -0.00068 0.00044
Br17 -0.00027 -0.00058 -0.00025
Br18 0.00220 -0.00219 0.00210
Br19 0.00175 -0.00201 0.00003
Br20 -0.00003 -0.00132 0.00012
Br21 -0.00082 0.00029 -0.00015
Br22 -0.00280 -0.00153 -0.00017
Br23 -0.00448 0.01125 -0.00476
Br24 0.00020 0.00022 0.00026
Br25 0.00148 0.00035 -0.00072
Br26 -0.00035 0.00021 -0.00042
Br27 0.00025 -0.00044 -0.00081
Br28 -0.00018 0.00048 -0.00134
Br29 0.00058 -0.00003 0.00022
Br30 -0.00023 -0.00040 -0.00042
Br31 0.00033 -0.00086 -0.00037
Br32 0.00009 0.00021 0.00047
Br33 -0.00106 -0.00187 0.00161
Br34 0.00093 -0.00020 0.00054
Br35 -0.00005 0.00081 0.00008
Br36 0.00039 -0.00083 0.00039
Pd1 -0.00037 -0.00002 -0.00009
Pd2 -0.00001 -0.00039 0.00025
Hg1 0.00014 0.00081 0.00079
Hg2 0.00066 -0.00037 0.00051
Hg3 -0.00084 0.00112 -0.00107
Hg4 0.00042 -0.00404 0.00436
Hg5 -0.00078 0.00014 0.00055
Hg6 -0.00024 -0.00083 0.00071

Br23 moved by -0.00391 -0.00589 0.01323; energy -272350.998724
Na1 -0.00013 0.00023 -0.00021
Na2 0.00052 -0.00030 -0.00075
Na3 -0.00031 -0.00031 0.00018
Na4 -0.00061 0.00034 -0.00084
Na5 -0.00009 0.00014 -0.00077
Na6 0.00015 -0.00034 -0.00031
Na7 -0.01346 -0.00470 0.00364
Na8 0.00049 0.00072 -0.00010
Na9 0.00036 0.00021 0.00021
Ca1 -0.00067 0.00018 0.00189
Cu1 -0.00071 0.00026 -0.00031
Cu2 -0.00031 -0.00005 -0.00095
Cu3 0.00034 0.00082 -0.00015
Cu4 0.00093 0.00131 0.00071
Cu5 0.00106 0.00057 -0.00016
Cu6 0.00119 0.00128 0.00053
Cu7 0.00061 0.00017 -0.00055
Cu8 0.00108 0.00051 -0.00092
Cu9 -0.00082 0.00013 -0.00028
Br1 -0.00335 -0.00030 0.00035
Br2 0.00061 0.00015 -0.00015
Br3 -0.00012 -0.00151 0.00017
Br4 0.00064 -0.00009 0.00017
Br5 -0.00289 -0.00352 0.00142
Br6 -0.00007 0.00020 0.00041
Br7 0.00027 -0.00055 0.00008
Br8 0.00403 0.00101 -0.00278
Br9 0.00004 0.00016 -0.00064
Br10 -0.00049 0.00008 0.00002
Br11 -0.00103 -0.00013 0.00075
Br12 0.00043 0.00005 -0.00001
Br13 0.00039 0.00068 -0.00010
Br14 -0.00025 -0.00046 0.00064
Br15 0.00030 -0.00028 -0.00022
Br16 -0.00075 -0.00063 0.00015
Br17 -0.00031 -0.00051 -0.00024
Br18 0.00354 -0.00323 0.00196
Br19 0.00117 -0.00029 -0.00074
Br20 -0.00007 -0.00147 -0.00013
Br21 -0.00066 0.00033 -0.00010
Br22 -0.00041 0.00184 0.00076
Br23 0.00261 0.00912 -0.13153
Br24 0.00010 0.00014 -0.00008
Br25 -0.00207 0.00126 0.00068
Br26 -0.00007 0.00031 -0.00039
Br27 0.00026 -0.00072 -0.00055
Br28 -0.00013 0.00037 -0.00123
Br29 0.00064 0.00014 0.00001
Br30 0.00065 0.00054 -0.00005
Br31 0.00039 -0.00112 0.00089
Br32 0.00012 0.00012 0.00064
Br33 -0.00202 -0.00479 0.00192
Br34 0.00111 -0.00005 0.00018
Br35 -0.00035 0.00109 0.00069
Br36 0.00088 -0.00170 0.00323
Pd1 -0.00050 0.00071 -0.00054
Pd2 -0.00017 -0.00043 0.00000
Hg1 0.00064 0.00132 0.00068
Hg2 0.00060 -0.00023 0.00015
Hg3 -0.00057 0.00113 0.00009
Hg4 0.00703 0.00078 0.12130
Hg5 -0.00021 -0.00046 0.00051
Hg6 0.00044 -0.00024 0.00074

Br23 moved by 0.00391 0.00589 -0.01323; energy -272350.998748
Na1 -0.00028 0.00008 0.00085
Na2 0.00049 0.00010 -0.00024
Na3 -0.00037 -0.00010 0.00063
Na4 -0.00037 -0.00043 0.00024
Na5 -0.00117 0.00009 0.00025
Na6 0.00026 0.00004 0.00013
Na7 0.01216 0.00461 -0.00302
Na8 0.00083 0.00021 0.00064
Na9 0.00066 0.00020 -0.00070
Ca1 -0.00041 -0.00100 -0.00105
Cu1 -0.00006 -0.00073 -0.00004
Cu2 -0.00045 -0.00004 -0.00047
Cu3 0.00037 0.00030 0.00058
Cu4 -0.00003 0.00105 0.00039
Cu5 0.00093 0.00028 -0.00048
Cu6 0.00088 0.00154 0.00030
Cu7 -0.00002 -0.00037 -0.00097
Cu8 0.00061 0.00079 -0.00160
Cu9 -0.00054 0.00040 0.00028
Br1 0.00360 -0.00028 -0.00091
Br2 0.00097 0.00013 -0.00048
Br3 -0.00025 -0.00170 -0.00026
Br4 0.00046 0.00020 -0.00001
Br5 0.00459 0.00480 -0.00144
Br6 0.00016 0.00023 0.00005
Br7 0.00015 0.00014 -0.00073
Br8 -0.00306 -0.00097 0.00384
Br9 0.00027 0.00025 -0.00062
Br10 -0.00055 0.00001 -0.00019
Br11 -0.00054 -0.00046 0.00030
Br12 0.00046 -0.00010 -0.00008
Br13 0.00026 0.00065 -0.00011
Br14 -0.00023 0.00017 0.00078
Br15 0.00020 0.00110 0.00090
Br16 -0.00063 -0.00029 0.00081
Br17 -0.00025 -0.00065 -0.00026
Br18 -0.00660 0.00101 -0.00054
Br19 0.00077 0.00079 0.00059
Br20 -0.00029 -0.00125 0.00049
Br21 -0.00101 0.00017 -0.00031
Br22 -0.00253 -0.00220 0.00034
Br23 -0.00330 -0.00982 0.12551
Br24 0.00023 0.00008 0.00059
Br25 0.00226 -0.00037 -0.00050
Br26 -0.00057 0.00032 -0.00032
Br27 0.00018 -0.00036 -0.00132
Br28 -0.00022 0.00056 -0.00149
Br29 0.00036 0.00045 0.00034
Br30 -0.00004 -0.00050 0.00019
Br31 0.00039 0.00006 -0.00179
Br32 0.00011 0.00009 0.00019
Br33 0.00260 0.00491 -0.00188
Br34 -0.00224 -0.00051 -0.00022
Br35 0.00007 0.00048 -0.00027
Br36 -0.00009 -0.00009 -0.00293
Pd1 -0.00034 -0.00080 0.00058
Pd2 0.00011 -0.00037 0.00040
Hg1 -0.00144 0.00007 0.00105
Hg2 0.00079 -0.00036 0.00092
Hg3 -0.00046 -0.00060 -0.00089
Hg4 -0.00691 -0.00113 -0.11577
Hg5 -0.00128 -0.00049 -0.00079
Hg6 0.00033 -0.00040 0.00051

Br24 moved by 0.01500 0.00000 0.00001; energy -272350.999185
Na1 -0.00021 -0.00006 -0.00024
Na2 0.00040 -0.00041 -0.00094
Na3 -0.00026 -0.00029 0.00056
Na4 -0.00048 -0.00009 -0.00045
Na5 -0.00082 0.00041 -0.00066
Na6 0.00032 -0.00033 -0.00041
Na7 -0.00095 0.00034 0.00040
Na8 0.00087 0.00051 0.00047
Na9 0.00990 0.00311 -0.00042
Ca1 -0.00024 -0.00062 0.00043
Cu1 -0.00114 0.00019 -0.00017
Cu2 -0.00029 0.00002 -0.00059
Cu3 -0.00031 0.00003 0.00079
Cu4 0.00104 0.00357 -0.00094
Cu5 0.00094 0.00140 -0.00012
Cu6 0.00186 0.00128 0.00058
Cu7 0.01696 -0.01478 0.00021
Cu8 0.00036 0.00417 -0.00254
Cu9 -0.00045 0.00038 0.00003
Br1 0.00148 0.00279 0.00351
Br2 0.00095 0.00021 -0.00022
Br3 -0.00028 -0.00166 -0.00005
Br4 0.00079 0.00027 -0.00015
Br5 0.00785 -0.00165 0.00583
Br6 0.00010 0.00024 0.00041
Br7 0.00015 -0.00005 -0.00043
Br8 0.00079 0.00011 0.00033
Br9 0.00010 -0.00002 -0.00062
Br10 -0.00048 0.00007 0.00005
Br11 -0.00189 -0.00037 0.00340
Br12 0.00104 -0.00008 -0.00060
Br13 0.00027 0.00068 -0.00011
Br14 -0.00017 -0.00046 0.00064
Br15 0.00073 0.00050 0.00053
Br16 0.00114 -0.00337 0.00062
Br17 -0.00038 -0.00053 -0.00039
Br18 0.00013 0.00186 -0.00129
Br19 0.00112 0.00029 -0.00003
Br20 0.00196 -0.00560 0.00035
Br21 -0.00083 0.00012 -0.00003
Br22 0.00727 -0.00239 -0.00512
Br23 0.00047 0.00000 0.00009
Br24 -0.05802 0.01083 -0.00076
Br25 0.00378 -0.00043 0.00234
Br26 0.00005 0.00227 -0.00187
Br27 -0.00015 -0.00071 -0.00106
Br28 0.00064 0.00042 -0.00072
Br29 0.00092 0.00134 0.00063
Br30 0.00024 -0.00009 0.00002
Br31 0.00025 -0.00069 -0.00052
Br32 0.00021 0.00021 0.00055
Br33 0.00050 0.00001 -0.00001
Br34 0.00337 -0.00134 -0.00298
Br35 -0.00032 0.00066 0.00019
Br36 0.00110 -0.00111 0.00026
Pd1 -0.00055 0.00002 -0.00004
Pd2 -0.00001 -0.00036 0.00017
Hg1 0.00100 0.00036 0.00258
Hg2 0.00056 0.00003 -0.00024
Hg3 -0.00104 -0.00032 -0.00040
Hg4 -0.00142 -0.00094 -0.00014
Hg5 -0.00261 0.00057 -0.00013
Hg6 0.00170 -0.00058 -0.00058

Br24 moved by -0.01500 0.00000 -0.00001; energy -272350.999175
Na1 -0.00019 0.00037 0.00087
Na2 0.00062 0.00021 -0.00006
Na3 -0.00041 -0.00012 0.00025
Na4 -0.00049 0.00000 -0.00015
Na5 -0.00045 -0.00017 0.00013
Na6 0.00009 0.00003 0.00022
Na7 -0.00002 -0.00034 0.00028
Na8 0.00045 0.00042 0.00007
Na9 -0.00827 -0.00245 -0.00007
Ca1 -0.00081 -0.00018 0.00041
Cu1 0.00037 -0.00067 -0.00018
Cu2 -0.00047 -0.00010 -0.00084
Cu3 0.00100 0.00108 -0.00034
Cu4 -0.00011 -0.00125 0.00205
Cu5 0.00105 -0.00054 -0.00051
Cu6 0.00020 0.00154 0.00026
Cu7 -0.01785 0.01609 -0.00190
Cu8 0.00138 -0.00295 0.00002
Cu9 -0.00090 0.00016 -0.00003
Br1 -0.00129 -0.00337 -0.00407
Br2 0.00063 0.00007 -0.00041
Br3 -0.00008 -0.00155 -0.00003
Br4 0.00031 -0.00016 0.00031
Br5 -0.00641 0.00284 -0.00596
Br6 0.00000 0.00019 0.00005
Br7 0.00027 -0.00038 -0.00021
Br8 0.00015 -0.00013 0.00047
Br9 0.00020 0.00043 -0.00064
Br10 -0.00056 0.00002 -0.00022
Br11 0.00031 -0.00023 -0.00239
Br12 -0.00017 0.00003 0.00051
Br13 0.00039 0.00065 -0.00010
Br14 -0.00030 0.00017 0.00078
Br15 -0.00024 0.00033 0.00015
Br16 -0.00254 0.00243 0.00032
Br17 -0.00017 -0.00063 -0.00011
Br18 -0.00324 -0.00411 0.00274
Br19 0.00082 0.00020 -0.00012
Br20 -0.00235 0.00290 0.00001
Br21 -0.00084 0.00037 -0.00037
Br22 -0.01042 0.00210 0.00639
Br23 0.00001 -0.00008 0.00006
Br24 0.05931 -0.01233 0.00146
Br25 -0.00347 0.00129 -0.00209
Br26 -0.00071 -0.00164 0.00114
Br27 0.00058 -0.00036 -0.00081
Br28 -0.00100 0.00052 -0.00200
Br29 0.00008 -0.00072 -0.00027
Br30 0.00035 0.00012 0.00011
Br31 0.00052 -0.00039 -0.00037
Br32 0.00002 0.00000 0.00028
Br33 0.00013 0.00019 -0.00001
Br34 -0.00438 0.00076 0.00282
Br35 0.00003 0.00091 0.00024
Br36 -0.00028 -0.00071 0.00017
Pd1 -0.00029 -0.00008 0.00008
Pd2 -0.00005 -0.00044 0.00023
Hg1 -0.00173 0.00103 -0.00088
Hg2 0.00083 -0.00062 0.00132
Hg3 0.00002 0.00087 -0.00041
Hg4 0.00017 -0.00003 -0.00037
Hg5 0.00114 -0.00155 -0.00015
Hg6 -0.00093 -0.00003 0.00189

Br24 moved by -0.00517 0.01408 0.00000; energy -272350.998997
Na1 -0.00030 0.00105 0.00040
Na2 0.00057 0.00037 -0.00059
Na3 -0.00030 -0.00054 0.00080
Na4 -0.00046 -0.00025 -0.00056
Na5 -0.00044 -0.00008 -0.00004
Na6 0.00056 -0.00066 -0.00046
Na7 0.00013 -0.00014 0.00020
Na8 0.00068 0.00025 0.00050
Na9 -0.00068 0.00109 -0.00036
Ca1 -0.00140 -0.00190 0.00021
Cu1 -0.00003 -0.00050 -0.00002
Cu2 -0.00049 -0.00009 -0.00088
Cu3 0.00074 0.00095 0.00013
Cu4 -0.00245 0.00046 -0.00213
Cu5 0.00179 -0.00193 -0.00053
Cu6 0.00034 0.00167 0.00010
Cu7 -0.01703 0.01432 -0.00317
Cu8 0.00804 0.02457 0.00079
Cu9 -0.00077 0.00011 -0.00001
Br1 0.00317 0.00427 0.00549
Br2 0.00055 0.00004 -0.00036
Br3 -0.00010 -0.00170 0.00002
Br4 0.00075 0.00045 -0.00011
Br5 -0.00477 0.00227 -0.00412
Br6 -0.00008 0.00022 0.00012
Br7 0.00026 -0.00053 -0.00015
Br8 0.00035 -0.00022 0.00039
Br9 0.00003 0.00070 -0.00085
Br10 -0.00049 0.00007 0.00013
Br11 -0.00016 -0.00106 -0.00426
Br12 0.00004 0.00007 0.00047
Br13 0.00039 0.00065 -0.00009
Br14 -0.00061 0.00071 0.00086
Br15 0.00015 0.00048 0.00028
Br16 -0.00418 0.00912 0.00126
Br17 -0.00012 -0.00066 -0.00017
Br18 0.00159 0.00251 -0.00154
Br19 0.00129 0.00052 0.00011
Br20 -0.00487 0.01087 0.00040
Br21 -0.00073 0.00037 -0.00055
Br22 -0.00827 0.00073 0.00474
Br23 0.00015 -0.00017 0.00006
Br24 0.03257 -0.07655 0.00214
Br25 -0.00239 0.00062 -0.00137
Br26 0.00055 0.00334 -0.00249
Br27 0.00013 -0.00061 -0.00110
Br28 -0.00086 0.00046 -0.00205
Br29 0.00133 0.00143 0.00106
Br30 0.00013 0.00052 0.00003
Br31 0.00028 -0.00032 -0.00041
Br32 0.00038 0.00026 0.00063
Br33 0.00020 0.00061 0.00015
Br34 -0.00311 0.00001 0.00125
Br35 -0.00016 0.00085 0.00006
Br36 -0.00020 -0.00073 0.00007
Pd1 -0.00025 -0.00012 0.00009
Pd2 -0.00012 -0.00027 0.00004
Hg1 -0.00050 0.00207 -0.00172
Hg2 0.00081 -0.00081 0.00142
Hg3 -0.00093 -0.00117 -0.00048
Hg4 -0.00071 0.00051 -0.00019
Hg5 0.00058 -0.00167 -0.00049
Hg6 -0.00058 0.00310 0.00684

Br24 moved by 0.00517 -0.01408 0.00000; energy -272350.998995
Na1 -0.00010 -0.00074 0.00023
Na2 0.00045 -0.00057 -0.00039
Na3 -0.00037 0.00013 0.00001
Na4 -0.00051 0.00016 -0.00004
Na5 -0.00083 0.00031 -0.00048
Na6 -0.00016 0.00037 0.00027
Na7 -0.00110 0.00012 0.00048
Na8 0.00063 0.00068 0.00004
Na9 0.00169 -0.00068 -0.00013
Ca1 0.00032 0.00110 0.00062
Cu1 -0.00074 0.00003 -0.00032
Cu2 -0.00027 0.00002 -0.00055
Cu3 -0.00004 0.00017 0.00031
Cu4 0.00355 0.00170 0.00353
Cu5 0.00025 0.00280 -0.00008
Cu6 0.00172 0.00115 0.00073
Cu7 0.01557 -0.01315 0.00136
Cu8 -0.00709 -0.02543 -0.00350
Cu9 -0.00058 0.00042 0.00002
Br1 -0.00310 -0.00492 -0.00615
Br2 0.00103 0.00025 -0.00027
Br3 -0.00026 -0.00151 -0.00010
Br4 0.00035 -0.00034 0.00027
Br5 0.00621 -0.00113 0.00406
Br6 0.00018 0.00021 0.00034
Br7 0.00016 0.00011 -0.00049
Br8 0.00059 0.00020 0.00041
Br9 0.00027 -0.00029 -0.00042
Br10 -0.00056 0.00002 -0.00030
Br11 -0.00142 0.00048 0.00528
Br12 0.00084 -0.00012 -0.00055
Br13 0.00027 0.00068 -0.00012
Br14 0.00013 -0.00101 0.00056
Br15 0.00035 0.00035 0.00040
Br16 0.00272 -0.00978 -0.00027
Br17 -0.00043 -0.00050 -0.00032
Br18 -0.00476 -0.00479 0.00301
Br19 0.00066 -0.00003 -0.00026
Br20 0.00467 -0.01391 0.00000
Br21 -0.00094 0.00013 0.00013
Br22 0.00524 -0.00109 -0.00358
Br23 0.00032 0.00009 0.00010
Br24 -0.02957 0.07789 -0.00121
Br25 0.00265 0.00028 0.00158
Br26 -0.00113 -0.00265 0.00173
Br27 0.00031 -0.00047 -0.00077
Br28 0.00050 0.00048 -0.00068
Br29 -0.00031 -0.00084 -0.00070
Br30 0.00046 -0.00049 0.00009
Br31 0.00050 -0.00078 -0.00045
Br32 -0.00015 -0.00005 0.00020
Br33 0.00044 -0.00039 -0.00016
Br34 0.00205 -0.00054 -0.00133
Br35 -0.00013 0.00074 0.00039
Br36 0.00102 -0.00109 0.00036
Pd1 -0.00059 0.00005 -0.00005
Pd2 0.00007 -0.00053 0.00036
Hg1 -0.00026 -0.00065 0.00336
Hg2 0.00059 0.00021 -0.00032
Hg3 -0.00009 0.00171 -0.00033
Hg4 -0.00053 -0.00148 -0.00033
Hg5 -0.00206 0.00071 0.00020
Hg6 0.00139 -0.00379 -0.00577

Br24 moved by -0.00391 -0.00589 0.01323; energy -272350.999333
Na1 -0.00030 -0.00015 0.00012
Na2 0.00030 -0.00046 -0.00045
Na3 -0.00040 0.00001 -0.00004
Na4 -0.00047 -0.00001 -0.00026
Na5 -0.00071 0.00033 -0.00036
Na6 0.00016 -0.00019 -0.00026
Na7 -0.00066 -0.00016 0.00076
Na8 0.00055 0.00070 0.00004
Na9 -0.00367 -0.00173 -0.00002
Ca1 -0.00039 0.00030 0.00105
Cu1 -0.00037 -0.00017 -0.00012
Cu2 -0.00036 -0.00011 -0.00084
Cu3 0.00056 0.00056 -0.00008
Cu4 0.00303 0.00032 0.00326
Cu5 0.00098 0.00132 -0.00013
Cu6 0.00131 0.00104 0.00057
Cu7 0.00184 -0.00244 -0.00231
Cu8 -0.00260 -0.00770 -0.00602
Cu9 -0.00065 0.00032 -0.00004
Br1 0.00016 -0.00093 -0.00094
Br2 0.00092 0.00020 -0.00026
Br3 -0.00019 -0.00154 0.00003
Br4 0.00032 -0.00024 0.00048
Br5 0.00312 0.00053 0.00184
Br6 0.00056 0.00023 0.00050
Br7 0.00028 -0.00020 -0.00042
Br8 0.00047 -0.00004 0.00041
Br9 0.00010 0.00000 -0.00061
Br10 -0.00049 0.00016 -0.00002
Br11 -0.00038 -0.00109 0.01415
Br12 0.00024 0.00004 0.00003
Br13 0.00033 0.00070 -0.00012
Br14 -0.00014 -0.00037 0.00065
Br15 -0.00007 0.00034 -0.00002
Br16 0.00006 -0.00247 -0.00006
Br17 -0.00046 -0.00059 -0.00026
Br18 -0.00482 -0.00558 0.00310
Br19 0.00075 0.00009 -0.00048
Br20 0.00178 -0.00711 -0.00047
Br21 -0.00138 -0.00012 0.00022
Br22 -0.00629 0.00130 0.00267
Br23 0.00015 -0.00003 -0.00027
Br24 0.00974 0.02921 -0.02778
Br25 0.00156 0.00017 0.00059
Br26 -0.00178 -0.00379 0.00172
Br27 0.00058 -0.00071 0.00075
Br28 -0.00002 0.00031 -0.00094
Br29 0.00035 0.00015 -0.00020
Br30 0.00043 -0.00017 0.00002
Br31 0.00052 -0.00066 -0.00046
Br32 0.00005 0.00019 0.00063
Br33 0.00033 -0.00011 -0.00015
Br34 -0.00393 0.00066 0.00098
Br35 -0.00008 0.00074 0.00017
Br36 0.00024 -0.00093 0.00073
Pd1 -0.00045 0.00009 -0.00025
Pd2 -0.00005 -0.00049 0.00013
Hg1 -0.00029 -0.00125 0.00533
Hg2 0.00034 0.00081 -0.00123
Hg3 0.00001 0.00129 -0.00022
Hg4 -0.00023 -0.00053 0.00005
Hg5 0.00025 -0.00087 0.00027
Hg6 -0.00073 0.00083 0.00483

Br24 moved by 0.00391 0.00589 -0.01323; energy -272350.999331
Na1 -0.00009 0.00046 0.00051
Na2 0.00073 0.00026 -0.00054
Na3 -0.00027 -0.00042 0.00086
Na4 -0.00051 -0.00007 -0.00033
Na5 -0.00056 -0.00009 -0.00016
Na6 0.00026 -0.00012 0.00006
Na7 -0.00030 0.00015 -0.00008
Na8 0.00076 0.00023 0.00050
Na9 0.00478 0.00215 -0.00042
Ca1 -0.00067 -0.00111 -0.00024
Cu1 -0.00041 -0.00029 -0.00022
Cu2 -0.00040 0.00003 -0.00059
Cu3 0.00014 0.00056 0.00051
Cu4 -0.00188 0.00177 -0.00194
Cu5 0.00100 -0.00047 -0.00050
Cu6 0.00075 0.00179 0.00028
Cu7 -0.00125 0.00221 0.00086
Cu8 0.00422 0.00869 0.00328
Cu9 -0.00069 0.00021 0.00004
Br1 0.00004 0.00036 0.00044
Br2 0.00066 0.00009 -0.00038
Br3 -0.00017 -0.00167 -0.00011
Br4 0.00078 0.00035 -0.00033
Br5 -0.00156 0.00058 -0.00181
Br6 -0.00045 0.00020 -0.00003
Br7 0.00015 -0.00023 -0.00022
Br8 0.00046 0.00002 0.00039
Br9 0.00020 0.00042 -0.00065
Br10 -0.00056 -0.00007 -0.00015
Br11 -0.00116 0.00048 -0.01272
Br12 0.00064 -0.00009 -0.00012
Br13 0.00033 0.00063 -0.00009
Br14 -0.00033 0.00008 0.00077
Br15 0.00056 0.00049 0.00070
Br16 -0.00142 0.00153 0.00102
Br17 -0.00010 -0.00057 -0.00024
Br18 0.00165 0.00327 -0.00163
Br19 0.00119 0.00041 0.00034
Br20 -0.00212 0.00436 0.00082
Br21 -0.00030 0.00061 -0.00062
Br22 0.00331 -0.00163 -0.00158
Br23 0.00033 -0.00005 0.00043
Br24 -0.00979 -0.02841 0.02804
Br25 -0.00135 0.00072 -0.00041
Br26 0.00125 0.00458 -0.00251
Br27 -0.00016 -0.00038 -0.00271
Br28 -0.00033 0.00062 -0.00178
Br29 0.00065 0.00043 0.00055
Br30 0.00016 0.00020 0.00010
Br31 0.00026 -0.00044 -0.00041
Br32 0.00018 0.00003 0.00021
Br33 0.00030 0.00033 0.00013
Br34 0.00287 -0.00123 -0.00104
Br35 -0.00021 0.00084 0.00027
Br36 0.00057 -0.00089 -0.00030
Pd1 -0.00039 -0.00016 0.00028
Pd2 0.00000 -0.00031 0.00027
Hg1 -0.00051 0.00273 -0.00375
Hg2 0.00105 -0.00139 0.00229
Hg3 -0.00103 -0.00074 -0.00060
Hg4 -0.00102 -0.00045 -0.00057
Hg5 -0.00173 -0.00009 -0.00055
Hg6 0.00151 -0.00153 -0.00364

Br25 moved by 0.01500 0.00000 0.00001; energy -272350.999255
Na1 -0.00028 0.00022 0.00036
Na2 0.00297 -0.00302 -0.00348
Na3 -0.00049 -0.00020 0.00047
Na4 -0.00046 0.00038 -0.00056
Na5 0.00056 -0.00042 0.00029
Na6 0.00027 -0.00014 -0.00014
Na7 0.00082 -0.00037 0.00006
Na8 0.00045 0.00031 0.00016
Na9 0.00246 -0.00248 0.00251
Ca1 -0.00043 0.00051 0.00092
Cu1 -0.00068 -0.00045 0.00039
Cu2 -0.00070 -0.00009 -0.00112
Cu3 0.00036 0.00054 0.00025
Cu4 0.01959 0.00690 0.00410
Cu5 0.00047 -0.00119 -0.00040
Cu6 -0.00014 0.00285 -0.00019
Cu7 -0.00071 0.00039 -0.00067
Cu8 -0.00028 0.00035 -0.00160
Cu9 -0.00050 0.00023 -0.00009
Br1 0.00049 -0.00015 -0.00011
Br2 0.00065 -0.00004 -0.00015
Br3 -0.00004 -0.00166 -0.00002
Br4 0.00070 -0.00002 -0.00009
Br5 0.00137 0.00062 0.00034
Br6 -0.00081 0.00021 0.00020
Br7 0.00007 0.00027 -0.00072
Br8 0.00320 -0.00075 0.00242
Br9 0.00053 0.00082 -0.00009
Br10 -0.00059 -0.00009 -0.00017
Br11 0.01150 -0.00436 -0.00798
Br12 0.00111 0.00065 0.00023
Br13 0.00086 0.00056 -0.00042
Br14 0.00016 0.00053 0.00071
Br15 0.00127 0.00174 -0.00037
Br16 -0.00061 -0.00040 0.00051
Br17 -0.00019 -0.00053 -0.00022
Br18 -0.00010 -0.00139 0.00051
Br19 0.00105 0.00018 0.00000
Br20 0.00351 0.00705 0.00436
Br21 -0.00031 0.00072 -0.00054
Br22 -0.00080 -0.00010 0.00050
Br23 0.00226 -0.00079 -0.00216
Br24 0.00374 -0.00123 0.00233
Br25 -0.04834 0.00073 -0.00015
Br26 -0.00040 0.00011 -0.00037
Br27 0.00022 -0.00054 -0.00089
Br28 -0.00016 0.00049 -0.00150
Br29 0.00057 -0.00108 0.00029
Br30 0.00014 -0.00009 -0.00007
Br31 0.00041 -0.00059 -0.00024
Br32 0.00007 0.00013 0.00029
Br33 0.00093 -0.00250 -0.00039
Br34 -0.00113 -0.00035 0.00002
Br35 -0.00019 0.00078 0.00035
Br36 0.00033 -0.00077 0.00001
Pd1 -0.00024 -0.00013 0.00029
Pd2 -0.00031 -0.00047 0.00033
Hg1 -0.00061 0.00104 0.00040
Hg2 0.00137 -0.00101 0.00189
Hg3 -0.00088 0.00053 -0.00039
Hg4 -0.00285 -0.00018 0.00003
Hg5 -0.00174 -0.00181 -0.00025
Hg6 0.00055 -0.00043 0.00000

Br25 moved by -0.01500 0.00000 -0.00001; energy -272350.999240
Na1 -0.00012 0.00010 0.00027
Na2 -0.00192 0.00286 0.00254
Na3 -0.00018 -0.00021 0.00033
Na4 -0.00052 -0.00047 -0.00004
Na5 -0.00184 0.00065 -0.00081
Na6 0.00014 -0.00015 -0.00005
Na7 -0.00179 0.00037 0.00063
Na8 0.00087 0.00062 0.00038
Na9 -0.00139 0.00290 -0.00302
Ca1 -0.00064 -0.00131 -0.00009
Cu1 -0.00009 -0.00001 -0.00073
Cu2 -0.00006 0.00001 -0.00031
Cu3 0.00034 0.00058 0.00018
Cu4 -0.02106 -0.00549 -0.00326
Cu5 0.00152 0.00204 -0.00023
Cu6 0.00221 -0.00004 0.00104
Cu7 0.00130 -0.00059 -0.00084
Cu8 0.00195 0.00096 -0.00094
Cu9 -0.00085 0.00030 0.00009
Br1 -0.00030 -0.00042 -0.00044
Br2 0.00092 0.00032 -0.00048
Br3 -0.00032 -0.00155 -0.00006
Br4 0.00041 0.00014 0.00025
Br5 0.00021 0.00053 -0.00033
Br6 0.00091 0.00022 0.00025
Br7 0.00036 -0.00071 0.00010
Br8 -0.00220 0.00070 -0.00153
Br9 -0.00023 -0.00040 -0.00118
Br10 -0.00046 0.00018 0.00000
Br11 -0.01335 0.00387 0.00924
Br12 -0.00023 -0.00069 -0.00031
Br13 -0.00021 0.00078 0.00021
Br14 -0.00063 -0.00082 0.00071
Br15 -0.00077 -0.00089 0.00103
Br16 -0.00077 -0.00053 0.00044
Br17 -0.00036 -0.00063 -0.00027
Br18 -0.00297 -0.00084 0.00091
Br19 0.00090 0.00032 -0.00014
Br20 -0.00390 -0.00987 -0.00405
Br21 -0.00136 -0.00022 0.00014
Br22 -0.00214 -0.00025 0.00061
Br23 -0.00173 0.00068 0.00223
Br24 -0.00350 0.00149 -0.00189
Br25 0.05109 0.00109 0.00045
Br26 -0.00024 0.00051 -0.00034
Br27 0.00022 -0.00054 -0.00098
Br28 -0.00019 0.00044 -0.00122
Br29 0.00043 0.00166 0.00006
Br30 0.00045 0.00012 0.00020
Br31 0.00036 -0.00050 -0.00064
Br32 0.00016 0.00008 0.00055
Br33 -0.00030 0.00269 0.00038
Br34 0.00000 -0.00021 -0.00006
Br35 -0.00009 0.00080 0.00008
Br36 0.00047 -0.00103 0.00041
Pd1 -0.00059 0.00006 -0.00026
Pd2 0.00026 -0.00033 0.00007
Hg1 -0.00016 0.00036 0.00132
Hg2 0.00001 0.00043 -0.00081
Hg3 -0.00014 0.00001 -0.00043
Hg4 0.00163 -0.00079 -0.00055
Hg5 0.00026 0.00083 -0.00004
Hg6 0.00023 -0.00021 0.00124

Br25 moved by -0.00517 0.01408 0.00000; energy -272350.999327
Na1 -0.00011 0.00013 0.00026
Na2 -0.00220 0.00555 0.00425
Na3 -0.00022 -0.00028 0.00036
Na4 -0.00023 -0.00090 -0.00025
Na5 -0.00246 0.00484 -0.00446
Na6 0.00017 -0.00013 -0.00022
Na7 -0.00200 0.00471 0.00429
Na8 0.00058 0.00050 0.00035
Na9 -0.00204 0.00659 -0.00563
Ca1 0.00014 -0.00236 0.00041
Cu1 -0.00069 -0.00041 0.00041
Cu2 -0.00060 -0.00009 -0.00113
Cu3 0.00039 0.00061 0.00018
Cu4 -0.00024 0.00138 -0.00153
Cu5 0.00079 -0.00057 -0.00038
Cu6 0.00142 0.00096 0.00053
Cu7 0.00071 -0.00054 -0.00076
Cu8 0.00033 0.00163 -0.00139
Cu9 -0.00080 0.00029 -0.00009
Br1 0.00009 -0.00045 -0.00015
Br2 0.00098 0.00035 -0.00052
Br3 -0.00028 -0.00156 -0.00001
Br4 0.00051 0.00029 0.00007
Br5 0.00072 0.00065 -0.00026
Br6 0.00035 -0.00019 0.00034
Br7 0.00055 0.00047 -0.00127
Br8 -0.00109 -0.00001 -0.00078
Br9 0.00042 0.00057 -0.00042
Br10 -0.00065 0.00019 0.00018
Br11 -0.00516 -0.00033 0.00389
Br12 0.00128 0.00049 0.00044
Br13 0.00027 0.00071 0.00002
Br14 -0.00014 0.00042 0.00072
Br15 0.00156 0.00150 -0.00054
Br16 -0.00076 -0.00023 0.00051
Br17 -0.00021 -0.00055 -0.00021
Br18 -0.00197 -0.00092 0.00068
Br19 0.00091 0.00049 -0.00009
Br20 0.00268 0.00296 0.00322
Br21 -0.00109 -0.00001 -0.00012
Br22 -0.00161 -0.00044 0.00053
Br23 -0.00114 0.00005 0.00141
Br24 -0.00190 0.00045 -0.00107
Br25 0.01703 -0.03581 -0.00090
Br26 -0.00059 0.00053 -0.00055
Br27 0.00023 -0.00060 -0.00096
Br28 -0.00025 0.00047 -0.00159
Br29 -0.00107 0.00540 -0.00043
Br30 0.00028 0.00034 0.00032
Br31 0.00033 -0.00043 -0.00057
Br32 0.00012 0.00011 0.00048
Br33 -0.00185 0.00532 0.00057
Br34 -0.00049 -0.00072 -0.00014
Br35 -0.00022 0.00081 0.00047
Br36 0.00037 -0.00098 0.00032
Pd1 -0.00032 -0.00018 0.00019
Pd2 0.00014 -0.00046 0.00015
Hg1 -0.00015 0.00047 0.00114
Hg2 0.00045 0.00022 0.00030
Hg3 -0.00041 -0.00057 -0.00039
Hg4 0.00052 0.00019 -0.00032
Hg5 -0.00179 -0.00095 -0.00031
Hg6 0.00043 0.00006 0.00047

Br25 moved by 0.00517 -0.01408 0.00000; energy -272350.999316
Na1 -0.00029 0.00019 0.00038
Na2 0.00309 -0.00549 -0.00489
Na3 -0.00045 -0.00013 0.00045
Na4 -0.00074 0.00081 -0.00036
Na5 0.00127 -0.00481 0.00424
Na6 0.00024 -0.00017 0.00003
Na7 0.00110 -0.00494 -0.00391
Na8 0.00074 0.00044 0.00019
Na9 0.00296 -0.00590 0.00477
Ca1 -0.00120 0.00156 0.00046
Cu1 -0.00009 -0.00005 -0.00074
Cu2 -0.00016 0.00001 -0.00029
Cu3 0.00031 0.00051 0.00025
Cu4 0.00125 0.00100 0.00265
Cu5 0.00119 0.00142 -0.00025
Cu6 0.00064 0.00187 0.00030
Cu7 -0.00013 0.00034 -0.00076
Cu8 0.00135 -0.00032 -0.00113
Cu9 -0.00054 0.00024 0.00009
Br1 0.00009 -0.00013 -0.00040
Br2 0.00060 -0.00006 -0.00011
Br3 -0.00008 -0.00166 -0.00007
Br4 0.00060 -0.00017 0.00009
Br5 0.00086 0.00050 0.00028
Br6 -0.00025 0.00062 0.00011
Br7 -0.00013 -0.00090 0.00064
Br8 0.00204 -0.00001 0.00160
Br9 -0.00011 -0.00015 -0.00084
Br10 -0.00040 -0.00010 -0.00034
Br11 0.00360 -0.00030 -0.00284
Br12 -0.00039 -0.00053 -0.00053
Br13 0.00039 0.00063 -0.00024
Br14 -0.00033 -0.00071 0.00071
Br15 -0.00105 -0.00066 0.00121
Br16 -0.00063 -0.00069 0.00044
Br17 -0.00035 -0.00060 -0.00028
Br18 -0.00114 -0.00131 0.00074
Br19 0.00104 0.00001 -0.00005
Br20 -0.00307 -0.00565 -0.00286
Br21 -0.00058 0.00051 -0.00029
Br22 -0.00133 0.00009 0.00057
Br23 0.00162 -0.00013 -0.00128
Br24 0.00222 -0.00024 0.00156
Br25 -0.01689 0.03660 0.00111
Br26 -0.00005 0.00009 -0.00017
Br27 0.00021 -0.00048 -0.00091
Br28 -0.00011 0.00046 -0.00114
Br29 0.00204 -0.00470 0.00078
Br30 0.00030 -0.00031 -0.00020
Br31 0.00044 -0.00065 -0.00032
Br32 0.00011 0.00010 0.00035
Br33 0.00254 -0.00524 -0.00059
Br34 -0.00064 0.00017 0.00011
Br35 -0.00006 0.00076 -0.00004
Br36 0.00044 -0.00084 0.00011
Pd1 -0.00052 0.00011 -0.00016
Pd2 -0.00019 -0.00034 0.00025
Hg1 -0.00061 0.00093 0.00058
Hg2 0.00094 -0.00082 0.00078
Hg3 -0.00062 0.00111 -0.00042
Hg4 -0.00174 -0.00118 -0.00020
Hg5 0.00031 0.00000 0.00002
Hg6 0.00035 -0.00069 0.00077

Br25 moved by -0.00391 -0.00589 0.01323; energy -272350.999330
Na1 -0.00027 0.00009 0.00007
Na2 -0.00120 0.00241 0.00385
Na3 -0.00023 -0.00015 0.00013
Na4 -0.00067 0.00011 -0.00008
Na5 0.00100 -0.00525 0.00653
Na6 0.00013 -0.00054 -0.00053
Na7 -0.00124 0.00159 0.00360
Na8 0.00088 0.00067 0.00041
Na9 0.00261 -0.00550 0.00616
Ca1 -0.00072 0.00008 0.00051
Cu1 -0.00006 -0.00003 -0.00106
Cu2 -0.00031 -0.00013 -0.00086
Cu3 0.00101 0.00098 -0.00033
Cu4 -0.00602 -0.00275 0.00080
Cu5 0.00102 0.00063 -0.00031
Cu6 0.00183 0.00038 0.00090
Cu7 0.00000 0.00020 -0.00068
Cu8 0.00115 0.00032 -0.00096
Cu9 -0.00071 0.00020 -0.00013
Br1 -0.00016 -0.00028 -0.00018
Br2 0.00063 -0.00006 -0.00019
Br3 -0.00026 -0.00155 -0.00006
Br4 0.00054 -0.00002 -0.00001
Br5 0.00069 0.00047 0.00016
Br6 -0.00105 0.00026 0.00346
Br7 -0.00012 -0.00164 0.00098
Br8 0.00156 0.00000 0.00022
Br9 -0.00003 -0.00009 -0.00055
Br10 -0.00054 0.00024 -0.00001
Br11 -0.00872 0.00313 0.00414
Br12 0.00068 0.00013 -0.00008
Br13 0.00007 0.00074 0.00006
Br14 -0.00028 -0.00043 0.00057
Br15 -0.00178 -0.00154 0.00144
Br16 -0.00063 -0.00055 0.00042
Br17 -0.00029 -0.00055 0.00005
Br18 -0.00182 -0.00112 0.00056
Br19 0.00099 0.00018 -0.00018
Br20 -0.00079 -0.00278 -0.00179
Br21 -0.00080 0.00017 0.00005
Br22 -0.00177 0.00002 0.00029
Br23 -0.00135 0.00047 0.00070
Br24 0.00152 -0.00016 0.00073
Br25 0.01295 0.01455 -0.03338
Br26 -0.00003 0.00015 -0.00016
Br27 0.00044 -0.00068 -0.00069
Br28 -0.00018 0.00010 -0.00068
Br29 0.00108 -0.00121 -0.00030
Br30 0.00033 0.00013 0.00016
Br31 0.00044 -0.00064 -0.00023
Br32 -0.00004 0.00025 0.00061
Br33 0.00096 -0.00110 -0.00081
Br34 0.00030 -0.00006 0.00369
Br35 -0.00012 0.00109 0.00051
Br36 0.00033 -0.00091 0.00039
Pd1 -0.00061 0.00024 -0.00052
Pd2 0.00013 -0.00042 0.00019
Hg1 -0.00052 0.00097 0.00063
Hg2 0.00167 0.00053 -0.00078
Hg3 -0.00051 0.00054 -0.00022
Hg4 -0.00038 -0.00078 0.00124
Hg5 0.00000 -0.00014 0.00119
Hg6 -0.00074 -0.00097 0.00032

Br25 moved by 0.00391 0.00589 -0.01323; energy -272350.999333
Na1 -0.00013 0.00023 0.00056
Na2 0.00219 -0.00250 -0.00478
Na3 -0.00045 -0.00026 0.00068
Na4 -0.00031 -0.00020 -0.00051
Na5 -0.00209 0.00510 -0.00666
Na6 0.00028 0.00024 0.00034
Na7 0.00029 -0.00170 -0.00298
Na8 0.00044 0.00026 0.00013
Na9 -0.00179 0.00633 -0.00704
Ca1 -0.00035 -0.00088 0.00032
Cu1 -0.00072 -0.00044 0.00073
Cu2 -0.00045 0.00005 -0.00057
Cu3 -0.00032 0.00014 0.00077
Cu4 0.00679 0.00508 0.00019
Cu5 0.00096 0.00021 -0.00032
Cu6 0.00024 0.00243 -0.00006
Cu7 0.00058 -0.00040 -0.00084
Cu8 0.00054 0.00099 -0.00156
Cu9 -0.00064 0.00034 0.00012
Br1 0.00035 -0.00030 -0.00037
Br2 0.00095 0.00035 -0.00044
Br3 -0.00010 -0.00166 -0.00002
Br4 0.00057 0.00014 0.00016
Br5 0.00089 0.00068 -0.00014
Br6 0.00114 0.00017 -0.00291
Br7 0.00053 0.00118 -0.00159
Br8 -0.00063 -0.00001 0.00058
Br9 0.00033 0.00051 -0.00071
Br10 -0.00050 -0.00015 -0.00016
Br11 0.00707 -0.00368 -0.00308
Br12 0.00020 -0.00018 -0.00002
Br13 0.00058 0.00059 -0.00028
Br14 -0.00019 0.00014 0.00086
Br15 0.00233 0.00242 -0.00080
Br16 -0.00075 -0.00037 0.00053
Br17 -0.00026 -0.00060 -0.00055
Br18 -0.00129 -0.00111 0.00087
Br19 0.00095 0.00032 0.00004
Br20 0.00046 0.00011 0.00217
Br21 -0.00087 0.00033 -0.00046
Br22 -0.00117 -0.00037 0.00082
Br23 0.00185 -0.00057 -0.00056
Br24 -0.00118 0.00036 -0.00022
Br25 -0.01256 -0.01379 0.03369
Br26 -0.00062 0.00048 -0.00055
Br27 -0.00001 -0.00040 -0.00119
Br28 -0.00017 0.00083 -0.00204
Br29 -0.00008 0.00179 0.00066
Br30 0.00026 -0.00011 -0.00003
Br31 0.00034 -0.00045 -0.00066
Br32 0.00027 -0.00004 0.00022
Br33 -0.00033 0.00132 0.00079
Br34 -0.00145 -0.00050 -0.00384
Br35 -0.00017 0.00048 -0.00009
Br36 0.00048 -0.00090 0.00004
Pd1 -0.00024 -0.00031 0.00054
Pd2 -0.00018 -0.00037 0.00021
Hg1 -0.00025 0.00043 0.00109
Hg2 -0.00026 -0.00112 0.00186
Hg3 -0.00051 0.00000 -0.00060
Hg4 -0.00086 -0.00020 -0.00177
Hg5 -0.00148 -0.00082 -0.00148
Hg6 0.00154 0.00035 0.00093

Br26 moved by 0.01500 0.00000 0.00001; energy -272350.999124
Na1 -0.00048 0.00011 0.00041
Na2 0.00046 0.00026 -0.00081
Na3 0.00165 -0.00334 0.00406
Na4 -0.00025 -0.00031 -0.00063
Na5 -0.00073 0.00005 -0.00043
Na6 -0.00013 -0.00014 -0.00016
Na7 -0.00040 0.00020 0.00026
Na8 0.00054 0.00058 0.00039
Na9 0.00098 0.00020 0.00076
Ca1 0.00465 -0.00981 -0.00850
Cu1 -0.00062 -0.00130 -0.00034
Cu2 -0.00031 0.00006 -0.00083
Cu3 0.00013 0.00103 0.00070
Cu4 0.00045 0.00147 0.00059
Cu5 0.00065 0.00038 -0.00025
Cu6 0.00119 0.00143 0.00042
Cu7 0.00329 0.00118 -0.00428
Cu8 0.00052 0.00065 -0.00111
Cu9 -0.00075 0.00046 0.00032
Br1 0.00057 -0.00012 -0.00033
Br2 0.00085 0.00011 -0.00034
Br3 -0.00035 -0.00147 -0.00008
Br4 0.00079 0.00012 0.00013
Br5 -0.00547 -0.00121 0.00144
Br6 0.00045 0.00040 0.00012
Br7 0.00027 -0.00028 -0.00033
Br8 0.00056 0.00013 0.00053
Br9 0.00042 0.00034 -0.00072
Br10 -0.00062 0.00004 0.00007
Br11 -0.00080 -0.00029 0.00020
Br12 0.00071 -0.00001 -0.00019
Br13 0.00032 0.00061 -0.00012
Br14 0.00061 -0.00019 0.00083
Br15 0.00127 0.00057 0.00147
Br16 -0.00024 -0.00100 -0.00089
Br17 -0.00019 -0.00064 -0.00030
Br18 -0.00120 -0.00040 0.00081
Br19 0.00352 0.00326 0.00360
Br20 -0.00023 -0.00123 0.00018
Br21 -0.00057 0.00016 -0.00114
Br22 -0.00029 -0.00002 -0.00036
Br23 0.00025 -0.00001 0.00037
Br24 0.00055 0.00113 -0.00088
Br25 0.00003 0.00013 0.00026
Br26 -0.06546 -0.00173 -0.00590
Br27 0.00100 0.00301 0.00125
Br28 0.00527 -0.00049 -0.00379
Br29 0.00031 0.00053 0.00247
Br30 0.00012 -0.00160 -0.00046
Br31 0.00487 -0.00312 0.00480
Br32 0.00014 0.00070 -0.00035
Br33 0.00017 0.00044 0.00018
Br34 -0.00085 -0.00227 -0.00041
Br35 -0.00028 0.00072 -0.00009
Br36 0.00036 -0.00081 0.00006
Pd1 -0.00048 -0.00006 0.00022
Pd2 0.00049 -0.00061 0.00068
Hg1 0.04490 0.01401 0.00776
Hg2 0.00005 -0.00072 0.00157
Hg3 -0.00147 0.00013 -0.00227
Hg4 -0.00074 -0.00097 -0.00077
Hg5 -0.00182 -0.00029 -0.00101
Hg6 0.00137 -0.00013 0.00117

Br26 moved by -0.01500 0.00000 -0.00001; energy -272350.999120
Na1 0.00008 0.00020 0.00022
Na2 0.00057 -0.00046 -0.00018
Na3 -0.00229 0.00293 -0.00327
Na4 -0.00073 0.00022 0.00003
Na5 -0.00054 0.00019 -0.00009
Na6 0.00054 -0.00016 -0.00003
Na7 -0.00057 -0.00021 0.00042
Na8 0.00078 0.00035 0.00015
Na9 0.00005 0.00015 -0.00119
Ca1 -0.00562 0.00899 0.00933
Cu1 -0.00017 0.00085 -0.00001
Cu2 -0.00046 -0.00014 -0.00060
Cu3 0.00057 0.00010 -0.00026
Cu4 0.00045 0.00090 0.00050
Cu5 0.00134 0.00047 -0.00038
Cu6 0.00087 0.00139 0.00041
Cu7 -0.00276 -0.00141 0.00285
Cu8 0.00117 0.00066 -0.00141
Cu9 -0.00061 0.00007 -0.00033
Br1 -0.00038 -0.00045 -0.00022
Br2 0.00073 0.00017 -0.00029
Br3 -0.00001 -0.00174 0.00000
Br4 0.00031 -0.00001 0.00003
Br5 0.00716 0.00239 -0.00148
Br6 -0.00036 0.00003 0.00034
Br7 0.00015 -0.00014 -0.00031
Br8 0.00037 -0.00015 0.00027
Br9 -0.00012 0.00007 -0.00054
Br10 -0.00043 0.00005 -0.00023
Br11 -0.00077 -0.00030 0.00086
Br12 0.00017 -0.00003 0.00010
Br13 0.00033 0.00073 -0.00009
Br14 -0.00108 -0.00010 0.00059
Br15 -0.00075 0.00026 -0.00077
Br16 -0.00117 0.00012 0.00190
Br17 -0.00037 -0.00051 -0.00019
Br18 -0.00191 -0.00183 0.00062
Br19 -0.00155 -0.00270 -0.00369
Br20 -0.00013 -0.00149 0.00018
Br21 -0.00111 0.00034 0.00075
Br22 -0.00266 -0.00033 0.00148
Br23 0.00022 -0.00007 -0.00022
Br24 -0.00020 -0.00094 0.00141
Br25 0.00018 0.00076 -0.00008
Br26 0.06748 0.00350 0.00591
Br27 -0.00057 -0.00416 -0.00318
Br28 -0.00542 0.00138 0.00097
Br29 0.00067 0.00006 -0.00214
Br30 0.00049 0.00163 0.00059
Br31 -0.00421 0.00215 -0.00586
Br32 0.00008 -0.00048 0.00118
Br33 0.00047 -0.00025 -0.00022
Br34 -0.00029 0.00170 0.00036
Br35 0.00000 0.00085 0.00052
Br36 0.00045 -0.00100 0.00038
Pd1 -0.00035 -0.00001 -0.00019
Pd2 -0.00054 -0.00019 -0.00028
Hg1 -0.04863 -0.01374 -0.00660
Hg2 0.00135 0.00013 -0.00049
Hg3 0.00044 0.00042 0.00145
Hg4 -0.00050 0.00000 0.00026
Hg5 0.00034 -0.00068 0.00072
Hg6 -0.00059 -0.00050 0.00008

Br26 moved by -0.00517 0.01408 0.00000; energy -272350.999277
Na1 -0.00060 0.00007 0.00031
Na2 0.00054 -0.00007 -0.00043
Na3 -0.00253 0.00540 -0.00443
Na4 -0.00061 0.00017 -0.00051
Na5 -0.00045 -0.00008 -0.00039
Na6 0.00018 -0.00029 -0.00012
Na7 -0.00025 -0.00098 0.00012
Na8 0.00066 0.00042 0.00023
Na9 -0.00155 0.00480 -0.00544
Ca1 -0.00601 0.01742 0.01589
Cu1 -0.00014 -0.00003 -0.00014
Cu2 -0.00037 -0.00014 -0.00065
Cu3 0.00075 0.00051 -0.00019
Cu4 0.00064 0.00078 0.00086
Cu5 0.00125 0.00018 -0.00035
Cu6 0.00095 0.00148 0.00051
Cu7 0.00007 0.00057 -0.00084
Cu8 0.00079 -0.00028 -0.00132
Cu9 0.00052 0.00031 0.00016
Br1 0.00014 -0.00003 -0.00019
Br2 0.00078 0.00012 -0.00019
Br3 -0.00017 -0.00160 -0.00005
Br4 0.00058 0.00005 0.00020
Br5 0.00077 0.00029 0.00008
Br6 -0.00014 0.00012 0.00020
Br7 0.00017 -0.00024 -0.00024
Br8 0.00053 0.00007 0.00035
Br9 -0.00007 0.00015 -0.00066
Br10 -0.00040 0.00013 -0.00007
Br11 -0.00081 -0.00031 0.00013
Br12 0.00042 -0.00004 -0.00008
Br13 0.00039 0.00070 -0.00024
Br14 -0.00036 -0.00025 0.00083
Br15 -0.00014 0.00028 0.00002
Br16 -0.00245 -0.00087 0.00139
Br17 -0.00031 -0.00061 -0.00021
Br18 -0.00121 -0.00070 0.00055
Br19 0.00252 0.00116 0.00107
Br20 -0.00045 -0.00088 0.00024
Br21 -0.00073 0.00008 -0.00003
Br22 -0.00144 -0.00020 0.00048
Br23 0.00030 0.00007 0.00004
Br24 0.00185 0.00340 -0.00162
Br25 -0.00006 0.00070 -0.00013
Br26 0.02006 -0.04193 -0.00623
Br27 0.00135 0.00277 0.00150
Br28 -0.00226 0.00044 -0.00050
Br29 0.00085 -0.00091 -0.00021
Br30 -0.00315 0.00629 0.00049
Br31 -0.00160 0.00025 -0.00258
Br32 0.00035 0.00035 0.00007
Br33 0.00021 0.00163 0.00154
Br34 -0.00164 0.00311 0.00005
Br35 -0.00037 0.00124 0.00025
Br36 0.00032 -0.00086 0.00022
Pd1 -0.00031 -0.00005 0.00000
Pd2 0.00000 -0.00043 0.00031
Hg1 -0.00614 -0.00070 -0.00031
Hg2 0.00076 -0.00009 0.00057
Hg3 -0.00072 0.00020 -0.00105
Hg4 -0.00088 -0.00072 -0.00015
Hg5 -0.00060 -0.00027 0.00021
Hg6 0.00024 -0.00217 0.00064

Br26 moved by 0.00517 -0.01408 0.00000; energy -272350.999267
Na1 0.00020 0.00024 0.00033
Na2 0.00048 -0.00013 -0.00056
Na3 0.00180 -0.00561 0.00493
Na4 -0.00037 -0.00025 -0.00009
Na5 -0.00082 0.00032 -0.00014
Na6 0.00023 -0.00001 -0.00007
Na7 -0.00072 0.00097 0.00055
Na8 0.00065 0.00051 0.00031
Na9 0.00271 -0.00459 0.00527
Ca1 0.00484 -0.01764 -0.01421
Cu1 -0.00063 -0.00044 -0.00021
Cu2 -0.00039 0.00006 -0.00078
Cu3 -0.00005 0.00060 0.00063
Cu4 0.00026 0.00159 0.00023
Cu5 0.00074 0.00068 -0.00028
Cu6 0.00112 0.00134 0.00032
Cu7 0.00054 -0.00076 -0.00070
Cu8 0.00090 0.00159 -0.00119
Cu9 -0.00186 0.00024 -0.00016
Br1 0.00005 -0.00055 -0.00036
Br2 0.00080 0.00017 -0.00045
Br3 -0.00019 -0.00160 -0.00003
Br4 0.00053 0.00006 -0.00004
Br5 0.00075 0.00084 -0.00005
Br6 0.00023 0.00031 0.00026
Br7 0.00025 -0.00019 -0.00039
Br8 0.00041 -0.00009 0.00045
Br9 0.00037 0.00027 -0.00061
Br10 -0.00065 -0.00004 -0.00009
Br11 -0.00076 -0.00029 0.00093
Br12 0.00046 0.00000 -0.00002
Br13 0.00026 0.00063 0.00003
Br14 -0.00011 -0.00004 0.00059
Br15 0.00065 0.00055 0.00067
Br16 0.00105 -0.00006 -0.00044
Br17 -0.00024 -0.00055 -0.00029
Br18 -0.00190 -0.00153 0.00088
Br19 -0.00056 -0.00065 -0.00120
Br20 0.00009 -0.00184 0.00012
Br21 -0.00094 0.00042 -0.00036
Br22 -0.00149 -0.00015 0.00062
Br23 0.00018 -0.00015 0.00011
Br24 -0.00155 -0.00322 0.00215
Br25 0.00026 0.00019 0.00031
Br26 -0.02085 0.04194 0.00458
Br27 -0.00094 -0.00385 -0.00339
Br28 0.00193 0.00050 -0.00224
Br29 0.00014 0.00150 0.00055
Br30 0.00364 -0.00608 -0.00035
Br31 0.00239 -0.00135 0.00171
Br32 -0.00012 -0.00014 0.00076
Br33 0.00042 -0.00141 -0.00155
Br34 0.00055 -0.00379 -0.00011
Br35 0.00009 0.00033 0.00017
Br36 0.00049 -0.00096 0.00021
Pd1 -0.00053 -0.00002 0.00003
Pd2 -0.00005 -0.00037 0.00009
Hg1 0.00563 0.00210 0.00206
Hg2 0.00064 -0.00051 0.00051
Hg3 -0.00030 0.00034 0.00023
Hg4 -0.00036 -0.00026 -0.00038
Hg5 -0.00089 -0.00069 -0.00050
Hg6 0.00056 0.00155 0.00062

Br26 moved by -0.00391 -0.00589 0.01323; energy -272350.999318
Na1 -0.00035 0.00009 0.00040
Na2 0.00048 0.00028 -0.00099
Na3 0.00168 -0.00472 0.00517
Na4 -0.00028 -0.00031 -0.00081
Na5 -0.00063 0.00005 -0.00060
Na6 0.00028 -0.00007 0.00002
Na7 -0.00053 0.00023 0.00079
Na8 0.00065 0.00013 -0.00014
Na9 0.00356 -0.00556 0.00749
Ca1 -0.00321 0.00819 0.01334
Cu1 -0.00040 -0.00006 0.00029
Cu2 -0.00049 -0.00004 -0.00088
Cu3 0.00032 0.00037 0.00026
Cu4 0.00039 0.00143 0.00023
Cu5 0.00154 0.00020 -0.00010
Cu6 0.00104 0.00147 0.00019
Cu7 -0.00044 -0.00059 0.00088
Cu8 0.00112 0.00163 -0.00115
Cu9 -0.00138 0.00068 0.00041
Br1 -0.00004 -0.00039 -0.00061
Br2 0.00084 0.00019 -0.00026
Br3 -0.00017 -0.00185 0.00017
Br4 0.00063 0.00023 0.00040
Br5 0.00148 0.00071 -0.00055
Br6 0.00029 0.00032 0.00034
Br7 0.00005 -0.00005 -0.00017
Br8 0.00047 -0.00001 0.00065
Br9 0.00022 0.00024 -0.00099
Br10 -0.00055 0.00004 0.00015
Br11 -0.00083 -0.00047 0.00121
Br12 0.00049 -0.00003 0.00018
Br13 0.00025 0.00060 0.00004
Br14 -0.00066 -0.00008 0.00077
Br15 0.00041 0.00045 0.00022
Br16 -0.00251 0.00010 0.00118
Br17 -0.00031 -0.00056 -0.00028
Br18 -0.00186 -0.00145 0.00089
Br19 0.00087 0.00003 -0.00137
Br20 -0.00011 -0.00175 0.00008
Br21 -0.00231 0.00058 0.00328
Br22 -0.00184 -0.00034 0.00094
Br23 0.00022 -0.00004 -0.00003
Br24 -0.00205 -0.00423 0.00216
Br25 0.00019 0.00028 0.00022
Br26 0.01273 0.01177 -0.03623
Br27 0.00032 0.00083 -0.00095
Br28 -0.00302 0.00111 -0.00090
Br29 0.00135 0.00091 0.00384
Br30 0.00160 -0.00231 -0.00151
Br31 0.00298 -0.00236 0.00169
Br32 -0.00018 -0.00065 0.00111
Br33 0.00023 0.00098 0.00071
Br34 -0.00026 -0.00104 -0.00034
Br35 -0.00009 0.00068 0.00018
Br36 0.00048 -0.00098 0.00025
Pd1 -0.00046 -0.00005 -0.00001
Pd2 -0.00033 -0.00015 -0.00020
Hg1 -0.01237 -0.00314 -0.00223
Hg2 0.00182 -0.00017 0.00011
Hg3 -0.00061 -0.00013 -0.00006
Hg4 -0.00052 -0.00046 -0.00042
Hg5 -0.00059 -0.00042 -0.00030
Hg6 0.00040 -0.00034 0.00183

Br26 moved by 0.00391 0.00589 -0.01323; energy -272350.999327
Na1 -0.00005 0.00022 0.00023
Na2 0.00054 -0.00048 0.00000
Na3 -0.00251 0.00468 -0.00474
Na4 -0.00070 0.00022 0.00021
Na5 -0.00065 0.00019 0.00008
Na6 0.00013 -0.00023 -0.00021
Na7 -0.00044 -0.00024 -0.00011
Na8 0.00067 0.00081 0.00068
Na9 -0.00228 0.00565 -0.00766
Ca1 0.00215 -0.00872 -0.01244
Cu1 -0.00037 -0.00041 -0.00064
Cu2 -0.00027 -0.00004 -0.00055
Cu3 0.00038 0.00076 0.00018
Cu4 0.00051 0.00093 0.00086
Cu5 0.00045 0.00065 -0.00053
Cu6 0.00103 0.00135 0.00064
Cu7 0.00103 0.00039 -0.00241
Cu8 0.00057 -0.00032 -0.00137
Cu9 0.00003 -0.00014 -0.00041
Br1 0.00022 -0.00018 0.00006
Br2 0.00074 0.00010 -0.00038
Br3 -0.00019 -0.00135 -0.00025
Br4 0.00047 -0.00012 -0.00024
Br5 0.00005 0.00042 0.00058
Br6 -0.00019 0.00011 0.00013
Br7 0.00038 -0.00038 -0.00047
Br8 0.00046 -0.00001 0.00015
Br9 0.00009 0.00017 -0.00028
Br10 -0.00050 0.00006 -0.00031
Br11 -0.00075 -0.00012 -0.00016
Br12 0.00040 -0.00002 -0.00027
Br13 0.00040 0.00073 -0.00025
Br14 0.00019 -0.00022 0.00065
Br15 0.00008 0.00038 0.00046
Br16 0.00110 -0.00100 -0.00022
Br17 -0.00024 -0.00059 -0.00022
Br18 -0.00126 -0.00078 0.00053
Br19 0.00106 0.00046 0.00124
Br20 -0.00025 -0.00097 0.00028
Br21 0.00067 -0.00010 -0.00381
Br22 -0.00110 -0.00001 0.00016
Br23 0.00025 -0.00004 0.00019
Br24 0.00233 0.00432 -0.00160
Br25 0.00002 0.00061 -0.00004
Br26 -0.01354 -0.01145 0.03562
Br27 0.00012 -0.00188 -0.00089
Br28 0.00272 -0.00020 -0.00183
Br29 -0.00033 -0.00031 -0.00343
Br30 -0.00102 0.00233 0.00164
Br31 -0.00221 0.00125 -0.00255
Br32 0.00042 0.00088 -0.00029
Br33 0.00040 -0.00078 -0.00073
Br34 -0.00088 0.00049 0.00028
Br35 -0.00020 0.00089 0.00025
Br36 0.00033 -0.00084 0.00019
Pd1 -0.00038 -0.00002 0.00004
Pd2 0.00029 -0.00065 0.00060
Hg1 0.01172 0.00464 0.00379
Hg2 -0.00044 -0.00042 0.00097
Hg3 -0.00042 0.00067 -0.00076
Hg4 -0.00072 -0.00052 -0.00011
Hg5 -0.00090 -0.00054 0.00002
Hg6 0.00038 -0.00030 -0.00057

Br27 moved by 0.01500 0.00000 0.00001; energy -272350.999374
Na1 0.01394 0.00532 -0.00137
Na2 0.00058 -0.00019 -0.00060
Na3 -0.00008 -0.00019 0.00055
Na4 -0.00047 -0.00010 -0.00053
Na5 -0.00071 0.00026 -0.00044
Na6 0.00049 -0.00017 -0.00019
Na7 -0.00067 0.00057 -0.00021
Na8 0.00071 0.00044 0.00037
Na9 0.00056 -0.00028 -0.00083
Ca1 -0.00033 -0.00047 0.00008
Cu1 -0.00100 0.00017 -0.00012
Cu2 -0.00054 0.00030 -0.00033
Cu3 -0.00076 0.00019 0.00042
Cu4 0.00052 0.00123 0.00051
Cu5 0.00098 0.00056 -0.00025
Cu6 0.00112 0.00139 0.00048
Cu7 0.00106 -0.00021 -0.00032
Cu8 0.00158 0.00066 -0.00150
Cu9 -0.00065 0.00095 0.00002
Br1 -0.00002 0.00123 -0.00147
Br2 0.00302 0.00022 0.00055
Br3 -0.00019 -0.00161 -0.00009
Br4 0.00063 -0.00001 0.00008
Br5 0.00395 -0.00074 -0.00295
Br6 0.00012 0.00026 0.00022
Br7 0.00019 -0.00013 -0.00046
Br8 0.00048 0.00001 0.00044
Br9 0.00019 0.00000 -0.00064
Br10 -0.00008 0.00065 0.00034
Br11 -0.00081 -0.00020 0.00048
Br12 0.00049 -0.00001 -0.00030
Br13 0.00037 0.00070 -0.00016
Br14 -0.00025 -0.00019 0.00070
Br15 0.00070 0.00043 0.00002
Br16 -0.00087 -0.00063 0.00031
Br17 0.00145 -0.00044 -0.00071
Br18 -0.00156 -0.00111 0.00069
Br19 0.00105 0.00027 -0.00005
Br20 -0.00032 -0.00144 0.00022
Br21 0.00002 0.00120 -0.00075
Br22 -0.00143 -0.00013 0.00036
Br23 0.00052 0.00003 0.00024
Br24 -0.00020 -0.00012 0.00046
Br25 0.00011 0.00046 0.00035
Br26 0.00045 0.00182 0.00066
Br27 -0.03284 0.00676 -0.00079
Br28 0.00007 0.00064 -0.00141
Br29 0.00053 0.00030 0.00027
Br30 0.00030 -0.00021 0.00007
Br31 0.00087 -0.00363 0.00014
Br32 0.00013 0.00013 0.00044
Br33 0.00031 0.00012 0.00010
Br34 0.00542 -0.00085 0.00432
Br35 0.00046 -0.00213 -0.00035
Br36 0.00083 -0.00098 0.00014
Pd1 -0.00132 -0.00087 0.00028
Pd2 -0.00026 -0.00044 0.00027
Hg1 0.00185 -0.00394 -0.00363
Hg2 0.00045 -0.00036 0.00051
Hg3 -0.00060 0.00034 -0.00043
Hg4 -0.00064 -0.00059 -0.00041
Hg5 -0.00083 -0.00040 0.00016
Hg6 0.00093 -0.00482 0.00605

Br27 moved by -0.01500 0.00000 -0.00001; energy -272350.999363
Na1 -0.01528 -0.00543 0.00209
Na2 0.00044 -0.00001 -0.00039
Na3 -0.00060 -0.00021 0.00026
Na4 -0.00050 0.00001 -0.00007
Na5 -0.00057 -0.00002 -0.00009
Na6 -0.00008 -0.00013 0.00000
Na7 -0.00030 -0.00058 0.00089
Na8 0.00060 0.00050 0.00017
Na9 0.00048 0.00067 0.00034
Ca1 -0.00074 -0.00033 0.00076
Cu1 0.00023 -0.00065 -0.00022
Cu2 -0.00023 -0.00038 -0.00109
Cu3 0.00146 0.00093 0.00002
Cu4 0.00039 0.00113 0.00058
Cu5 0.00100 0.00029 -0.00038
Cu6 0.00094 0.00143 0.00036
Cu7 -0.00047 0.00000 -0.00120
Cu8 0.00011 0.00065 -0.00102
Cu9 -0.00070 -0.00041 -0.00004
Br1 0.00022 -0.00181 0.00092
Br2 -0.00149 0.00007 -0.00121
Br3 -0.00017 -0.00160 0.00001
Br4 0.00047 0.00012 0.00008
Br5 -0.00244 0.00191 0.00303
Br6 -0.00002 0.00017 0.00025
Br7 0.00023 -0.00030 -0.00017
Br8 0.00046 -0.00003 0.00036
Br9 0.00011 0.00041 -0.00062
Br10 -0.00097 -0.00056 -0.00050
Br11 -0.00077 -0.00039 0.00057
Br12 0.00039 -0.00004 0.00021
Br13 0.00028 0.00064 -0.00005
Br14 -0.00022 -0.00010 0.00072
Br15 -0.00020 0.00040 0.00066
Br16 -0.00051 -0.00029 0.00063
Br17 -0.00195 -0.00073 0.00019
Br18 -0.00155 -0.00112 0.00074
Br19 0.00089 0.00023 -0.00010
Br20 -0.00004 -0.00128 0.00014
Br21 -0.00169 -0.00068 0.00032
Br22 -0.00151 -0.00022 0.00074
Br23 -0.00005 -0.00011 -0.00008
Br24 0.00053 0.00034 0.00003
Br25 0.00010 0.00044 -0.00017
Br26 -0.00112 -0.00119 -0.00138
Br27 0.03423 -0.00743 -0.00126
Br28 -0.00043 0.00029 -0.00131
Br29 0.00046 0.00029 0.00008
Br30 0.00029 0.00023 0.00005
Br31 -0.00009 0.00257 -0.00103
Br32 0.00010 0.00008 0.00039
Br33 0.00033 0.00009 -0.00012
Br34 -0.00645 0.00030 -0.00431
Br35 -0.00074 0.00367 0.00077
Br36 -0.00002 -0.00084 0.00029
Pd1 0.00048 0.00081 -0.00027
Pd2 0.00020 -0.00036 0.00012
Hg1 -0.00251 0.00540 0.00539
Hg2 0.00095 -0.00023 0.00056
Hg3 -0.00043 0.00020 -0.00037
Hg4 -0.00060 -0.00039 -0.00011
Hg5 -0.00066 -0.00056 -0.00044
Hg6 -0.00030 0.00412 -0.00477

Br27 moved by -0.00517 0.01408 0.00000; energy -272350.999218
Na1 -0.00009 0.00159 0.00029
Na2 0.00050 -0.00020 -0.00065
Na3 -0.00093 -0.00108 0.00074
Na4 -0.00051 0.00013 -0.00045
Na5 -0.00049 0.00009 -0.00012
Na6 -0.00007 -0.00119 -0.00037
Na7 -0.00023 -0.00068 0.00090
Na8 0.00059 0.00062 0.00031
Na9 0.00022 0.00130 -0.00016
Ca1 -0.00038 -0.00172 -0.00072
Cu1 -0.00027 -0.00031 -0.00045
Cu2 0.00005 -0.00042 -0.00143
Cu3 0.00110 0.00108 0.00036
Cu4 0.00052 0.00123 0.00068
Cu5 0.00117 0.00009 -0.00040
Cu6 0.00093 0.00137 0.00026
Cu7 -0.00071 0.00077 -0.00129
Cu8 0.00057 0.00129 0.00027
Cu9 -0.00044 -0.00148 -0.00015
Br1 0.00331 0.00368 -0.00421
Br2 -0.00087 -0.00027 -0.00068
Br3 -0.00019 -0.00167 0.00004
Br4 0.00047 0.00030 0.00025
Br5 -0.00212 0.00080 0.00327
Br6 -0.00010 0.00023 0.00030
Br7 0.00036 -0.00047 -0.00022
Br8 0.00049 -0.00009 0.00024
Br9 -0.00002 0.00071 -0.00054
Br10 0.00030 0.00057 0.00035
Br11 -0.00075 -0.00017 0.00042
Br12 0.00034 -0.00009 0.00054
Br13 0.00039 0.00068 -0.00008
Br14 -0.00027 -0.00002 0.00077
Br15 -0.00006 0.00046 0.00083
Br16 -0.00079 -0.00026 0.00090
Br17 -0.00162 -0.00073 -0.00001
Br18 -0.00133 -0.00102 0.00035
Br19 0.00145 0.00072 0.00012
Br20 -0.00025 -0.00121 -0.00004
Br21 0.00053 0.00094 -0.00069
Br22 -0.00162 -0.00029 0.00092
Br23 0.00002 -0.00021 -0.00027
Br24 0.00013 0.00006 -0.00011
Br25 0.00010 0.00038 -0.00017
Br26 0.00283 0.00437 0.00378
Br27 0.01836 -0.04978 0.00579
Br28 -0.00019 0.00026 -0.00126
Br29 0.00053 0.00028 0.00060
Br30 0.00004 0.00082 0.00001
Br31 -0.00247 0.00845 -0.00250
Br32 0.00019 0.00041 0.00059
Br33 0.00032 0.00026 0.00009
Br34 -0.00560 0.00025 -0.00486
Br35 -0.00242 0.00728 0.00151
Br36 0.00016 -0.00098 0.00035
Pd1 0.00051 0.00069 -0.00029
Pd2 -0.00049 -0.00024 0.00034
Hg1 -0.00494 0.01011 0.01176
Hg2 0.00019 -0.00039 0.00048
Hg3 -0.00050 -0.00014 -0.00051
Hg4 -0.00073 -0.00025 0.00027
Hg5 -0.00060 -0.00062 -0.00094
Hg6 -0.00456 0.01370 -0.01510

Br27 moved by 0.00517 -0.01408 0.00000; energy -272350.999235
Na1 -0.00025 -0.00125 0.00035
Na2 0.00052 0.00000 -0.00034
Na3 0.00025 0.00067 0.00007
Na4 -0.00047 -0.00023 -0.00015
Na5 -0.00078 0.00015 -0.00040
Na6 0.00049 0.00089 0.00018
Na7 -0.00073 0.00067 -0.00022
Na8 0.00074 0.00032 0.00022
Na9 0.00082 -0.00089 -0.00033
Ca1 -0.00068 0.00091 0.00154
Cu1 -0.00051 -0.00016 0.00011
Cu2 -0.00082 0.00033 0.00002
Cu3 -0.00039 0.00004 0.00009
Cu4 0.00039 0.00114 0.00042
Cu5 0.00082 0.00076 -0.00023
Cu6 0.00113 0.00144 0.00058
Cu7 0.00130 -0.00097 -0.00023
Cu8 0.00112 0.00001 -0.00280
Cu9 -0.00091 0.00201 0.00009
Br1 -0.00323 -0.00431 0.00371
Br2 0.00244 0.00055 0.00004
Br3 -0.00017 -0.00154 -0.00012
Br4 0.00063 -0.00019 -0.00007
Br5 0.00361 0.00033 -0.00321
Br6 0.00019 0.00019 0.00017
Br7 0.00006 0.00004 -0.00041
Br8 0.00045 0.00007 0.00056
Br9 0.00032 -0.00030 -0.00072
Br10 -0.00135 -0.00048 -0.00052
Br11 -0.00082 -0.00042 0.00063
Br12 0.00055 0.00005 -0.00064
Br13 0.00027 0.00066 -0.00013
Br14 -0.00020 -0.00027 0.00065
Br15 0.00056 0.00038 -0.00015
Br16 -0.00060 -0.00067 0.00004
Br17 0.00108 -0.00043 -0.00049
Br18 -0.00178 -0.00122 0.00108
Br19 0.00049 -0.00022 -0.00025
Br20 -0.00011 -0.00151 0.00040
Br21 -0.00218 -0.00043 0.00027
Br22 -0.00133 -0.00006 0.00018
Br23 0.00045 0.00013 0.00042
Br24 0.00020 0.00016 0.00061
Br25 0.00011 0.00051 0.00035
Br26 -0.00337 -0.00369 -0.00443
Br27 -0.01807 0.04868 -0.01003
Br28 -0.00016 0.00067 -0.00146
Br29 0.00047 0.00032 -0.00024
Br30 0.00055 -0.00079 0.00012
Br31 0.00315 -0.00928 0.00156
Br32 0.00004 -0.00019 0.00024
Br33 0.00031 -0.00005 -0.00011
Br34 0.00458 -0.00076 0.00485
Br35 0.00222 -0.00591 -0.00112
Br36 0.00065 -0.00084 0.00008
Pd1 -0.00135 -0.00076 0.00032
Pd2 0.00043 -0.00056 0.00006
Hg1 0.00384 -0.00787 -0.00901
Hg2 0.00121 -0.00019 0.00060
Hg3 -0.00051 0.00068 -0.00033
Hg4 -0.00051 -0.00073 -0.00079
Hg5 -0.00089 -0.00034 0.00066
Hg6 0.00577 -0.01527 0.01767

Br27 moved by -0.00391 -0.00589 0.01323; energy -272350.999185
Na1 -0.00995 -0.00411 0.00210
Na2 0.00054 -0.00023 -0.00065
Na3 -0.00013 0.00026 0.00061
Na4 -0.00078 -0.00023 -0.00071
Na5 -0.00073 0.00032 -0.00051
Na6 0.00013 0.00014 0.00060
Na7 -0.00059 0.00041 0.00002
Na8 0.00095 0.00058 -0.00017
Na9 0.00054 -0.00024 -0.00037
Ca1 -0.00069 -0.00032 0.00036
Cu1 -0.00022 -0.00032 -0.00007
Cu2 -0.00035 -0.00020 -0.00074
Cu3 0.00045 0.00069 0.00031
Cu4 0.00042 0.00112 0.00026
Cu5 0.00105 0.00055 -0.00042
Cu6 0.00098 0.00136 0.00032
Cu7 -0.00002 -0.00034 -0.00040
Cu8 0.00077 0.00035 -0.00202
Cu9 -0.00084 0.00060 0.00115
Br1 -0.00344 -0.00583 0.00333
Br2 0.00225 0.00046 -0.00024
Br3 -0.00021 -0.00153 -0.00007
Br4 0.00001 -0.00007 0.00308
Br5 -0.00146 0.00142 0.00122
Br6 0.00030 0.00034 0.00014
Br7 0.00012 0.00007 -0.00043
Br8 0.00040 0.00002 0.00069
Br9 0.00039 0.00013 -0.00085
Br10 -0.00002 0.00032 -0.00015
Br11 -0.00082 -0.00045 0.00131
Br12 0.00044 -0.00002 0.00012
Br13 0.00038 0.00072 -0.00012
Br14 -0.00068 0.00009 0.00080
Br15 0.00011 0.00051 0.00060
Br16 -0.00062 -0.00042 0.00052
Br17 -0.00104 -0.00085 -0.00021
Br18 -0.00200 -0.00171 0.00129
Br19 0.00076 0.00009 0.00061
Br20 -0.00008 -0.00152 0.00032
Br21 -0.00337 -0.00114 0.00023
Br22 -0.00155 -0.00018 0.00071
Br23 0.00028 -0.00009 0.00052
Br24 0.00022 0.00003 0.00195
Br25 0.00014 0.00046 0.00035
Br26 0.00001 0.00102 -0.00061
Br27 0.00608 0.02533 -0.05225
Br28 -0.00036 0.00062 -0.00192
Br29 0.00060 0.00057 0.00033
Br30 0.00024 -0.00022 -0.00016
Br31 0.00151 -0.00340 -0.00050
Br32 0.00002 -0.00021 0.00018
Br33 0.00049 -0.00004 0.00019
Br34 0.00315 -0.00112 0.00288
Br35 0.00034 -0.00050 -0.00020
Br36 0.00054 -0.00086 -0.00002
Pd1 -0.00058 -0.00037 0.00065
Pd2 -0.00036 -0.00041 0.00027
Hg1 -0.00494 0.01281 0.01206
Hg2 0.00177 -0.00023 0.00097
Hg3 0.00037 0.00069 -0.00210
Hg4 -0.00055 -0.00042 -0.00100
Hg5 -0.00074 -0.00072 -0.00057
Hg6 0.01037 -0.02377 0.02639

Br27 moved by 0.00391 0.00589 -0.01323; energy -272350.999212
Na1 0.00936 0.00437 -0.00155
Na2 0.00047 0.00002 -0.00035
Na3 -0.00054 -0.00067 0.00019
Na4 -0.00019 0.00015 0.00011
Na5 -0.00055 -0.00008 -0.00001
Na6 0.00028 -0.00044 -0.00078
Na7 -0.00037 -0.00042 0.00067
Na8 0.00036 0.00035 0.00071
Na9 0.00049 0.00065 -0.00011
Ca1 -0.00037 -0.00047 0.00049
Cu1 -0.00055 -0.00014 -0.00027
Cu2 -0.00041 0.00012 -0.00069
Cu3 0.00025 0.00043 0.00013
Cu4 0.00049 0.00125 0.00083
Cu5 0.00094 0.00030 -0.00021
Cu6 0.00109 0.00145 0.00051
Cu7 0.00061 0.00013 -0.00110
Cu8 0.00090 0.00094 -0.00047
Cu9 -0.00051 -0.00006 -0.00116
Br1 0.00349 0.00511 -0.00381
Br2 -0.00067 -0.00018 -0.00038
Br3 -0.00015 -0.00168 -0.00001
Br4 0.00110 0.00018 -0.00302
Br5 0.00300 -0.00026 -0.00121
Br6 -0.00021 0.00009 0.00032
Br7 0.00031 -0.00050 -0.00021
Br8 0.00054 -0.00004 0.00011
Br9 -0.00008 0.00028 -0.00042
Br10 -0.00102 -0.00022 -0.00001
Br11 -0.00075 -0.00014 -0.00026
Br12 0.00045 -0.00003 -0.00022
Br13 0.00027 0.00062 -0.00009
Br14 0.00022 -0.00038 0.00062
Br15 0.00039 0.00032 0.00007
Br16 -0.00076 -0.00051 0.00042
Br17 0.00051 -0.00031 -0.00029
Br18 -0.00111 -0.00051 0.00013
Br19 0.00117 0.00040 -0.00077
Br20 -0.00028 -0.00119 0.00003
Br21 0.00178 0.00169 -0.00065
Br22 -0.00140 -0.00017 0.00039
Br23 0.00020 0.00001 -0.00037
Br24 0.00011 0.00019 -0.00140
Br25 0.00007 0.00044 -0.00017
Br26 -0.00067 -0.00041 -0.00013
Br27 -0.00625 -0.02514 0.04919
Br28 0.00000 0.00031 -0.00079
Br29 0.00039 0.00002 0.00002
Br30 0.00034 0.00025 0.00028
Br31 -0.00073 0.00230 -0.00035
Br32 0.00021 0.00043 0.00066
Br33 0.00014 0.00025 -0.00021
Br34 -0.00421 0.00058 -0.00292
Br35 -0.00062 0.00207 0.00064
Br36 0.00028 -0.00096 0.00046
Pd1 -0.00027 0.00030 -0.00063
Pd2 0.00030 -0.00040 0.00013
Hg1 0.00416 -0.01109 -0.01033
Hg2 -0.00040 -0.00036 0.00010
Hg3 -0.00142 -0.00016 0.00132
Hg4 -0.00069 -0.00057 0.00048
Hg5 -0.00074 -0.00024 0.00029
Hg6 -0.00873 0.02175 -0.02397

Br28 moved by 0.01500 0.00000 0.00001; energy -272350.999208
Na1 -0.00040 0.00029 0.00039
Na2 0.00064 -0.00011 -0.00045
Na3 -0.00057 0.00021 0.00067
Na4 -0.00054 0.00001 -0.00022
Na5 -0.00065 0.00010 -0.00017
Na6 0.00025 -0.00032 -0.00001
Na7 -0.00036 -0.00013 0.00053
Na8 0.00081 0.00011 -0.00025
Na9 0.00057 0.00023 0.00004
Ca1 -0.00049 -0.00014 0.00073
Cu1 0.02886 0.00782 0.02191
Cu2 -0.00058 -0.00032 -0.00068
Cu3 0.00154 0.01011 0.00340
Cu4 0.00051 0.00116 0.00042
Cu5 0.00075 0.00037 -0.00072
Cu6 0.00097 0.00150 0.00036
Cu7 -0.00018 -0.00017 -0.00158
Cu8 0.00091 0.00069 -0.00141
Cu9 -0.00102 0.00016 0.00027
Br1 0.00010 -0.00034 -0.00027
Br2 0.00154 -0.00007 -0.00082
Br3 -0.00017 -0.00164 -0.00003
Br4 0.00063 0.00014 0.00021
Br5 0.00820 -0.00159 0.00359
Br6 0.00065 0.00158 -0.00116
Br7 0.00006 -0.00016 -0.00027
Br8 0.00057 -0.00002 0.00058
Br9 0.00358 0.00357 0.00234
Br10 -0.00053 0.00001 -0.00011
Br11 -0.00078 -0.00044 0.00074
Br12 0.00053 0.00007 0.00053
Br13 0.00032 0.00070 -0.00011
Br14 -0.00018 0.00011 0.00080
Br15 0.00099 0.00045 0.00519
Br16 -0.00039 -0.00066 0.00040
Br17 -0.00023 0.00078 0.00121
Br18 -0.00157 -0.00112 0.00081
Br19 0.00093 0.00029 0.00001
Br20 -0.00004 -0.00087 0.00024
Br21 0.00497 0.00007 0.00360
Br22 -0.00127 -0.00029 0.00057
Br23 0.00018 -0.00006 0.00010
Br24 0.00099 -0.00031 0.00048
Br25 0.00012 0.00038 0.00006
Br26 0.00493 0.00006 -0.00211
Br27 0.00047 -0.00046 -0.00103
Br28 -0.05505 -0.01841 -0.03963
Br29 0.00040 0.00036 0.00013
Br30 0.00043 0.00000 0.00006
Br31 0.00078 -0.00066 -0.00041
Br32 0.00026 -0.00061 0.00045
Br33 0.00033 0.00009 -0.00005
Br34 0.00177 0.00311 -0.00243
Br35 -0.00009 0.00098 0.00041
Br36 0.00211 -0.00237 -0.00086
Pd1 -0.00042 -0.00042 0.00041
Pd2 -0.00009 -0.00028 0.00017
Hg1 -0.00210 -0.00028 0.00085
Hg2 -0.00068 -0.00150 0.00361
Hg3 -0.00041 0.00018 -0.00057
Hg4 -0.00060 -0.00040 -0.00047
Hg5 -0.00178 -0.00091 -0.00087
Hg6 -0.00043 -0.00061 0.00042

Br28 moved by -0.01500 0.00000 -0.00001; energy -272350.999223
Na1 0.00000 0.00003 0.00024
Na2 0.00038 -0.00010 -0.00054
Na3 -0.00010 -0.00062 0.00014
Na4 -0.00044 -0.00010 -0.00038
Na5 -0.00062 0.00014 -0.00036
Na6 0.00016 0.00002 -0.00018
Na7 -0.00060 0.00012 0.00015
Na8 0.00051 0.00083 0.00079
Na9 0.00046 0.00017 -0.00052
Ca1 -0.00058 -0.00066 0.00010
Cu1 -0.02793 -0.00769 -0.02032
Cu2 -0.00018 0.00024 -0.00075
Cu3 -0.00064 -0.00889 -0.00296
Cu4 0.00040 0.00120 0.00068
Cu5 0.00124 0.00049 0.00009
Cu6 0.00110 0.00132 0.00048
Cu7 0.00076 -0.00004 0.00006
Cu8 0.00079 0.00062 -0.00112
Cu9 -0.00032 0.00037 -0.00027
Br1 0.00008 -0.00024 -0.00029
Br2 0.00006 0.00035 0.00017
Br3 -0.00020 -0.00157 -0.00005
Br4 0.00047 -0.00003 -0.00005
Br5 -0.00647 0.00264 -0.00350
Br6 -0.00058 -0.00115 0.00161
Br7 0.00036 -0.00026 -0.00037
Br8 0.00036 0.00000 0.00022
Br9 -0.00324 -0.00308 -0.00357
Br10 -0.00052 0.00009 -0.00005
Br11 -0.00080 -0.00015 0.00032
Br12 0.00035 -0.00011 -0.00062
Br13 0.00034 0.00063 -0.00010
Br14 -0.00029 -0.00041 0.00063
Br15 -0.00051 0.00039 -0.00453
Br16 -0.00100 -0.00026 0.00055
Br17 -0.00032 -0.00194 -0.00173
Br18 -0.00154 -0.00112 0.00062
Br19 0.00101 0.00021 -0.00015
Br20 -0.00032 -0.00184 0.00012
Br21 -0.00674 0.00044 -0.00410
Br22 -0.00168 -0.00006 0.00054
Br23 0.00030 -0.00002 0.00005
Br24 -0.00066 0.00053 0.00002
Br25 0.00009 0.00052 0.00012
Br26 -0.00577 0.00059 0.00148
Br27 -0.00003 -0.00062 -0.00084
Br28 0.05289 0.01862 0.03479
Br29 0.00060 0.00023 0.00023
Br30 0.00015 0.00003 0.00007
Br31 -0.00001 -0.00042 -0.00048
Br32 -0.00003 0.00082 0.00038
Br33 0.00031 0.00013 0.00004
Br34 -0.00290 -0.00368 0.00239
Br35 -0.00020 0.00059 0.00001
Br36 -0.00132 0.00058 0.00131
Pd1 -0.00045 0.00037 -0.00035
Pd2 0.00004 -0.00052 0.00023
Hg1 0.00135 0.00169 0.00088
Hg2 0.00217 0.00089 -0.00246
Hg3 -0.00061 0.00037 -0.00024
Hg4 -0.00064 -0.00058 -0.00005
Hg5 0.00030 -0.00005 0.00060
Hg6 0.00121 -0.00002 0.00083

Br28 moved by -0.00517 0.01408 0.00000; energy -272350.999105
Na1 0.00020 0.00001 0.00024
Na2 0.00062 -0.00060 0.00001
Na3 0.00005 -0.00054 0.00010
Na4 -0.00037 -0.00019 -0.00045
Na5 -0.00079 0.00075 0.00006
Na6 0.00001 -0.00105 -0.00035
Na7 -0.00031 -0.00020 0.00059
Na8 0.00044 0.00099 0.00066
Na9 0.00041 0.00038 -0.00001
Ca1 -0.00042 -0.00048 0.00026
Cu1 -0.00486 -0.00274 -0.00427
Cu2 -0.00067 -0.00023 -0.00058
Cu3 0.01091 0.04636 0.00371
Cu4 0.00043 0.00113 0.00081
Cu5 0.00075 0.00025 -0.00089
Cu6 0.00110 0.00109 0.00037
Cu7 0.00056 0.00004 -0.00021
Cu8 0.00087 0.00052 -0.00142
Cu9 -0.00107 0.00007 0.00030
Br1 -0.00002 -0.00018 -0.00015
Br2 -0.00018 0.00036 0.00034
Br3 -0.00021 -0.00106 -0.00017
Br4 0.00050 -0.00001 0.00003
Br5 -0.00413 0.00206 -0.00156
Br6 0.00446 0.00348 -0.00363
Br7 0.00030 -0.00036 -0.00053
Br8 0.00049 -0.00003 0.00006
Br9 0.00287 0.00368 0.00055
Br10 -0.00077 0.00023 0.00004
Br11 -0.00096 0.00000 0.00022
Br12 0.00074 0.00025 -0.00029
Br13 0.00045 0.00067 -0.00007
Br14 -0.00018 -0.00033 0.00067
Br15 0.00010 -0.00040 -0.00292
Br16 -0.00069 -0.00051 0.00054
Br17 0.00132 0.00178 0.00007
Br18 -0.00144 -0.00101 0.00055
Br19 0.00102 0.00017 0.00013
Br20 -0.00008 -0.00089 0.00012
Br21 -0.00609 -0.00074 -0.00293
Br22 -0.00165 -0.00003 0.00050
Br23 0.00022 -0.00007 -0.00006
Br24 -0.00016 0.00022 -0.00003
Br25 0.00012 0.00048 -0.00028
Br26 -0.00305 0.00005 0.00055
Br27 0.00030 -0.00071 -0.00075
Br28 0.00172 -0.07253 0.01320
Br29 0.00056 0.00023 0.00017
Br30 0.00032 0.00018 0.00010
Br31 0.00028 -0.00064 -0.00030
Br32 -0.00103 0.00294 -0.00056
Br33 0.00026 0.00013 0.00004
Br34 0.00414 0.00433 -0.00209
Br35 0.00006 0.00135 0.00043
Br36 -0.00338 0.00690 0.00284
Pd1 -0.00243 0.00114 0.00211
Pd2 0.00036 -0.00091 0.00099
Hg1 0.00059 0.00179 0.00074
Hg2 -0.00006 0.00359 -0.00770
Hg3 -0.00072 0.00029 -0.00060
Hg4 -0.00065 -0.00054 0.00021
Hg5 -0.00006 -0.00035 0.00059
Hg6 -0.00112 -0.00054 -0.00013

Br28 moved by 0.00517 -0.01408 0.00000; energy -272350.999075
Na1 -0.00059 0.00030 0.00039
Na2 0.00040 0.00039 -0.00100
Na3 -0.00072 0.00013 0.00071
Na4 -0.00061 0.00010 -0.00015
Na5 -0.00048 -0.00051 -0.00058
Na6 0.00039 0.00074 0.00015
Na7 -0.00065 0.00019 0.00009
Na8 0.00088 -0.00004 -0.00011
Na9 0.00062 0.00003 -0.00046
Ca1 -0.00065 -0.00032 0.00058
Cu1 0.00388 0.00230 0.00386
Cu2 -0.00010 0.00014 -0.00085
Cu3 -0.01143 -0.04878 -0.00368
Cu4 0.00047 0.00123 0.00029
Cu5 0.00123 0.00061 0.00026
Cu6 0.00096 0.00173 0.00046
Cu7 0.00003 -0.00024 -0.00131
Cu8 0.00082 0.00078 -0.00111
Cu9 -0.00028 0.00046 -0.00029
Br1 0.00021 -0.00038 -0.00040
Br2 0.00177 -0.00008 -0.00099
Br3 -0.00015 -0.00214 0.00008
Br4 0.00060 0.00012 0.00013
Br5 0.00574 -0.00091 0.00158
Br6 -0.00430 -0.00303 0.00405
Br7 0.00012 -0.00008 -0.00010
Br8 0.00045 0.00001 0.00073
Br9 -0.00257 -0.00327 -0.00183
Br10 -0.00028 -0.00014 -0.00020
Br11 -0.00061 -0.00060 0.00084
Br12 0.00014 -0.00029 0.00020
Br13 0.00020 0.00067 -0.00014
Br14 -0.00029 0.00004 0.00075
Br15 0.00037 0.00124 0.00349
Br16 -0.00069 -0.00041 0.00041
Br17 -0.00192 -0.00297 -0.00058
Br18 -0.00167 -0.00122 0.00088
Br19 0.00092 0.00033 -0.00026
Br20 -0.00028 -0.00183 0.00024
Br21 0.00436 0.00121 0.00249
Br22 -0.00129 -0.00032 0.00060
Br23 0.00026 -0.00001 0.00021
Br24 0.00050 -0.00001 0.00052
Br25 0.00009 0.00041 0.00045
Br26 0.00238 0.00056 -0.00125
Br27 0.00014 -0.00038 -0.00111
Br28 -0.00065 0.07718 -0.01495
Br29 0.00044 0.00036 0.00018
Br30 0.00027 -0.00015 0.00002
Br31 0.00049 -0.00044 -0.00059
Br32 0.00122 -0.00263 0.00136
Br33 0.00038 0.00008 -0.00005
Br34 -0.00535 -0.00493 0.00208
Br35 -0.00034 0.00023 0.00000
Br36 0.00432 -0.00892 -0.00248
Pd1 0.00162 -0.00122 -0.00210
Pd2 -0.00041 0.00012 -0.00056
Hg1 -0.00136 -0.00039 0.00099
Hg2 0.00144 -0.00415 0.00850
Hg3 -0.00031 0.00025 -0.00022
Hg4 -0.00059 -0.00043 -0.00072
Hg5 -0.00142 -0.00061 -0.00087
Hg6 0.00189 -0.00010 0.00137

Br28 moved by -0.00391 -0.00589 0.01323; energy -272350.999165
Na1 -0.00015 0.00026 0.00066
Na2 0.00045 0.00074 -0.00154
Na3 -0.00084 0.00027 0.00122
Na4 -0.00040 -0.00012 -0.00055
Na5 -0.00022 -0.00046 -0.00113
Na6 0.00035 0.00063 0.00078
Na7 -0.00074 0.00024 0.00004
Na8 0.00070 -0.00028 -0.00069
Na9 0.00091 0.00021 -0.00065
Ca1 -0.00064 -0.00068 0.00030
Cu1 0.01086 0.00229 0.00597
Cu2 -0.00049 -0.00014 -0.00083
Cu3 -0.00102 -0.01769 -0.00215
Cu4 0.00056 0.00112 0.00006
Cu5 0.00115 0.00035 -0.00009
Cu6 0.00068 0.00160 0.00022
Cu7 -0.00001 -0.00008 -0.00096
Cu8 0.00088 0.00083 -0.00106
Cu9 -0.00062 0.00045 0.00019
Br1 0.00003 -0.00037 -0.00053
Br2 0.00052 0.00049 -0.00011
Br3 -0.00017 -0.00156 0.00011
Br4 0.00056 0.00018 0.00048
Br5 0.00358 0.00066 0.00063
Br6 -0.00819 -0.00737 0.00621
Br7 -0.00007 0.00052 0.00058
Br8 0.00037 -0.00005 0.00103
Br9 -0.00006 -0.00122 -0.00121
Br10 -0.00029 -0.00013 -0.00014
Br11 -0.00055 -0.00057 0.00127
Br12 0.00015 -0.00016 0.00161
Br13 0.00034 0.00064 -0.00012
Br14 -0.00022 0.00084 0.00109
Br15 0.00275 0.00002 0.01767
Br16 -0.00077 -0.00032 0.00060
Br17 0.00002 -0.00048 0.00086
Br18 -0.00171 -0.00117 0.00102
Br19 0.00093 0.00021 -0.00007
Br20 -0.00027 -0.00161 0.00045
Br21 0.00782 0.00097 0.00312
Br22 -0.00047 -0.00073 0.00076
Br23 0.00024 -0.00005 0.00023
Br24 0.00053 -0.00020 0.00066
Br25 -0.00003 0.00020 0.00079
Br26 -0.00346 0.00058 -0.00014
Br27 0.00004 -0.00042 -0.00152
Br28 -0.01157 0.04016 -0.05258
Br29 0.00025 0.00047 0.00039
Br30 0.00039 -0.00004 -0.00008
Br31 0.00040 -0.00025 -0.00126
Br32 0.00085 -0.00179 0.00055
Br33 0.00028 0.00020 0.00025
Br34 -0.00617 -0.00547 0.00242
Br35 -0.00027 0.00029 -0.00009
Br36 0.00098 -0.00280 -0.00144
Pd1 -0.00035 0.00095 0.00124
Pd2 -0.00020 -0.00032 -0.00018
Hg1 -0.00023 0.00037 0.00205
Hg2 0.00464 -0.00826 0.01703
Hg3 -0.00013 0.00005 -0.00070
Hg4 -0.00043 -0.00021 -0.00097
Hg5 -0.00370 -0.00170 -0.00361
Hg6 0.00220 -0.00006 0.00183

Br28 moved by 0.00391 0.00589 -0.01323; energy -272350.999198
Na1 -0.00025 0.00005 -0.00003
Na2 0.00058 -0.00095 0.00056
Na3 0.00016 -0.00068 -0.00042
Na4 -0.00057 0.00003 -0.00005
Na5 -0.00106 0.00071 0.00061
Na6 0.00007 -0.00094 -0.00098
Na7 -0.00023 -0.00025 0.00065
Na8 0.00061 0.00122 0.00123
Na9 0.00012 0.00019 0.00017
Ca1 -0.00043 -0.00012 0.00054
Cu1 -0.01130 -0.00261 -0.00630
Cu2 -0.00028 0.00005 -0.00060
Cu3 0.00171 0.01842 0.00226
Cu4 0.00035 0.00124 0.00103
Cu5 0.00084 0.00051 -0.00053
Cu6 0.00138 0.00122 0.00061
Cu7 0.00060 -0.00012 -0.00054
Cu8 0.00081 0.00047 -0.00146
Cu9 -0.00072 0.00009 -0.00020
Br1 0.00015 -0.00021 -0.00002
Br2 0.00107 -0.00021 -0.00053
Br3 -0.00019 -0.00164 -0.00019
Br4 0.00054 -0.00007 -0.00032
Br5 -0.00204 0.00049 -0.00064
Br6 0.00852 0.00801 -0.00590
Br7 0.00049 -0.00096 -0.00124
Br8 0.00056 0.00003 -0.00024
Br9 0.00033 0.00160 -0.00008
Br10 -0.00077 0.00022 -0.00002
Br11 -0.00101 -0.00004 -0.00019
Br12 0.00074 0.00012 -0.00168
Br13 0.00032 0.00070 -0.00009
Br14 -0.00025 -0.00111 0.00033
Br15 -0.00220 0.00081 -0.01664
Br16 -0.00062 -0.00060 0.00035
Br17 -0.00057 -0.00066 -0.00134
Br18 -0.00140 -0.00106 0.00041
Br19 0.00101 0.00029 -0.00008
Br20 -0.00009 -0.00112 -0.00009
Br21 -0.00965 -0.00049 -0.00357
Br22 -0.00245 0.00037 0.00035
Br23 0.00023 -0.00003 -0.00008
Br24 -0.00021 0.00043 -0.00016
Br25 0.00024 0.00069 -0.00061
Br26 0.00278 0.00005 -0.00057
Br27 0.00039 -0.00066 -0.00036
Br28 0.01138 -0.03979 0.05123
Br29 0.00074 0.00012 -0.00004
Br30 0.00020 0.00007 0.00020
Br31 0.00037 -0.00084 0.00038
Br32 -0.00063 0.00204 0.00028
Br33 0.00035 0.00001 -0.00027
Br34 0.00497 0.00486 -0.00246
Br35 -0.00002 0.00128 0.00052
Br36 -0.00017 0.00102 0.00187
Pd1 -0.00049 -0.00103 -0.00120
Pd2 0.00015 -0.00048 0.00058
Hg1 -0.00053 0.00104 -0.00033
Hg2 -0.00370 0.00831 -0.01717
Hg3 -0.00089 0.00049 -0.00010
Hg4 -0.00081 -0.00076 0.00046
Hg5 0.00218 0.00073 0.00331
Hg6 -0.00141 -0.00058 -0.00058

Br29 moved by 0.01500 0.00000 0.00001; energy -272350.999490
Na1 -0.00015 0.00018 0.00035
Na2 0.00106 -0.00127 0.00053
Na3 -0.00030 -0.00023 0.00022
Na4 0.00140 -0.00214 -0.00194
Na5 -0.00073 0.00045 -0.00015
Na6 0.00024 -0.00018 -0.00008
Na7 -0.00059 0.00043 0.00032
Na8 0.00027 0.00027 0.00019
Na9 0.00157 -0.00209 -0.00212
Ca1 0.00468 -0.00597 0.00608
Cu1 -0.00076 -0.00047 0.00056
Cu2 -0.00069 -0.00017 -0.00124
Cu3 0.00032 0.00064 0.00022
Cu4 0.00083 0.00112 0.00057
Cu5 0.00000 0.00103 -0.00033
Cu6 0.00066 0.00089 0.00050
Cu7 -0.00025 -0.00083 -0.00095
Cu8 0.00060 0.00028 -0.00112
Cu9 -0.00094 0.00025 -0.00017
Br1 0.00024 -0.00016 -0.00015
Br2 0.00082 0.00008 -0.00045
Br3 0.00197 -0.00129 -0.00187
Br4 0.00125 0.00227 0.00250
Br5 0.00127 0.00074 0.00000
Br6 -0.00004 0.00019 0.00027
Br7 0.00028 -0.00025 -0.00036
Br8 0.00042 -0.00007 0.00026
Br9 0.00060 0.00013 -0.00032
Br10 -0.00072 0.00008 -0.00028
Br11 -0.00076 0.00018 0.00036
Br12 0.00173 -0.00012 0.00071
Br13 0.00048 0.00073 -0.00010
Br14 0.00021 -0.00011 0.00074
Br15 0.00323 -0.00022 -0.00149
Br16 0.00278 -0.00107 0.00162
Br17 -0.00014 -0.00059 -0.00023
Br18 -0.00114 -0.00044 0.00052
Br19 0.00055 0.00182 -0.00283
Br20 -0.00008 -0.00142 0.00010
Br21 -0.00079 0.00035 -0.00018
Br22 -0.00085 -0.00025 0.00039
Br23 0.00018 -0.00015 0.00017
Br24 0.00058 0.00113 0.00066
Br25 0.00017 -0.00118 0.00005
Br26 -0.00049 0.00063 0.00070
Br27 0.00025 -0.00050 -0.00079
Br28 -0.00028 0.00049 -0.00166
Br29 -0.01790 0.01326 -0.00293
Br30 0.00093 -0.00061 0.00102
Br31 0.00046 -0.00048 -0.00039
Br32 -0.00004 0.00036 0.00020
Br33 0.00037 -0.00265 -0.00016
Br34 -0.00066 -0.00034 -0.00006
Br35 -0.00015 0.00076 0.00051
Br36 0.00043 -0.00094 0.00018
Pd1 -0.00055 0.00008 0.00016
Pd2 0.00024 -0.00091 0.00082
Hg1 -0.00077 0.00025 0.00035
Hg2 0.00081 -0.00043 0.00081
Hg3 0.00015 -0.00065 -0.00006
Hg4 -0.00040 -0.00029 -0.00024
Hg5 -0.00233 -0.00013 -0.00039
Hg6 0.00044 -0.00045 0.00039

Br29 moved by -0.01500 0.00000 -0.00001; energy -272350.999475
Na1 -0.00025 0.00013 0.00029
Na2 -0.00006 0.00109 -0.00155
Na3 -0.00038 -0.00018 0.00059
Na4 -0.00236 0.00209 0.00139
Na5 -0.00054 -0.00021 -0.00037
Na6 0.00017 -0.00012 -0.00011
Na7 -0.00037 -0.00044 0.00035
Na8 0.00105 0.00067 0.00035
Na9 -0.00057 0.00251 0.00166
Ca1 -0.00571 0.00531 -0.00541
Cu1 -0.00002 0.00001 -0.00089
Cu2 -0.00008 0.00009 -0.00019
Cu3 0.00038 0.00049 0.00022
Cu4 0.00008 0.00123 0.00052
Cu5 0.00200 -0.00019 -0.00030
Cu6 0.00140 0.00193 0.00033
Cu7 0.00083 0.00064 -0.00057
Cu8 0.00109 0.00103 -0.00141
Cu9 -0.00042 0.00028 0.00018
Br1 -0.00006 -0.00041 -0.00040
Br2 0.00076 0.00021 -0.00019
Br3 -0.00239 -0.00191 0.00184
Br4 -0.00015 -0.00213 -0.00230
Br5 0.00031 0.00041 0.00001
Br6 0.00014 0.00024 0.00019
Br7 0.00015 -0.00017 -0.00028
Br8 0.00051 0.00005 0.00054
Br9 -0.00030 0.00028 -0.00095
Br10 -0.00033 0.00001 0.00011
Br11 -0.00082 -0.00077 0.00070
Br12 -0.00082 0.00006 -0.00077
Br13 0.00018 0.00061 -0.00011
Br14 -0.00069 -0.00018 0.00068
Br15 -0.00266 0.00102 0.00209
Br16 -0.00424 0.00017 -0.00071
Br17 -0.00042 -0.00057 -0.00027
Br18 -0.00197 -0.00179 0.00090
Br19 0.00138 -0.00130 0.00265
Br20 -0.00028 -0.00130 0.00027
Br21 -0.00088 0.00015 -0.00022
Br22 -0.00209 -0.00010 0.00072
Br23 0.00029 0.00007 -0.00002
Br24 -0.00025 -0.00092 -0.00016
Br25 0.00003 0.00208 0.00013
Br26 -0.00014 0.00000 -0.00139
Br27 0.00018 -0.00058 -0.00108
Br28 -0.00008 0.00044 -0.00107
Br29 0.01887 -0.01297 0.00342
Br30 -0.00034 0.00064 -0.00089
Br31 0.00032 -0.00061 -0.00049
Br32 0.00027 -0.00015 0.00063
Br33 0.00027 0.00286 0.00015
Br34 -0.00048 -0.00021 0.00001
Br35 -0.00014 0.00081 -0.00007
Br36 0.00038 -0.00087 0.00025
Pd1 -0.00029 -0.00015 -0.00014
Pd2 -0.00030 0.00011 -0.00042
Hg1 -0.00001 0.00115 0.00138
Hg2 0.00058 -0.00016 0.00027
Hg3 -0.00113 0.00123 -0.00075
Hg4 -0.00084 -0.00068 -0.00028
Hg5 0.00086 -0.00083 0.00011
Hg6 0.00034 -0.00019 0.00085

Br29 moved by -0.00517 0.01408 0.00000; energy -272350.999225
Na1 -0.00021 0.00026 0.00032
Na2 -0.00069 0.00549 -0.00505
Na3 -0.00043 -0.00001 0.00072
Na4 -0.00327 0.00596 0.00392
Na5 -0.00012 -0.00091 -0.00045
Na6 0.00014 -0.00018 0.00016
Na7 0.00004 -0.00122 0.00035
Na8 0.00014 0.00019 0.00021
Na9 -0.00164 0.00757 0.00584
Ca1 -0.00804 0.01473 -0.01238
Cu1 -0.00006 0.00012 -0.00090
Cu2 -0.00008 0.00015 -0.00008
Cu3 0.00040 0.00052 0.00010
Cu4 -0.00030 0.00022 0.00027
Cu5 0.00139 0.00000 -0.00026
Cu6 0.00064 0.00188 0.00053
Cu7 0.00010 0.00086 -0.00073
Cu8 0.00068 -0.00001 -0.00119
Cu9 -0.00024 0.00034 0.00037
Br1 0.00030 -0.00007 -0.00014
Br2 0.00053 0.00013 -0.00002
Br3 -0.00108 -0.00216 0.00070
Br4 0.00241 0.00188 0.00249
Br5 0.00049 0.00042 0.00014
Br6 0.00008 0.00035 -0.00007
Br7 0.00012 -0.00007 -0.00021
Br8 0.00041 0.00030 0.00052
Br9 -0.00005 0.00020 -0.00083
Br10 -0.00022 -0.00038 -0.00061
Br11 -0.00008 0.00065 0.00002
Br12 -0.00102 -0.00025 -0.00072
Br13 0.00024 0.00060 -0.00017
Br14 0.00004 -0.00082 0.00078
Br15 -0.00236 0.00035 0.00168
Br16 -0.00299 -0.00096 -0.00021
Br17 -0.00029 -0.00056 -0.00023
Br18 -0.00104 -0.00016 0.00057
Br19 0.00289 0.00183 -0.00277
Br20 -0.00022 -0.00095 0.00032
Br21 -0.00051 0.00043 -0.00027
Br22 -0.00177 -0.00010 0.00067
Br23 0.00023 0.00032 0.00001
Br24 0.00098 0.00125 0.00091
Br25 -0.00119 0.00553 0.00017
Br26 -0.00003 -0.00092 -0.00049
Br27 0.00021 -0.00057 -0.00070
Br28 -0.00008 0.00041 -0.00107
Br29 0.01929 -0.04925 0.00852
Br30 -0.00096 0.00116 -0.00188
Br31 0.00035 -0.00070 -0.00053
Br32 0.00020 0.00012 0.00022
Br33 -0.00167 0.00703 0.00010
Br34 -0.00051 -0.00007 0.00026
Br35 -0.00018 0.00087 -0.00019
Br36 0.00039 -0.00088 0.00015
Pd1 -0.00022 -0.00006 0.00005
Pd2 -0.00036 -0.00030 0.00012
Hg1 -0.00018 0.00115 0.00084
Hg2 0.00042 -0.00055 0.00092
Hg3 -0.00167 0.00075 -0.00081
Hg4 -0.00067 -0.00156 -0.00032
Hg5 0.00118 0.00013 0.00003
Hg6 0.00014 -0.00050 0.00032

Br29 moved by 0.00517 -0.01408 0.00000; energy -272350.999223
Na1 -0.00018 0.00005 0.00032
Na2 0.00176 -0.00599 0.00444
Na3 -0.00025 -0.00039 0.00009
Na4 0.00216 -0.00582 -0.00419
Na5 -0.00115 0.00115 -0.00009
Na6 0.00027 -0.00012 -0.00035
Na7 -0.00100 0.00120 0.00034
Na8 0.00118 0.00075 0.00033
Na9 0.00276 -0.00753 -0.00678
Ca1 0.00659 -0.01495 0.01236
Cu1 -0.00071 -0.00058 0.00057
Cu2 -0.00069 -0.00023 -0.00135
Cu3 0.00030 0.00060 0.00033
Cu4 0.00122 0.00215 0.00083
Cu5 0.00059 0.00085 -0.00037
Cu6 0.00142 0.00094 0.00031
Cu7 0.00049 -0.00107 -0.00079
Cu8 0.00101 0.00131 -0.00133
Cu9 -0.00110 0.00020 -0.00037
Br1 -0.00012 -0.00051 -0.00041
Br2 0.00105 0.00015 -0.00061
Br3 0.00072 -0.00105 -0.00078
Br4 -0.00129 -0.00176 -0.00230
Br5 0.00109 0.00073 -0.00012
Br6 0.00002 0.00008 0.00054
Br7 0.00030 -0.00036 -0.00042
Br8 0.00053 -0.00032 0.00029
Br9 0.00035 0.00021 -0.00044
Br10 -0.00082 0.00048 0.00043
Br11 -0.00150 -0.00124 0.00104
Br12 0.00191 0.00020 0.00064
Br13 0.00042 0.00074 -0.00004
Br14 -0.00051 0.00053 0.00064
Br15 0.00288 0.00049 -0.00103
Br16 0.00160 0.00003 0.00115
Br17 -0.00026 -0.00060 -0.00027
Br18 -0.00207 -0.00208 0.00086
Br19 -0.00093 -0.00133 0.00260
Br20 -0.00015 -0.00177 0.00004
Br21 -0.00117 0.00007 -0.00014
Br22 -0.00117 -0.00025 0.00043
Br23 0.00024 -0.00040 0.00014
Br24 -0.00066 -0.00103 -0.00042
Br25 0.00143 -0.00475 0.00001
Br26 -0.00059 0.00154 -0.00019
Br27 0.00023 -0.00050 -0.00117
Br28 -0.00028 0.00052 -0.00165
Br29 -0.01799 0.04960 -0.00754
Br30 0.00154 -0.00112 0.00199
Br31 0.00043 -0.00038 -0.00036
Br32 0.00003 0.00009 0.00062
Br33 0.00225 -0.00666 -0.00013
Br34 -0.00062 -0.00048 -0.00031
Br35 -0.00011 0.00070 0.00062
Br36 0.00042 -0.00094 0.00028
Pd1 -0.00061 -0.00001 -0.00002
Pd2 0.00030 -0.00051 0.00029
Hg1 -0.00060 0.00025 0.00089
Hg2 0.00098 -0.00004 0.00015
Hg3 0.00070 -0.00014 -0.00001
Hg4 -0.00058 0.00057 -0.00020
Hg5 -0.00266 -0.00110 -0.00031
Hg6 0.00065 -0.00013 0.00093

Br29 moved by -0.00391 -0.00589 0.01323; energy -272350.999245
Na1 -0.00025 -0.00032 -0.00021
Na2 0.00176 -0.00668 0.00664
Na3 -0.00022 0.00016 -0.00043
Na4 -0.00164 0.00101 0.00318
Na5 -0.00089 0.00051 -0.00009
Na6 0.00001 0.00018 -0.00077
Na7 -0.00069 0.00060 0.00067
Na8 0.00076 0.00056 0.00047
Na9 -0.00049 0.00406 0.00600
Ca1 0.00572 -0.01339 0.01672
Cu1 -0.00020 -0.00024 -0.00049
Cu2 -0.00062 -0.00015 -0.00137
Cu3 0.00049 0.00043 0.00006
Cu4 0.00069 0.00171 0.00112
Cu5 0.00078 0.00069 -0.00022
Cu6 0.00176 0.00172 0.00053
Cu7 0.00035 -0.00053 -0.00074
Cu8 0.00088 0.00068 -0.00133
Cu9 -0.00105 0.00029 -0.00046
Br1 -0.00002 -0.00034 -0.00005
Br2 0.00073 0.00035 -0.00028
Br3 -0.00239 -0.00168 0.00155
Br4 0.00147 0.00082 -0.00126
Br5 0.00040 0.00066 0.00013
Br6 -0.00002 -0.00011 0.00054
Br7 0.00022 -0.00028 -0.00029
Br8 0.00052 -0.00013 0.00023
Br9 0.00015 0.00012 -0.00045
Br10 -0.00150 0.00011 0.00338
Br11 -0.00151 -0.00167 0.00082
Br12 0.00197 0.00016 0.00034
Br13 0.00032 0.00053 0.00004
Br14 -0.00037 0.00012 0.00037
Br15 -0.00180 0.00092 0.00099
Br16 0.00077 -0.00010 0.00038
Br17 -0.00027 -0.00057 -0.00018
Br18 -0.00193 -0.00180 0.00062
Br19 -0.00159 -0.00326 0.00327
Br20 -0.00014 -0.00152 0.00005
Br21 -0.00106 0.00016 0.00015
Br22 -0.00151 -0.00016 0.00022
Br23 0.00026 -0.00018 -0.00012
Br24 0.00005 0.00020 -0.00002
Br25 0.00073 -0.00157 -0.00062
Br26 0.00166 0.00108 0.00366
Br27 0.00029 -0.00012 -0.00073
Br28 -0.00022 0.00046 -0.00117
Br29 -0.00244 0.02201 -0.04753
Br30 0.00158 -0.00131 0.00205
Br31 0.00069 -0.00064 0.00005
Br32 0.00008 -0.00024 0.00084
Br33 0.00108 -0.00189 -0.00154
Br34 -0.00054 -0.00016 -0.00004
Br35 -0.00009 0.00074 0.00068
Br36 0.00029 -0.00078 0.00039
Pd1 -0.00039 -0.00017 -0.00015
Pd2 0.00069 0.00011 -0.00033
Hg1 -0.00196 -0.00006 0.00037
Hg2 0.00093 0.00026 -0.00019
Hg3 -0.00049 0.00006 0.00224
Hg4 -0.00072 -0.00006 0.00010
Hg5 -0.00148 -0.00082 0.00163
Hg6 0.00046 -0.00053 0.00059

Br29 moved by 0.00391 0.00589 -0.01323; energy -272350.999246
Na1 -0.00014 0.00062 0.00084
Na2 -0.00059 0.00595 -0.00715
Na3 -0.00045 -0.00057 0.00124
Na4 0.00061 -0.00098 -0.00368
Na5 -0.00039 -0.00027 -0.00043
Na6 0.00040 -0.00047 0.00057
Na7 -0.00028 -0.00061 0.00000
Na8 0.00056 0.00038 0.00008
Na9 0.00153 -0.00381 -0.00654
Ca1 -0.00739 0.01339 -0.01671
Cu1 -0.00058 -0.00023 0.00015
Cu2 -0.00014 0.00007 -0.00005
Cu3 0.00021 0.00069 0.00038
Cu4 0.00021 0.00065 -0.00002
Cu5 0.00121 0.00017 -0.00041
Cu6 0.00031 0.00109 0.00031
Cu7 0.00023 0.00032 -0.00078
Cu8 0.00081 0.00062 -0.00119
Cu9 -0.00029 0.00025 0.00046
Br1 0.00021 -0.00023 -0.00050
Br2 0.00085 -0.00006 -0.00036
Br3 0.00199 -0.00152 -0.00161
Br4 -0.00038 -0.00073 0.00140
Br5 0.00118 0.00049 -0.00011
Br6 0.00012 0.00054 -0.00008
Br7 0.00020 -0.00014 -0.00034
Br8 0.00042 0.00011 0.00057
Br9 0.00016 0.00029 -0.00081
Br10 0.00044 -0.00002 -0.00346
Br11 -0.00007 0.00105 0.00025
Br12 -0.00108 -0.00021 -0.00042
Br13 0.00034 0.00080 -0.00025
Br14 -0.00010 -0.00041 0.00106
Br15 0.00231 -0.00010 -0.00032
Br16 -0.00213 -0.00084 0.00058
Br17 -0.00029 -0.00059 -0.00031
Br18 -0.00118 -0.00043 0.00080
Br19 0.00359 0.00386 -0.00350
Br20 -0.00022 -0.00120 0.00032
Br21 -0.00061 0.00034 -0.00056
Br22 -0.00143 -0.00019 0.00088
Br23 0.00021 0.00010 0.00027
Br24 0.00028 0.00003 0.00052
Br25 -0.00052 0.00247 0.00079
Br26 -0.00232 -0.00047 -0.00444
Br27 0.00015 -0.00096 -0.00114
Br28 -0.00013 0.00047 -0.00155
Br29 0.00384 -0.02179 0.04824
Br30 -0.00100 0.00135 -0.00194
Br31 0.00009 -0.00044 -0.00094
Br32 0.00015 0.00046 -0.00001
Br33 -0.00044 0.00208 0.00154
Br34 -0.00060 -0.00039 0.00000
Br35 -0.00020 0.00083 -0.00026
Br36 0.00051 -0.00103 0.00004
Pd1 -0.00044 0.00010 0.00018
Pd2 -0.00073 -0.00091 0.00073
Hg1 0.00120 0.00147 0.00135
Hg2 0.00046 -0.00084 0.00126
Hg3 -0.00048 0.00056 -0.00305
Hg4 -0.00051 -0.00091 -0.00062
Hg5 0.00000 -0.00015 -0.00190
Hg6 0.00032 -0.00010 0.00065

Br30 moved by 0.01500 0.00000 0.00001; energy -272350.999213
Na1 -0.00031 0.00008 0.00029
Na2 0.00039 0.00007 -0.00074
Na3 0.00197 -0.00269 -0.00214
Na4 -0.00041 0.00004 -0.00070
Na5 -0.00053 -0.00008 -0.00058
Na6 -0.00057 -0.00033 -0.00021
Na7 0.00039 -0.00141 -0.00041
Na8 0.00053 0.00050 0.00025
Na9 0.00032 0.00063 -0.00028
Ca1 0.00596 -0.00662 0.00837
Cu1 -0.00060 -0.00069 -0.00013
Cu2 0.00030 0.00012 -0.00148
Cu3 0.00048 0.00053 0.00023
Cu4 0.00058 0.00174 0.00071
Cu5 0.00111 0.00039 -0.00026
Cu6 0.00104 0.00139 0.00042
Cu7 0.00017 -0.00035 -0.00067
Cu8 0.00048 0.00090 -0.00120
Cu9 0.02464 0.01286 0.00577
Br1 0.00043 -0.00035 -0.00040
Br2 0.00072 0.00010 -0.00021
Br3 -0.00024 -0.00149 -0.00003
Br4 0.00074 0.00012 0.00015
Br5 0.00108 0.00071 -0.00012
Br6 0.00028 0.00022 0.00022
Br7 0.00017 -0.00019 -0.00028
Br8 0.00054 0.00010 0.00051
Br9 0.00325 0.00159 0.00014
Br10 -0.00051 0.00009 -0.00002
Br11 -0.00081 -0.00037 0.00055
Br12 0.00045 -0.00005 0.00023
Br13 0.00041 0.00064 -0.00026
Br14 0.00014 -0.00037 0.00092
Br15 0.00040 0.00044 0.00045
Br16 -0.00091 0.00103 -0.00103
Br17 -0.00035 -0.00062 -0.00021
Br18 -0.00103 -0.00084 0.00066
Br19 0.00317 0.00010 0.00182
Br20 0.00150 -0.00265 -0.00139
Br21 -0.00074 0.00012 -0.00033
Br22 -0.00140 0.00005 0.00057
Br23 0.00093 0.00078 0.00104
Br24 0.00011 -0.00008 0.00030
Br25 -0.00005 0.00038 0.00005
Br26 -0.00052 -0.00339 -0.00057
Br27 0.00022 -0.00081 -0.00111
Br28 -0.00004 0.00054 -0.00118
Br29 0.00113 -0.00081 0.00134
Br30 -0.05414 0.00080 -0.02340
Br31 0.00201 0.00436 0.00367
Br32 0.00152 0.00012 -0.00093
Br33 0.00005 0.00066 0.00161
Br34 -0.00070 -0.00106 -0.00024
Br35 0.00745 -0.00566 0.00850
Br36 0.00025 -0.00074 0.00001
Pd1 -0.00022 -0.00015 0.00023
Pd2 0.00022 -0.00075 0.00069
Hg1 0.00127 0.00041 0.00188
Hg2 0.00033 0.00010 0.00072
Hg3 -0.00127 -0.00014 -0.00180
Hg4 -0.00092 -0.00071 -0.00103
Hg5 -0.00058 -0.00030 -0.00050
Hg6 -0.00024 0.00101 0.00155

Br30 moved by -0.01500 0.00000 -0.00001; energy -272350.999192
Na1 -0.00008 0.00023 0.00035
Na2 0.00063 -0.00027 -0.00025
Na3 -0.00267 0.00225 0.00290
Na4 -0.00056 -0.00014 0.00010
Na5 -0.00074 0.00032 0.00005
Na6 0.00098 0.00003 0.00002
Na7 -0.00135 0.00134 0.00103
Na8 0.00079 0.00044 0.00029
Na9 0.00071 -0.00023 -0.00020
Ca1 -0.00705 0.00568 -0.00737
Cu1 -0.00018 0.00023 -0.00021
Cu2 -0.00107 -0.00020 0.00006
Cu3 0.00021 0.00058 0.00020
Cu4 0.00033 0.00062 0.00039
Cu5 0.00087 0.00046 -0.00036
Cu6 0.00103 0.00143 0.00041
Cu7 0.00042 0.00015 -0.00085
Cu8 0.00121 0.00040 -0.00132
Cu9 -0.02823 -0.01349 -0.00694
Br1 -0.00024 -0.00022 -0.00016
Br2 0.00086 0.00019 -0.00043
Br3 -0.00012 -0.00172 -0.00005
Br4 0.00036 -0.00001 0.00001
Br5 0.00050 0.00044 0.00014
Br6 -0.00018 0.00021 0.00025
Br7 0.00026 -0.00023 -0.00035
Br8 0.00039 -0.00012 0.00029
Br9 -0.00308 -0.00123 -0.00140
Br10 -0.00054 0.00000 -0.00014
Br11 -0.00076 -0.00023 0.00051
Br12 0.00044 0.00001 -0.00032
Br13 0.00024 0.00070 0.00005
Br14 -0.00061 0.00008 0.00050
Br15 0.00010 0.00038 0.00023
Br16 -0.00047 -0.00197 0.00198
Br17 -0.00021 -0.00053 -0.00029
Br18 -0.00208 -0.00139 0.00077
Br19 -0.00117 0.00039 -0.00191
Br20 -0.00190 -0.00004 0.00180
Br21 -0.00094 0.00037 -0.00008
Br22 -0.00154 -0.00040 0.00053
Br23 -0.00044 -0.00084 -0.00087
Br24 0.00022 0.00030 0.00020
Br25 0.00026 0.00051 0.00013
Br26 -0.00014 0.00399 -0.00015
Br27 0.00022 -0.00027 -0.00076
Br28 -0.00032 0.00039 -0.00154
Br29 -0.00013 0.00140 -0.00099
Br30 0.05725 0.00061 0.02477
Br31 -0.00124 -0.00547 -0.00460
Br32 -0.00125 0.00009 0.00173
Br33 0.00058 -0.00044 -0.00163
Br34 -0.00044 0.00051 0.00019
Br35 -0.00787 0.00736 -0.00826
Br36 0.00056 -0.00107 0.00042
Pd1 -0.00061 0.00008 -0.00020
Pd2 -0.00026 -0.00005 -0.00029
Hg1 -0.00203 0.00097 -0.00014
Hg2 0.00107 -0.00068 0.00036
Hg3 0.00025 0.00067 0.00097
Hg4 -0.00031 -0.00026 0.00051
Hg5 -0.00091 -0.00066 0.00022
Hg6 0.00102 -0.00164 -0.00030

Br30 moved by -0.00517 0.01408 0.00000; energy -272350.999239
Na1 -0.00029 0.00002 0.00032
Na2 0.00062 -0.00037 -0.00029
Na3 -0.00356 0.00565 0.00618
Na4 -0.00059 0.00017 -0.00008
Na5 -0.00072 0.00013 -0.00033
Na6 0.00065 0.00013 -0.00014
Na7 -0.00128 0.00733 0.00692
Na8 0.00078 0.00045 0.00022
Na9 0.00092 -0.00068 -0.00007
Ca1 -0.01034 0.01597 -0.01533
Cu1 -0.00034 -0.00011 -0.00013
Cu2 -0.00076 -0.00014 0.00007
Cu3 0.00010 0.00004 0.00050
Cu4 0.00047 0.00054 0.00040
Cu5 0.00069 0.00130 -0.00035
Cu6 0.00104 0.00137 0.00055
Cu7 0.00029 -0.00066 -0.00093
Cu8 0.00124 0.00016 -0.00118
Cu9 0.00328 0.00184 0.00136
Br1 -0.00003 -0.00016 -0.00025
Br2 0.00102 0.00017 -0.00033
Br3 -0.00016 -0.00153 -0.00012
Br4 0.00051 -0.00005 0.00002
Br5 0.00064 0.00073 0.00008
Br6 0.00004 0.00023 0.00025
Br7 0.00011 -0.00013 -0.00033
Br8 0.00047 0.00001 0.00051
Br9 -0.00029 -0.00057 -0.00048
Br10 -0.00051 0.00002 -0.00017
Br11 -0.00080 -0.00020 0.00055
Br12 0.00045 0.00000 -0.00035
Br13 0.00039 0.00066 -0.00020
Br14 -0.00028 -0.00019 0.00060
Br15 0.00014 0.00042 0.00026
Br16 0.00127 0.00140 -0.00153
Br17 -0.00019 -0.00059 -0.00032
Br18 -0.00193 -0.00138 0.00089
Br19 -0.00015 -0.00001 -0.00072
Br20 -0.00225 -0.00014 0.00172
Br21 -0.00112 0.00032 0.00001
Br22 -0.00121 0.00008 0.00036
Br23 0.00086 0.00041 0.00088
Br24 0.00009 0.00065 0.00022
Br25 0.00006 0.00076 0.00033
Br26 -0.00173 0.00712 -0.00069
Br27 0.00001 0.00028 -0.00086
Br28 -0.00024 0.00060 -0.00142
Br29 -0.00030 0.00160 -0.00140
Br30 0.01923 -0.04688 0.00461
Br31 0.00161 0.00280 0.00309
Br32 -0.00045 -0.00010 0.00088
Br33 0.00083 -0.00117 0.00025
Br34 -0.00146 0.00210 -0.00011
Br35 -0.00544 0.00419 -0.00524
Br36 0.00034 -0.00077 0.00004
Pd1 -0.00042 -0.00003 0.00021
Pd2 -0.00025 -0.00035 0.00016
Hg1 -0.00212 -0.00116 0.00061
Hg2 0.00099 -0.00038 0.00040
Hg3 -0.00015 0.00078 0.00023
Hg4 -0.00073 -0.00051 -0.00099
Hg5 -0.00090 -0.00061 0.00017
Hg6 0.00185 -0.00157 0.00044

Br30 moved by 0.00517 -0.01408 0.00000; energy -272350.999240
Na1 -0.00011 0.00029 0.00031
Na2 0.00040 0.00016 -0.00071
Na3 0.00301 -0.00623 -0.00572
Na4 -0.00039 -0.00026 -0.00052
Na5 -0.00055 0.00011 -0.00020
Na6 -0.00024 -0.00043 -0.00005
Na7 0.00032 -0.00700 -0.00584
Na8 0.00053 0.00049 0.00032
Na9 0.00011 0.00108 -0.00043
Ca1 0.00968 -0.01723 0.01703
Cu1 -0.00044 -0.00036 -0.00021
Cu2 0.00000 0.00006 -0.00150
Cu3 0.00059 0.00108 -0.00006
Cu4 0.00044 0.00182 0.00069
Cu5 0.00130 -0.00044 -0.00028
Cu6 0.00103 0.00145 0.00029
Cu7 0.00030 0.00045 -0.00059
Cu8 0.00046 0.00114 -0.00134
Cu9 -0.00449 -0.00117 -0.00134
Br1 0.00021 -0.00042 -0.00030
Br2 0.00056 0.00011 -0.00031
Br3 -0.00020 -0.00168 0.00004
Br4 0.00059 0.00017 0.00014
Br5 0.00094 0.00042 -0.00006
Br6 0.00006 0.00020 0.00022
Br7 0.00031 -0.00029 -0.00030
Br8 0.00046 -0.00003 0.00029
Br9 0.00061 0.00099 -0.00077
Br10 -0.00054 0.00007 0.00001
Br11 -0.00078 -0.00039 0.00051
Br12 0.00043 -0.00004 0.00025
Br13 0.00026 0.00067 -0.00001
Br14 -0.00019 -0.00010 0.00083
Br15 0.00037 0.00041 0.00042
Br16 -0.00267 -0.00233 0.00250
Br17 -0.00036 -0.00057 -0.00018
Br18 -0.00118 -0.00085 0.00054
Br19 0.00209 0.00051 0.00058
Br20 0.00185 -0.00257 -0.00133
Br21 -0.00055 0.00018 -0.00042
Br22 -0.00173 -0.00043 0.00074
Br23 -0.00038 -0.00049 -0.00072
Br24 0.00024 -0.00043 0.00028
Br25 0.00015 0.00014 -0.00015
Br26 0.00116 -0.00668 -0.00001
Br27 0.00042 -0.00136 -0.00101
Br28 -0.00012 0.00034 -0.00131
Br29 0.00130 -0.00101 0.00176
Br30 -0.01932 0.04715 -0.00546
Br31 -0.00084 -0.00385 -0.00397
Br32 0.00068 0.00032 -0.00005
Br33 -0.00021 0.00139 -0.00028
Br34 0.00030 -0.00259 0.00005
Br35 0.00509 -0.00264 0.00561
Br36 0.00047 -0.00104 0.00039
Pd1 -0.00041 -0.00004 -0.00018
Pd2 0.00020 -0.00045 0.00024
Hg1 0.00138 0.00254 0.00113
Hg2 0.00040 -0.00021 0.00067
Hg3 -0.00088 -0.00024 -0.00105
Hg4 -0.00051 -0.00047 0.00047
Hg5 -0.00059 -0.00035 -0.00046
Hg6 -0.00105 0.00094 0.00081

Br30 moved by -0.00391 -0.00589 0.01323; energy -272350.999304
Na1 -0.00016 0.00024 0.00043
Na2 0.00049 0.00012 -0.00099
Na3 -0.00214 0.00264 0.00480
Na4 -0.00036 0.00026 -0.00108
Na5 -0.00041 -0.00022 -0.00085
Na6 0.00013 -0.00040 0.00024
Na7 -0.00048 0.00316 0.00438
Na8 0.00052 0.00039 0.00002
Na9 0.00039 0.00056 0.00010
Ca1 0.00940 -0.01608 0.02151
Cu1 -0.00033 -0.00007 0.00000
Cu2 -0.00045 0.00027 -0.00159
Cu3 0.00032 0.00090 0.00018
Cu4 0.00048 0.00088 0.00038
Cu5 0.00153 0.00000 0.00002
Cu6 0.00119 0.00150 -0.00010
Cu7 0.00062 0.00110 -0.00051
Cu8 0.00124 0.00047 -0.00113
Cu9 -0.00298 -0.00127 -0.00160
Br1 0.00011 -0.00032 -0.00061
Br2 0.00054 0.00005 -0.00012
Br3 -0.00020 -0.00205 0.00024
Br4 0.00075 0.00010 0.00041
Br5 0.00073 0.00042 -0.00030
Br6 0.00001 0.00035 0.00038
Br7 0.00023 -0.00032 -0.00001
Br8 0.00053 0.00017 0.00060
Br9 -0.00181 -0.00015 -0.00038
Br10 -0.00064 -0.00001 0.00008
Br11 -0.00084 -0.00025 0.00080
Br12 0.00047 -0.00007 0.00036
Br13 -0.00004 0.00050 0.00112
Br14 -0.00037 -0.00028 0.00082
Br15 0.00029 0.00035 0.00039
Br16 -0.00356 -0.00481 0.00319
Br17 -0.00024 -0.00054 -0.00025
Br18 -0.00172 -0.00095 0.00075
Br19 0.00199 0.00044 -0.00026
Br20 -0.00173 -0.00034 0.00106
Br21 -0.00100 0.00038 -0.00009
Br22 -0.00179 -0.00052 0.00092
Br23 0.00027 0.00011 -0.00031
Br24 0.00018 -0.00009 0.00017
Br25 0.00007 0.00054 0.00015
Br26 -0.00010 -0.00084 -0.00174
Br27 0.00031 -0.00082 -0.00113
Br28 -0.00021 0.00042 -0.00153
Br29 0.00142 -0.00131 0.00195
Br30 -0.00693 0.01699 -0.04244
Br31 0.00114 0.00259 0.00039
Br32 -0.00118 0.00024 0.00131
Br33 0.00124 0.00116 0.00350
Br34 -0.00028 -0.00104 -0.00030
Br35 0.00494 -0.00271 0.00376
Br36 0.00052 -0.00106 0.00039
Pd1 -0.00053 0.00009 -0.00022
Pd2 0.00021 -0.00005 -0.00022
Hg1 0.00005 0.00055 0.00245
Hg2 0.00086 -0.00068 0.00031
Hg3 -0.00111 0.00008 -0.00074
Hg4 -0.00077 -0.00100 -0.00020
Hg5 -0.00053 -0.00016 -0.00057
Hg6 -0.00029 0.00039 0.00175

Br30 moved by 0.00391 0.00589 -0.01323; energy -272350.999309
Na1 -0.00024 0.00007 0.00020
Na2 0.00053 -0.00032 0.00000
Na3 0.00154 -0.00322 -0.00413
Na4 -0.00062 -0.00035 0.00047
Na5 -0.00086 0.00046 0.00032
Na6 0.00028 0.00010 -0.00043
Na7 -0.00047 -0.00312 -0.00372
Na8 0.00080 0.00054 0.00052
Na9 0.00064 -0.00016 -0.00057
Ca1 -0.00975 0.01451 -0.01984
Cu1 -0.00044 -0.00040 -0.00034
Cu2 -0.00031 -0.00035 0.00016
Cu3 0.00039 0.00022 0.00025
Cu4 0.00042 0.00149 0.00072
Cu5 0.00045 0.00085 -0.00064
Cu6 0.00087 0.00132 0.00094
Cu7 -0.00004 -0.00129 -0.00100
Cu8 0.00044 0.00084 -0.00139
Cu9 0.00182 0.00192 0.00158
Br1 0.00007 -0.00026 0.00006
Br2 0.00104 0.00023 -0.00051
Br3 -0.00016 -0.00116 -0.00032
Br4 0.00036 0.00002 -0.00025
Br5 0.00085 0.00072 0.00032
Br6 0.00009 0.00008 0.00009
Br7 0.00019 -0.00010 -0.00063
Br8 0.00041 -0.00019 0.00020
Br9 0.00213 0.00058 -0.00089
Br10 -0.00041 0.00010 -0.00024
Br11 -0.00073 -0.00034 0.00025
Br12 0.00041 0.00003 -0.00045
Br13 0.00071 0.00083 -0.00137
Br14 -0.00011 -0.00001 0.00061
Br15 0.00020 0.00048 0.00028
Br16 0.00212 0.00376 -0.00215
Br17 -0.00032 -0.00062 -0.00024
Br18 -0.00140 -0.00128 0.00068
Br19 -0.00004 0.00006 0.00011
Br20 0.00135 -0.00236 -0.00069
Br21 -0.00068 0.00012 -0.00032
Br22 -0.00116 0.00016 0.00018
Br23 0.00020 -0.00019 0.00046
Br24 0.00015 0.00030 0.00033
Br25 0.00014 0.00035 0.00002
Br26 -0.00055 0.00149 0.00102
Br27 0.00012 -0.00025 -0.00074
Br28 -0.00014 0.00052 -0.00119
Br29 -0.00042 0.00189 -0.00158
Br30 0.00659 -0.01614 0.04174
Br31 -0.00035 -0.00364 -0.00123
Br32 0.00143 -0.00004 -0.00049
Br33 -0.00059 -0.00093 -0.00347
Br34 -0.00086 0.00048 0.00025
Br35 -0.00528 0.00428 -0.00332
Br36 0.00029 -0.00075 0.00004
Pd1 -0.00030 -0.00016 0.00026
Pd2 -0.00026 -0.00075 0.00062
Hg1 -0.00082 0.00083 -0.00072
Hg2 0.00053 0.00009 0.00077
Hg3 0.00009 0.00046 -0.00008
Hg4 -0.00047 0.00002 -0.00032
Hg5 -0.00095 -0.00080 0.00029
Hg6 0.00107 -0.00102 -0.00050

Br31 moved by 0.01500 0.00000 0.00001; energy -272350.999351
Na1 0.00001 -0.00003 0.00018
Na2 0.00045 0.00003 -0.00061
Na3 0.01640 0.00585 0.00289
Na4 -0.00044 -0.00014 -0.00040
Na5 -0.00072 0.00005 -0.00045
Na6 -0.00015 0.00014 -0.00037
Na7 -0.00044 -0.00028 0.00009
Na8 0.00063 0.00065 0.00047
Na9 0.00030 0.00075 -0.00072
Ca1 -0.00033 -0.00100 -0.00095
Cu1 -0.00138 -0.00062 -0.00015
Cu2 -0.00005 0.00001 -0.00086
Cu3 0.00027 0.00057 0.00026
Cu4 0.00040 0.00124 0.00057
Cu5 0.00150 0.00055 0.00041
Cu6 0.00103 0.00141 0.00055
Cu7 0.00095 -0.00027 -0.00118
Cu8 0.00088 0.00074 -0.00120
Cu9 -0.00252 -0.00426 -0.00221
Br1 0.00012 -0.00042 -0.00025
Br2 0.00135 0.00056 -0.00006
Br3 -0.00018 -0.00150 -0.00004
Br4 0.00060 0.00007 0.00005
Br5 0.00217 0.00190 -0.00117
Br6 0.00227 0.00002 0.00119
Br7 0.00037 -0.00037 -0.00039
Br8 0.00056 -0.00004 0.00018
Br9 0.00650 -0.00122 -0.00659
Br10 -0.00047 0.00005 -0.00006
Br11 -0.00068 -0.00026 0.00049
Br12 0.00042 0.00002 -0.00012
Br13 0.00075 0.00120 -0.00052
Br14 -0.00013 -0.00011 0.00049
Br15 0.00039 0.00045 0.00052
Br16 -0.00107 -0.00061 0.00035
Br17 -0.00015 -0.00063 -0.00024
Br18 -0.00165 -0.00102 0.00073
Br19 0.00135 0.00042 0.00012
Br20 -0.00029 -0.00146 0.00015
Br21 0.00146 0.00017 -0.00096
Br22 -0.00149 -0.00023 0.00053
Br23 0.00035 0.00006 0.00016
Br24 0.00003 -0.00006 0.00028
Br25 0.00013 0.00040 0.00013
Br26 0.00425 -0.00015 0.00374
Br27 0.00069 -0.00336 -0.00078
Br28 0.00022 0.00050 -0.00121
Br29 0.00056 0.00028 0.00053
Br30 0.00190 0.00191 0.00222
Br31 -0.03648 0.01113 -0.00979
Br32 0.00041 0.00021 0.00033
Br33 0.00035 0.00030 0.00025
Br34 -0.00070 -0.00048 -0.00011
Br35 0.00029 -0.00217 -0.00017
Br36 0.00035 -0.00082 0.00017
Pd1 -0.00068 0.00001 0.00014
Pd2 -0.00012 -0.00040 0.00011
Hg1 0.00195 -0.00858 0.01328
Hg2 -0.00054 -0.00095 0.00058
Hg3 -0.00076 0.00023 -0.00049
Hg4 -0.00062 -0.00048 -0.00054
Hg5 -0.00082 -0.00054 -0.00021
Hg6 0.00023 0.00060 0.00064

Br31 moved by -0.01500 0.00000 -0.00001; energy -272350.999344
Na1 -0.00041 0.00034 0.00045
Na2 0.00057 -0.00024 -0.00038
Na3 -0.01608 -0.00580 -0.00195
Na4 -0.00054 0.00005 -0.00020
Na5 -0.00055 0.00019 -0.00007
Na6 0.00057 -0.00044 0.00018
Na7 -0.00053 0.00028 0.00060
Na8 0.00068 0.00029 0.00007
Na9 0.00073 -0.00035 0.00024
Ca1 -0.00073 0.00018 0.00179
Cu1 0.00061 0.00015 -0.00020
Cu2 -0.00071 -0.00009 -0.00057
Cu3 0.00042 0.00055 0.00017
Cu4 0.00050 0.00112 0.00053
Cu5 0.00048 0.00031 -0.00104
Cu6 0.00104 0.00141 0.00028
Cu7 -0.00037 0.00008 -0.00035
Cu8 0.00081 0.00056 -0.00132
Cu9 0.00132 0.00472 0.00217
Br1 0.00006 -0.00016 -0.00030
Br2 0.00022 -0.00029 -0.00058
Br3 -0.00019 -0.00171 -0.00004
Br4 0.00051 0.00004 0.00011
Br5 -0.00057 -0.00075 0.00119
Br6 -0.00226 0.00043 -0.00077
Br7 0.00005 -0.00006 -0.00025
Br8 0.00037 0.00002 0.00062
Br9 -0.00624 0.00167 0.00541
Br10 -0.00058 0.00004 -0.00011
Br11 -0.00090 -0.00033 0.00056
Br12 0.00046 -0.00007 0.00003
Br13 -0.00009 0.00014 0.00030
Br14 -0.00034 -0.00018 0.00093
Br15 0.00011 0.00038 0.00015
Br16 -0.00031 -0.00031 0.00060
Br17 -0.00041 -0.00052 -0.00026
Br18 -0.00146 -0.00121 0.00069
Br19 0.00059 0.00008 -0.00026
Br20 -0.00007 -0.00126 0.00021
Br21 -0.00308 0.00032 0.00053
Br22 -0.00145 -0.00012 0.00057
Br23 0.00012 -0.00014 -0.00001
Br24 0.00030 0.00027 0.00022
Br25 0.00008 0.00049 0.00005
Br26 -0.00483 0.00077 -0.00441
Br27 -0.00027 0.00228 -0.00110
Br28 -0.00058 0.00043 -0.00151
Br29 0.00043 0.00031 -0.00017
Br30 -0.00135 -0.00190 -0.00212
Br31 0.03635 -0.01256 0.00874
Br32 -0.00018 0.00001 0.00051
Br33 0.00029 -0.00009 -0.00027
Br34 -0.00043 -0.00007 0.00006
Br35 -0.00057 0.00374 0.00059
Br36 0.00046 -0.00100 0.00026
Pd1 -0.00016 -0.00008 -0.00011
Pd2 0.00007 -0.00040 0.00029
Hg1 -0.00292 0.00991 -0.01149
Hg2 0.00194 0.00037 0.00049
Hg3 -0.00026 0.00032 -0.00032
Hg4 -0.00062 -0.00050 0.00003
Hg5 -0.00067 -0.00041 -0.00007
Hg6 0.00055 -0.00123 0.00061

Br31 moved by -0.00517 0.01408 0.00000; energy -272350.999074
Na1 -0.00060 -0.00041 0.00000
Na2 0.00056 -0.00020 -0.00034
Na3 -0.00137 0.00050 0.00020
Na4 -0.00055 -0.00004 -0.00034
Na5 -0.00050 0.00029 -0.00016
Na6 0.00064 -0.00041 0.00002
Na7 -0.00032 -0.00057 -0.00002
Na8 0.00069 0.00041 0.00015
Na9 0.00070 -0.00033 0.00023
Ca1 -0.00124 0.00173 0.00052
Cu1 -0.00005 0.00038 0.00004
Cu2 -0.00045 -0.00052 -0.00011
Cu3 0.00035 0.00039 0.00020
Cu4 0.00053 0.00102 0.00068
Cu5 0.00058 0.00030 -0.00100
Cu6 0.00097 0.00140 0.00071
Cu7 0.00002 0.00088 0.00042
Cu8 0.00084 0.00043 -0.00124
Cu9 -0.00456 0.02260 0.01685
Br1 -0.00006 0.00009 -0.00031
Br2 0.00148 0.00067 0.00003
Br3 -0.00015 -0.00141 -0.00009
Br4 0.00054 0.00000 0.00016
Br5 0.00316 0.00368 -0.00336
Br6 -0.00171 -0.00003 -0.00026
Br7 0.00010 -0.00022 -0.00029
Br8 0.00043 0.00021 0.00038
Br9 -0.00683 0.00179 0.00593
Br10 -0.00022 0.00020 -0.00002
Br11 -0.00088 -0.00033 0.00038
Br12 0.00047 -0.00014 -0.00029
Br13 0.00113 0.00108 -0.00041
Br14 -0.00033 -0.00027 0.00097
Br15 0.00018 0.00030 0.00004
Br16 -0.00076 -0.00051 0.00062
Br17 -0.00023 -0.00056 -0.00031
Br18 -0.00140 -0.00119 0.00064
Br19 0.00077 0.00005 -0.00011
Br20 -0.00022 -0.00116 0.00017
Br21 -0.00193 0.00013 0.00010
Br22 -0.00132 -0.00008 0.00022
Br23 0.00050 0.00036 -0.00030
Br24 0.00007 0.00035 0.00015
Br25 0.00005 0.00055 0.00000
Br26 -0.00430 0.00038 -0.00443
Br27 -0.00281 0.00810 -0.00143
Br28 -0.00043 0.00032 -0.00119
Br29 0.00054 0.00017 -0.00009
Br30 0.00436 0.00438 0.00624
Br31 0.02410 -0.06820 -0.00022
Br32 0.00014 -0.00003 0.00053
Br33 0.00037 -0.00008 0.00023
Br34 -0.00054 0.00020 0.00003
Br35 -0.00291 0.00994 0.00162
Br36 0.00040 -0.00079 0.00030
Pd1 -0.00055 0.00000 0.00012
Pd2 -0.00066 -0.00034 -0.00018
Hg1 -0.00803 0.01804 -0.02369
Hg2 0.00154 0.00056 0.00031
Hg3 -0.00038 0.00032 -0.00056
Hg4 -0.00077 -0.00086 0.00034
Hg5 -0.00075 -0.00029 0.00041
Hg6 0.00160 -0.00322 0.00080

Br31 moved by 0.00517 -0.01408 0.00000; energy -272350.999097
Na1 0.00021 0.00072 0.00063
Na2 0.00046 0.00000 -0.00066
Na3 0.00062 -0.00094 0.00059
Na4 -0.00043 -0.00005 -0.00026
Na5 -0.00077 -0.00005 -0.00036
Na6 -0.00023 0.00012 -0.00021
Na7 -0.00064 0.00057 0.00071
Na8 0.00062 0.00052 0.00040
Na9 0.00033 0.00073 -0.00071
Ca1 0.00019 -0.00256 0.00032
Cu1 -0.00072 -0.00086 -0.00038
Cu2 -0.00031 0.00044 -0.00131
Cu3 0.00035 0.00072 0.00023
Cu4 0.00037 0.00134 0.00043
Cu5 0.00140 0.00054 0.00038
Cu6 0.00110 0.00142 0.00012
Cu7 0.00056 -0.00109 -0.00195
Cu8 0.00085 0.00088 -0.00129
Cu9 0.00285 -0.02036 -0.01504
Br1 0.00024 -0.00067 -0.00024
Br2 0.00008 -0.00039 -0.00067
Br3 -0.00021 -0.00180 0.00001
Br4 0.00056 0.00011 -0.00001
Br5 -0.00167 -0.00258 0.00343
Br6 0.00178 0.00045 0.00072
Br7 0.00033 -0.00021 -0.00035
Br8 0.00050 -0.00022 0.00045
Br9 0.00706 -0.00137 -0.00712
Br10 -0.00082 -0.00011 -0.00015
Br11 -0.00070 -0.00026 0.00067
Br12 0.00041 0.00010 0.00019
Br13 -0.00047 0.00026 0.00021
Br14 -0.00014 -0.00002 0.00045
Br15 0.00032 0.00054 0.00065
Br16 -0.00063 -0.00041 0.00033
Br17 -0.00032 -0.00059 -0.00019
Br18 -0.00171 -0.00104 0.00079
Br19 0.00117 0.00045 -0.00003
Br20 -0.00014 -0.00156 0.00019
Br21 0.00027 0.00037 -0.00051
Br22 -0.00163 -0.00027 0.00089
Br23 -0.00003 -0.00044 0.00045
Br24 0.00026 -0.00012 0.00034
Br25 0.00016 0.00034 0.00018
Br26 0.00377 0.00028 0.00378
Br27 0.00334 -0.00943 -0.00047
Br28 0.00007 0.00062 -0.00153
Br29 0.00046 0.00043 0.00045
Br30 -0.00375 -0.00434 -0.00608
Br31 -0.02324 0.06630 -0.00411
Br32 0.00009 0.00024 0.00031
Br33 0.00026 0.00029 -0.00025
Br34 -0.00059 -0.00076 -0.00007
Br35 0.00256 -0.00813 -0.00120
Br36 0.00040 -0.00102 0.00013
Pd1 -0.00029 -0.00007 -0.00010
Pd2 0.00060 -0.00045 0.00057
Hg1 0.00765 -0.01748 0.02691
Hg2 -0.00014 -0.00115 0.00076
Hg3 -0.00065 0.00022 -0.00025
Hg4 -0.00047 -0.00012 -0.00087
Hg5 -0.00073 -0.00067 -0.00070
Hg6 -0.00082 0.00261 0.00039

Br31 moved by -0.00391 -0.00589 0.01323; energy -272350.999170
Na1 -0.00008 0.00065 0.00107
Na2 0.00051 0.00009 -0.00080
Na3 -0.00304 -0.00172 0.00078
Na4 -0.00039 -0.00008 -0.00049
Na5 -0.00095 -0.00012 -0.00072
Na6 0.00003 -0.00014 0.00053
Na7 -0.00049 0.00001 0.00026
Na8 0.00063 0.00022 0.00003
Na9 0.00041 0.00075 -0.00072
Ca1 -0.00030 -0.00161 -0.00026
Cu1 0.00011 0.00011 -0.00017
Cu2 -0.00057 0.00048 -0.00109
Cu3 0.00037 0.00076 0.00031
Cu4 0.00040 0.00117 0.00028
Cu5 0.00096 0.00030 -0.00080
Cu6 0.00104 0.00145 -0.00010
Cu7 -0.00014 -0.00153 -0.00086
Cu8 0.00095 0.00083 -0.00139
Cu9 -0.00283 0.01512 0.00928
Br1 0.00032 -0.00037 -0.00041
Br2 0.00106 0.00018 -0.00052
Br3 -0.00021 -0.00186 0.00008
Br4 0.00053 0.00009 0.00029
Br5 -0.00326 -0.00522 0.00467
Br6 0.00172 0.00073 0.00020
Br7 0.00004 0.00013 -0.00022
Br8 -0.00005 -0.00003 0.00476
Br9 -0.00617 0.00220 0.00349
Br10 -0.00093 -0.00010 -0.00018
Br11 -0.00066 -0.00043 0.00106
Br12 0.00032 0.00004 0.00056
Br13 -0.00105 -0.00015 0.00041
Br14 -0.00040 -0.00010 0.00092
Br15 0.00028 0.00044 0.00064
Br16 -0.00036 -0.00073 0.00031
Br17 -0.00023 -0.00061 -0.00025
Br18 -0.00200 -0.00085 0.00097
Br19 0.00102 0.00044 0.00031
Br20 -0.00021 -0.00134 0.00026
Br21 -0.00275 0.00010 0.00002
Br22 -0.00194 -0.00063 0.00130
Br23 0.00005 -0.00033 0.00148
Br24 0.00019 0.00008 0.00021
Br25 0.00029 0.00037 0.00035
Br26 0.00429 0.00019 0.00310
Br27 0.00183 -0.00479 -0.00149
Br28 -0.00020 0.00066 -0.00224
Br29 0.00050 0.00030 0.00063
Br30 0.00158 0.00207 0.00054
Br31 -0.00345 0.02243 -0.05910
Br32 0.00004 0.00008 0.00005
Br33 0.00037 0.00053 0.00030
Br34 -0.00065 -0.00058 -0.00013
Br35 0.00104 -0.00261 0.00019
Br36 0.00031 -0.00112 0.00010
Pd1 -0.00067 -0.00009 0.00018
Pd2 0.00092 -0.00048 0.00082
Hg1 0.01228 -0.02496 0.03301
Hg2 0.00087 -0.00073 0.00136
Hg3 -0.00047 -0.00002 -0.00088
Hg4 0.00010 -0.00033 -0.00217
Hg5 -0.00065 -0.00039 -0.00115
Hg6 -0.00026 0.00111 0.00103

Br31 moved by 0.00391 0.00589 -0.01323; energy -272350.999188
Na1 -0.00032 -0.00034 -0.00044
Na2 0.00051 -0.00029 -0.00020
Na3 0.00240 0.00131 0.00005
Na4 -0.00059 -0.00002 -0.00011
Na5 -0.00032 0.00036 0.00020
Na6 0.00038 -0.00016 -0.00072
Na7 -0.00047 -0.00001 0.00043
Na8 0.00068 0.00072 0.00051
Na9 0.00062 -0.00035 0.00024
Ca1 -0.00076 0.00079 0.00112
Cu1 -0.00088 -0.00060 -0.00016
Cu2 -0.00018 -0.00057 -0.00035
Cu3 0.00033 0.00036 0.00013
Cu4 0.00051 0.00119 0.00083
Cu5 0.00103 0.00055 0.00018
Cu6 0.00102 0.00137 0.00094
Cu7 0.00070 0.00130 -0.00060
Cu8 0.00074 0.00048 -0.00113
Cu9 0.00152 -0.01435 -0.00928
Br1 -0.00013 -0.00020 -0.00015
Br2 0.00052 0.00011 -0.00011
Br3 -0.00015 -0.00134 -0.00016
Br4 0.00057 0.00002 -0.00013
Br5 0.00465 0.00622 -0.00456
Br6 -0.00163 -0.00030 0.00028
Br7 0.00039 -0.00056 -0.00041
Br8 0.00100 0.00000 -0.00412
Br9 0.00641 -0.00174 -0.00474
Br10 -0.00011 0.00020 0.00001
Br11 -0.00092 -0.00016 -0.00001
Br12 0.00056 -0.00009 -0.00065
Br13 0.00175 0.00151 -0.00062
Br14 -0.00007 -0.00019 0.00050
Br15 0.00021 0.00039 0.00004
Br16 -0.00102 -0.00019 0.00065
Br17 -0.00033 -0.00055 -0.00024
Br18 -0.00109 -0.00139 0.00045
Br19 0.00093 0.00006 -0.00045
Br20 -0.00015 -0.00138 0.00010
Br21 0.00109 0.00040 -0.00043
Br22 -0.00101 0.00029 -0.00019
Br23 0.00042 0.00024 -0.00136
Br24 0.00013 0.00015 0.00026
Br25 -0.00009 0.00053 -0.00017
Br26 -0.00482 0.00044 -0.00379
Br27 -0.00138 0.00370 -0.00039
Br28 -0.00015 0.00027 -0.00048
Br29 0.00050 0.00030 -0.00027
Br30 -0.00101 -0.00206 -0.00047
Br31 0.00321 -0.02191 0.05648
Br32 0.00019 0.00013 0.00079
Br33 0.00026 -0.00032 -0.00033
Br34 -0.00049 0.00002 0.00007
Br35 -0.00131 0.00412 0.00025
Br36 0.00050 -0.00069 0.00033
Pd1 -0.00017 0.00002 -0.00015
Pd2 -0.00099 -0.00031 -0.00044
Hg1 -0.01200 0.02474 -0.02958
Hg2 0.00052 0.00015 -0.00029
Hg3 -0.00056 0.00057 0.00007
Hg4 -0.00136 -0.00065 0.00167
Hg5 -0.00083 -0.00058 0.00087
Hg6 0.00104 -0.00174 0.00024

Br32 moved by 0.01500 0.00000 0.00001; energy -272350.999164
Na1 -0.00008 0.00000 0.00038
Na2 0.00062 -0.00046 -0.00010
Na3 0.01444 0.00735 0.00009
Na4 -0.00005 -0.00007 -0.00001
Na5 -0.00081 0.00063 0.00020
Na6 0.01345 0.00173 0.00045
Na7 -0.00052 0.00022 0.00052
Na8 0.00069 0.00048 0.00015
Na9 0.00055 0.00014 -0.00018
Ca1 -0.00008 -0.00058 0.00077
Cu1 -0.00043 -0.00013 -0.00034
Cu2 -0.00077 0.00016 -0.00032
Cu3 0.00028 0.00096 0.00033
Cu4 0.00050 0.00118 0.00051
Cu5 0.00080 0.00042 -0.00056
Cu6 0.00120 0.00178 0.00092
Cu7 0.00034 -0.00020 -0.00085
Cu8 0.00058 0.00060 -0.00169
Cu9 -0.00123 0.00011 -0.00011
Br1 0.00151 0.00079 0.00080
Br2 0.00064 0.00002 -0.00033
Br3 -0.00408 -0.00403 0.00201
Br4 0.00062 0.00009 0.00011
Br5 0.00083 0.00066 0.00007
Br6 0.00406 -0.00164 -0.00283
Br7 0.00026 -0.00056 -0.00047
Br8 0.00058 -0.00002 0.00017
Br9 0.00041 0.00018 -0.00032
Br10 -0.00058 0.00718 -0.00762
Br11 -0.00087 -0.00026 0.00034
Br12 0.00060 0.00004 -0.00008
Br13 0.00483 -0.00290 0.00560
Br14 -0.00012 -0.00017 0.00076
Br15 0.00034 0.00042 0.00050
Br16 -0.00061 -0.00037 0.00072
Br17 -0.00028 -0.00062 -0.00033
Br18 -0.00154 -0.00108 0.00080
Br19 0.00102 0.00024 0.00037
Br20 -0.00004 -0.00141 0.00025
Br21 -0.00126 0.00174 0.00086
Br22 -0.00143 -0.00014 0.00055
Br23 0.00022 -0.00001 0.00009
Br24 0.00026 0.00043 0.00035
Br25 0.00006 0.00044 -0.00010
Br26 -0.00029 0.00057 -0.00058
Br27 0.00023 -0.00046 -0.00100
Br28 -0.00003 -0.00069 -0.00099
Br29 0.00034 0.00033 0.00010
Br30 0.00166 -0.00008 -0.00104
Br31 0.00068 -0.00040 -0.00038
Br32 -0.06098 -0.00525 -0.01125
Br33 0.00021 -0.00002 -0.00008
Br34 -0.00062 -0.00037 -0.00001
Br35 0.00017 0.00083 0.00013
Br36 0.00108 -0.00226 -0.00002
Pd1 -0.00039 0.00019 -0.00013
Pd2 0.02387 -0.00467 0.01174
Hg1 -0.00049 0.00049 0.00081
Hg2 0.00216 -0.00029 0.00036
Hg3 -0.00068 0.00026 -0.00065
Hg4 -0.00063 -0.00061 -0.00012
Hg5 -0.00102 -0.00040 -0.00020
Hg6 -0.00018 -0.00051 0.00085

Br32 moved by -0.01500 0.00000 -0.00001; energy -272350.999160
Na1 -0.00031 0.00031 0.00025
Na2 0.00040 0.00026 -0.00089
Na3 -0.01599 -0.00830 0.00076
Na4 -0.00092 -0.00002 -0.00058
Na5 -0.00046 -0.00038 -0.00072
Na6 -0.01212 -0.00185 -0.00056
Na7 -0.00045 -0.00023 0.00016
Na8 0.00062 0.00046 0.00038
Na9 0.00048 0.00027 -0.00030
Ca1 -0.00098 -0.00022 0.00006
Cu1 -0.00034 -0.00033 0.00000
Cu2 0.00002 -0.00025 -0.00111
Cu3 0.00042 0.00016 0.00010
Cu4 0.00041 0.00118 0.00059
Cu5 0.00119 0.00043 -0.00008
Cu6 0.00087 0.00105 -0.00007
Cu7 0.00024 0.00000 -0.00067
Cu8 0.00111 0.00071 -0.00084
Cu9 -0.00012 0.00043 0.00011
Br1 -0.00131 -0.00135 -0.00134
Br2 0.00094 0.00027 -0.00030
Br3 0.00376 0.00084 -0.00214
Br4 0.00049 0.00003 0.00005
Br5 0.00075 0.00049 -0.00005
Br6 -0.00390 0.00202 0.00323
Br7 0.00016 0.00013 -0.00017
Br8 0.00036 0.00000 0.00063
Br9 -0.00010 0.00023 -0.00095
Br10 -0.00040 -0.00696 0.00737
Br11 -0.00070 -0.00034 0.00072
Br12 0.00028 -0.00009 -0.00002
Br13 -0.00433 0.00433 -0.00602
Br14 -0.00035 -0.00012 0.00066
Br15 0.00016 0.00041 0.00018
Br16 -0.00078 -0.00056 0.00023
Br17 -0.00028 -0.00053 -0.00016
Br18 -0.00157 -0.00115 0.00063
Br19 0.00093 0.00026 -0.00050
Br20 -0.00032 -0.00131 0.00011
Br21 -0.00038 -0.00123 -0.00126
Br22 -0.00151 -0.00021 0.00056
Br23 0.00025 -0.00007 0.00006
Br24 0.00007 -0.00021 0.00015
Br25 0.00015 0.00046 0.00028
Br26 -0.00035 0.00006 -0.00014
Br27 0.00021 -0.00062 -0.00087
Br28 -0.00032 0.00160 -0.00173
Br29 0.00065 0.00026 0.00025
Br30 -0.00111 0.00011 0.00119
Br31 0.00009 -0.00068 -0.00051
Br32 0.06121 0.00565 0.01238
Br33 0.00042 0.00023 0.00006
Br34 -0.00051 -0.00018 -0.00004
Br35 -0.00045 0.00074 0.00029
Br36 -0.00026 0.00044 0.00045
Pd1 -0.00044 -0.00026 0.00016
Pd2 -0.02401 0.00385 -0.01140
Hg1 -0.00027 0.00090 0.00092
Hg2 -0.00077 -0.00033 0.00071
Hg3 -0.00036 0.00028 -0.00018
Hg4 -0.00061 -0.00037 -0.00040
Hg5 -0.00046 -0.00056 -0.00009
Hg6 0.00095 -0.00012 0.00040

Br32 moved by -0.00517 0.01408 0.00000; energy -272350.999229
Na1 -0.00047 -0.00010 0.00032
Na2 0.00034 0.00054 -0.00088
Na3 0.00141 0.00102 0.00031
Na4 -0.00126 -0.00048 -0.00033
Na5 -0.00040 -0.00050 -0.00076
Na6 -0.00183 0.00001 -0.00008
Na7 -0.00044 -0.00011 0.00023
Na8 0.00095 -0.00015 -0.00036
Na9 0.00052 0.00015 -0.00017
Ca1 -0.00126 -0.00031 0.00069
Cu1 -0.00009 -0.00023 0.00028
Cu2 -0.00087 0.00050 -0.00076
Cu3 0.00071 -0.00048 -0.00005
Cu4 0.00038 0.00119 0.00048
Cu5 0.00125 0.00037 -0.00001
Cu6 0.00095 0.00066 -0.00081
Cu7 0.00030 0.00003 -0.00064
Cu8 0.00084 0.00066 -0.00153
Cu9 -0.00042 0.00053 -0.00007
Br1 0.00077 0.00007 0.00029
Br2 0.00111 0.00042 -0.00025
Br3 -0.00040 0.00104 -0.00576
Br4 0.00060 0.00017 0.00019
Br5 0.00057 0.00042 -0.00015
Br6 -0.00491 0.00119 0.00314
Br7 -0.00021 0.00069 0.00017
Br8 0.00032 -0.00006 0.00075
Br9 -0.00012 0.00015 -0.00091
Br10 0.00231 0.00141 -0.00286
Br11 -0.00089 -0.00056 0.00121
Br12 0.00034 -0.00011 0.00002
Br13 -0.00224 -0.00125 -0.00080
Br14 -0.00066 0.00001 0.00057
Br15 0.00001 0.00040 -0.00011
Br16 -0.00059 -0.00053 -0.00022
Br17 -0.00020 -0.00070 -0.00015
Br18 -0.00166 -0.00133 0.00086
Br19 0.00073 0.00017 -0.00122
Br20 -0.00015 -0.00141 0.00023
Br21 0.00263 0.00530 0.00261
Br22 -0.00158 -0.00020 0.00062
Br23 0.00024 -0.00015 0.00004
Br24 0.00023 0.00019 0.00041
Br25 0.00014 0.00046 0.00032
Br26 0.00022 0.00067 -0.00073
Br27 0.00024 -0.00026 -0.00110
Br28 -0.00088 0.00335 -0.00257
Br29 0.00079 0.00039 -0.00005
Br30 -0.00017 -0.00016 0.00051
Br31 0.00038 -0.00069 -0.00051
Br32 0.01619 -0.04980 0.04029
Br33 0.00051 0.00022 -0.00006
Br34 -0.00050 -0.00007 -0.00002
Br35 -0.00045 0.00081 0.00035
Br36 -0.00153 0.00270 0.00095
Pd1 -0.00053 -0.00047 0.00026
Pd2 -0.01019 0.03371 -0.03498
Hg1 -0.00092 0.00060 0.00110
Hg2 0.00010 0.00109 0.00136
Hg3 0.00011 0.00037 0.00013
Hg4 -0.00057 -0.00021 -0.00060
Hg5 -0.00018 -0.00065 0.00013
Hg6 0.00041 -0.00071 0.00070

Br32 moved by 0.00517 -0.01408 0.00000; energy -272350.999232
Na1 0.00008 0.00042 0.00032
Na2 0.00068 -0.00074 -0.00011
Na3 -0.00202 -0.00138 0.00049
Na4 0.00028 0.00038 -0.00027
Na5 -0.00087 0.00075 0.00025
Na6 0.00220 -0.00030 -0.00011
Na7 -0.00052 0.00010 0.00046
Na8 0.00037 0.00110 0.00090
Na9 0.00051 0.00026 -0.00031
Ca1 0.00019 -0.00050 0.00015
Cu1 -0.00069 -0.00024 -0.00063
Cu2 0.00011 -0.00058 -0.00066
Cu3 0.00000 0.00161 0.00049
Cu4 0.00053 0.00117 0.00061
Cu5 0.00074 0.00048 -0.00062
Cu6 0.00112 0.00218 0.00166
Cu7 0.00028 -0.00023 -0.00088
Cu8 0.00085 0.00065 -0.00099
Cu9 -0.00094 0.00000 0.00008
Br1 -0.00058 -0.00064 -0.00084
Br2 0.00047 -0.00013 -0.00038
Br3 0.00001 -0.00417 0.00543
Br4 0.00050 -0.00006 -0.00004
Br5 0.00101 0.00073 0.00017
Br6 0.00515 -0.00075 -0.00274
Br7 0.00064 -0.00112 -0.00080
Br8 0.00062 0.00004 0.00004
Br9 0.00043 0.00026 -0.00035
Br10 -0.00331 -0.00133 0.00268
Br11 -0.00068 -0.00003 -0.00016
Br12 0.00055 0.00006 -0.00012
Br13 0.00288 0.00256 0.00058
Br14 0.00019 -0.00031 0.00085
Br15 0.00049 0.00043 0.00080
Br16 -0.00079 -0.00040 0.00116
Br17 -0.00036 -0.00046 -0.00034
Br18 -0.00145 -0.00090 0.00057
Br19 0.00121 0.00032 0.00106
Br20 -0.00021 -0.00131 0.00013
Br21 -0.00442 -0.00491 -0.00308
Br22 -0.00137 -0.00015 0.00049
Br23 0.00023 0.00007 0.00010
Br24 0.00010 0.00002 0.00008
Br25 0.00006 0.00043 -0.00015
Br26 -0.00087 -0.00005 0.00002
Br27 0.00020 -0.00082 -0.00076
Br28 0.00056 -0.00252 -0.00010
Br29 0.00021 0.00021 0.00041
Br30 0.00076 0.00019 -0.00038
Br31 0.00040 -0.00039 -0.00038
Br32 -0.01565 0.04916 -0.03684
Br33 0.00012 -0.00001 0.00004
Br34 -0.00063 -0.00049 -0.00003
Br35 0.00016 0.00076 0.00008
Br36 0.00230 -0.00443 -0.00052
Pd1 -0.00031 0.00040 -0.00024
Pd2 0.00968 -0.03338 0.03334
Hg1 0.00016 0.00080 0.00063
Hg2 0.00141 -0.00195 -0.00053
Hg3 -0.00114 0.00018 -0.00094
Hg4 -0.00067 -0.00077 0.00009
Hg5 -0.00131 -0.00031 -0.00041
Hg6 0.00037 0.00008 0.00054

Br32 moved by -0.00391 -0.00589 0.01323; energy -272350.998964
Na1 -0.00015 -0.00018 0.00042
Na2 0.00056 0.00009 -0.00051
Na3 -0.00583 -0.00321 0.00056
Na4 0.00029 0.00027 -0.00031
Na5 -0.00059 0.00000 -0.00045
Na6 -0.00560 -0.00119 -0.00018
Na7 -0.00046 -0.00025 0.00011
Na8 0.00044 0.00054 0.00024
Na9 0.00040 0.00037 -0.00045
Ca1 0.00011 -0.00007 -0.00065
Cu1 -0.00069 -0.00012 -0.00045
Cu2 0.00054 -0.00084 -0.00058
Cu3 0.00051 0.00109 0.00042
Cu4 0.00056 0.00105 0.00016
Cu5 0.00084 0.00049 -0.00062
Cu6 0.00108 0.00255 0.00270
Cu7 0.00033 -0.00012 -0.00086
Cu8 0.00074 0.00054 -0.00150
Cu9 -0.00039 0.00033 0.00061
Br1 0.00087 0.00010 0.00000
Br2 0.00058 0.00007 -0.00040
Br3 0.00291 -0.00702 0.00339
Br4 0.00065 0.00010 0.00038
Br5 0.00105 0.00069 0.00012
Br6 -0.00279 0.00077 0.00099
Br7 0.00027 -0.00024 -0.00052
Br8 0.00046 0.00007 0.00051
Br9 0.00039 0.00020 -0.00046
Br10 -0.00434 -0.00685 0.00555
Br11 -0.00047 -0.00016 0.00101
Br12 0.00029 -0.00004 -0.00018
Br13 0.00373 0.00407 -0.00195
Br14 0.00035 -0.00041 0.00094
Br15 0.00046 0.00040 0.00065
Br16 -0.00093 -0.00053 0.00107
Br17 -0.00054 -0.00042 -0.00028
Br18 -0.00142 -0.00075 0.00082
Br19 0.00156 0.00041 0.00316
Br20 -0.00019 -0.00131 0.00033
Br21 0.00029 0.00035 -0.00111
Br22 -0.00146 -0.00012 0.00044
Br23 0.00032 -0.00003 0.00032
Br24 0.00022 0.00019 0.00049
Br25 -0.00001 0.00046 0.00024
Br26 -0.00125 -0.00053 0.00014
Br27 0.00022 -0.00052 -0.00100
Br28 0.00010 -0.00120 -0.00125
Br29 0.00025 -0.00002 0.00056
Br30 -0.00127 0.00013 0.00089
Br31 0.00019 -0.00046 -0.00081
Br32 0.00840 0.05384 -0.07236
Br33 0.00008 0.00015 0.00035
Br34 -0.00075 -0.00045 -0.00003
Br35 0.00006 0.00068 -0.00014
Br36 0.00097 -0.00217 -0.00088
Pd1 -0.00020 -0.00005 0.00054
Pd2 0.00198 -0.04242 0.05691
Hg1 0.00049 0.00083 0.00096
Hg2 -0.00077 0.00232 0.00385
Hg3 -0.00146 -0.00018 -0.00172
Hg4 -0.00067 -0.00083 -0.00058
Hg5 -0.00120 -0.00021 -0.00046
Hg6 -0.00010 -0.00024 0.00086

Br32 moved by 0.00391 0.00589 -0.01323; energy -272350.998933
Na1 -0.00025 0.00051 0.00022
Na2 0.00047 -0.00030 -0.00050
Na3 0.00503 0.00275 0.00019
Na4 -0.00127 -0.00035 -0.00030
Na5 -0.00068 0.00023 -0.00008
Na6 0.00600 0.00086 0.00004
Na7 -0.00050 0.00024 0.00057
Na8 0.00087 0.00040 0.00029
Na9 0.00063 0.00003 -0.00004
Ca1 -0.00116 -0.00073 0.00148
Cu1 -0.00009 -0.00035 0.00011
Cu2 -0.00130 0.00076 -0.00084
Cu3 0.00018 0.00004 0.00001
Cu4 0.00035 0.00131 0.00094
Cu5 0.00115 0.00036 -0.00001
Cu6 0.00099 0.00029 -0.00186
Cu7 0.00026 -0.00007 -0.00066
Cu8 0.00096 0.00076 -0.00102
Cu9 -0.00095 0.00020 -0.00060
Br1 -0.00069 -0.00068 -0.00057
Br2 0.00100 0.00022 -0.00024
Br3 -0.00343 0.00403 -0.00374
Br4 0.00046 0.00002 -0.00020
Br5 0.00054 0.00045 -0.00011
Br6 0.00292 -0.00034 -0.00052
Br7 0.00015 -0.00018 -0.00010
Br8 0.00047 -0.00008 0.00029
Br9 -0.00009 0.00021 -0.00081
Br10 0.00342 0.00720 -0.00589
Br11 -0.00110 -0.00043 0.00003
Br12 0.00059 -0.00001 0.00009
Br13 -0.00313 -0.00283 0.00181
Br14 -0.00081 0.00011 0.00048
Br15 0.00003 0.00043 0.00003
Br16 -0.00046 -0.00040 -0.00013
Br17 -0.00002 -0.00074 -0.00021
Br18 -0.00169 -0.00147 0.00060
Br19 0.00040 0.00009 -0.00318
Br20 -0.00017 -0.00141 0.00003
Br21 -0.00196 0.00016 0.00071
Br22 -0.00148 -0.00023 0.00067
Br23 0.00015 -0.00006 -0.00017
Br24 0.00011 0.00003 0.00000
Br25 0.00021 0.00043 -0.00005
Br26 0.00058 0.00113 -0.00084
Br27 0.00021 -0.00057 -0.00088
Br28 -0.00044 0.00211 -0.00147
Br29 0.00075 0.00060 -0.00020
Br30 0.00182 -0.00010 -0.00075
Br31 0.00058 -0.00062 -0.00008
Br32 -0.00688 -0.05685 0.07704
Br33 0.00055 0.00007 -0.00037
Br34 -0.00039 -0.00011 -0.00002
Br35 -0.00035 0.00089 0.00057
Br36 -0.00015 0.00034 0.00131
Pd1 -0.00063 -0.00003 -0.00053
Pd2 -0.00309 0.04462 -0.06013
Hg1 -0.00123 0.00058 0.00078
Hg2 0.00213 -0.00292 -0.00273
Hg3 0.00042 0.00071 0.00088
Hg4 -0.00057 -0.00015 0.00006
Hg5 -0.00028 -0.00074 0.00017
Hg6 0.00088 -0.00038 0.00039

Br33 moved by 0.01500 0.00000 0.00001; energy -272350.999499
Na1 -0.00009 0.00008 0.00037
Na2 0.00046 0.00028 -0.00050
Na3 -0.00025 -0.00033 0.00033
Na4 0.00061 -0.00188 0.00145
Na5 0.00032 -0.00066 -0.00107
Na6 0.00013 -0.00013 0.00000
Na7 0.00109 -0.00156 0.00222
Na8 -0.00020 0.00017 0.00009
Na9 0.00048 0.00061 -0.00026
Ca1 0.00214 -0.00429 -0.00293
Cu1 -0.00046 -0.00025 -0.00008
Cu2 -0.00044 -0.00003 -0.00084
Cu3 0.00039 0.00058 0.00016
Cu4 -0.00008 0.00160 0.00061
Cu5 0.00025 0.00003 -0.00034
Cu6 0.00089 0.00126 0.00028
Cu7 0.00001 -0.00087 -0.00065
Cu8 -0.00020 0.00122 -0.00116
Cu9 -0.00085 0.00015 -0.00011
Br1 0.00047 -0.00031 -0.00006
Br2 0.00079 0.00024 -0.00079
Br3 -0.00029 -0.00124 -0.00017
Br4 0.00370 -0.00105 0.00321
Br5 0.00105 0.00083 0.00021
Br6 0.00001 0.00005 0.00011
Br7 0.00188 -0.00048 -0.00189
Br8 0.00061 0.00133 0.00202
Br9 0.00033 0.00028 -0.00058
Br10 -0.00065 -0.00001 -0.00001
Br11 -0.00066 -0.00036 0.00056
Br12 0.00047 -0.00007 -0.00008
Br13 0.00038 0.00066 -0.00011
Br14 0.00092 -0.00050 0.00080
Br15 0.00024 0.00033 0.00041
Br16 0.00005 0.00135 0.00135
Br17 -0.00012 -0.00054 -0.00017
Br18 -0.00088 -0.00067 0.00048
Br19 0.00267 -0.00111 -0.00303
Br20 0.00249 -0.00247 0.00106
Br21 -0.00049 0.00026 -0.00029
Br22 -0.00101 0.00028 0.00048
Br23 0.00028 0.00145 -0.00188
Br24 0.00035 0.00005 0.00030
Br25 0.00072 -0.00166 0.00006
Br26 -0.00047 0.00016 -0.00056
Br27 0.00021 -0.00054 -0.00074
Br28 -0.00017 0.00041 -0.00143
Br29 0.00054 -0.00177 0.00013
Br30 0.00004 0.00047 0.00124
Br31 0.00042 -0.00047 -0.00034
Br32 0.00001 0.00028 0.00019
Br33 -0.01644 0.00939 -0.00012
Br34 -0.00061 -0.00041 0.00011
Br35 -0.00010 0.00077 0.00026
Br36 0.00031 -0.00071 0.00004
Pd1 -0.00044 -0.00045 0.00052
Pd2 0.00026 -0.00056 0.00048
Hg1 -0.00014 0.00057 0.00055
Hg2 0.00038 0.00012 0.00098
Hg3 -0.00150 0.00045 -0.00060
Hg4 0.00080 0.00002 -0.00039
Hg5 -0.00073 -0.00021 -0.00016
Hg6 0.00011 -0.00011 0.00028

Br33 moved by -0.01500 0.00000 -0.00001; energy -272350.999490
Na1 -0.00030 0.00023 0.00027
Na2 0.00056 -0.00049 -0.00049
Na3 -0.00043 -0.00008 0.00048
Na4 -0.00161 0.00182 -0.00207
Na5 -0.00157 0.00092 0.00057
Na6 0.00029 -0.00017 -0.00019
Na7 -0.00204 0.00159 -0.00159
Na8 0.00151 0.00077 0.00045
Na9 0.00056 -0.00021 -0.00023
Ca1 -0.00326 0.00358 0.00384
Cu1 -0.00032 -0.00021 -0.00026
Cu2 -0.00032 -0.00005 -0.00058
Cu3 0.00031 0.00054 0.00028
Cu4 0.00099 0.00076 0.00048
Cu5 0.00174 0.00083 -0.00029
Cu6 0.00117 0.00155 0.00055
Cu7 0.00057 0.00066 -0.00087
Cu8 0.00190 0.00008 -0.00136
Cu9 -0.00050 0.00038 0.00011
Br1 -0.00029 -0.00026 -0.00050
Br2 0.00079 0.00005 0.00014
Br3 -0.00007 -0.00196 0.00009
Br4 -0.00252 0.00112 -0.00293
Br5 0.00053 0.00032 -0.00019
Br6 0.00008 0.00038 0.00035
Br7 -0.00150 0.00006 0.00129
Br8 0.00032 -0.00134 -0.00119
Br9 -0.00002 0.00013 -0.00069
Br10 -0.00040 0.00010 -0.00015
Br11 -0.00091 -0.00023 0.00049
Br12 0.00041 0.00003 -0.00001
Br13 0.00028 0.00068 -0.00010
Br14 -0.00138 0.00020 0.00062
Br15 0.00025 0.00050 0.00027
Br16 -0.00144 -0.00230 -0.00041
Br17 -0.00043 -0.00061 -0.00032
Br18 -0.00223 -0.00155 0.00095
Br19 -0.00070 0.00157 0.00279
Br20 -0.00292 -0.00022 -0.00073
Br21 -0.00119 0.00024 -0.00012
Br22 -0.00194 -0.00063 0.00063
Br23 0.00018 -0.00151 0.00201
Br24 -0.00002 0.00017 0.00020
Br25 -0.00051 0.00256 0.00011
Br26 -0.00017 0.00048 -0.00014
Br27 0.00023 -0.00054 -0.00113
Br28 -0.00019 0.00052 -0.00129
Br29 0.00044 0.00237 0.00022
Br30 0.00056 -0.00044 -0.00109
Br31 0.00036 -0.00061 -0.00054
Br32 0.00022 -0.00006 0.00064
Br33 0.01697 -0.00941 0.00005
Br34 -0.00052 -0.00015 -0.00016
Br35 -0.00018 0.00080 0.00017
Br36 0.00050 -0.00110 0.00039
Pd1 -0.00040 0.00038 -0.00049
Pd2 -0.00031 -0.00024 -0.00008
Hg1 -0.00063 0.00083 0.00117
Hg2 0.00102 -0.00071 0.00009
Hg3 0.00058 0.00007 -0.00022
Hg4 -0.00199 -0.00092 -0.00013
Hg5 -0.00076 -0.00074 -0.00013
Hg6 0.00067 -0.00052 0.00097

Br33 moved by -0.00517 0.01408 0.00000; energy -272350.999223
Na1 -0.00039 0.00019 0.00044
Na2 0.00085 -0.00130 -0.00027
Na3 -0.00047 -0.00012 0.00005
Na4 -0.00221 0.00735 -0.00594
Na5 -0.00178 0.00356 0.00264
Na6 0.00032 -0.00018 -0.00019
Na7 -0.00265 0.00509 -0.00423
Na8 0.00124 0.00089 0.00029
Na9 0.00094 -0.00112 -0.00033
Ca1 -0.00412 0.01799 0.01467
Cu1 -0.00030 -0.00036 -0.00027
Cu2 -0.00027 -0.00014 -0.00070
Cu3 0.00031 0.00044 0.00037
Cu4 0.00167 0.00101 0.00055
Cu5 0.00079 0.00130 -0.00037
Cu6 0.00093 0.00103 0.00035
Cu7 0.00015 -0.00102 -0.00075
Cu8 0.00135 0.00007 -0.00116
Cu9 -0.00068 0.00022 -0.00020
Br1 -0.00002 -0.00023 -0.00050
Br2 0.00077 -0.00030 -0.00010
Br3 -0.00008 -0.00104 -0.00034
Br4 -0.00185 0.00010 -0.00194
Br5 0.00088 0.00083 0.00026
Br6 -0.00021 0.00037 0.00053
Br7 -0.00091 -0.00032 0.00067
Br8 0.00205 0.00203 0.00269
Br9 0.00011 0.00010 -0.00047
Br10 -0.00034 0.00015 -0.00035
Br11 -0.00107 0.00000 0.00065
Br12 0.00034 0.00015 -0.00010
Br13 0.00040 0.00076 -0.00017
Br14 -0.00090 0.00011 0.00056
Br15 0.00006 0.00063 0.00037
Br16 0.00113 0.00125 0.00120
Br17 -0.00043 -0.00059 -0.00034
Br18 -0.00146 -0.00204 0.00082
Br19 -0.00133 0.00043 0.00184
Br20 -0.00200 -0.00091 -0.00054
Br21 -0.00094 0.00032 -0.00004
Br22 -0.00100 0.00078 0.00041
Br23 0.00179 0.00201 -0.00284
Br24 0.00002 0.00060 0.00018
Br25 -0.00258 0.00562 0.00004
Br26 0.00006 0.00200 0.00147
Br27 0.00024 -0.00038 -0.00108
Br28 -0.00020 0.00051 -0.00123
Br29 -0.00208 0.00683 -0.00006
Br30 0.00091 -0.00123 0.00046
Br31 0.00056 -0.00068 -0.00003
Br32 0.00004 0.00012 0.00054
Br33 0.01488 -0.05087 -0.00910
Br34 -0.00078 -0.00012 -0.00033
Br35 -0.00009 0.00066 0.00019
Br36 0.00044 -0.00083 0.00008
Pd1 -0.00044 0.00015 -0.00008
Pd2 -0.00011 -0.00044 0.00038
Hg1 -0.00142 0.00041 0.00036
Hg2 0.00104 -0.00054 0.00009
Hg3 0.00102 0.00176 0.00008
Hg4 -0.00236 -0.00124 -0.00015
Hg5 -0.00041 -0.00130 -0.00005
Hg6 0.00066 -0.00053 0.00104

Br33 moved by 0.00517 -0.01408 0.00000; energy -272350.999220
Na1 0.00000 0.00012 0.00020
Na2 0.00017 0.00110 -0.00073
Na3 -0.00020 -0.00029 0.00076
Na4 0.00127 -0.00772 0.00574
Na5 0.00043 -0.00314 -0.00291
Na6 0.00009 -0.00012 0.00000
Na7 0.00155 -0.00487 0.00457
Na8 0.00008 0.00005 0.00025
Na9 0.00009 0.00153 -0.00014
Ca1 0.00312 -0.01956 -0.01479
Cu1 -0.00047 -0.00010 -0.00007
Cu2 -0.00049 0.00006 -0.00073
Cu3 0.00039 0.00068 0.00007
Cu4 -0.00075 0.00136 0.00054
Cu5 0.00119 -0.00045 -0.00027
Cu6 0.00114 0.00178 0.00048
Cu7 0.00044 0.00081 -0.00076
Cu8 0.00034 0.00124 -0.00136
Cu9 -0.00067 0.00031 0.00020
Br1 0.00021 -0.00034 -0.00005
Br2 0.00082 0.00059 -0.00055
Br3 -0.00028 -0.00217 0.00026
Br4 0.00297 0.00001 0.00213
Br5 0.00070 0.00031 -0.00024
Br6 0.00030 0.00006 -0.00007
Br7 0.00133 -0.00011 -0.00131
Br8 -0.00109 -0.00203 -0.00185
Br9 0.00020 0.00032 -0.00080
Br10 -0.00070 -0.00006 0.00019
Br11 -0.00051 -0.00059 0.00041
Br12 0.00054 -0.00019 0.00001
Br13 0.00025 0.00057 -0.00004
Br14 0.00043 -0.00040 0.00086
Br15 0.00044 0.00021 0.00031
Br16 -0.00252 -0.00218 -0.00025
Br17 -0.00012 -0.00057 -0.00015
Br18 -0.00165 -0.00020 0.00061
Br19 0.00328 0.00007 -0.00201
Br20 0.00162 -0.00181 0.00090
Br21 -0.00073 0.00018 -0.00037
Br22 -0.00194 -0.00113 0.00069
Br23 -0.00130 -0.00207 0.00295
Br24 0.00031 -0.00038 0.00032
Br25 0.00272 -0.00460 0.00014
Br26 -0.00070 -0.00139 -0.00220
Br27 0.00020 -0.00071 -0.00080
Br28 -0.00016 0.00042 -0.00149
Br29 0.00313 -0.00639 0.00041
Br30 -0.00031 0.00127 -0.00030
Br31 0.00022 -0.00040 -0.00086
Br32 0.00019 0.00009 0.00030
Br33 -0.01428 0.05169 0.00974
Br34 -0.00035 -0.00044 0.00028
Br35 -0.00019 0.00091 0.00024
Br36 0.00037 -0.00098 0.00035
Pd1 -0.00040 -0.00022 0.00011
Pd2 0.00006 -0.00036 0.00002
Hg1 0.00066 0.00099 0.00137
Hg2 0.00036 -0.00004 0.00098
Hg3 -0.00198 -0.00124 -0.00090
Hg4 0.00115 0.00030 -0.00036
Hg5 -0.00109 0.00033 -0.00024
Hg6 0.00012 -0.00010 0.00021

Br33 moved by -0.00391 -0.00589 0.01323; energy -272350.999311
Na1 -0.00038 0.00041 -0.00025
Na2 0.00041 0.00015 -0.00046
Na3 -0.00005 -0.00046 -0.00021
Na4 0.00074 -0.00730 0.00797
Na5 -0.00142 0.00106 0.00238
Na6 0.00012 -0.00015 -0.00039
Na7 0.00167 -0.00472 0.00763
Na8 0.00072 0.00029 0.00056
Na9 0.00047 0.00037 0.00012
Ca1 -0.00196 0.00675 0.01201
Cu1 -0.00045 -0.00029 -0.00028
Cu2 -0.00027 0.00005 -0.00090
Cu3 0.00046 0.00062 -0.00002
Cu4 0.00036 0.00129 0.00076
Cu5 0.00099 0.00028 -0.00014
Cu6 0.00123 0.00187 0.00063
Cu7 0.00036 0.00004 -0.00085
Cu8 0.00078 0.00083 -0.00128
Cu9 -0.00143 0.00000 -0.00052
Br1 -0.00005 -0.00038 -0.00019
Br2 -0.00025 -0.00017 0.00246
Br3 -0.00023 -0.00259 0.00041
Br4 0.00314 -0.00014 0.00017
Br5 0.00061 0.00049 0.00001
Br6 -0.00002 0.00038 0.00036
Br7 -0.00132 0.00007 0.00115
Br8 0.00110 0.00048 -0.00060
Br9 0.00014 0.00025 -0.00055
Br10 -0.00053 -0.00016 0.00008
Br11 -0.00079 -0.00038 0.00034
Br12 0.00050 -0.00007 -0.00013
Br13 0.00024 0.00059 0.00006
Br14 -0.00033 -0.00015 0.00048
Br15 0.00030 0.00039 0.00020
Br16 -0.00049 -0.00080 -0.00005
Br17 -0.00040 -0.00056 -0.00026
Br18 -0.00166 -0.00092 0.00039
Br19 -0.00116 0.00124 0.00086
Br20 0.00048 -0.00155 0.00028
Br21 -0.00100 0.00040 0.00000
Br22 -0.00176 -0.00059 0.00040
Br23 -0.00168 -0.00342 0.00268
Br24 0.00015 0.00007 0.00018
Br25 0.00063 -0.00042 -0.00059
Br26 -0.00024 0.00119 0.00041
Br27 0.00031 -0.00048 -0.00067
Br28 -0.00021 0.00050 -0.00113
Br29 0.00143 -0.00157 -0.00127
Br30 0.00157 0.00112 0.00366
Br31 0.00053 -0.00020 -0.00014
Br32 0.00013 -0.00004 0.00077
Br33 0.00093 0.00899 -0.04239
Br34 -0.00038 -0.00035 0.00008
Br35 -0.00001 0.00062 0.00050
Br36 0.00049 -0.00113 0.00046
Pd1 0.00028 0.00050 -0.00042
Pd2 -0.00030 -0.00017 -0.00023
Hg1 -0.00068 0.00036 0.00075
Hg2 0.00094 -0.00074 0.00006
Hg3 -0.00104 -0.00014 0.00213
Hg4 -0.00112 -0.00112 0.00180
Hg5 -0.00090 -0.00030 0.00020
Hg6 0.00031 -0.00016 0.00049

Br33 moved by 0.00391 0.00589 -0.01323; energy -272350.999316
Na1 -0.00002 -0.00009 0.00088
Na2 0.00061 -0.00035 -0.00052
Na3 -0.00063 0.00005 0.00102
Na4 -0.00157 0.00665 -0.00801
Na5 0.00012 -0.00073 -0.00283
Na6 0.00030 -0.00015 0.00020
Na7 -0.00288 0.00507 -0.00734
Na8 0.00061 0.00065 -0.00002
Na9 0.00056 0.00003 -0.00061
Ca1 0.00088 -0.00778 -0.01123
Cu1 -0.00032 -0.00017 -0.00006
Cu2 -0.00049 -0.00013 -0.00052
Cu3 0.00024 0.00050 0.00045
Cu4 0.00054 0.00108 0.00034
Cu5 0.00100 0.00057 -0.00049
Cu6 0.00083 0.00096 0.00020
Cu7 0.00023 -0.00025 -0.00067
Cu8 0.00091 0.00047 -0.00125
Cu9 0.00009 0.00054 0.00051
Br1 0.00024 -0.00019 -0.00036
Br2 0.00182 0.00046 -0.00303
Br3 -0.00014 -0.00063 -0.00049
Br4 -0.00202 0.00025 -0.00003
Br5 0.00097 0.00065 0.00001
Br6 0.00011 0.00006 0.00010
Br7 0.00172 -0.00049 -0.00176
Br8 -0.00017 -0.00051 0.00139
Br9 0.00017 0.00017 -0.00072
Br10 -0.00051 0.00025 -0.00024
Br11 -0.00078 -0.00021 0.00072
Br12 0.00038 0.00002 0.00004
Br13 0.00041 0.00074 -0.00028
Br14 -0.00015 -0.00013 0.00094
Br15 0.00020 0.00044 0.00048
Br16 -0.00088 -0.00011 0.00101
Br17 -0.00016 -0.00060 -0.00023
Br18 -0.00145 -0.00131 0.00103
Br19 0.00313 -0.00076 -0.00101
Br20 -0.00083 -0.00117 0.00008
Br21 -0.00068 0.00010 -0.00041
Br22 -0.00118 0.00024 0.00070
Br23 0.00220 0.00343 -0.00260
Br24 0.00018 0.00015 0.00032
Br25 -0.00041 0.00130 0.00077
Br26 -0.00040 -0.00056 -0.00112
Br27 0.00013 -0.00060 -0.00121
Br28 -0.00014 0.00043 -0.00159
Br29 -0.00043 0.00217 0.00161
Br30 -0.00100 -0.00111 -0.00359
Br31 0.00024 -0.00089 -0.00075
Br32 0.00010 0.00025 0.00007
Br33 -0.00027 -0.00856 0.04223
Br34 -0.00075 -0.00020 -0.00013
Br35 -0.00027 0.00095 -0.00007
Br36 0.00032 -0.00068 -0.00003
Pd1 -0.00111 -0.00056 0.00044
Pd2 0.00024 -0.00063 0.00063
Hg1 -0.00009 0.00104 0.00097
Hg2 0.00046 0.00015 0.00101
Hg3 0.00004 0.00067 -0.00294
Hg4 -0.00008 0.00021 -0.00230
Hg5 -0.00058 -0.00066 -0.00048
Hg6 0.00047 -0.00047 0.00076

Br34 moved by 0.01500 0.00000 0.00001; energy -272350.999018
Na1 -0.00127 -0.00060 0.00054
Na2 0.00056 -0.00025 -0.00050
Na3 -0.00011 -0.00008 0.00040
Na4 -0.00060 -0.00007 -0.00034
Na5 -0.00069 0.00025 -0.00032
Na6 -0.00041 -0.00019 0.00008
Na7 0.00121 -0.00217 0.00254
Na8 0.00084 0.00038 0.00050
Na9 0.00182 -0.00287 -0.00369
Ca1 -0.00033 -0.00001 0.00038
Cu1 -0.00117 -0.00069 -0.00040
Cu2 -0.00004 0.00003 -0.00081
Cu3 0.01123 0.00907 -0.01214
Cu4 0.00109 0.00122 0.00103
Cu5 0.00086 0.00038 -0.00038
Cu6 0.00101 0.00148 0.00050
Cu7 -0.00034 0.00010 -0.00067
Cu8 0.00240 0.00037 -0.00454
Cu9 -0.00049 0.00031 -0.00007
Br1 -0.00658 -0.00283 0.00107
Br2 0.00085 0.00021 -0.00033
Br3 -0.00014 -0.00160 -0.00016
Br4 0.00062 0.00011 0.00005
Br5 0.00136 0.00079 0.00000
Br6 0.00066 0.00070 -0.00011
Br7 0.00023 -0.00026 -0.00031
Br8 0.00059 -0.00002 0.00038
Br9 0.00047 0.00045 -0.00055
Br10 -0.00036 -0.00007 -0.00027
Br11 -0.00090 -0.00032 0.00017
Br12 0.00050 0.00001 0.00023
Br13 0.00033 0.00046 -0.00015
Br14 -0.00005 0.00029 0.00075
Br15 0.00136 0.00123 0.00150
Br16 -0.00071 -0.00063 0.00050
Br17 -0.00028 -0.00028 -0.00226
Br18 -0.00039 -0.00084 0.00026
Br19 0.00096 0.00021 0.00022
Br20 0.00009 -0.00083 -0.00039
Br21 -0.00131 0.00020 -0.00041
Br22 -0.00083 -0.00018 0.00037
Br23 0.00305 -0.00065 0.00255
Br24 0.00398 -0.00117 -0.00298
Br25 -0.00046 0.00032 0.00085
Br26 -0.00059 -0.00095 -0.00065
Br27 0.00608 -0.00372 0.00346
Br28 0.00215 0.00639 -0.00436
Br29 0.00041 0.00032 0.00020
Br30 0.00016 -0.00097 -0.00009
Br31 0.00025 -0.00056 -0.00058
Br32 0.00006 0.00015 0.00022
Br33 0.00027 -0.00014 0.00008
Br34 -0.07931 -0.02016 0.01126
Br35 0.00100 0.00533 0.00441
Br36 0.00930 -0.00384 -0.00582
Pd1 -0.00095 -0.00059 0.00167
Pd2 -0.00017 -0.00009 0.00070
Hg1 -0.00070 0.00188 0.00165
Hg2 0.00113 -0.00076 0.00199
Hg3 -0.00076 -0.00003 -0.00084
Hg4 -0.00128 -0.00045 -0.00165
Hg5 -0.00121 -0.00054 -0.00121
Hg6 0.04557 0.01675 0.00646

Br34 moved by -0.01500 0.00000 -0.00001; energy -272350.999024
Na1 0.00088 0.00092 0.00009
Na2 0.00046 0.00005 -0.00049
Na3 -0.00057 -0.00033 0.00040
Na4 -0.00037 -0.00002 -0.00026
Na5 -0.00058 -0.00002 -0.00020
Na6 0.00082 -0.00011 -0.00028
Na7 -0.00221 0.00210 -0.00182
Na8 0.00048 0.00056 0.00004
Na9 -0.00077 0.00325 0.00319
Ca1 -0.00074 -0.00079 0.00046
Cu1 0.00039 0.00023 0.00007
Cu2 -0.00072 -0.00012 -0.00061
Cu3 -0.00999 -0.00736 0.01150
Cu4 -0.00020 0.00113 0.00006
Cu5 0.00113 0.00048 -0.00025
Cu6 0.00105 0.00134 0.00034
Cu7 0.00093 -0.00032 -0.00084
Cu8 -0.00076 0.00093 0.00210
Cu9 -0.00086 0.00023 0.00006
Br1 0.00689 0.00231 -0.00167
Br2 0.00071 0.00007 -0.00031
Br3 -0.00022 -0.00161 0.00008
Br4 0.00049 0.00000 0.00011
Br5 0.00021 0.00035 0.00002
Br6 -0.00056 -0.00027 0.00057
Br7 0.00020 -0.00017 -0.00032
Br8 0.00034 0.00000 0.00043
Br9 -0.00016 -0.00003 -0.00071
Br10 -0.00069 0.00016 0.00010
Br11 -0.00067 -0.00028 0.00089
Br12 0.00038 -0.00006 -0.00033
Br13 0.00032 0.00088 -0.00006
Br14 -0.00042 -0.00059 0.00068
Br15 -0.00086 -0.00039 -0.00081
Br16 -0.00067 -0.00029 0.00044
Br17 -0.00026 -0.00085 0.00180
Br18 -0.00273 -0.00140 0.00118
Br19 0.00099 0.00028 -0.00037
Br20 -0.00044 -0.00191 0.00078
Br21 -0.00036 0.00030 0.00000
Br22 -0.00212 -0.00016 0.00074
Br23 -0.00249 0.00054 -0.00235
Br24 -0.00377 0.00147 0.00360
Br25 0.00067 0.00057 -0.00070
Br26 -0.00004 0.00158 -0.00006
Br27 -0.00580 0.00277 -0.00551
Br28 -0.00252 -0.00542 0.00162
Br29 0.00059 0.00027 0.00015
Br30 0.00042 0.00101 0.00021
Br31 0.00052 -0.00052 -0.00030
Br32 0.00017 0.00006 0.00062
Br33 0.00036 0.00035 -0.00010
Br34 0.08050 0.02040 -0.00964
Br35 -0.00127 -0.00386 -0.00406
Br36 -0.00833 0.00193 0.00614
Pd1 0.00011 0.00053 -0.00166
Pd2 0.00012 -0.00071 -0.00030
Hg1 -0.00007 -0.00050 0.00006
Hg2 0.00027 0.00017 -0.00091
Hg3 -0.00026 0.00058 0.00003
Hg4 0.00006 -0.00053 0.00113
Hg5 -0.00027 -0.00042 0.00093
Hg6 -0.04770 -0.01875 -0.00568

Br34 moved by -0.00517 0.01408 0.00000; energy -272350.999386
Na1 0.00025 0.00039 0.00034
Na2 0.00045 -0.00006 -0.00053
Na3 -0.00018 -0.00063 0.00045
Na4 -0.00040 -0.00010 -0.00031
Na5 -0.00063 0.00015 -0.00021
Na6 -0.00011 -0.00025 0.00001
Na7 -0.00407 0.00797 -0.00738
Na8 0.00058 0.00048 0.00035
Na9 -0.00157 0.00898 0.00875
Ca1 -0.00014 -0.00137 0.00032
Cu1 -0.00073 -0.00034 -0.00041
Cu2 -0.00010 0.00008 -0.00122
Cu3 0.00338 0.00182 -0.00463
Cu4 0.00026 0.00162 0.00047
Cu5 0.00095 0.00016 -0.00036
Cu6 0.00104 0.00136 0.00028
Cu7 0.00053 -0.00043 -0.00069
Cu8 0.00091 0.00117 -0.00154
Cu9 -0.00093 -0.00036 -0.00008
Br1 -0.00036 -0.00089 -0.00030
Br2 0.00065 0.00008 -0.00038
Br3 -0.00017 -0.00162 0.00002
Br4 0.00058 0.00009 0.00001
Br5 0.00081 0.00066 0.00003
Br6 0.00027 0.00038 0.00010
Br7 0.00025 -0.00028 -0.00026
Br8 0.00047 -0.00003 0.00034
Br9 0.00032 0.00044 -0.00059
Br10 -0.00060 0.00003 -0.00006
Br11 -0.00075 -0.00031 0.00067
Br12 0.00037 -0.00002 0.00018
Br13 0.00022 0.00063 -0.00002
Br14 -0.00011 0.00004 0.00070
Br15 0.00072 0.00076 0.00078
Br16 -0.00073 -0.00027 0.00051
Br17 -0.00040 -0.00107 -0.00115
Br18 -0.00153 -0.00107 0.00064
Br19 0.00097 0.00028 -0.00002
Br20 0.00068 -0.00084 -0.00057
Br21 -0.00078 0.00025 -0.00030
Br22 -0.00168 -0.00021 0.00073
Br23 -0.00091 0.00001 -0.00065
Br24 -0.00217 0.00047 0.00206
Br25 0.00023 0.00002 -0.00017
Br26 -0.00212 0.00357 -0.00039
Br27 -0.00236 0.00087 -0.00340
Br28 0.00222 0.00424 -0.00231
Br29 0.00047 0.00047 0.00036
Br30 -0.00039 0.00240 0.00001
Br31 0.00024 -0.00012 -0.00059
Br32 0.00005 0.00027 0.00035
Br33 0.00021 0.00030 -0.00011
Br34 0.00775 -0.03034 0.00382
Br35 0.00101 0.00375 0.00315
Br36 -0.00203 -0.00017 0.00137
Pd1 -0.00045 -0.00008 0.00031
Pd2 0.00012 -0.00050 0.00016
Hg1 0.00082 0.00000 0.00078
Hg2 0.00061 -0.00047 0.00102
Hg3 -0.00061 0.00016 -0.00037
Hg4 -0.00058 -0.00039 0.00007
Hg5 -0.00069 -0.00056 -0.00062
Hg6 -0.00013 -0.00157 0.00045

Br34 moved by 0.00517 -0.01408 0.00000; energy -272350.999387
Na1 -0.00065 -0.00008 0.00030
Na2 0.00057 -0.00014 -0.00046
Na3 -0.00050 0.00022 0.00036
Na4 -0.00058 0.00001 -0.00029
Na5 -0.00065 0.00008 -0.00032
Na6 0.00053 -0.00005 -0.00020
Na7 0.00326 -0.00829 0.00850
Na8 0.00074 0.00046 0.00019
Na9 0.00257 -0.00829 -0.00879
Ca1 -0.00094 0.00057 0.00050
Cu1 -0.00005 -0.00012 0.00007
Cu2 -0.00066 -0.00017 -0.00020
Cu3 -0.00272 -0.00085 0.00522
Cu4 0.00065 0.00074 0.00063
Cu5 0.00103 0.00070 -0.00028
Cu6 0.00103 0.00146 0.00055
Cu7 0.00005 0.00023 -0.00083
Cu8 0.00079 0.00013 -0.00100
Cu9 -0.00042 0.00089 0.00008
Br1 0.00050 0.00030 -0.00025
Br2 0.00093 0.00021 -0.00026
Br3 -0.00019 -0.00159 -0.00010
Br4 0.00053 0.00002 0.00015
Br5 0.00077 0.00049 -0.00001
Br6 -0.00017 0.00006 0.00036
Br7 0.00017 -0.00014 -0.00038
Br8 0.00046 0.00001 0.00046
Br9 -0.00001 -0.00003 -0.00067
Br10 -0.00045 0.00006 -0.00011
Br11 -0.00083 -0.00028 0.00039
Br12 0.00052 -0.00002 -0.00027
Br13 0.00043 0.00070 -0.00019
Br14 -0.00036 -0.00033 0.00073
Br15 -0.00021 0.00008 -0.00010
Br16 -0.00066 -0.00066 0.00044
Br17 -0.00015 -0.00009 0.00070
Br18 -0.00158 -0.00116 0.00078
Br19 0.00097 0.00022 -0.00012
Br20 -0.00105 -0.00189 0.00094
Br21 -0.00089 0.00024 -0.00011
Br22 -0.00127 -0.00014 0.00037
Br23 0.00140 -0.00009 0.00081
Br24 0.00248 -0.00026 -0.00156
Br25 -0.00003 0.00088 0.00034
Br26 0.00142 -0.00283 -0.00032
Br27 0.00280 -0.00198 0.00154
Br28 -0.00255 -0.00329 -0.00042
Br29 0.00053 0.00012 -0.00001
Br30 0.00099 -0.00244 0.00011
Br31 0.00053 -0.00096 -0.00030
Br32 0.00018 -0.00006 0.00048
Br33 0.00043 -0.00009 0.00009
Br34 -0.00925 0.02983 -0.00502
Br35 -0.00132 -0.00218 -0.00272
Br36 0.00285 -0.00163 -0.00095
Pd1 -0.00038 0.00002 -0.00028
Pd2 -0.00017 -0.00030 0.00024
Hg1 -0.00158 0.00141 0.00096
Hg2 0.00079 -0.00012 0.00006
Hg3 -0.00042 0.00038 -0.00045
Hg4 -0.00066 -0.00059 -0.00059
Hg5 -0.00080 -0.00040 0.00033
Hg6 0.00125 0.00103 0.00085

Br34 moved by -0.00391 -0.00589 0.01323; energy -272350.999069
Na1 -0.00039 0.00024 0.00031
Na2 0.00062 -0.00042 -0.00088
Na3 -0.00039 -0.00006 0.00046
Na4 -0.00055 0.00003 -0.00045
Na5 -0.00075 0.00035 -0.00065
Na6 0.00017 -0.00027 -0.00018
Na7 0.00313 -0.00848 0.00886
Na8 0.00064 0.00081 -0.00014
Na9 -0.00073 0.00477 0.00505
Ca1 -0.00077 -0.00011 0.00076
Cu1 -0.00001 -0.00012 0.00039
Cu2 -0.00032 -0.00070 -0.00112
Cu3 -0.01826 -0.01492 0.02626
Cu4 0.00095 0.00126 0.00018
Cu5 0.00126 0.00095 -0.00013
Cu6 0.00111 0.00135 0.00031
Cu7 0.00088 -0.00039 -0.00069
Cu8 0.00023 0.00052 0.00076
Cu9 -0.00044 0.00014 0.00042
Br1 0.00264 0.00080 -0.00094
Br2 0.00106 0.00012 -0.00019
Br3 -0.00023 -0.00171 0.00004
Br4 0.00056 0.00001 0.00033
Br5 0.00058 0.00043 -0.00025
Br6 -0.00021 0.00008 0.00073
Br7 0.00006 0.00006 -0.00065
Br8 0.00053 0.00000 0.00057
Br9 -0.00001 0.00008 -0.00091
Br10 -0.00048 0.00019 0.00010
Br11 -0.00093 -0.00025 0.00077
Br12 0.00045 0.00004 0.00015
Br13 0.00019 0.00085 -0.00002
Br14 -0.00050 -0.00047 0.00092
Br15 0.00016 0.00034 0.00006
Br16 -0.00078 -0.00043 0.00040
Br17 -0.00023 0.00047 0.00877
Br18 -0.00199 -0.00138 0.00096
Br19 0.00099 0.00024 -0.00026
Br20 -0.00182 -0.00282 0.00107
Br21 -0.00096 0.00014 -0.00005
Br22 -0.00180 -0.00005 0.00069
Br23 0.00073 0.00006 -0.00013
Br24 -0.00302 0.00079 0.00122
Br25 0.00032 0.00058 0.00366
Br26 0.00019 -0.00056 -0.00066
Br27 0.00269 -0.00299 0.00090
Br28 -0.00421 -0.00618 0.00084
Br29 0.00051 0.00047 0.00018
Br30 0.00044 -0.00074 -0.00026
Br31 0.00043 -0.00069 -0.00044
Br32 0.00018 0.00003 0.00052
Br33 0.00050 -0.00012 0.00003
Br34 0.03610 0.02745 -0.06003
Br35 -0.00078 0.00207 0.00077
Br36 -0.00672 0.00097 0.00451
Pd1 0.00055 0.00054 -0.00130
Pd2 -0.00001 -0.00051 -0.00003
Hg1 -0.00100 0.00139 0.00196
Hg2 0.00072 -0.00011 -0.00048
Hg3 -0.00035 0.00050 -0.00045
Hg4 -0.00069 -0.00052 -0.00023
Hg5 -0.00049 -0.00053 -0.00010
Hg6 -0.00974 -0.00359 -0.00227

Br34 moved by 0.00391 0.00589 -0.01323; energy -272350.999045
Na1 0.00000 0.00006 0.00034
Na2 0.00040 0.00021 -0.00011
Na3 -0.00028 -0.00035 0.00035
Na4 -0.00043 -0.00013 -0.00016
Na5 -0.00052 -0.00010 0.00012
Na6 0.00025 -0.00002 0.00000
Na7 -0.00386 0.00804 -0.00783
Na8 0.00067 0.00012 0.00068
Na9 0.00176 -0.00426 -0.00551
Ca1 -0.00030 -0.00069 0.00007
Cu1 -0.00076 -0.00033 -0.00073
Cu2 -0.00045 0.00062 -0.00030
Cu3 0.02127 0.01755 -0.02854
Cu4 -0.00005 0.00109 0.00091
Cu5 0.00074 -0.00008 -0.00050
Cu6 0.00095 0.00147 0.00053
Cu7 -0.00028 0.00018 -0.00082
Cu8 0.00145 0.00078 -0.00327
Cu9 -0.00091 0.00040 -0.00043
Br1 -0.00252 -0.00140 0.00038
Br2 0.00050 0.00016 -0.00045
Br3 -0.00013 -0.00149 -0.00011
Br4 0.00054 0.00011 -0.00017
Br5 0.00099 0.00072 0.00027
Br6 0.00030 0.00035 -0.00026
Br7 0.00037 -0.00050 0.00003
Br8 0.00040 -0.00002 0.00024
Br9 0.00032 0.00033 -0.00037
Br10 -0.00057 -0.00010 -0.00027
Br11 -0.00065 -0.00034 0.00029
Br12 0.00043 -0.00009 -0.00024
Br13 0.00047 0.00048 -0.00019
Br14 0.00003 0.00017 0.00050
Br15 0.00033 0.00049 0.00062
Br16 -0.00060 -0.00050 0.00055
Br17 -0.00033 -0.00167 -0.00952
Br18 -0.00113 -0.00086 0.00048
Br19 0.00095 0.00026 0.00012
Br20 0.00142 0.00002 -0.00064
Br21 -0.00070 0.00035 -0.00035
Br22 -0.00115 -0.00030 0.00042
Br23 -0.00027 -0.00014 0.00028
Br24 0.00329 -0.00052 -0.00069
Br25 -0.00010 0.00033 -0.00338
Br26 -0.00083 0.00119 -0.00006
Br27 -0.00227 0.00192 -0.00277
Br28 0.00393 0.00723 -0.00356
Br29 0.00048 0.00012 0.00018
Br30 0.00015 0.00077 0.00038
Br31 0.00034 -0.00040 -0.00045
Br32 0.00005 0.00018 0.00031
Br33 0.00014 0.00033 -0.00004
Br34 -0.03994 -0.02924 0.06254
Br35 0.00052 -0.00051 -0.00036
Br36 0.00765 -0.00284 -0.00414
Pd1 -0.00140 -0.00061 0.00132
Pd2 -0.00004 -0.00029 0.00043
Hg1 0.00024 0.00000 -0.00023
Hg2 0.00067 -0.00046 0.00154
Hg3 -0.00066 0.00005 -0.00036
Hg4 -0.00055 -0.00046 -0.00029
Hg5 -0.00099 -0.00042 -0.00018
Hg6 0.01068 0.00304 0.00342

Br35 moved by 0.01500 0.00000 0.00001; energy -272350.999284
Na1 -0.00071 0.00060 -0.00011
Na2 0.00068 -0.00004 -0.00077
Na3 -0.00044 0.00013 0.00053
Na4 -0.00056 0.00009 -0.00039
Na5 -0.00057 -0.00003 -0.00034
Na6 0.00889 0.00289 -0.00097
Na7 -0.00043 -0.00030 0.00004
Na8 0.00082 0.00030 0.00053
Na9 0.00061 0.00018 -0.00029
Ca1 -0.00081 0.00037 -0.00025
Cu1 -0.00071 -0.00081 -0.00027
Cu2 0.01100 0.00351 -0.00791
Cu3 0.00027 0.00013 0.00032
Cu4 0.00058 0.00128 0.00066
Cu5 0.00129 0.00054 0.00025
Cu6 0.00069 0.00144 0.00116
Cu7 0.00028 -0.00007 -0.00064
Cu8 0.00138 0.00065 -0.00058
Cu9 -0.00069 -0.00441 0.00167
Br1 0.00370 -0.00154 -0.00333
Br2 0.00146 0.00010 -0.00025
Br3 -0.00021 -0.00154 -0.00020
Br4 0.00056 0.00012 -0.00005
Br5 0.00085 0.00058 -0.00003
Br6 0.00063 0.00091 0.00072
Br7 0.00024 -0.00005 -0.00018
Br8 0.00049 -0.00003 0.00028
Br9 0.00205 0.00297 -0.00311
Br10 0.00084 0.00035 0.00049
Br11 -0.00058 -0.00052 0.00043
Br12 -0.00007 -0.00002 -0.00348
Br13 0.00555 -0.00020 -0.00320
Br14 -0.00018 -0.00005 0.00055
Br15 0.00032 0.00051 -0.00016
Br16 -0.00098 -0.00053 0.00037
Br17 0.00231 0.00302 -0.00255
Br18 -0.00139 -0.00099 0.00040
Br19 0.00125 0.00031 -0.00006
Br20 -0.00029 -0.00160 0.00016
Br21 -0.00088 0.00032 -0.00018
Br22 -0.00145 -0.00017 0.00040
Br23 0.00051 -0.00004 -0.00008
Br24 -0.00001 0.00003 0.00023
Br25 0.00006 0.00035 0.00006
Br26 -0.00046 0.00002 -0.00047
Br27 0.00081 -0.00278 -0.00122
Br28 -0.00012 0.00070 -0.00138
Br29 0.00049 0.00025 0.00022
Br30 0.00800 -0.00282 0.00693
Br31 0.00081 -0.00330 -0.00022
Br32 0.00043 -0.00011 0.00065
Br33 0.00036 0.00018 0.00018
Br34 0.00055 0.00138 0.00031
Br35 -0.04475 0.00470 0.01797
Br36 0.00051 -0.00116 0.00058
Pd1 -0.00140 0.00080 -0.00075
Pd2 -0.00088 -0.00133 -0.00027
Hg1 -0.00039 0.00137 0.00099
Hg2 0.00024 -0.00053 0.00051
Hg3 -0.00061 0.00007 -0.00027
Hg4 -0.00076 -0.00041 -0.00003
Hg5 -0.00161 -0.00076 0.00059
Hg6 0.00244 -0.00500 -0.00419

Br35 moved by -0.01500 0.00000 -0.00001; energy -272350.999289
Na1 0.00032 -0.00029 0.00075
Na2 0.00034 -0.00016 -0.00022
Na3 -0.00023 -0.00054 0.00027
Na4 -0.00042 -0.00018 -0.00021
Na5 -0.00070 0.00027 -0.00018
Na6 -0.00911 -0.00347 0.00084
Na7 -0.00054 0.00029 0.00065
Na8 0.00049 0.00063 0.00001
Na9 0.00042 0.00023 -0.00019
Ca1 -0.00026 -0.00117 0.00109
Cu1 -0.00006 0.00034 -0.00007
Cu2 -0.01109 -0.00326 0.00549
Cu3 0.00044 0.00099 0.00012
Cu4 0.00033 0.00108 0.00044
Cu5 0.00070 0.00032 -0.00088
Cu6 0.00138 0.00138 -0.00032
Cu7 0.00031 -0.00013 -0.00088
Cu8 0.00030 0.00065 -0.00194
Cu9 -0.00072 0.00486 -0.00163
Br1 -0.00362 0.00099 0.00286
Br2 0.00012 0.00019 -0.00039
Br3 -0.00016 -0.00167 0.00012
Br4 0.00055 -0.00001 0.00021
Br5 0.00073 0.00057 0.00005
Br6 -0.00054 -0.00048 -0.00026
Br7 0.00018 -0.00038 -0.00045
Br8 0.00044 0.00001 0.00052
Br9 -0.00171 -0.00255 0.00184
Br10 -0.00192 -0.00026 -0.00066
Br11 -0.00099 -0.00008 0.00063
Br12 0.00095 -0.00002 0.00345
Br13 -0.00479 0.00149 0.00292
Br14 -0.00030 -0.00024 0.00087
Br15 0.00018 0.00032 0.00084
Br16 -0.00041 -0.00040 0.00057
Br17 -0.00288 -0.00414 0.00204
Br18 -0.00172 -0.00124 0.00103
Br19 0.00069 0.00019 -0.00008
Br20 -0.00006 -0.00112 0.00020
Br21 -0.00079 0.00017 -0.00023
Br22 -0.00149 -0.00018 0.00071
Br23 -0.00004 -0.00004 0.00023
Br24 0.00034 0.00019 0.00026
Br25 0.00015 0.00055 0.00012
Br26 -0.00018 0.00061 -0.00024
Br27 -0.00038 0.00173 -0.00066
Br28 -0.00023 0.00023 -0.00134
Br29 0.00051 0.00034 0.00013
Br30 -0.00732 0.00278 -0.00668
Br31 -0.00004 0.00221 -0.00069
Br32 -0.00020 0.00031 0.00019
Br33 0.00027 0.00004 -0.00020
Br34 -0.00172 -0.00194 -0.00037
Br35 0.04432 -0.00306 -0.01682
Br36 0.00030 -0.00066 -0.00014
Pd1 0.00057 -0.00087 0.00077
Pd2 0.00083 0.00052 0.00065
Hg1 -0.00037 0.00002 0.00073
Hg2 0.00116 -0.00005 0.00057
Hg3 -0.00042 0.00048 -0.00055
Hg4 -0.00048 -0.00057 -0.00049
Hg5 0.00013 -0.00020 -0.00088
Hg6 -0.00156 0.00441 0.00547

Br35 moved by -0.00517 0.01408 0.00000; energy -272350.999192
Na1 0.00036 0.00001 0.00063
Na2 0.00035 -0.00017 -0.00059
Na3 0.00001 -0.00059 0.00025
Na4 -0.00043 0.00002 -0.00019
Na5 -0.00067 0.00006 -0.00033
Na6 -0.00021 0.00027 0.00028
Na7 -0.00076 0.00097 0.00023
Na8 0.00068 0.00045 0.00040
Na9 0.00065 -0.00040 -0.00083
Ca1 -0.00015 -0.00140 0.00125
Cu1 -0.00052 -0.00105 -0.00049
Cu2 0.00055 0.00056 -0.00302
Cu3 -0.00033 0.00018 0.00014
Cu4 0.00044 0.00116 0.00038
Cu5 0.00124 0.00064 0.00013
Cu6 0.00127 0.00140 -0.00004
Cu7 0.00036 -0.00026 -0.00081
Cu8 0.00052 0.00128 -0.00194
Cu9 -0.00310 0.01274 -0.00487
Br1 -0.00338 -0.00026 0.00191
Br2 0.00066 0.00003 -0.00041
Br3 -0.00013 -0.00185 0.00013
Br4 0.00055 -0.00006 0.00005
Br5 0.00064 0.00075 0.00015
Br6 0.00082 0.00079 0.00039
Br7 0.00031 -0.00007 -0.00026
Br8 0.00045 -0.00001 0.00052
Br9 0.00313 0.00476 -0.00481
Br10 -0.00140 -0.00039 -0.00039
Br11 -0.00090 -0.00012 0.00075
Br12 0.00065 -0.00079 0.00150
Br13 -0.00295 0.00109 0.00135
Br14 -0.00024 -0.00050 0.00059
Br15 0.00060 0.00075 0.00071
Br16 -0.00060 -0.00031 0.00045
Br17 0.00236 0.00327 -0.00129
Br18 -0.00174 -0.00132 0.00103
Br19 0.00071 0.00016 -0.00021
Br20 -0.00016 -0.00134 0.00017
Br21 -0.00090 0.00035 -0.00015
Br22 -0.00164 -0.00007 0.00076
Br23 0.00014 -0.00007 0.00044
Br24 0.00011 0.00014 0.00016
Br25 0.00011 0.00050 0.00044
Br26 -0.00034 0.00085 -0.00025
Br27 -0.00276 0.00594 -0.00054
Br28 -0.00001 0.00102 -0.00154
Br29 0.00047 0.00038 0.00014
Br30 -0.00840 0.00215 -0.00724
Br31 -0.00250 0.00830 -0.00137
Br32 0.00005 0.00022 0.00026
Br33 0.00029 -0.00005 -0.00032
Br34 0.00342 0.00374 0.00456
Br35 0.01873 -0.05458 -0.00316
Br36 0.00052 -0.00077 -0.00017
Pd1 -0.00079 0.00030 0.00008
Pd2 0.00046 0.00046 0.00043
Hg1 0.00053 -0.00160 0.00076
Hg2 0.00027 -0.00067 0.00076
Hg3 -0.00056 0.00062 -0.00023
Hg4 -0.00054 -0.00064 -0.00070
Hg5 -0.00001 -0.00047 -0.00095
Hg6 -0.00629 0.01354 0.01490

Br35 moved by 0.00517 -0.01408 0.00000; energy -272350.999165
Na1 -0.00074 0.00030 0.00000
Na2 0.00067 -0.00004 -0.00040
Na3 -0.00067 0.00018 0.00055
Na4 -0.00055 -0.00011 -0.00041
Na5 -0.00060 0.00018 -0.00020
Na6 0.00067 -0.00053 -0.00047
Na7 -0.00021 -0.00097 0.00045
Na8 0.00064 0.00049 0.00014
Na9 0.00039 0.00080 0.00034
Ca1 -0.00090 0.00060 -0.00041
Cu1 -0.00026 0.00057 0.00015
Cu2 -0.00134 -0.00068 0.00161
Cu3 0.00102 0.00094 0.00030
Cu4 0.00047 0.00120 0.00071
Cu5 0.00075 0.00022 -0.00074
Cu6 0.00079 0.00142 0.00088
Cu7 0.00022 0.00005 -0.00071
Cu8 0.00117 0.00003 -0.00058
Cu9 0.00217 -0.01373 0.00600
Br1 0.00347 -0.00034 -0.00242
Br2 0.00092 0.00025 -0.00022
Br3 -0.00024 -0.00135 -0.00022
Br4 0.00056 0.00017 0.00011
Br5 0.00094 0.00040 -0.00012
Br6 -0.00073 -0.00036 0.00007
Br7 0.00012 -0.00035 -0.00037
Br8 0.00049 -0.00001 0.00028
Br9 -0.00284 -0.00436 0.00358
Br10 0.00035 0.00048 0.00023
Br11 -0.00067 -0.00047 0.00030
Br12 0.00023 0.00074 -0.00144
Br13 0.00362 0.00024 -0.00156
Br14 -0.00023 0.00021 0.00083
Br15 -0.00010 0.00008 -0.00004
Br16 -0.00078 -0.00061 0.00049
Br17 -0.00291 -0.00442 0.00080
Br18 -0.00138 -0.00091 0.00040
Br19 0.00123 0.00034 0.00007
Br20 -0.00020 -0.00138 0.00019
Br21 -0.00077 0.00015 -0.00026
Br22 -0.00130 -0.00027 0.00035
Br23 0.00034 -0.00001 -0.00029
Br24 0.00022 0.00007 0.00032
Br25 0.00010 0.00039 -0.00025
Br26 -0.00031 -0.00022 -0.00046
Br27 0.00310 -0.00680 -0.00136
Br28 -0.00034 -0.00008 -0.00117
Br29 0.00052 0.00021 0.00021
Br30 0.00909 -0.00212 0.00746
Br31 0.00334 -0.00963 0.00046
Br32 0.00018 -0.00001 0.00058
Br33 0.00034 0.00026 0.00030
Br34 -0.00442 -0.00421 -0.00454
Br35 -0.01926 0.05695 0.00117
Br36 0.00029 -0.00104 0.00060
Pd1 -0.00005 -0.00037 -0.00005
Pd2 -0.00051 -0.00126 -0.00003
Hg1 -0.00128 0.00295 0.00091
Hg2 0.00112 0.00008 0.00032
Hg3 -0.00047 -0.00008 -0.00058
Hg4 -0.00070 -0.00034 0.00018
Hg5 -0.00145 -0.00048 0.00064
Hg6 0.00671 -0.01341 -0.01265

Br35 moved by -0.00391 -0.00589 0.01323; energy -272350.999091
Na1 -0.00005 -0.00020 0.00092
Na2 0.00002 -0.00032 -0.00054
Na3 -0.00026 -0.00021 0.00083
Na4 -0.00049 0.00004 -0.00044
Na5 -0.00064 0.00010 -0.00038
Na6 -0.00403 -0.00159 0.00102
Na7 -0.00050 -0.00013 0.00004
Na8 0.00048 0.00072 -0.00008
Na9 0.00047 -0.00004 -0.00055
Ca1 -0.00059 0.00039 -0.00040
Cu1 -0.00020 0.00093 0.00005
Cu2 -0.01490 -0.00476 0.00920
Cu3 0.00028 0.00080 0.00049
Cu4 0.00029 0.00092 0.00031
Cu5 0.00068 0.00051 -0.00117
Cu6 0.00134 0.00133 -0.00021
Cu7 0.00045 -0.00005 -0.00098
Cu8 0.00011 0.00065 -0.00110
Cu9 0.00239 -0.01298 0.00588
Br1 -0.00373 0.00080 0.00181
Br2 0.00031 0.00025 -0.00038
Br3 -0.00017 -0.00162 -0.00003
Br4 0.00054 -0.00001 0.00036
Br5 0.00086 0.00062 -0.00002
Br6 0.00026 0.00022 -0.00003
Br7 0.00006 -0.00010 -0.00053
Br8 0.00042 0.00013 0.00065
Br9 -0.00547 -0.00794 0.00572
Br10 -0.00043 -0.00002 -0.00039
Br11 -0.00096 -0.00006 0.00073
Br12 0.00074 0.00098 0.01820
Br13 -0.00358 0.00068 0.00213
Br14 -0.00043 -0.00077 0.00114
Br15 0.00015 0.00018 0.00166
Br16 -0.00067 -0.00061 0.00058
Br17 -0.00552 -0.00629 0.00271
Br18 -0.00184 -0.00131 0.00117
Br19 0.00101 0.00014 0.00031
Br20 -0.00023 -0.00108 0.00031
Br21 -0.00086 0.00010 -0.00027
Br22 -0.00181 -0.00001 0.00103
Br23 0.00012 0.00009 0.00050
Br24 0.00024 -0.00004 0.00016
Br25 0.00024 0.00075 0.00042
Br26 -0.00053 0.00015 -0.00050
Br27 0.00070 -0.00123 -0.00109
Br28 -0.00010 0.00041 -0.00141
Br29 0.00076 -0.00001 0.00059
Br30 0.00829 -0.00214 0.00504
Br31 0.00109 -0.00195 0.00025
Br32 -0.00006 0.00024 0.00005
Br33 0.00035 0.00013 0.00033
Br34 0.00110 0.00153 0.00143
Br35 0.02430 0.02639 -0.06074
Br36 0.00047 -0.00076 -0.00022
Pd1 0.00105 -0.00126 0.00113
Pd2 0.00035 -0.00010 0.00110
Hg1 -0.00033 0.00063 0.00122
Hg2 0.00073 -0.00024 0.00078
Hg3 -0.00057 0.00061 -0.00107
Hg4 -0.00055 -0.00083 -0.00087
Hg5 0.00203 0.00080 -0.00334
Hg6 -0.00319 0.00646 0.00647

Br35 moved by 0.00391 0.00589 -0.01323; energy -272350.999086
Na1 -0.00035 0.00050 -0.00028
Na2 0.00101 0.00012 -0.00046
Na3 -0.00040 -0.00020 -0.00002
Na4 -0.00049 -0.00013 -0.00016
Na5 -0.00063 0.00014 -0.00015
Na6 0.00432 0.00127 -0.00123
Na7 -0.00047 0.00013 0.00064
Na8 0.00084 0.00022 0.00062
Na9 0.00057 0.00044 0.00007
Ca1 -0.00047 -0.00120 0.00124
Cu1 -0.00058 -0.00138 -0.00038
Cu2 0.01587 0.00524 -0.01223
Cu3 0.00042 0.00031 -0.00005
Cu4 0.00062 0.00143 0.00078
Cu5 0.00130 0.00035 0.00054
Cu6 0.00072 0.00148 0.00104
Cu7 0.00013 -0.00015 -0.00054
Cu8 0.00156 0.00065 -0.00139
Cu9 -0.00332 0.01241 -0.00531
Br1 0.00379 -0.00137 -0.00235
Br2 0.00128 0.00003 -0.00025
Br3 -0.00019 -0.00159 -0.00005
Br4 0.00057 0.00012 -0.00020
Br5 0.00073 0.00053 0.00004
Br6 -0.00016 0.00022 0.00050
Br7 0.00037 -0.00032 -0.00010
Br8 0.00051 -0.00015 0.00015
Br9 0.00562 0.00814 -0.00684
Br10 -0.00063 0.00011 0.00023
Br11 -0.00061 -0.00054 0.00033
Br12 0.00010 -0.00109 -0.01874
Br13 0.00431 0.00064 -0.00237
Br14 -0.00004 0.00048 0.00028
Br15 0.00034 0.00065 -0.00101
Br16 -0.00071 -0.00032 0.00036
Br17 0.00509 0.00530 -0.00325
Br18 -0.00128 -0.00093 0.00026
Br19 0.00093 0.00035 -0.00045
Br20 -0.00013 -0.00164 0.00007
Br21 -0.00081 0.00040 -0.00013
Br22 -0.00112 -0.00035 0.00007
Br23 0.00035 -0.00017 -0.00035
Br24 0.00010 0.00025 0.00033
Br25 -0.00004 0.00014 -0.00024
Br26 -0.00012 0.00048 -0.00022
Br27 -0.00028 0.00017 -0.00078
Br28 -0.00026 0.00052 -0.00132
Br29 0.00023 0.00060 -0.00024
Br30 -0.00760 0.00216 -0.00491
Br31 -0.00033 0.00092 -0.00114
Br32 0.00029 -0.00003 0.00077
Br33 0.00028 0.00008 -0.00035
Br34 -0.00218 -0.00206 -0.00149
Br35 -0.02661 -0.02432 0.06254
Br36 0.00034 -0.00105 0.00065
Pd1 -0.00191 0.00123 -0.00112
Pd2 -0.00039 -0.00071 -0.00071
Hg1 -0.00043 0.00073 0.00053
Hg2 0.00067 -0.00035 0.00030
Hg3 -0.00044 -0.00006 0.00026
Hg4 -0.00069 -0.00015 0.00035
Hg5 -0.00356 -0.00178 0.00307
Hg6 0.00398 -0.00692 -0.00521

Br36 moved by 0.01500 0.00000 0.00001; energy -272350.999069
Na1 0.01714 0.00401 0.00071
Na2 0.00037 0.00020 -0.00017
Na3 -0.00021 -0.00001 0.00040
Na4 -0.00050 -0.00037 -0.00020
Na5 -0.00023 0.00018 -0.00011
Na6 -0.00012 0.00002 -0.00026
Na7 -0.00010 -0.00016 0.00025
Na8 0.00032 0.00083 -0.00004
Na9 0.00059 0.00056 -0.00009
Ca1 -0.00061 -0.00038 0.00037
Cu1 -0.00016 -0.00044 -0.00031
Cu2 -0.00039 0.00001 -0.00080
Cu3 0.01677 -0.01945 -0.00705
Cu4 0.00032 0.00105 0.00093
Cu5 0.00101 0.00029 -0.00045
Cu6 0.00104 0.00148 0.00067
Cu7 -0.00029 0.00001 -0.00121
Cu8 0.00066 0.00050 -0.00172
Cu9 -0.00057 0.00032 0.00010
Br1 0.00085 -0.00021 0.00033
Br2 -0.00087 0.00535 -0.00649
Br3 -0.00016 -0.00120 -0.00053
Br4 0.00068 0.00009 0.00017
Br5 0.00214 0.00164 0.00100
Br6 0.00016 0.00004 0.00007
Br7 -0.00322 -0.00258 0.00190
Br8 0.00048 -0.00002 0.00048
Br9 0.00023 0.00033 -0.00057
Br10 0.00147 -0.00110 -0.00169
Br11 -0.00058 -0.00063 0.00024
Br12 0.00039 -0.00003 -0.00018
Br13 0.00020 0.00095 0.00025
Br14 -0.00019 0.00000 0.00083
Br15 0.00018 0.00044 0.00038
Br16 -0.00054 -0.00030 0.00059
Br17 0.01026 -0.00514 0.01166
Br18 -0.00133 -0.00116 0.00074
Br19 0.00101 0.00029 0.00001
Br20 -0.00006 -0.00122 0.00027
Br21 -0.00081 0.00003 -0.00037
Br22 -0.00138 -0.00013 0.00064
Br23 0.00029 -0.00001 0.00066
Br24 0.00085 -0.00029 0.00010
Br25 0.00004 0.00039 -0.00004
Br26 -0.00037 0.00021 -0.00034
Br27 0.00065 -0.00064 -0.00071
Br28 0.00153 -0.00301 -0.00175
Br29 0.00053 0.00029 0.00006
Br30 0.00014 -0.00011 0.00009
Br31 0.00033 -0.00056 -0.00057
Br32 0.00079 -0.00169 0.00045
Br33 0.00022 0.00011 0.00006
Br34 0.00816 0.00036 -0.00521
Br35 -0.00004 0.00095 0.00039
Br36 -0.07389 0.02495 -0.00651
Pd1 0.02126 -0.00375 0.01227
Pd2 -0.00057 -0.00056 0.00001
Hg1 -0.00097 0.00065 0.00108
Hg2 0.00047 0.00064 0.00098
Hg3 -0.00061 0.00026 -0.00058
Hg4 -0.00086 -0.00043 -0.00066
Hg5 -0.00071 -0.00069 -0.00012
Hg6 -0.00120 -0.00111 -0.00042

Br36 moved by -0.01500 0.00000 -0.00001; energy -272350.999054
Na1 -0.01640 -0.00343 -0.00006
Na2 0.00064 -0.00039 -0.00082
Na3 -0.00047 -0.00040 0.00041
Na4 -0.00048 0.00028 -0.00040
Na5 -0.00104 0.00005 -0.00042
Na6 0.00053 -0.00032 0.00007
Na7 -0.00087 0.00015 0.00044
Na8 0.00099 0.00010 0.00058
Na9 0.00044 -0.00016 -0.00039
Ca1 -0.00046 -0.00042 0.00047
Cu1 -0.00061 -0.00002 -0.00002
Cu2 -0.00038 -0.00008 -0.00062
Cu3 -0.01728 0.02220 0.00787
Cu4 0.00059 0.00131 0.00017
Cu5 0.00098 0.00056 -0.00018
Cu6 0.00103 0.00134 0.00017
Cu7 0.00087 -0.00021 -0.00031
Cu8 0.00103 0.00080 -0.00081
Cu9 -0.00077 0.00021 -0.00010
Br1 -0.00065 -0.00037 -0.00088
Br2 0.00249 -0.00497 0.00580
Br3 -0.00020 -0.00200 0.00047
Br4 0.00043 0.00002 -0.00001
Br5 -0.00055 -0.00048 -0.00097
Br6 -0.00007 0.00039 0.00040
Br7 0.00366 0.00219 -0.00257
Br8 0.00045 0.00000 0.00032
Br9 0.00007 0.00009 -0.00070
Br10 -0.00247 0.00115 0.00148
Br11 -0.00100 0.00004 0.00081
Br12 0.00050 -0.00001 0.00009
Br13 0.00047 0.00038 -0.00046
Br14 -0.00028 -0.00030 0.00059
Br15 0.00031 0.00039 0.00030
Br16 -0.00084 -0.00062 0.00036
Br17 -0.01111 0.00412 -0.01254
Br18 -0.00178 -0.00107 0.00069
Br19 0.00093 0.00021 -0.00015
Br20 -0.00030 -0.00150 0.00009
Br21 -0.00086 0.00047 -0.00003
Br22 -0.00156 -0.00022 0.00046
Br23 0.00019 -0.00008 -0.00050
Br24 -0.00053 0.00051 0.00041
Br25 0.00017 0.00051 0.00022
Br26 -0.00027 0.00042 -0.00038
Br27 -0.00021 -0.00044 -0.00117
Br28 -0.00190 0.00393 -0.00098
Br29 0.00047 0.00030 0.00029
Br30 0.00044 0.00014 0.00003
Br31 0.00044 -0.00052 -0.00031
Br32 -0.00056 0.00189 0.00037
Br33 0.00041 0.00010 -0.00008
Br34 -0.00947 -0.00092 0.00530
Br35 -0.00025 0.00062 0.00003
Br36 0.07512 -0.02878 0.00677
Pd1 -0.02209 0.00358 -0.01217
Pd2 0.00050 -0.00022 0.00039
Hg1 0.00020 0.00074 0.00065
Hg2 0.00093 -0.00122 0.00008
Hg3 -0.00041 0.00028 -0.00023
Hg4 -0.00039 -0.00055 0.00013
Hg5 -0.00077 -0.00027 -0.00016
Hg6 0.00198 0.00048 0.00169

Br36 moved by -0.00517 0.01408 0.00000; energy -272350.998957
Na1 0.00003 0.00019 0.00028
Na2 0.00070 -0.00048 -0.00085
Na3 -0.00048 -0.00063 0.00055
Na4 -0.00044 0.00040 -0.00047
Na5 -0.00127 -0.00016 -0.00028
Na6 0.00064 -0.00049 0.00012
Na7 -0.00103 -0.00005 0.00066
Na8 0.00133 0.00033 0.00041
Na9 0.00044 0.00004 -0.00027
Ca1 -0.00054 -0.00055 0.00045
Cu1 -0.00066 -0.00038 -0.00044
Cu2 -0.00064 -0.00072 -0.00096
Cu3 -0.02799 0.02589 0.01137
Cu4 0.00065 0.00159 -0.00023
Cu5 0.00101 0.00054 -0.00016
Cu6 0.00111 0.00123 -0.00017
Cu7 0.00054 -0.00017 -0.00089
Cu8 0.00121 0.00080 -0.00080
Cu9 -0.00086 0.00015 -0.00014
Br1 -0.00090 -0.00047 -0.00091
Br2 0.00488 0.00084 -0.00148
Br3 -0.00030 -0.00217 0.00116
Br4 0.00044 0.00003 0.00009
Br5 0.00105 0.00084 0.00024
Br6 0.00001 0.00057 0.00036
Br7 -0.00048 0.00156 -0.00559
Br8 0.00047 0.00003 0.00014
Br9 0.00014 0.00022 -0.00065
Br10 -0.00277 0.00120 0.00157
Br11 -0.00113 0.00025 0.00097
Br12 0.00043 -0.00008 0.00014
Br13 0.00153 0.00327 0.00132
Br14 -0.00039 -0.00037 0.00062
Br15 0.00029 0.00035 0.00029
Br16 -0.00068 -0.00036 0.00062
Br17 -0.00994 -0.00121 -0.00547
Br18 -0.00208 -0.00091 0.00061
Br19 0.00093 0.00020 -0.00012
Br20 -0.00034 -0.00134 -0.00018
Br21 -0.00107 0.00047 -0.00002
Br22 -0.00159 -0.00038 0.00055
Br23 -0.00002 -0.00021 -0.00113
Br24 -0.00026 0.00035 0.00027
Br25 0.00025 0.00044 0.00015
Br26 -0.00021 0.00043 -0.00037
Br27 0.00001 -0.00060 -0.00102
Br28 -0.00218 0.00917 -0.00037
Br29 0.00045 0.00032 0.00034
Br30 0.00049 0.00025 0.00002
Br31 0.00049 -0.00039 -0.00054
Br32 -0.00135 0.00375 0.00007
Br33 0.00053 0.00024 -0.00016
Br34 -0.00633 -0.00076 0.00293
Br35 -0.00041 0.00078 0.00026
Br36 0.05266 -0.07445 0.02948
Pd1 -0.00716 0.03202 -0.03649
Pd2 -0.00039 0.00013 0.00141
Hg1 -0.00027 0.00067 0.00100
Hg2 0.00129 -0.00194 0.00030
Hg3 -0.00034 0.00019 -0.00027
Hg4 0.00007 -0.00052 0.00079
Hg5 -0.00088 -0.00017 -0.00028
Hg6 0.00136 0.00024 0.00115

Br36 moved by 0.00517 -0.01408 0.00000; energy -272350.999004
Na1 -0.00051 0.00010 0.00035
Na2 0.00031 0.00029 -0.00014
Na3 -0.00018 0.00023 0.00025
Na4 -0.00054 -0.00049 -0.00013
Na5 -0.00001 0.00040 -0.00025
Na6 -0.00024 0.00019 -0.00032
Na7 0.00007 0.00003 0.00003
Na8 0.00000 0.00061 0.00013
Na9 0.00059 0.00037 -0.00020
Ca1 -0.00053 -0.00025 0.00039
Cu1 -0.00011 -0.00008 0.00010
Cu2 -0.00012 0.00063 -0.00046
Cu3 0.02642 -0.02312 -0.01028
Cu4 0.00026 0.00076 0.00134
Cu5 0.00098 0.00031 -0.00047
Cu6 0.00096 0.00159 0.00102
Cu7 0.00005 -0.00003 -0.00062
Cu8 0.00048 0.00050 -0.00173
Cu9 -0.00048 0.00039 0.00014
Br1 0.00111 -0.00010 0.00037
Br2 -0.00328 -0.00058 0.00088
Br3 -0.00006 -0.00101 -0.00125
Br4 0.00067 0.00008 0.00007
Br5 0.00053 0.00030 -0.00022
Br6 0.00009 -0.00014 0.00011
Br7 0.00086 -0.00185 0.00469
Br8 0.00046 -0.00005 0.00066
Br9 0.00016 0.00018 -0.00062
Br10 0.00179 -0.00113 -0.00178
Br11 -0.00044 -0.00085 0.00008
Br12 0.00045 0.00004 -0.00024
Br13 -0.00091 -0.00199 -0.00157
Br14 -0.00008 0.00007 0.00080
Br15 0.00020 0.00048 0.00039
Br16 -0.00071 -0.00057 0.00033
Br17 0.00930 0.00002 0.00489
Br18 -0.00103 -0.00132 0.00081
Br19 0.00101 0.00030 -0.00002
Br20 -0.00002 -0.00137 0.00053
Br21 -0.00060 0.00002 -0.00039
Br22 -0.00135 0.00004 0.00055
Br23 0.00050 0.00012 0.00126
Br24 0.00059 -0.00014 0.00022
Br25 -0.00004 0.00045 0.00002
Br26 -0.00043 0.00019 -0.00034
Br27 0.00043 -0.00048 -0.00084
Br28 0.00178 -0.00803 -0.00234
Br29 0.00054 0.00028 0.00000
Br30 0.00008 -0.00023 0.00011
Br31 0.00028 -0.00070 -0.00034
Br32 0.00164 -0.00368 0.00077
Br33 0.00010 -0.00003 0.00014
Br34 0.00516 0.00020 -0.00292
Br35 0.00013 0.00080 0.00017
Br36 -0.04910 0.06999 -0.02748
Pd1 0.00603 -0.03110 0.03472
Pd2 0.00035 -0.00096 -0.00109
Hg1 -0.00049 0.00074 0.00072
Hg2 0.00011 0.00136 0.00076
Hg3 -0.00069 0.00035 -0.00054
Hg4 -0.00132 -0.00045 -0.00132
Hg5 -0.00060 -0.00078 0.00001
Hg6 -0.00062 -0.00088 0.00008

Br36 moved by -0.00391 -0.00589 0.01323; energy -272350.999067
Na1 -0.00835 -0.00148 -0.00023
Na2 0.00060 -0.00007 -0.00054
Na3 -0.00031 -0.00002 0.00052
Na4 -0.00045 0.00007 -0.00027
Na5 -0.00003 0.00031 -0.00029
Na6 0.00004 -0.00004 0.00000
Na7 -0.00016 0.00022 -0.00010
Na8 0.00007 0.00035 0.00027
Na9 0.00052 -0.00003 -0.00052
Ca1 -0.00058 -0.00018 0.00025
Cu1 -0.00022 -0.00048 -0.00012
Cu2 -0.00035 0.00119 -0.00022
Cu3 0.00703 -0.00062 -0.00283
Cu4 0.00040 0.00060 0.00112
Cu5 0.00096 0.00041 -0.00046
Cu6 0.00065 0.00119 0.00044
Cu7 0.00008 -0.00020 -0.00097
Cu8 0.00048 0.00065 -0.00134
Cu9 -0.00052 0.00033 0.00025
Br1 0.00088 -0.00014 -0.00012
Br2 -0.00300 -0.00386 0.00359
Br3 -0.00037 -0.00035 0.00263
Br4 0.00057 0.00003 0.00005
Br5 0.00127 0.00081 0.00028
Br6 0.00007 0.00009 0.00003
Br7 0.00337 -0.00385 0.00192
Br8 0.00049 0.00005 0.00096
Br9 0.00017 0.00023 -0.00069
Br10 -0.00190 0.00014 0.00027
Br11 -0.00067 -0.00036 0.00058
Br12 0.00045 0.00004 -0.00003
Br13 0.00120 0.00025 -0.00035
Br14 -0.00008 -0.00003 0.00078
Br15 0.00031 0.00045 0.00051
Br16 -0.00063 -0.00042 0.00059
Br17 0.00636 0.00169 -0.00063
Br18 -0.00099 -0.00137 0.00089
Br19 0.00100 0.00026 0.00000
Br20 -0.00012 -0.00154 0.00054
Br21 -0.00070 0.00013 -0.00042
Br22 -0.00127 0.00016 0.00071
Br23 0.00090 0.00005 0.00367
Br24 0.00010 0.00004 0.00077
Br25 -0.00011 0.00051 0.00026
Br26 -0.00049 0.00026 -0.00039
Br27 0.00007 -0.00038 -0.00121
Br28 -0.00101 0.00040 -0.00259
Br29 0.00048 0.00022 0.00029
Br30 0.00008 -0.00027 0.00009
Br31 0.00033 -0.00053 -0.00045
Br32 0.00026 -0.00011 -0.00034
Br33 0.00011 -0.00014 0.00014
Br34 -0.00702 -0.00117 0.00328
Br35 0.00025 0.00048 -0.00032
Br36 0.00376 0.04156 -0.06371
Pd1 -0.00170 -0.03799 0.05006
Pd2 -0.00067 0.00222 0.00176
Hg1 -0.00060 0.00056 0.00088
Hg2 0.00050 0.00025 0.00167
Hg3 -0.00067 0.00044 -0.00054
Hg4 -0.00138 -0.00081 -0.00148
Hg5 -0.00072 -0.00064 -0.00038
Hg6 0.00128 0.00046 0.00150

Br36 moved by 0.00391 0.00589 -0.01323; energy -272350.999031
Na1 0.00797 0.00175 0.00093
Na2 0.00042 -0.00014 -0.00046
Na3 -0.00036 -0.00038 0.00028
Na4 -0.00053 -0.00016 -0.00034
Na5 -0.00126 -0.00007 -0.00024
Na6 0.00037 -0.00026 -0.00020
Na7 -0.00080 -0.00023 0.00078
Na8 0.00127 0.00059 0.00026
Na9 0.00051 0.00043 0.00004
Ca1 -0.00049 -0.00061 0.00059
Cu1 -0.00055 0.00002 -0.00021
Cu2 -0.00041 -0.00127 -0.00120
Cu3 -0.00598 0.00149 0.00307
Cu4 0.00051 0.00176 -0.00001
Cu5 0.00103 0.00045 -0.00016
Cu6 0.00142 0.00162 0.00039
Cu7 0.00051 0.00000 -0.00055
Cu8 0.00121 0.00065 -0.00118
Cu9 -0.00082 0.00021 -0.00025
Br1 -0.00069 -0.00043 -0.00043
Br2 0.00468 0.00429 -0.00430
Br3 0.00001 -0.00285 -0.00275
Br4 0.00053 0.00008 0.00011
Br5 0.00031 0.00032 -0.00027
Br6 0.00003 0.00035 0.00044
Br7 -0.00312 0.00373 -0.00288
Br8 0.00045 -0.00007 -0.00013
Br9 0.00013 0.00018 -0.00059
Br10 0.00087 -0.00005 -0.00044
Br11 -0.00091 -0.00022 0.00048
Br12 0.00043 -0.00009 -0.00006
Br13 -0.00054 0.00109 0.00014
Br14 -0.00039 -0.00027 0.00065
Br15 0.00018 0.00038 0.00017
Br16 -0.00075 -0.00051 0.00035
Br17 -0.00692 -0.00291 0.00023
Br18 -0.00210 -0.00086 0.00054
Br19 0.00094 0.00023 -0.00015
Br20 -0.00024 -0.00117 -0.00019
Br21 -0.00097 0.00037 0.00003
Br22 -0.00166 -0.00049 0.00040
Br23 -0.00040 -0.00013 -0.00338
Br24 0.00023 0.00018 -0.00028
Br25 0.00031 0.00039 -0.00008
Br26 -0.00016 0.00037 -0.00033
Br27 0.00037 -0.00071 -0.00066
Br28 0.00064 0.00049 -0.00013
Br29 0.00052 0.00037 0.00006
Br30 0.00050 0.00028 0.00004
Br31 0.00045 -0.00056 -0.00043
Br32 -0.00003 0.00032 0.00116
Br33 0.00052 0.00034 -0.00016
Br34 0.00585 0.00064 -0.00330
Br35 -0.00053 0.00109 0.00076
Br36 -0.00227 -0.04641 0.06804
Pd1 -0.00011 0.04093 -0.05361
Pd2 0.00061 -0.00305 -0.00132
Hg1 -0.00016 0.00084 0.00085
Hg2 0.00090 -0.00085 -0.00064
Hg3 -0.00036 0.00011 -0.00028
Hg4 0.00012 -0.00018 0.00092
Hg5 -0.00076 -0.00032 0.00010
Hg6 -0.00052 -0.00109 -0.00025

Pd1 moved by 0.01500 0.00000 0.00001; energy -272350.998184
Na1 0.00164 -0.00198 0.00307
Na2 0.00079 -0.00012 -0.00067
Na3 -0.00014 -0.00026 0.00019
Na4 0.00081 -0.00183 -0.00238
Na5 -0.00208 0.00226 -0.00287
Na6 0.00052 -0.00001 0.00013
Na7 -0.00088 0.00022 0.00043
Na8 0.00121 -0.00122 0.00225
Na9 0.00059 0.00003 -0.00031
Ca1 -0.00042 -0.00074 0.00025
Cu1 -0.00048 -0.00005 -0.00001
Cu2 0.00022 0.00227 -0.00105
Cu3 -0.00064 -0.00113 -0.01266
Cu4 0.00048 0.00101 0.00062
Cu5 0.00083 0.00041 -0.00021
Cu6 0.00090 0.00104 0.00045
Cu7 0.00058 -0.00010 -0.00059
Cu8 0.00087 0.00065 -0.00129
Cu9 -0.00099 0.00080 -0.00013
Br1 0.00004 -0.00019 -0.00020
Br2 0.08318 0.02570 0.00304
Br3 -0.00064 -0.00182 -0.00136
Br4 -0.00007 -0.00001 0.00018
Br5 0.00035 0.00040 -0.00039
Br6 0.00041 0.00002 0.00026
Br7 0.02529 -0.00654 0.01442
Br8 0.00016 -0.00032 0.00095
Br9 0.00009 -0.00003 -0.00056
Br10 -0.00006 0.00124 0.00004
Br11 -0.00073 -0.00038 0.00059
Br12 0.00023 -0.00050 -0.00079
Br13 -0.00028 0.00117 0.00032
Br14 -0.00040 0.00005 0.00039
Br15 0.00028 0.00038 0.00015
Br16 -0.00066 -0.00045 0.00041
Br17 0.06368 0.01338 0.00237
Br18 -0.00172 -0.00104 0.00084
Br19 0.00086 0.00026 -0.00013
Br20 -0.00029 -0.00138 0.00012
Br21 -0.00091 0.00081 -0.00011
Br22 -0.00142 -0.00034 0.00048
Br23 0.00037 -0.00004 0.00003
Br24 0.00004 0.00024 0.00023
Br25 0.00028 0.00062 0.00000
Br26 -0.00038 0.00041 -0.00038
Br27 -0.00067 0.00011 -0.00106
Br28 -0.00016 -0.00167 -0.00223
Br29 0.00037 0.00045 0.00023
Br30 0.00049 0.00008 0.00002
Br31 0.00013 -0.00077 -0.00090
Br32 0.00014 0.00000 0.00062
Br33 0.00029 0.00008 0.00076
Br34 -0.00108 -0.00050 0.00085
Br35 -0.00113 0.00003 0.00128
Br36 0.02211 -0.00007 0.00635
Pd1 -0.19119 -0.02646 -0.01320
Pd2 -0.00048 -0.00167 -0.00026
Hg1 0.00025 0.00031 0.00119
Hg2 0.00011 -0.00110 0.00039
Hg3 -0.00025 0.00011 -0.00044
Hg4 -0.00047 -0.00046 -0.00049
Hg5 -0.00116 -0.00039 0.00051
Hg6 0.00121 -0.00096 0.00025

Pd1 moved by -0.01500 0.00000 -0.00001; energy -272350.998201
Na1 -0.00201 0.00232 -0.00246
Na2 0.00023 -0.00008 -0.00032
Na3 -0.00053 -0.00015 0.00062
Na4 -0.00179 0.00177 0.00180
Na5 0.00083 -0.00203 0.00236
Na6 -0.00011 -0.00029 -0.00032
Na7 -0.00008 -0.00024 0.00026
Na8 0.00010 0.00214 -0.00170
Na9 0.00044 0.00038 -0.00016
Ca1 -0.00064 -0.00006 0.00059
Cu1 -0.00029 -0.00042 -0.00033
Cu2 -0.00097 -0.00225 -0.00038
Cu3 0.00149 0.00205 0.01322
Cu4 0.00044 0.00134 0.00050
Cu5 0.00115 0.00045 -0.00042
Cu6 0.00117 0.00178 0.00038
Cu7 0.00000 -0.00010 -0.00092
Cu8 0.00082 0.00066 -0.00123
Cu9 -0.00036 -0.00026 0.00013
Br1 0.00016 -0.00038 -0.00035
Br2 -0.07559 -0.02305 -0.00354
Br3 0.00026 -0.00141 0.00128
Br4 0.00117 0.00012 -0.00005
Br5 0.00122 0.00074 0.00041
Br6 -0.00032 0.00040 0.00021
Br7 -0.02492 0.00633 -0.01545
Br8 0.00078 0.00031 -0.00015
Br9 0.00021 0.00044 -0.00071
Br10 -0.00099 -0.00115 -0.00020
Br11 -0.00086 -0.00019 0.00047
Br12 0.00065 0.00044 0.00069
Br13 0.00094 0.00014 -0.00053
Br14 -0.00006 -0.00035 0.00103
Br15 0.00022 0.00045 0.00052
Br16 -0.00072 -0.00048 0.00053
Br17 -0.06972 -0.01625 -0.00277
Br18 -0.00139 -0.00119 0.00058
Br19 0.00109 0.00023 -0.00002
Br20 -0.00007 -0.00134 0.00020
Br21 -0.00075 -0.00031 -0.00030
Br22 -0.00152 0.00000 0.00062
Br23 0.00011 -0.00004 0.00013
Br24 0.00030 -0.00003 0.00026
Br25 -0.00007 0.00028 0.00017
Br26 -0.00026 0.00022 -0.00034
Br27 0.00113 -0.00121 -0.00077
Br28 -0.00019 0.00263 -0.00049
Br29 0.00063 0.00013 0.00012
Br30 0.00010 -0.00005 0.00010
Br31 0.00064 -0.00031 0.00002
Br32 0.00009 0.00021 0.00021
Br33 0.00033 0.00013 -0.00079
Br34 -0.00002 -0.00004 -0.00084
Br35 0.00084 0.00154 -0.00083
Br36 -0.02124 -0.00190 -0.00549
Pd1 0.18963 0.02580 0.01281
Pd2 0.00044 0.00087 0.00066
Hg1 -0.00102 0.00108 0.00052
Hg2 0.00128 0.00052 0.00066
Hg3 -0.00078 0.00043 -0.00035
Hg4 -0.00078 -0.00052 -0.00003
Hg5 -0.00031 -0.00057 -0.00078
Hg6 -0.00047 0.00034 0.00095

Pd1 moved by -0.00517 0.01408 0.00000; energy -272350.998827
Na1 -0.00254 -0.00055 0.00054
Na2 0.00027 0.00016 -0.00049
Na3 -0.00036 0.00008 0.00038
Na4 -0.00132 -0.00066 -0.00038
Na5 0.00150 0.00088 -0.00011
Na6 -0.00014 0.00000 -0.00007
Na7 -0.00002 0.00013 -0.00004
Na8 -0.00136 0.00001 0.00047
Na9 0.00049 0.00024 -0.00033
Ca1 -0.00060 -0.00045 0.00034
Cu1 -0.00035 -0.00038 -0.00011
Cu2 0.00085 -0.00025 0.00003
Cu3 0.00168 -0.00171 0.00498
Cu4 0.00018 0.00169 0.00027
Cu5 0.00102 0.00012 -0.00044
Cu6 0.00120 0.00283 0.00072
Cu7 0.00007 -0.00012 -0.00077
Cu8 0.00047 0.00081 -0.00138
Cu9 -0.00055 0.00011 0.00016
Br1 0.00062 -0.00025 -0.00008
Br2 -0.00679 0.01435 -0.00670
Br3 -0.00044 -0.00137 0.00297
Br4 0.00026 0.00008 -0.00002
Br5 0.00098 0.00067 0.00011
Br6 0.00017 -0.00043 -0.00002
Br7 -0.01145 0.03504 -0.03959
Br8 0.00055 0.00009 0.00032
Br9 0.00025 0.00043 -0.00076
Br10 -0.00077 -0.00037 -0.00027
Br11 -0.00047 -0.00096 0.00027
Br12 0.00076 0.00056 0.00044
Br13 0.00166 -0.00091 -0.00070
Br14 -0.00007 0.00024 0.00079
Br15 0.00022 0.00049 0.00034
Br16 -0.00068 -0.00036 0.00042
Br17 -0.01088 0.01378 -0.00674
Br18 -0.00101 -0.00134 0.00087
Br19 0.00102 0.00027 0.00001
Br20 0.00008 -0.00149 0.00126
Br21 -0.00030 -0.00009 -0.00052
Br22 -0.00157 -0.00015 0.00048
Br23 0.00038 0.00000 0.00097
Br24 0.00026 -0.00001 0.00037
Br25 -0.00004 0.00022 0.00030
Br26 -0.00032 0.00025 -0.00039
Br27 -0.00026 -0.00034 -0.00127
Br28 -0.00056 0.00225 0.00037
Br29 0.00065 0.00026 0.00005
Br30 0.00012 -0.00005 0.00016
Br31 0.00052 -0.00041 -0.00031
Br32 0.00032 -0.00020 0.00024
Br33 -0.00006 0.00016 0.00019
Br34 -0.00091 -0.00045 0.00005
Br35 0.00099 0.00167 -0.00097
Br36 -0.01036 0.02854 -0.03016
Pd1 0.04067 -0.09786 0.07090
Pd2 -0.00078 0.00196 0.00078
Hg1 -0.00065 0.00080 0.00089
Hg2 -0.00072 0.00271 0.00210
Hg3 -0.00077 0.00031 -0.00049
Hg4 -0.00107 -0.00032 -0.00099
Hg5 -0.00042 -0.00082 -0.00036
Hg6 0.00039 0.00011 0.00091

Pd1 moved by 0.00517 -0.01408 0.00000; energy -272350.998824
Na1 0.00212 0.00087 0.00009
Na2 0.00075 -0.00037 -0.00050
Na3 -0.00032 -0.00049 0.00042
Na4 0.00034 0.00060 -0.00021
Na5 -0.00279 -0.00066 -0.00041
Na6 0.00055 -0.00030 -0.00013
Na7 -0.00094 -0.00014 0.00072
Na8 0.00270 0.00093 0.00006
Na9 0.00054 0.00016 -0.00015
Ca1 -0.00047 -0.00035 0.00050
Cu1 -0.00042 -0.00009 -0.00022
Cu2 -0.00167 0.00016 -0.00144
Cu3 -0.00075 0.00264 -0.00474
Cu4 0.00073 0.00064 0.00086
Cu5 0.00097 0.00073 -0.00019
Cu6 0.00086 -0.00004 0.00011
Cu7 0.00051 -0.00009 -0.00075
Cu8 0.00122 0.00049 -0.00114
Cu9 -0.00080 0.00042 -0.00015
Br1 -0.00043 -0.00032 -0.00047
Br2 0.00830 -0.01405 0.00612
Br3 0.00009 -0.00186 -0.00314
Br4 0.00085 0.00003 0.00016
Br5 0.00060 0.00048 -0.00009
Br6 -0.00008 0.00087 0.00049
Br7 0.01145 -0.03413 0.03642
Br8 0.00039 -0.00010 0.00048
Br9 0.00005 -0.00001 -0.00051
Br10 -0.00027 0.00047 0.00010
Br11 -0.00112 0.00040 0.00079
Br12 0.00013 -0.00060 -0.00053
Br13 -0.00100 0.00223 0.00048
Br14 -0.00039 -0.00054 0.00063
Br15 0.00028 0.00034 0.00034
Br16 -0.00070 -0.00057 0.00053
Br17 0.01027 -0.01491 0.00628
Br18 -0.00210 -0.00089 0.00055
Br19 0.00092 0.00023 -0.00016
Br20 -0.00044 -0.00123 -0.00092
Br21 -0.00137 0.00059 0.00012
Br22 -0.00137 -0.00019 0.00063
Br23 0.00010 -0.00008 -0.00082
Br24 0.00007 0.00023 0.00013
Br25 0.00025 0.00069 -0.00014
Br26 -0.00032 0.00037 -0.00033
Br27 0.00070 -0.00075 -0.00058
Br28 0.00020 -0.00133 -0.00305
Br29 0.00034 0.00033 0.00030
Br30 0.00047 0.00007 -0.00004
Br31 0.00026 -0.00067 -0.00057
Br32 -0.00009 0.00043 0.00059
Br33 0.00070 0.00005 -0.00022
Br34 -0.00023 -0.00012 -0.00006
Br35 -0.00126 -0.00009 0.00139
Br36 0.01143 -0.03141 0.03289
Pd1 -0.04143 0.09772 -0.07048
Pd2 0.00074 -0.00275 -0.00037
Hg1 -0.00013 0.00059 0.00082
Hg2 0.00213 -0.00333 -0.00107
Hg3 -0.00025 0.00023 -0.00031
Hg4 -0.00018 -0.00066 0.00047
Hg5 -0.00106 -0.00013 0.00007
Hg6 0.00037 -0.00072 0.00032

Pd1 moved by -0.00391 -0.00589 0.01323; energy -272350.998144
Na1 0.00250 0.00202 -0.00115
Na2 0.00029 -0.00041 -0.00047
Na3 -0.00048 -0.00049 0.00038
Na4 -0.00152 0.00057 0.00042
Na5 -0.00308 -0.00163 0.00057
Na6 0.00041 -0.00034 -0.00030
Na7 -0.00070 -0.00029 0.00090
Na8 0.00343 0.00205 -0.00087
Na9 0.00046 0.00033 0.00011
Ca1 -0.00055 -0.00030 0.00083
Cu1 -0.00019 0.00000 -0.00005
Cu2 -0.00120 -0.00098 -0.00142
Cu3 -0.01369 0.00715 0.02058
Cu4 0.00071 0.00058 0.00112
Cu5 0.00107 0.00058 -0.00017
Cu6 0.00162 0.00159 0.00015
Cu7 0.00047 -0.00003 -0.00060
Cu8 0.00124 0.00053 -0.00108
Cu9 -0.00069 0.00010 -0.00024
Br1 -0.00069 -0.00044 -0.00050
Br2 -0.02372 -0.02077 0.01674
Br3 -0.00039 -0.00100 0.00075
Br4 0.00102 0.00005 0.00080
Br5 0.00043 0.00037 -0.00003
Br6 -0.00023 0.00091 0.00086
Br7 0.00311 -0.03962 0.05487
Br8 0.00042 -0.00010 0.00044
Br9 0.00000 0.00005 -0.00063
Br10 -0.00035 -0.00002 0.00011
Br11 -0.00150 0.00086 0.00072
Br12 0.00066 0.00010 0.00048
Br13 -0.00057 0.00143 0.00028
Br14 -0.00071 -0.00064 0.00058
Br15 0.00010 0.00033 0.00027
Br16 -0.00076 -0.00058 0.00042
Br17 -0.02388 -0.02044 0.01354
Br18 -0.00211 -0.00098 0.00042
Br19 0.00094 0.00022 -0.00021
Br20 -0.00032 -0.00128 -0.00068
Br21 -0.00127 0.00041 0.00039
Br22 -0.00174 -0.00029 0.00049
Br23 -0.00002 -0.00001 -0.00086
Br24 0.00013 0.00015 -0.00005
Br25 0.00034 0.00074 -0.00032
Br26 -0.00011 0.00035 -0.00028
Br27 0.00102 -0.00109 -0.00011
Br28 0.00032 0.00271 0.00053
Br29 0.00062 0.00033 0.00012
Br30 0.00048 0.00026 -0.00003
Br31 0.00055 -0.00036 -0.00005
Br32 -0.00011 0.00047 0.00099
Br33 0.00093 0.00016 -0.00067
Br34 0.00128 0.00072 -0.00092
Br35 -0.00089 0.00053 0.00114
Br36 0.00749 -0.04496 0.05476
Pd1 0.04841 0.11350 -0.15870
Pd2 0.00054 -0.00051 -0.00113
Hg1 -0.00046 0.00081 0.00037
Hg2 0.00205 -0.00244 -0.00309
Hg3 -0.00011 0.00031 -0.00062
Hg4 -0.00016 -0.00065 0.00058
Hg5 -0.00035 -0.00008 -0.00038
Hg6 -0.00052 -0.00054 -0.00009

Pd1 moved by 0.00391 0.00589 -0.01323; energy -272350.998146
Na1 -0.00289 -0.00173 0.00179
Na2 0.00073 0.00020 -0.00052
Na3 -0.00020 0.00009 0.00043
Na4 0.00055 -0.00066 -0.00102
Na5 0.00180 0.00188 -0.00111
Na6 0.00000 0.00004 0.00011
Na7 -0.00027 0.00028 -0.00022
Na8 -0.00212 -0.00109 0.00140
Na9 0.00057 0.00008 -0.00059
Ca1 -0.00052 -0.00050 0.00000
Cu1 -0.00058 -0.00047 -0.00029
Cu2 0.00039 0.00093 -0.00003
Cu3 0.01355 -0.00583 -0.01895
Cu4 0.00020 0.00175 0.00001
Cu5 0.00092 0.00028 -0.00046
Cu6 0.00045 0.00121 0.00069
Cu7 0.00011 -0.00017 -0.00092
Cu8 0.00045 0.00078 -0.00144
Cu9 -0.00066 0.00044 0.00024
Br1 0.00087 -0.00013 -0.00005
Br2 0.02623 0.02152 -0.01734
Br3 0.00003 -0.00221 -0.00082
Br4 0.00011 0.00006 -0.00064
Br5 0.00115 0.00077 0.00004
Br6 0.00033 -0.00047 -0.00039
Br7 -0.00372 0.04260 -0.05915
Br8 0.00052 0.00008 0.00035
Br9 0.00030 0.00036 -0.00063
Br10 -0.00068 0.00011 -0.00028
Br11 -0.00008 -0.00144 0.00033
Br12 0.00021 -0.00016 -0.00059
Br13 0.00121 -0.00009 -0.00049
Br14 0.00024 0.00035 0.00085
Br15 0.00040 0.00051 0.00041
Br16 -0.00062 -0.00034 0.00053
Br17 0.02230 0.01871 -0.01401
Br18 -0.00100 -0.00125 0.00101
Br19 0.00100 0.00027 0.00007
Br20 -0.00005 -0.00144 0.00103
Br21 -0.00043 0.00009 -0.00079
Br22 -0.00120 -0.00005 0.00061
Br23 0.00049 -0.00007 0.00101
Br24 0.00021 0.00007 0.00055
Br25 -0.00013 0.00017 0.00049
Br26 -0.00053 0.00028 -0.00043
Br27 -0.00060 0.00001 -0.00176
Br28 -0.00065 -0.00172 -0.00324
Br29 0.00037 0.00027 0.00024
Br30 0.00011 -0.00024 0.00016
Br31 0.00023 -0.00072 -0.00083
Br32 0.00034 -0.00026 -0.00016
Br33 -0.00030 0.00005 0.00066
Br34 -0.00238 -0.00123 0.00084
Br35 0.00060 0.00103 -0.00069
Br36 -0.00564 0.03994 -0.05060
Pd1 -0.04833 -0.11397 0.15745
Pd2 -0.00060 -0.00028 0.00154
Hg1 -0.00030 0.00059 0.00135
Hg2 -0.00064 0.00183 0.00412
Hg3 -0.00092 0.00023 -0.00020
Hg4 -0.00109 -0.00033 -0.00109
Hg5 -0.00113 -0.00088 0.00010
Hg6 0.00129 -0.00010 0.00132

Pd2 moved by 0.01500 0.00000 0.00001; energy -272350.998235
Na1 -0.00113 0.00209 0.00224
Na2 0.00166 -0.00172 -0.00246
Na3 -0.00247 0.00131 -0.00230
Na4 -0.00221 0.00190 -0.00295
Na5 -0.00036 0.00002 -0.00049
Na6 0.00175 -0.00195 0.00225
Na7 -0.00039 -0.00004 0.00030
Na8 0.00093 0.00048 0.00048
Na9 0.00062 0.00004 -0.00031
Ca1 -0.00132 -0.00009 0.00068
Cu1 -0.00035 -0.00023 -0.00018
Cu2 0.00243 -0.00122 -0.00122
Cu3 0.00068 0.00010 -0.00001
Cu4 0.00054 0.00119 0.00029
Cu5 0.00115 0.00037 -0.00039
Cu6 -0.00105 0.00341 0.00361
Cu7 0.00009 -0.00007 -0.00064
Cu8 0.00106 0.00073 -0.00097
Cu9 -0.00050 0.00023 -0.00027
Br1 -0.00062 -0.00041 -0.00095
Br2 0.00168 -0.00046 -0.00024
Br3 0.02597 -0.01036 0.01649
Br4 0.00007 -0.00026 0.00072
Br5 0.00069 0.00039 -0.00006
Br6 -0.00020 0.00122 0.00034
Br7 0.00013 0.00003 -0.00032
Br8 0.00025 -0.00024 -0.00023
Br9 0.00003 0.00024 -0.00061
Br10 0.07156 0.02045 0.00205
Br11 -0.00120 0.00030 0.00061
Br12 -0.00042 0.00002 -0.00016
Br13 0.06712 0.02011 0.00397
Br14 -0.00016 -0.00004 0.00077
Br15 0.00012 0.00045 0.00017
Br16 -0.00086 -0.00054 0.00011
Br17 -0.00037 0.00015 -0.00014
Br18 -0.00150 -0.00148 0.00065
Br19 0.00103 0.00016 -0.00032
Br20 -0.00026 -0.00139 0.00012
Br21 -0.00041 0.00032 -0.00004
Br22 -0.00181 -0.00037 -0.00037
Br23 0.00023 -0.00006 -0.00009
Br24 0.00019 0.00001 0.00018
Br25 -0.00018 0.00051 0.00021
Br26 0.00020 0.00053 -0.00046
Br27 -0.00001 -0.00111 -0.00163
Br28 -0.00024 0.00085 -0.00140
Br29 0.00076 0.00004 0.00095
Br30 0.00054 -0.00014 0.00033
Br31 0.00029 -0.00124 0.00030
Br32 0.02414 -0.00181 0.00974
Br33 0.00060 0.00012 -0.00022
Br34 -0.00071 -0.00018 -0.00001
Br35 -0.00099 0.00099 0.00048
Br36 -0.00011 -0.00149 -0.00093
Pd1 -0.00088 -0.00101 0.00009
Pd2 -0.18469 -0.02859 -0.02918
Hg1 -0.00123 0.00146 0.00080
Hg2 0.00059 -0.00231 -0.00003
Hg3 -0.00026 0.00051 -0.00053
Hg4 -0.00092 -0.00036 0.00033
Hg5 -0.00052 -0.00094 0.00005
Hg6 0.00123 -0.00060 0.00081

Pd2 moved by -0.01500 0.00000 -0.00001; energy -272350.998238
Na1 0.00076 -0.00180 -0.00162
Na2 -0.00063 0.00154 0.00149
Na3 0.00178 -0.00172 0.00310
Na4 0.00127 -0.00199 0.00237
Na5 -0.00091 0.00022 -0.00003
Na6 -0.00133 0.00167 -0.00245
Na7 -0.00057 0.00003 0.00038
Na8 0.00038 0.00045 0.00006
Na9 0.00041 0.00037 -0.00017
Ca1 0.00025 -0.00071 0.00015
Cu1 -0.00042 -0.00023 -0.00016
Cu2 -0.00313 0.00106 -0.00022
Cu3 0.00001 0.00102 0.00045
Cu4 0.00038 0.00116 0.00080
Cu5 0.00084 0.00047 -0.00024
Cu6 0.00307 -0.00048 -0.00265
Cu7 0.00050 -0.00013 -0.00089
Cu8 0.00063 0.00057 -0.00156
Cu9 -0.00086 0.00031 0.00027
Br1 0.00080 -0.00016 0.00041
Br2 -0.00011 0.00075 -0.00040
Br3 -0.02635 0.00726 -0.01700
Br4 0.00104 0.00038 -0.00057
Br5 0.00089 0.00076 0.00008
Br6 0.00027 -0.00080 0.00013
Br7 0.00029 -0.00046 -0.00031
Br8 0.00069 0.00023 0.00103
Br9 0.00027 0.00018 -0.00066
Br10 -0.06711 -0.01824 -0.00195
Br11 -0.00038 -0.00090 0.00044
Br12 0.00127 -0.00006 0.00002
Br13 -0.07189 -0.02096 -0.00458
Br14 -0.00031 -0.00025 0.00065
Br15 0.00038 0.00038 0.00051
Br16 -0.00052 -0.00039 0.00081
Br17 -0.00020 -0.00131 -0.00035
Br18 -0.00161 -0.00074 0.00078
Br19 0.00092 0.00034 0.00019
Br20 -0.00010 -0.00133 0.00024
Br21 -0.00125 0.00018 -0.00036
Br22 -0.00111 0.00002 0.00146
Br23 0.00024 -0.00002 0.00025
Br24 0.00015 0.00020 0.00032
Br25 0.00038 0.00038 -0.00003
Br26 -0.00084 0.00010 -0.00026
Br27 0.00045 0.00004 -0.00023
Br28 -0.00012 0.00007 -0.00132
Br29 0.00022 0.00055 -0.00060
Br30 0.00006 0.00017 -0.00021
Br31 0.00048 0.00016 -0.00118
Br32 -0.02374 0.00182 -0.00856
Br33 0.00003 0.00009 0.00021
Br34 -0.00042 -0.00038 -0.00004
Br35 0.00072 0.00059 -0.00004
Br36 0.00095 -0.00031 0.00137
Pd1 0.00004 0.00095 -0.00006
Pd2 0.18437 0.02791 0.02971
Hg1 0.00046 -0.00006 0.00092
Hg2 0.00082 0.00172 0.00113
Hg3 -0.00077 0.00003 -0.00029
Hg4 -0.00032 -0.00063 -0.00084
Hg5 -0.00099 -0.00001 -0.00031
Hg6 -0.00046 -0.00004 0.00042

Pd2 moved by -0.00517 0.01408 0.00000; energy -272350.998810
Na1 0.00094 -0.00005 0.00017
Na2 0.00023 -0.00020 -0.00022
Na3 0.00196 0.00063 0.00073
Na4 0.00173 0.00073 -0.00001
Na5 -0.00070 0.00039 -0.00019
Na6 -0.00194 -0.00057 -0.00007
Na7 -0.00052 -0.00003 0.00031
Na8 0.00037 0.00066 0.00028
Na9 0.00050 0.00023 -0.00027
Ca1 0.00043 -0.00010 -0.00022
Cu1 -0.00045 -0.00012 -0.00019
Cu2 -0.00086 -0.00097 -0.00039
Cu3 -0.00079 0.00153 0.00039
Cu4 0.00034 0.00126 0.00069
Cu5 0.00062 0.00067 -0.00055
Cu6 0.00022 -0.00063 0.00069
Cu7 0.00018 -0.00051 -0.00085
Cu8 0.00068 0.00058 -0.00145
Cu9 -0.00067 0.00036 0.00017
Br1 0.00036 -0.00007 -0.00004
Br2 0.00115 0.00001 -0.00044
Br3 -0.01336 0.03015 -0.03794
Br4 0.00084 0.00023 -0.00034
Br5 0.00089 0.00071 0.00008
Br6 0.00043 -0.00034 -0.00007
Br7 0.00033 -0.00055 -0.00054
Br8 0.00062 0.00016 0.00061
Br9 0.00040 0.00008 -0.00043
Br10 -0.00447 0.01520 -0.00534
Br11 -0.00133 0.00160 0.00191
Br12 -0.00164 0.00000 -0.00162
Br13 -0.00390 0.01791 -0.00608
Br14 0.00034 -0.00025 0.00086
Br15 0.00031 0.00039 0.00036
Br16 -0.00071 -0.00045 0.00196
Br17 -0.00013 -0.00263 -0.00029
Br18 -0.00152 -0.00088 0.00071
Br19 0.00108 0.00042 0.00085
Br20 -0.00012 -0.00130 0.00030
Br21 -0.00084 -0.00050 -0.00049
Br22 -0.00105 -0.00013 0.00075
Br23 0.00023 -0.00004 0.00009
Br24 0.00020 0.00029 0.00026
Br25 0.00013 0.00034 -0.00003
Br26 -0.00070 0.00013 -0.00015
Br27 0.00026 -0.00020 -0.00064
Br28 -0.00004 -0.00016 -0.00144
Br29 -0.00007 0.00031 0.00028
Br30 -0.00012 0.00000 0.00021
Br31 0.00042 -0.00025 -0.00076
Br32 -0.01188 0.03225 -0.03472
Br33 0.00007 0.00001 0.00022
Br34 -0.00022 -0.00031 -0.00006
Br35 -0.00071 0.00125 0.00044
Br36 0.00042 -0.00020 0.00364
Pd1 -0.00145 0.00222 0.00036
Pd2 0.03697 -0.10111 0.07686
Hg1 0.00025 0.00037 0.00059
Hg2 -0.00046 0.00302 0.00165
Hg3 -0.00116 0.00015 -0.00097
Hg4 -0.00049 -0.00062 -0.00035
Hg5 -0.00150 -0.00049 0.00039
Hg6 -0.00012 -0.00059 0.00037

Pd2 moved by 0.00517 -0.01408 0.00000; energy -272350.998821
Na1 -0.00132 0.00034 0.00046
Na2 0.00079 0.00002 -0.00075
Na3 -0.00261 -0.00102 0.00008
Na4 -0.00272 -0.00084 -0.00059
Na5 -0.00057 -0.00015 -0.00033
Na6 0.00232 0.00027 -0.00012
Na7 -0.00044 0.00001 0.00037
Na8 0.00094 0.00027 0.00026
Na9 0.00053 0.00018 -0.00021
Ca1 -0.00150 -0.00071 0.00105
Cu1 -0.00032 -0.00034 -0.00015
Cu2 0.00004 0.00084 -0.00104
Cu3 0.00147 -0.00038 0.00005
Cu4 0.00057 0.00109 0.00038
Cu5 0.00137 0.00017 -0.00008
Cu6 0.00190 0.00369 0.00029
Cu7 0.00041 0.00031 -0.00067
Cu8 0.00101 0.00073 -0.00108
Cu9 -0.00068 0.00017 -0.00017
Br1 -0.00017 -0.00050 -0.00051
Br2 0.00044 0.00028 -0.00019
Br3 0.01253 -0.03243 0.03548
Br4 0.00027 -0.00011 0.00049
Br5 0.00069 0.00043 -0.00006
Br6 -0.00034 0.00077 0.00052
Br7 0.00009 0.00011 -0.00009
Br8 0.00031 -0.00018 0.00018
Br9 -0.00010 0.00033 -0.00084
Br10 0.00346 -0.01515 0.00513
Br11 -0.00027 -0.00219 -0.00087
Br12 0.00255 -0.00004 0.00153
Br13 0.00458 -0.01658 0.00583
Br14 -0.00081 -0.00004 0.00056
Br15 0.00020 0.00044 0.00033
Br16 -0.00068 -0.00048 -0.00101
Br17 -0.00043 0.00147 -0.00020
Br18 -0.00158 -0.00134 0.00072
Br19 0.00086 0.00008 -0.00100
Br20 -0.00024 -0.00142 0.00007
Br21 -0.00083 0.00099 0.00007
Br22 -0.00189 -0.00022 0.00033
Br23 0.00025 -0.00004 0.00006
Br24 0.00014 -0.00007 0.00025
Br25 0.00006 0.00055 0.00022
Br26 0.00005 0.00049 -0.00056
Br27 0.00018 -0.00088 -0.00122
Br28 -0.00031 0.00106 -0.00128
Br29 0.00107 0.00027 0.00007
Br30 0.00070 0.00003 -0.00009
Br31 0.00035 -0.00084 -0.00012
Br32 0.01258 -0.03316 0.03795
Br33 0.00057 0.00022 -0.00024
Br34 -0.00090 -0.00025 0.00001
Br35 0.00044 0.00031 0.00000
Br36 0.00038 -0.00157 -0.00309
Pd1 0.00062 -0.00229 -0.00034
Pd2 -0.03710 0.10032 -0.07665
Hg1 -0.00100 0.00104 0.00113
Hg2 0.00185 -0.00358 -0.00053
Hg3 0.00013 0.00038 0.00015
Hg4 -0.00075 -0.00037 -0.00016
Hg5 0.00000 -0.00046 -0.00067
Hg6 0.00089 -0.00004 0.00087

Pd2 moved by -0.00391 -0.00589 0.01323; energy -272350.998178
Na1 0.00047 -0.00018 -0.00047
Na2 -0.00059 0.00041 -0.00014
Na3 -0.00289 -0.00200 0.00104
Na4 -0.00289 -0.00210 0.00031
Na5 -0.00073 -0.00014 -0.00036
Na6 0.00273 0.00164 -0.00109
Na7 -0.00049 0.00001 0.00052
Na8 0.00084 0.00029 0.00001
Na9 0.00047 0.00030 -0.00004
Ca1 -0.00107 -0.00088 0.00127
Cu1 -0.00014 -0.00028 0.00010
Cu2 -0.00160 0.00068 -0.00096
Cu3 -0.00018 0.00061 0.00006
Cu4 0.00030 0.00126 0.00075
Cu5 0.00132 0.00015 0.00007
Cu6 0.00550 0.00940 0.00725
Cu7 0.00040 0.00022 -0.00051
Cu8 0.00095 0.00073 -0.00113
Cu9 -0.00079 0.00028 -0.00033
Br1 -0.00036 -0.00055 -0.00022
Br2 0.00017 0.00053 -0.00012
Br3 0.00703 -0.04307 0.05639
Br4 0.00037 -0.00005 0.00045
Br5 0.00049 0.00036 -0.00016
Br6 -0.00023 0.00034 0.00089
Br7 0.00013 0.00003 0.00023
Br8 0.00060 0.00022 0.00093
Br9 -0.00018 0.00024 -0.00091
Br10 -0.02598 -0.01914 0.01717
Br11 -0.00168 0.00045 0.00184
Br12 0.00219 0.00004 0.00154
Br13 -0.02283 -0.02086 0.01479
Br14 -0.00099 -0.00006 0.00051
Br15 0.00007 0.00040 0.00018
Br16 -0.00060 -0.00055 -0.00049
Br17 -0.00004 0.00009 -0.00016
Br18 -0.00172 -0.00120 0.00074
Br19 0.00081 0.00024 -0.00084
Br20 -0.00022 -0.00131 0.00011
Br21 -0.00102 0.00102 0.00038
Br22 -0.00263 -0.00047 0.00026
Br23 0.00014 -0.00012 -0.00013
Br24 0.00012 -0.00009 0.00013
Br25 0.00031 0.00046 0.00012
Br26 0.00004 0.00055 -0.00056
Br27 0.00036 -0.00029 -0.00061
Br28 -0.00023 0.00128 -0.00137
Br29 0.00118 0.00051 -0.00049
Br30 0.00079 0.00021 -0.00035
Br31 0.00033 -0.00077 -0.00016
Br32 0.00635 -0.04286 0.06272
Br33 0.00055 0.00041 -0.00026
Br34 -0.00021 -0.00018 -0.00006
Br35 0.00003 0.00057 0.00084
Br36 0.00045 0.00017 0.00125
Pd1 -0.00020 -0.00019 -0.00143
Pd2 0.03323 0.11596 -0.15703
Hg1 -0.00067 0.00062 0.00092
Hg2 0.00190 -0.00281 -0.00238
Hg3 0.00014 0.00013 0.00012
Hg4 -0.00030 -0.00013 -0.00050
Hg5 0.00040 -0.00028 -0.00086
Hg6 0.00030 -0.00029 0.00026

Pd2 moved by 0.00391 0.00589 -0.01323; energy -272350.998167
Na1 -0.00086 0.00049 0.00109
Na2 0.00162 -0.00061 -0.00084
Na3 0.00224 0.00157 -0.00022
Na4 0.00191 0.00203 -0.00092
Na5 -0.00054 0.00037 -0.00016
Na6 -0.00232 -0.00195 0.00091
Na7 -0.00048 -0.00002 0.00016
Na8 0.00048 0.00065 0.00053
Na9 0.00056 0.00011 -0.00045
Ca1 0.00001 0.00008 -0.00044
Cu1 -0.00064 -0.00018 -0.00045
Cu2 0.00085 -0.00083 -0.00048
Cu3 0.00087 0.00052 0.00037
Cu4 0.00062 0.00110 0.00034
Cu5 0.00067 0.00070 -0.00070
Cu6 -0.00363 -0.00674 -0.00662
Cu7 0.00019 -0.00042 -0.00101
Cu8 0.00074 0.00057 -0.00139
Cu9 -0.00055 0.00025 0.00033
Br1 0.00054 -0.00003 -0.00034
Br2 0.00141 -0.00024 -0.00051
Br3 -0.00860 0.04295 -0.06040
Br4 0.00074 0.00017 -0.00030
Br5 0.00109 0.00079 0.00018
Br6 0.00034 0.00009 -0.00044
Br7 0.00029 -0.00046 -0.00087
Br8 0.00034 -0.00024 -0.00014
Br9 0.00048 0.00017 -0.00036
Br10 0.02589 0.01973 -0.01722
Br11 0.00009 -0.00104 -0.00079
Br12 -0.00127 -0.00008 -0.00163
Br13 0.02249 0.02175 -0.01506
Br14 0.00053 -0.00024 0.00092
Br15 0.00044 0.00043 0.00051
Br16 -0.00079 -0.00038 0.00143
Br17 -0.00053 -0.00124 -0.00034
Br18 -0.00138 -0.00102 0.00069
Br19 0.00113 0.00026 0.00070
Br20 -0.00014 -0.00141 0.00026
Br21 -0.00066 -0.00053 -0.00080
Br22 -0.00030 0.00011 0.00083
Br23 0.00033 0.00004 0.00028
Br24 0.00021 0.00030 0.00037
Br25 -0.00012 0.00044 0.00007
Br26 -0.00069 0.00006 -0.00015
Br27 0.00008 -0.00079 -0.00126
Br28 -0.00012 -0.00036 -0.00134
Br29 -0.00018 0.00007 0.00086
Br30 -0.00021 -0.00017 0.00047
Br31 0.00044 -0.00032 -0.00072
Br32 -0.00491 0.03979 -0.05810
Br33 0.00008 -0.00019 0.00024
Br34 -0.00093 -0.00038 0.00001
Br35 -0.00033 0.00099 -0.00040
Br36 0.00037 -0.00196 -0.00084
Pd1 -0.00062 0.00011 0.00147
Pd2 -0.03308 -0.11642 0.15772
Hg1 -0.00008 0.00078 0.00079
Hg2 -0.00053 0.00226 0.00352
Hg3 -0.00118 0.00041 -0.00093
Hg4 -0.00095 -0.00087 -0.00001
Hg5 -0.00191 -0.00066 0.00057
Hg6 0.00048 -0.00034 0.00098

Hg1 moved by 0.01500 0.00000 0.00001; energy -272350.998955
Na1 -0.00170 0.00296 0.00282
Na2 0.00073 -0.00043 -0.00017
Na3 -0.00207 0.00341 -0.00352
Na4 -0.00094 0.00027 0.00003
Na5 -0.00041 0.00015 0.00011
Na6 0.00058 -0.00053 0.00022
Na7 -0.00004 0.00007 0.00074
Na8 0.00090 0.00027 -0.00001
Na9 0.00270 -0.00243 0.00286
Ca1 -0.00372 0.00626 0.00761
Cu1 0.00428 -0.00325 -0.00023
Cu2 -0.00039 -0.00032 -0.00079
Cu3 0.00120 0.00046 -0.00003
Cu4 0.00068 0.00091 0.00072
Cu5 0.00084 0.00007 -0.00101
Cu6 0.00035 0.00145 0.00009
Cu7 0.00007 0.00167 -0.01888
Cu8 0.00069 0.00001 -0.00157
Cu9 -0.00120 -0.00198 -0.00150
Br1 0.00055 -0.00010 -0.00043
Br2 0.00033 -0.00010 -0.00095
Br3 0.00004 -0.00170 0.00001
Br4 0.00033 0.00000 0.00025
Br5 0.03556 0.01724 -0.00497
Br6 -0.00022 0.00020 0.00021
Br7 0.00005 -0.00008 -0.00027
Br8 0.00046 -0.00014 0.00036
Br9 -0.00031 0.00167 -0.00033
Br10 0.00000 0.00018 -0.00015
Br11 -0.00077 -0.00042 0.00038
Br12 0.00013 0.00002 0.00049
Br13 0.00052 0.00074 -0.00002
Br14 -0.00060 0.00033 0.00066
Br15 -0.00116 0.00057 0.00070
Br16 0.00182 0.00004 0.00023
Br17 -0.00054 -0.00057 -0.00027
Br18 -0.00128 -0.00159 0.00056
Br19 -0.00024 -0.00065 -0.00169
Br20 -0.00006 -0.00101 0.00025
Br21 -0.00219 0.00029 0.00065
Br22 -0.00194 -0.00019 0.00177
Br23 -0.00027 -0.00078 0.00077
Br24 0.00152 0.00050 0.00093
Br25 -0.00012 0.00061 -0.00006
Br26 0.04789 0.01176 0.00498
Br27 0.00233 -0.00443 -0.00717
Br28 -0.00190 0.00087 -0.00152
Br29 0.00012 0.00038 -0.00170
Br30 0.00195 -0.00124 0.00049
Br31 0.00293 -0.00803 0.01073
Br32 0.00000 -0.00051 0.00109
Br33 0.00056 -0.00091 -0.00072
Br34 -0.00088 0.00089 -0.00030
Br35 -0.00015 0.00174 0.00070
Br36 -0.00017 -0.00100 -0.00024
Pd1 0.00021 -0.00007 0.00009
Pd2 -0.00087 -0.00005 -0.00023
Hg1 -0.08849 -0.01813 0.00520
Hg2 0.00226 -0.00014 0.00043
Hg3 0.00053 0.00046 0.00048
Hg4 -0.00099 0.00022 -0.00064
Hg5 -0.00013 -0.00125 -0.00065
Hg6 0.00067 -0.00463 0.00239

Hg1 moved by -0.01500 0.00000 -0.00001; energy -272350.998972
Na1 0.00131 -0.00268 -0.00221
Na2 0.00029 0.00022 -0.00083
Na3 0.00138 -0.00378 0.00430
Na4 -0.00003 -0.00036 -0.00063
Na5 -0.00086 0.00009 -0.00063
Na6 -0.00017 0.00023 -0.00041
Na7 -0.00093 -0.00008 -0.00006
Na8 0.00042 0.00066 0.00055
Na9 -0.00165 0.00281 -0.00332
Ca1 0.00262 -0.00702 -0.00674
Cu1 -0.00513 0.00285 -0.00011
Cu2 -0.00037 0.00024 -0.00064
Cu3 -0.00050 0.00066 0.00046
Cu4 0.00024 0.00144 0.00038
Cu5 0.00115 0.00078 0.00038
Cu6 0.00171 0.00137 0.00074
Cu7 0.00053 -0.00195 0.01788
Cu8 0.00101 0.00129 -0.00096
Cu9 -0.00015 0.00251 0.00149
Br1 -0.00038 -0.00047 -0.00012
Br2 0.00125 0.00039 0.00032
Br3 -0.00040 -0.00151 -0.00009
Br4 0.00078 0.00011 -0.00009
Br5 -0.03578 -0.01713 0.00545
Br6 0.00031 0.00023 0.00025
Br7 0.00037 -0.00035 -0.00037
Br8 0.00047 0.00012 0.00044
Br9 0.00061 -0.00127 -0.00094
Br10 -0.00105 -0.00009 -0.00001
Br11 -0.00080 -0.00017 0.00068
Br12 0.00075 -0.00006 -0.00058
Br13 0.00014 0.00059 -0.00019
Br14 0.00012 -0.00062 0.00076
Br15 0.00166 0.00025 -0.00004
Br16 -0.00318 -0.00100 0.00068
Br17 -0.00002 -0.00059 -0.00022
Br18 -0.00184 -0.00064 0.00086
Br19 0.00217 0.00115 0.00154
Br20 -0.00030 -0.00171 0.00012
Br21 0.00051 0.00021 -0.00104
Br22 -0.00102 -0.00016 -0.00066
Br23 0.00075 0.00071 -0.00063
Br24 -0.00121 -0.00024 -0.00046
Br25 0.00033 0.00029 0.00023
Br26 -0.04564 -0.01004 -0.00501
Br27 -0.00203 0.00330 0.00529
Br28 0.00155 0.00006 -0.00120
Br29 0.00088 0.00021 0.00204
Br30 -0.00135 0.00126 -0.00036
Br31 -0.00194 0.00692 -0.01160
Br32 0.00022 0.00072 -0.00025
Br33 0.00008 0.00112 0.00070
Br34 -0.00025 -0.00143 0.00025
Br35 -0.00013 -0.00017 -0.00026
Br36 0.00099 -0.00081 0.00068
Pd1 -0.00106 0.00001 -0.00007
Pd2 0.00082 -0.00075 0.00062
Hg1 0.08665 0.01958 -0.00510
Hg2 -0.00085 -0.00044 0.00064
Hg3 -0.00155 0.00008 -0.00129
Hg4 -0.00024 -0.00119 0.00013
Hg5 -0.00134 0.00028 0.00038
Hg6 0.00009 0.00400 -0.00116

Hg1 moved by -0.00517 0.01408 0.00000; energy -272350.999325
Na1 0.00348 0.00138 0.00070
Na2 0.00033 0.00005 -0.00065
Na3 0.00391 0.00126 -0.00012
Na4 -0.00008 -0.00009 0.00006
Na5 -0.00112 -0.00013 -0.00069
Na6 -0.00017 0.00093 -0.00003
Na7 -0.00088 0.00082 0.00041
Na8 0.00042 0.00036 0.00044
Na9 -0.00040 -0.00045 -0.00057
Ca1 0.00244 -0.00066 0.00117
Cu1 -0.00104 -0.00118 -0.00001
Cu2 -0.00045 0.00046 -0.00069
Cu3 -0.00020 0.00025 0.00020
Cu4 0.00002 0.00183 -0.00016
Cu5 0.00053 0.00123 0.00040
Cu6 0.00136 0.00132 0.00028
Cu7 0.00263 -0.00166 -0.00384
Cu8 0.00079 0.00167 -0.00162
Cu9 -0.00204 0.00504 0.00340
Br1 0.00004 -0.00180 0.00035
Br2 0.00063 0.00032 -0.00060
Br3 -0.00028 -0.00153 -0.00015
Br4 0.00082 -0.00001 -0.00066
Br5 0.00306 0.00108 0.00046
Br6 0.00115 0.00058 0.00029
Br7 0.00017 -0.00004 -0.00027
Br8 0.00040 0.00002 0.00119
Br9 0.00142 -0.00047 -0.00132
Br10 -0.00136 -0.00048 -0.00041
Br11 -0.00067 -0.00038 0.00161
Br12 0.00052 -0.00004 -0.00014
Br13 -0.00014 0.00047 0.00011
Br14 0.00042 -0.00041 0.00051
Br15 -0.00008 0.00057 0.00089
Br16 -0.00132 0.00013 0.00111
Br17 0.00019 -0.00034 -0.00017
Br18 -0.00221 -0.00114 0.00114
Br19 0.00091 0.00030 -0.00001
Br20 0.00019 -0.00217 0.00018
Br21 -0.00118 0.00027 0.00006
Br22 -0.00142 -0.00024 0.00048
Br23 0.00032 0.00007 0.00042
Br24 -0.00061 0.00122 -0.00161
Br25 0.00050 0.00027 0.00046
Br26 -0.00350 -0.00006 -0.00083
Br27 -0.00477 0.00778 0.01544
Br28 -0.00051 0.00107 -0.00160
Br29 0.00020 0.00056 0.00002
Br30 -0.00054 -0.00150 -0.00118
Br31 -0.00932 0.01704 -0.02752
Br32 -0.00004 0.00016 0.00019
Br33 0.00011 0.00012 -0.00031
Br34 0.00066 -0.00097 0.00101
Br35 0.00050 -0.00159 -0.00073
Br36 0.00056 -0.00093 0.00019
Pd1 -0.00100 -0.00005 -0.00002
Pd2 0.00098 -0.00060 0.00044
Hg1 0.01210 -0.03833 0.01780
Hg2 -0.00015 -0.00058 0.00052
Hg3 -0.00107 0.00056 0.00042
Hg4 0.00008 -0.00070 -0.00153
Hg5 -0.00109 -0.00043 -0.00032
Hg6 -0.00416 0.00978 -0.00460

Hg1 moved by 0.00517 -0.01408 0.00000; energy -272350.999302
Na1 -0.00391 -0.00106 -0.00006
Na2 0.00069 -0.00025 -0.00034
Na3 -0.00457 -0.00169 0.00093
Na4 -0.00090 0.00000 -0.00067
Na5 -0.00015 0.00036 0.00016
Na6 0.00058 -0.00123 -0.00016
Na7 -0.00008 -0.00083 0.00027
Na8 0.00090 0.00058 0.00010
Na9 0.00144 0.00088 0.00007
Ca1 -0.00346 -0.00020 -0.00038
Cu1 0.00026 0.00070 -0.00034
Cu2 -0.00030 -0.00055 -0.00073
Cu3 0.00091 0.00088 0.00024
Cu4 0.00089 0.00052 0.00127
Cu5 0.00146 -0.00038 -0.00103
Cu6 0.00070 0.00150 0.00055
Cu7 -0.00198 0.00155 0.00201
Cu8 0.00090 -0.00037 -0.00090
Cu9 0.00070 -0.00450 -0.00337
Br1 0.00014 0.00123 -0.00090
Br2 0.00095 -0.00003 -0.00003
Br3 -0.00008 -0.00167 0.00007
Br4 0.00029 0.00012 0.00083
Br5 -0.00137 0.00013 -0.00040
Br6 -0.00105 -0.00014 0.00017
Br7 0.00025 -0.00038 -0.00037
Br8 0.00054 -0.00004 -0.00037
Br9 -0.00111 0.00090 0.00006
Br10 0.00032 0.00057 0.00025
Br11 -0.00090 -0.00021 -0.00057
Br12 0.00036 0.00000 0.00005
Br13 0.00079 0.00087 -0.00032
Br14 -0.00088 0.00013 0.00092
Br15 0.00058 0.00026 -0.00020
Br16 -0.00007 -0.00104 -0.00016
Br17 -0.00076 -0.00082 -0.00032
Br18 -0.00089 -0.00109 0.00028
Br19 0.00105 0.00021 -0.00012
Br20 -0.00055 -0.00054 0.00018
Br21 -0.00050 0.00023 -0.00047
Br22 -0.00151 -0.00011 0.00062
Br23 0.00014 -0.00016 -0.00026
Br24 0.00095 -0.00102 0.00218
Br25 -0.00029 0.00062 -0.00029
Br26 0.00267 0.00069 0.00019
Br27 0.00552 -0.00965 -0.01827
Br28 0.00015 -0.00014 -0.00112
Br29 0.00079 0.00003 0.00035
Br30 0.00112 0.00154 0.00130
Br31 0.00969 -0.01726 0.02519
Br32 0.00027 0.00006 0.00064
Br33 0.00052 0.00009 0.00029
Br34 -0.00180 0.00042 -0.00107
Br35 -0.00078 0.00315 0.00115
Br36 0.00025 -0.00089 0.00024
Pd1 0.00016 -0.00002 0.00005
Pd2 -0.00103 -0.00020 -0.00004
Hg1 -0.01286 0.03963 -0.01361
Hg2 0.00154 -0.00001 0.00057
Hg3 0.00004 -0.00002 -0.00124
Hg4 -0.00133 -0.00028 0.00100
Hg5 -0.00040 -0.00053 0.00002
Hg6 0.00499 -0.01052 0.00587

Hg1 moved by -0.00391 -0.00589 0.01323; energy -272350.998994
Na1 0.00142 -0.00050 -0.00179
Na2 0.00056 -0.00010 0.00000
Na3 -0.00480 -0.00374 0.00120
Na4 -0.00037 0.00008 0.00014
Na5 -0.00029 0.00019 0.00054
Na6 0.00071 -0.00026 -0.00054
Na7 -0.00037 -0.00036 -0.00026
Na8 0.00056 0.00067 0.00094
Na9 0.00115 0.00106 -0.00107
Ca1 0.00169 0.00017 -0.00215
Cu1 -0.00202 0.00170 -0.00071
Cu2 -0.00047 -0.00018 -0.00003
Cu3 -0.00010 0.00041 0.00007
Cu4 0.00083 0.00054 0.00135
Cu5 -0.00014 0.00082 -0.00084
Cu6 0.00157 0.00149 0.00148
Cu7 -0.01200 -0.00510 0.03092
Cu8 0.00033 -0.00097 -0.00110
Cu9 0.00127 -0.00446 -0.00471
Br1 -0.00024 -0.00017 0.00105
Br2 0.00009 -0.00008 -0.00004
Br3 -0.00034 -0.00132 -0.00034
Br4 0.00084 0.00005 -0.00070
Br5 -0.02437 -0.00914 0.00204
Br6 -0.00149 -0.00042 0.00023
Br7 0.00039 -0.00061 -0.00055
Br8 0.00074 0.00029 -0.00090
Br9 -0.00087 -0.00032 0.00100
Br10 -0.00071 -0.00011 -0.00012
Br11 -0.00104 0.00006 -0.00127
Br12 0.00096 -0.00003 -0.00121
Br13 0.00091 0.00087 -0.00050
Br14 0.00052 -0.00049 0.00069
Br15 0.00108 0.00019 0.00015
Br16 -0.00240 0.00044 0.00289
Br17 -0.00016 -0.00052 -0.00013
Br18 -0.00093 -0.00064 0.00037
Br19 0.00120 0.00040 0.00047
Br20 -0.00045 -0.00059 0.00016
Br21 0.00175 0.00067 -0.00060
Br22 0.00060 0.00051 -0.00187
Br23 0.00058 0.00034 -0.00042
Br24 0.00151 -0.00240 0.00502
Br25 -0.00038 0.00057 -0.00031
Br26 -0.01169 -0.00280 -0.00268
Br27 -0.00250 0.00560 0.00830
Br28 0.00065 -0.00007 -0.00007
Br29 0.00032 -0.00004 0.00030
Br30 0.00086 0.00124 0.00229
Br31 0.01380 -0.02367 0.03100
Br32 0.00017 0.00054 0.00041
Br33 0.00003 -0.00007 -0.00004
Br34 -0.00025 -0.00028 0.00103
Br35 -0.00029 0.00135 0.00078
Br36 0.00076 -0.00066 0.00057
Pd1 -0.00014 0.00013 -0.00034
Pd2 -0.00016 -0.00073 0.00020
Hg1 0.03588 0.04078 -0.06697
Hg2 0.00005 -0.00013 0.00007
Hg3 -0.00135 0.00021 -0.00014
Hg4 -0.00156 -0.00148 0.00152
Hg5 -0.00240 0.00025 0.00114
Hg6 0.00052 0.00084 -0.00592

Hg1 moved by 0.00391 0.00589 -0.01323; energy -272350.998984
Na1 -0.00181 0.00083 0.00243
Na2 0.00047 -0.00010 -0.00099
Na3 0.00417 0.00338 -0.00040
Na4 -0.00061 -0.00017 -0.00074
Na5 -0.00098 0.00005 -0.00107
Na6 -0.00029 -0.00004 0.00035
Na7 -0.00059 0.00035 0.00094
Na8 0.00076 0.00027 -0.00040
Na9 -0.00011 -0.00064 0.00057
Ca1 -0.00274 -0.00099 0.00296
Cu1 0.00124 -0.00216 0.00036
Cu2 -0.00029 0.00010 -0.00139
Cu3 0.00080 0.00071 0.00037
Cu4 0.00009 0.00181 -0.00025
Cu5 0.00213 0.00003 0.00021
Cu6 0.00049 0.00133 -0.00064
Cu7 0.01138 0.00445 -0.02998
Cu8 0.00136 0.00226 -0.00142
Cu9 -0.00264 0.00504 0.00474
Br1 0.00043 -0.00040 -0.00160
Br2 0.00149 0.00037 -0.00059
Br3 -0.00003 -0.00189 0.00026
Br4 0.00026 0.00006 0.00086
Br5 0.02516 0.01001 -0.00211
Br6 0.00160 0.00085 0.00023
Br7 0.00003 0.00019 -0.00009
Br8 0.00020 -0.00031 0.00171
Br9 0.00118 0.00074 -0.00227
Br10 -0.00033 0.00020 -0.00005
Br11 -0.00053 -0.00066 0.00231
Br12 -0.00008 -0.00001 0.00113
Br13 -0.00026 0.00046 0.00030
Br14 -0.00098 0.00020 0.00073
Br15 -0.00058 0.00065 0.00053
Br16 0.00102 -0.00131 -0.00190
Br17 -0.00040 -0.00064 -0.00037
Br18 -0.00217 -0.00158 0.00106
Br19 0.00074 0.00010 -0.00061
Br20 0.00009 -0.00212 0.00020
Br21 -0.00345 -0.00017 0.00019
Br22 -0.00354 -0.00086 0.00297
Br23 -0.00011 -0.00043 0.00058
Br24 -0.00109 0.00250 -0.00436
Br25 0.00058 0.00033 0.00049
Br26 0.01087 0.00328 0.00213
Br27 0.00294 -0.00683 -0.01008
Br28 -0.00100 0.00101 -0.00266
Br29 0.00068 0.00063 0.00006
Br30 -0.00028 -0.00122 -0.00217
Br31 -0.01402 0.02418 -0.03346
Br32 0.00006 -0.00033 0.00043
Br33 0.00060 0.00028 0.00002
Br34 -0.00088 -0.00027 -0.00108
Br35 0.00001 0.00020 -0.00036
Br36 0.00005 -0.00115 -0.00014
Pd1 -0.00070 -0.00020 0.00038
Pd2 0.00011 -0.00006 0.00020
Hg1 -0.03363 -0.03996 0.06746
Hg2 0.00136 -0.00046 0.00102
Hg3 0.00033 0.00033 -0.00068
Hg4 0.00031 0.00050 -0.00205
Hg5 0.00091 -0.00121 -0.00143
Hg6 0.00027 -0.00147 0.00715

Hg2 moved by 0.01500 0.00000 0.00001; energy -272350.998344
Na1 0.00019 -0.00003 0.00070
Na2 -0.00096 0.00271 -0.00379
Na3 0.00285 -0.00313 -0.00295
Na4 -0.00015 -0.00023 -0.00067
Na5 0.00210 -0.00226 -0.00355
Na6 -0.00109 0.00333 0.00324
Na7 -0.00035 -0.00023 0.00012
Na8 -0.00078 0.00424 0.00423
Na9 0.00003 0.00053 -0.00043
Ca1 -0.00029 -0.00083 -0.00017
Cu1 0.00001 -0.00025 0.00037
Cu2 0.00088 0.00047 -0.00061
Cu3 -0.00029 -0.00066 -0.00046
Cu4 -0.00074 0.00160 0.00111
Cu5 0.00126 0.00044 0.00007
Cu6 0.00140 0.00077 0.00067
Cu7 0.00042 -0.00019 -0.00055
Cu8 0.00049 0.00070 -0.00120
Cu9 -0.00015 0.00014 0.00003
Br1 0.00022 -0.00054 -0.00030
Br2 0.00101 0.00130 -0.00023
Br3 -0.00021 -0.00088 -0.00015
Br4 0.00011 -0.00040 -0.00072
Br5 0.00060 0.00046 -0.00007
Br6 0.07933 0.02997 -0.00441
Br7 0.00153 -0.00024 -0.00180
Br8 -0.00038 -0.00005 0.00049
Br9 -0.00040 0.00018 -0.00123
Br10 0.00041 -0.00085 -0.00017
Br11 0.00005 -0.00167 0.00248
Br12 -0.00068 -0.00052 0.00050
Br13 0.00023 0.00110 -0.00014
Br14 0.00003 -0.00058 0.00070
Br15 -0.00005 0.00037 -0.00024
Br16 -0.00090 -0.00040 0.00038
Br17 0.00010 -0.00110 0.00009
Br18 -0.00166 -0.00099 0.00003
Br19 0.00100 0.00028 -0.00009
Br20 0.00005 -0.00134 0.00026
Br21 0.08989 0.03004 -0.00056
Br22 -0.00188 0.00004 0.00062
Br23 0.00012 -0.00004 -0.00007
Br24 0.00003 0.00018 -0.00017
Br25 0.00078 0.00043 0.00138
Br26 -0.00096 0.00014 0.00065
Br27 -0.00003 -0.00117 -0.00007
Br28 -0.00165 -0.00085 0.00233
Br29 0.00061 0.00004 0.00037
Br30 -0.00008 0.00019 0.00022
Br31 -0.00085 -0.00010 -0.00042
Br32 0.00160 -0.00004 -0.00086
Br33 0.00000 0.00035 0.00028
Br34 -0.00014 -0.00021 0.00016
Br35 -0.00060 0.00016 -0.00017
Br36 0.00017 -0.00037 0.00016
Pd1 -0.00101 -0.00177 0.00059
Pd2 -0.00014 -0.00167 0.00097
Hg1 0.00117 0.00037 0.00044
Hg2 -0.17072 -0.05737 0.00265
Hg3 -0.00091 0.00057 0.00019
Hg4 -0.00027 -0.00057 -0.00005
Hg5 0.00030 -0.00041 -0.00057
Hg6 -0.00059 0.00085 0.00036

Hg2 moved by -0.01500 0.00000 -0.00001; energy -272350.998317
Na1 -0.00058 0.00034 -0.00006
Na2 0.00198 -0.00290 0.00278
Na3 -0.00355 0.00273 0.00378
Na4 -0.00083 0.00013 0.00007
Na5 -0.00335 0.00249 0.00299
Na6 0.00150 -0.00362 -0.00342
Na7 -0.00062 0.00022 0.00056
Na8 0.00210 -0.00332 -0.00371
Na9 0.00100 -0.00013 -0.00006
Ca1 -0.00078 0.00003 0.00100
Cu1 -0.00079 -0.00022 -0.00072
Cu2 -0.00164 -0.00055 -0.00082
Cu3 0.00099 0.00179 0.00090
Cu4 0.00164 0.00076 -0.00001
Cu5 0.00073 0.00041 -0.00070
Cu6 0.00067 0.00205 0.00016
Cu7 0.00017 -0.00001 -0.00097
Cu8 0.00121 0.00061 -0.00132
Cu9 -0.00120 0.00040 -0.00003
Br1 -0.00004 -0.00003 -0.00026
Br2 0.00057 -0.00099 -0.00041
Br3 -0.00016 -0.00233 0.00007
Br4 0.00100 0.00052 0.00088
Br5 0.00099 0.00069 0.00009
Br6 -0.07472 -0.02729 0.00449
Br7 -0.00113 -0.00020 0.00116
Br8 0.00132 0.00003 0.00031
Br9 0.00070 0.00023 -0.00004
Br10 -0.00145 0.00093 0.00001
Br11 -0.00157 0.00109 -0.00143
Br12 0.00156 0.00047 -0.00059
Br13 0.00043 0.00023 -0.00007
Br14 -0.00050 0.00030 0.00073
Br15 0.00055 0.00047 0.00093
Br16 -0.00048 -0.00053 0.00057
Br17 -0.00066 -0.00005 -0.00058
Br18 -0.00145 -0.00124 0.00140
Br19 0.00095 0.00022 -0.00005
Br20 -0.00041 -0.00137 0.00010
Br21 -0.09726 -0.03189 0.00017
Br22 -0.00107 -0.00039 0.00049
Br23 0.00035 -0.00004 0.00022
Br24 0.00030 0.00004 0.00066
Br25 -0.00057 0.00046 -0.00119
Br26 0.00033 0.00049 -0.00138
Br27 0.00047 0.00009 -0.00181
Br28 0.00120 0.00180 -0.00511
Br29 0.00038 0.00055 -0.00001
Br30 0.00067 -0.00017 -0.00010
Br31 0.00163 -0.00098 -0.00047
Br32 -0.00134 0.00028 0.00170
Br33 0.00064 -0.00014 -0.00030
Br34 -0.00100 -0.00034 -0.00021
Br35 0.00032 0.00141 0.00060
Br36 0.00064 -0.00145 0.00027
Pd1 0.00017 0.00170 -0.00056
Pd2 0.00009 0.00088 -0.00058
Hg1 -0.00194 0.00103 0.00129
Hg2 0.17336 0.05682 -0.00114
Hg3 -0.00011 -0.00002 -0.00101
Hg4 -0.00097 -0.00041 -0.00047
Hg5 -0.00178 -0.00055 0.00028
Hg6 0.00138 -0.00148 0.00089

Hg2 moved by -0.00517 0.01408 0.00000; energy -272350.999468
Na1 -0.00057 0.00101 0.00035
Na2 0.00234 0.00075 -0.00118
Na3 -0.00298 -0.00146 0.00106
Na4 -0.00072 0.00086 -0.00032
Na5 -0.00255 -0.00148 -0.00005
Na6 0.00290 0.00043 0.00081
Na7 -0.00061 0.00005 0.00035
Na8 0.00337 0.00038 0.00082
Na9 0.00099 0.00023 -0.00069
Ca1 -0.00077 -0.00032 0.00069
Cu1 -0.00260 -0.00120 -0.00227
Cu2 -0.00041 0.00023 -0.00074
Cu3 0.00064 0.00339 0.00016
Cu4 0.00203 -0.00001 -0.00094
Cu5 0.00083 0.00045 -0.00023
Cu6 -0.00030 0.00291 0.00046
Cu7 -0.00008 0.00009 -0.00118
Cu8 0.00120 0.00051 -0.00094
Cu9 -0.00098 0.00016 0.00003
Br1 -0.00056 -0.00054 -0.00073
Br2 0.00077 -0.00049 -0.00055
Br3 -0.00002 -0.00331 0.00033
Br4 0.00047 0.00011 0.00018
Br5 0.00155 0.00103 0.00037
Br6 -0.00085 0.00292 0.00176
Br7 0.00008 0.00052 0.00285
Br8 0.00041 0.00015 0.00048
Br9 0.00040 0.00053 -0.00058
Br10 -0.00009 -0.00042 -0.00019
Br11 -0.00244 0.00223 -0.00343
Br12 0.00053 -0.00009 0.00038
Br13 0.00036 0.00082 -0.00031
Br14 -0.00060 -0.00018 0.00050
Br15 0.00090 0.00045 0.00226
Br16 -0.00062 -0.00046 0.00069
Br17 -0.00038 -0.00060 -0.00054
Br18 -0.00149 -0.00078 0.00072
Br19 0.00093 0.00007 -0.00024
Br20 -0.00050 -0.00135 -0.00001
Br21 -0.00218 0.00207 0.00201
Br22 -0.00047 -0.00059 0.00077
Br23 0.00029 0.00004 0.00023
Br24 0.00052 -0.00032 0.00148
Br25 -0.00081 0.00072 0.00044
Br26 -0.00049 0.00044 -0.00066
Br27 0.00024 -0.00045 -0.00123
Br28 -0.00079 0.00436 -0.01010
Br29 0.00033 0.00008 0.00053
Br30 0.00079 0.00000 -0.00028
Br31 0.00019 -0.00007 -0.00081
Br32 -0.00042 0.00181 0.00445
Br33 0.00081 -0.00009 -0.00051
Br34 -0.00115 -0.00063 -0.00018
Br35 -0.00020 0.00054 0.00014
Br36 0.00136 -0.00242 0.00049
Pd1 -0.00097 0.00329 -0.00145
Pd2 -0.00189 0.00267 -0.00218
Hg1 -0.00078 0.00059 0.00111
Hg2 0.00635 -0.01874 0.00670
Hg3 -0.00003 0.00012 -0.00007
Hg4 -0.00085 -0.00067 -0.00047
Hg5 -0.00203 -0.00014 -0.00136
Hg6 0.00163 -0.00020 0.00082

Hg2 moved by 0.00517 -0.01408 0.00000; energy -272350.999484
Na1 0.00018 -0.00070 0.00029
Na2 -0.00130 -0.00099 0.00021
Na3 0.00228 0.00099 -0.00028
Na4 -0.00025 -0.00095 -0.00029
Na5 0.00128 0.00177 -0.00044
Na6 -0.00244 -0.00077 -0.00103
Na7 -0.00035 -0.00005 0.00033
Na8 -0.00209 0.00060 -0.00024
Na9 0.00004 0.00017 0.00020
Ca1 -0.00030 -0.00049 0.00014
Cu1 0.00183 0.00073 0.00193
Cu2 -0.00036 -0.00031 -0.00068
Cu3 0.00006 -0.00227 0.00030
Cu4 -0.00111 0.00238 0.00204
Cu5 0.00116 0.00039 -0.00041
Cu6 0.00237 -0.00010 0.00037
Cu7 0.00067 -0.00029 -0.00034
Cu8 0.00049 0.00080 -0.00158
Cu9 -0.00038 0.00036 -0.00005
Br1 0.00074 -0.00004 0.00018
Br2 0.00081 0.00078 -0.00009
Br3 -0.00034 0.00010 -0.00041
Br4 0.00063 -0.00001 -0.00004
Br5 0.00003 0.00011 -0.00035
Br6 0.00082 -0.00250 -0.00131
Br7 0.00041 -0.00109 -0.00369
Br8 0.00053 -0.00017 0.00030
Br9 -0.00009 -0.00011 -0.00068
Br10 -0.00095 0.00051 0.00003
Br11 0.00084 -0.00280 0.00438
Br12 0.00036 0.00005 -0.00049
Br13 0.00030 0.00052 0.00010
Br14 0.00014 -0.00010 0.00092
Br15 -0.00040 0.00038 -0.00160
Br16 -0.00076 -0.00046 0.00026
Br17 -0.00018 -0.00057 0.00005
Br18 -0.00162 -0.00145 0.00070
Br19 0.00101 0.00042 0.00009
Br20 0.00014 -0.00137 0.00038
Br21 0.00074 -0.00149 -0.00242
Br22 -0.00247 0.00025 0.00034
Br23 0.00019 -0.00012 -0.00009
Br24 -0.00018 0.00053 -0.00097
Br25 0.00101 0.00017 -0.00027
Br26 -0.00014 0.00019 -0.00004
Br27 0.00019 -0.00064 -0.00063
Br28 0.00045 -0.00347 0.00765
Br29 0.00067 0.00051 -0.00017
Br30 -0.00019 0.00003 0.00040
Br31 0.00058 -0.00102 -0.00005
Br32 0.00056 -0.00136 -0.00338
Br33 -0.00019 0.00030 0.00050
Br34 0.00002 0.00008 0.00013
Br35 -0.00007 0.00103 0.00030
Br36 -0.00055 0.00060 -0.00006
Pd1 0.00014 -0.00338 0.00150
Pd2 0.00181 -0.00342 0.00255
Hg1 0.00002 0.00083 0.00059
Hg2 -0.00505 0.01805 -0.00583
Hg3 -0.00099 0.00042 -0.00072
Hg4 -0.00039 -0.00031 -0.00002
Hg5 0.00054 -0.00083 0.00110
Hg6 -0.00085 -0.00042 0.00041

Hg2 moved by -0.00391 -0.00589 0.01323; energy -272350.999170
Na1 -0.00014 -0.00011 -0.00008
Na2 -0.00155 -0.00331 0.00118
Na3 -0.00219 0.00101 0.00109
Na4 -0.00070 -0.00023 -0.00024
Na5 -0.00283 0.00160 0.00116
Na6 0.00127 -0.00094 -0.00237
Na7 -0.00051 0.00014 0.00095
Na8 0.00224 0.00072 -0.00114
Na9 0.00010 -0.00034 0.00085
Ca1 -0.00059 -0.00003 0.00142
Cu1 0.00360 0.00156 0.00343
Cu2 -0.00070 -0.00059 -0.00066
Cu3 -0.00117 -0.00412 -0.00058
Cu4 -0.00111 0.00227 0.00371
Cu5 0.00111 0.00069 0.00002
Cu6 0.00442 -0.00076 -0.00034
Cu7 0.00103 -0.00038 -0.00019
Cu8 0.00099 0.00072 -0.00118
Cu9 -0.00055 0.00036 -0.00043
Br1 -0.00010 -0.00032 -0.00031
Br2 0.00021 -0.00016 0.00007
Br3 -0.00050 -0.00176 0.00082
Br4 0.00071 0.00019 0.00050
Br5 -0.00087 -0.00003 -0.00058
Br6 -0.03262 -0.01182 0.00338
Br7 -0.00040 -0.00008 0.00269
Br8 0.00095 -0.00003 0.00051
Br9 -0.00044 -0.00025 -0.00085
Br10 -0.00090 0.00104 0.00033
Br11 0.00099 -0.00368 0.00860
Br12 0.00080 0.00016 -0.00089
Br13 0.00001 0.00073 0.00003
Br14 -0.00050 -0.00068 0.00046
Br15 -0.00085 0.00025 -0.00248
Br16 -0.00074 -0.00044 0.00023
Br17 -0.00045 0.00016 -0.00035
Br18 -0.00216 -0.00173 0.00050
Br19 0.00089 0.00019 -0.00067
Br20 -0.00010 -0.00132 -0.00022
Br21 -0.04134 -0.01209 -0.00066
Br22 -0.00327 0.00053 0.00001
Br23 0.00022 -0.00006 -0.00033
Br24 -0.00061 0.00082 -0.00179
Br25 0.00139 0.00055 -0.00145
Br26 0.00093 0.00069 -0.00063
Br27 0.00029 -0.00039 -0.00075
Br28 0.00354 -0.00756 0.01635
Br29 0.00076 0.00093 -0.00050
Br30 0.00040 -0.00012 -0.00007
Br31 0.00100 -0.00112 0.00046
Br32 -0.00043 0.00034 0.00290
Br33 0.00063 -0.00019 -0.00040
Br34 0.00079 0.00078 -0.00026
Br35 0.00005 0.00134 0.00073
Br36 0.00050 -0.00056 0.00137
Pd1 -0.00007 0.00072 -0.00260
Pd2 0.00029 -0.00033 -0.00185
Hg1 -0.00094 0.00083 0.00038
Hg2 0.06926 0.03704 -0.03164
Hg3 -0.00023 0.00079 -0.00020
Hg4 -0.00047 -0.00047 0.00003
Hg5 0.00110 -0.00037 0.00194
Hg6 -0.00039 -0.00077 0.00060

Hg2 moved by 0.00391 0.00589 -0.01323; energy -272350.999159
Na1 -0.00025 0.00042 0.00071
Na2 0.00262 0.00312 -0.00214
Na3 0.00152 -0.00144 -0.00032
Na4 -0.00028 0.00014 -0.00036
Na5 0.00157 -0.00134 -0.00165
Na6 -0.00086 0.00061 0.00213
Na7 -0.00045 -0.00015 -0.00027
Na8 -0.00093 0.00024 0.00173
Na9 0.00093 0.00074 -0.00133
Ca1 -0.00048 -0.00077 -0.00059
Cu1 -0.00432 -0.00201 -0.00373
Cu2 -0.00007 0.00051 -0.00076
Cu3 0.00185 0.00517 0.00100
Cu4 0.00205 0.00007 -0.00266
Cu5 0.00087 0.00016 -0.00065
Cu6 -0.00242 0.00362 0.00120
Cu7 -0.00045 0.00019 -0.00133
Cu8 0.00070 0.00058 -0.00135
Cu9 -0.00079 0.00017 0.00041
Br1 0.00029 -0.00025 -0.00023
Br2 0.00136 0.00044 -0.00070
Br3 0.00015 -0.00144 -0.00091
Br4 0.00039 -0.00008 -0.00036
Br5 0.00244 0.00117 0.00060
Br6 0.03378 0.01259 -0.00262
Br7 0.00082 -0.00039 -0.00334
Br8 -0.00001 0.00001 0.00026
Br9 0.00073 0.00066 -0.00041
Br10 -0.00015 -0.00094 -0.00050
Br11 -0.00277 0.00333 -0.00808
Br12 0.00009 -0.00020 0.00078
Br13 0.00065 0.00060 -0.00025
Br14 0.00004 0.00039 0.00096
Br15 0.00135 0.00058 0.00313
Br16 -0.00064 -0.00049 0.00071
Br17 -0.00010 -0.00131 -0.00014
Br18 -0.00093 -0.00049 0.00092
Br19 0.00105 0.00031 0.00053
Br20 -0.00026 -0.00140 0.00058
Br21 0.03888 0.01253 -0.00027
Br22 0.00035 -0.00088 0.00109
Br23 0.00025 -0.00002 0.00048
Br24 0.00094 -0.00061 0.00232
Br25 -0.00121 0.00034 0.00163
Br26 -0.00155 -0.00007 -0.00007
Br27 0.00015 -0.00070 -0.00110
Br28 -0.00348 0.00792 -0.01795
Br29 0.00023 -0.00035 0.00085
Br30 0.00019 0.00015 0.00021
Br31 -0.00024 0.00003 -0.00132
Br32 0.00066 -0.00012 -0.00208
Br33 0.00000 0.00040 0.00037
Br34 -0.00191 -0.00132 0.00021
Br35 -0.00033 0.00024 -0.00029
Br36 0.00031 -0.00125 -0.00093
Pd1 -0.00077 -0.00078 0.00263
Pd2 -0.00033 -0.00048 0.00226
Hg1 0.00017 0.00059 0.00131
Hg2 -0.06841 -0.03752 0.03236
Hg3 -0.00080 -0.00025 -0.00059
Hg4 -0.00078 -0.00051 -0.00052
Hg5 -0.00258 -0.00058 -0.00218
Hg6 0.00117 0.00013 0.00062

Hg3 moved by 0.01500 0.00000 0.00001; energy -272350.999413
Na1 -0.00006 0.00020 0.00001
Na2 0.00012 0.00086 -0.00148
Na3 -0.00020 -0.00017 0.00070
Na4 0.00221 0.00110 -0.00302
Na5 -0.00002 -0.00086 -0.00134
Na6 -0.00028 -0.00014 -0.00005
Na7 0.00039 -0.00101 0.00134
Na8 0.00040 0.00227 0.00584
Na9 0.00002 0.00119 0.00071
Ca1 0.00675 0.00273 0.00592
Cu1 -0.00069 -0.00044 -0.00047
Cu2 -0.00037 -0.00003 -0.00042
Cu3 0.00050 0.00060 0.00025
Cu4 0.00121 0.00180 0.00067
Cu5 0.00415 0.00096 -0.00347
Cu6 0.00140 0.00146 0.00066
Cu7 0.00028 -0.00021 -0.00088
Cu8 0.00200 0.00129 -0.00261
Cu9 -0.00007 0.00036 -0.00005
Br1 0.00078 -0.00018 0.00053
Br2 0.00033 0.00008 0.00009
Br3 -0.00043 -0.00140 -0.00019
Br4 0.00336 0.00010 -0.00223
Br5 0.00103 0.00073 0.00020
Br6 -0.00005 0.00007 0.00024
Br7 -0.00044 -0.00049 -0.00061
Br8 0.00117 0.00057 -0.00014
Br9 0.00010 0.00026 0.00027
Br10 -0.00096 -0.00022 0.00028
Br11 -0.00129 -0.00075 0.00020
Br12 0.00177 0.00083 -0.00118
Br13 0.00038 0.00058 -0.00013
Br14 0.01269 -0.00032 0.00237
Br15 0.00186 0.00154 0.00146
Br16 -0.00314 -0.00035 0.00111
Br17 -0.00029 -0.00055 -0.00060
Br18 0.00242 0.00316 0.00141
Br19 0.00297 -0.00018 0.01087
Br20 -0.00099 -0.00191 0.00041
Br21 -0.00030 0.00028 -0.00041
Br22 -0.00154 0.00049 0.00078
Br23 0.00101 0.00060 0.00053
Br24 -0.00037 -0.00053 0.00040
Br25 -0.00027 0.00042 -0.00003
Br26 -0.00128 -0.00026 -0.00100
Br27 0.00013 -0.00057 0.00005
Br28 -0.00008 0.00028 -0.00098
Br29 0.00112 -0.00075 -0.00009
Br30 -0.00047 0.00012 -0.00079
Br31 0.00014 -0.00049 -0.00045
Br32 -0.00005 0.00072 -0.00043
Br33 -0.00075 0.00133 -0.00038
Br34 -0.00082 -0.00047 -0.00001
Br35 -0.00024 0.00070 0.00007
Br36 0.00031 -0.00075 0.00008
Pd1 -0.00015 -0.00021 0.00048
Pd2 0.00023 -0.00100 0.00076
Hg1 0.00067 0.00048 0.00012
Hg2 0.00029 0.00007 0.00091
Hg3 -0.02723 -0.00319 -0.01591
Hg4 -0.00484 -0.00224 -0.00009
Hg5 -0.00470 -0.00897 0.00026
Hg6 0.00018 0.00044 -0.00054

Hg3 moved by -0.01500 0.00000 -0.00001; energy -272350.999432
Na1 -0.00032 0.00011 0.00062
Na2 0.00090 -0.00106 0.00049
Na3 -0.00047 -0.00023 0.00012
Na4 -0.00317 -0.00120 0.00248
Na5 -0.00126 0.00112 0.00084
Na6 0.00069 -0.00016 -0.00014
Na7 -0.00136 0.00101 -0.00068
Na8 0.00089 -0.00130 -0.00523
Na9 0.00100 -0.00079 -0.00120
Ca1 -0.00780 -0.00357 -0.00523
Cu1 -0.00009 -0.00002 0.00012
Cu2 -0.00040 -0.00005 -0.00100
Cu3 0.00020 0.00052 0.00018
Cu4 -0.00031 0.00056 0.00043
Cu5 -0.00211 -0.00010 0.00279
Cu6 0.00067 0.00136 0.00017
Cu7 0.00030 0.00000 -0.00064
Cu8 -0.00032 0.00003 0.00009
Cu9 -0.00127 0.00017 0.00005
Br1 -0.00059 -0.00040 -0.00107
Br2 0.00124 0.00020 -0.00073
Br3 0.00007 -0.00179 0.00010
Br4 -0.00237 0.00002 0.00216
Br5 0.00055 0.00042 -0.00017
Br6 0.00014 0.00035 0.00022
Br7 0.00087 0.00006 -0.00004
Br8 -0.00024 -0.00059 0.00093
Br9 0.00020 0.00015 -0.00152
Br10 -0.00010 0.00030 -0.00045
Br11 -0.00028 0.00016 0.00086
Br12 -0.00087 -0.00086 0.00108
Br13 0.00027 0.00076 -0.00009
Br14 -0.01222 -0.00029 -0.00079
Br15 -0.00135 -0.00070 -0.00077
Br16 0.00174 -0.00057 -0.00014
Br17 -0.00027 -0.00060 0.00009
Br18 -0.00551 -0.00522 0.00000
Br19 -0.00106 0.00070 -0.01076
Br20 0.00064 -0.00083 -0.00004
Br21 -0.00136 0.00022 0.00001
Br22 -0.00140 -0.00083 0.00033
Br23 -0.00054 -0.00068 -0.00037
Br24 0.00070 0.00075 0.00010
Br25 0.00048 0.00047 0.00021
Br26 0.00062 0.00088 0.00029
Br27 0.00030 -0.00051 -0.00190
Br28 -0.00028 0.00065 -0.00173
Br29 -0.00016 0.00130 0.00045
Br30 0.00105 -0.00009 0.00092
Br31 0.00064 -0.00059 -0.00044
Br32 0.00028 -0.00049 0.00125
Br33 0.00133 -0.00110 0.00038
Br34 -0.00031 -0.00008 -0.00004
Br35 -0.00005 0.00086 0.00035
Br36 0.00050 -0.00106 0.00035
Pd1 -0.00068 0.00015 -0.00044
Pd2 -0.00027 0.00018 -0.00035
Hg1 -0.00141 0.00090 0.00159
Hg2 0.00109 -0.00065 0.00018
Hg3 0.02549 0.00392 0.01493
Hg4 0.00363 0.00126 -0.00042
Hg5 0.00317 0.00790 -0.00054
Hg6 0.00059 -0.00106 0.00177

Hg3 moved by -0.00517 0.01408 0.00000; energy -272350.999496
Na1 -0.00029 0.00030 0.00014
Na2 0.00075 0.00088 -0.00106
Na3 -0.00031 -0.00013 0.00049
Na4 -0.00038 -0.00154 -0.00033
Na5 -0.00131 0.00044 0.00036
Na6 0.00032 -0.00044 -0.00017
Na7 -0.00109 0.00032 -0.00022
Na8 0.00255 -0.00243 0.00125
Na9 0.00091 0.00130 0.00038
Ca1 0.00023 -0.00400 0.00038
Cu1 -0.00056 -0.00003 0.00049
Cu2 -0.00060 0.00000 -0.00124
Cu3 0.00031 0.00066 0.00004
Cu4 0.00102 0.00127 0.00042
Cu5 -0.00098 -0.00066 0.00176
Cu6 0.00087 0.00200 0.00042
Cu7 0.00018 0.00066 -0.00078
Cu8 0.00317 0.00128 -0.00374
Cu9 -0.00103 0.00022 0.00025
Br1 0.00039 -0.00010 0.00066
Br2 0.00090 0.00022 -0.00050
Br3 -0.00034 -0.00187 0.00026
Br4 -0.00087 0.00279 0.00280
Br5 0.00097 0.00044 -0.00017
Br6 0.00006 0.00023 0.00008
Br7 0.00045 0.00013 -0.00024
Br8 0.00117 -0.00067 -0.00044
Br9 0.00039 0.00033 -0.00131
Br10 -0.00043 0.00016 0.00021
Br11 -0.00119 -0.00126 -0.00016
Br12 0.00025 -0.00077 0.00072
Br13 0.00036 0.00063 -0.00007
Br14 -0.00692 0.00086 -0.00005
Br15 0.00006 -0.00078 -0.00016
Br16 0.00029 -0.00096 -0.00015
Br17 -0.00011 -0.00057 0.00005
Br18 0.00200 0.00676 0.00267
Br19 -0.00045 0.00177 0.00060
Br20 -0.00094 -0.00022 0.00031
Br21 -0.00110 0.00012 -0.00056
Br22 -0.00069 -0.00170 0.00036
Br23 0.00106 -0.00071 0.00096
Br24 -0.00021 -0.00131 0.00039
Br25 0.00047 -0.00030 0.00015
Br26 -0.00014 0.00038 -0.00065
Br27 0.00031 -0.00092 -0.00096
Br28 -0.00030 0.00051 -0.00175
Br29 -0.00060 0.00076 -0.00021
Br30 0.00017 0.00035 0.00021
Br31 0.00043 -0.00053 -0.00075
Br32 0.00016 0.00000 0.00026
Br33 0.00085 0.00126 0.00045
Br34 -0.00077 -0.00042 0.00003
Br35 -0.00030 0.00109 0.00069
Br36 0.00043 -0.00104 0.00040
Pd1 -0.00066 0.00001 -0.00015
Pd2 0.00012 -0.00023 -0.00008
Hg1 -0.00055 0.00112 0.00126
Hg2 0.00111 -0.00046 0.00103
Hg3 0.00493 -0.01636 -0.00343
Hg4 -0.00468 0.00441 0.00000
Hg5 -0.00117 0.00691 -0.00098
Hg6 0.00131 -0.00018 -0.00064

Hg3 moved by 0.00517 -0.01408 0.00000; energy -272350.999483
Na1 -0.00010 0.00001 0.00049
Na2 0.00027 -0.00108 0.00008
Na3 -0.00036 -0.00028 0.00033
Na4 -0.00055 0.00147 -0.00025
Na5 0.00003 -0.00020 -0.00088
Na6 0.00008 0.00014 -0.00002
Na7 0.00012 -0.00034 0.00089
Na8 -0.00129 0.00333 -0.00071
Na9 0.00012 -0.00090 -0.00087
Ca1 -0.00118 0.00323 0.00041
Cu1 -0.00022 -0.00043 -0.00084
Cu2 -0.00017 -0.00008 -0.00018
Cu3 0.00039 0.00046 0.00039
Cu4 -0.00012 0.00109 0.00068
Cu5 0.00298 0.00151 -0.00241
Cu6 0.00119 0.00082 0.00042
Cu7 0.00040 -0.00086 -0.00074
Cu8 -0.00148 0.00004 0.00119
Cu9 -0.00032 0.00031 -0.00025
Br1 -0.00020 -0.00048 -0.00120
Br2 0.00067 0.00007 -0.00014
Br3 -0.00002 -0.00133 -0.00035
Br4 0.00193 -0.00274 -0.00291
Br5 0.00061 0.00071 0.00019
Br6 0.00004 0.00020 0.00038
Br7 -0.00003 -0.00056 -0.00040
Br8 -0.00023 0.00065 0.00123
Br9 -0.00008 0.00009 0.00004
Br10 -0.00062 -0.00008 -0.00038
Br11 -0.00039 0.00066 0.00121
Br12 0.00064 0.00073 -0.00082
Br13 0.00029 0.00070 -0.00014
Br14 0.00681 -0.00121 0.00152
Br15 0.00044 0.00161 0.00084
Br16 -0.00168 0.00003 0.00111
Br17 -0.00045 -0.00059 -0.00054
Br18 -0.00482 -0.00857 -0.00125
Br19 0.00231 -0.00128 -0.00032
Br20 0.00057 -0.00250 0.00006
Br21 -0.00056 0.00038 0.00015
Br22 -0.00226 0.00135 0.00075
Br23 -0.00058 0.00063 -0.00080
Br24 0.00054 0.00153 0.00012
Br25 -0.00027 0.00119 0.00003
Br26 -0.00052 0.00023 -0.00006
Br27 0.00012 -0.00016 -0.00088
Br28 -0.00005 0.00042 -0.00096
Br29 0.00161 -0.00018 0.00057
Br30 0.00040 -0.00032 -0.00008
Br31 0.00034 -0.00056 -0.00014
Br32 0.00007 0.00023 0.00055
Br33 -0.00022 -0.00103 -0.00046
Br34 -0.00037 -0.00013 -0.00008
Br35 0.00002 0.00048 -0.00026
Br36 0.00038 -0.00077 0.00003
Pd1 -0.00018 -0.00008 0.00018
Pd2 -0.00016 -0.00058 0.00049
Hg1 -0.00019 0.00027 0.00045
Hg2 0.00028 -0.00012 0.00005
Hg3 -0.00654 0.01662 0.00242
Hg4 0.00340 -0.00533 -0.00051
Hg5 -0.00030 -0.00794 0.00071
Hg6 -0.00053 -0.00044 0.00185

Hg3 moved by -0.00391 -0.00589 0.01323; energy -272350.998317
Na1 -0.00035 -0.00016 0.00123
Na2 0.00029 -0.00132 -0.00003
Na3 -0.00018 0.00000 0.00110
Na4 -0.00603 -0.00137 0.00058
Na5 -0.00102 0.00061 -0.00031
Na6 -0.00001 -0.00034 0.00083
Na7 -0.00022 0.00007 -0.00017
Na8 0.00564 0.00397 -0.00101
Na9 0.00081 -0.00023 -0.00123
Ca1 0.00500 0.00279 -0.00435
Cu1 -0.00049 0.00009 0.00006
Cu2 -0.00020 -0.00029 -0.00008
Cu3 0.00050 0.00080 0.00070
Cu4 -0.00021 0.00077 0.00044
Cu5 0.00079 0.00087 -0.00089
Cu6 0.00091 0.00102 0.00017
Cu7 0.00031 -0.00030 -0.00070
Cu8 -0.00062 -0.00011 -0.00012
Cu9 -0.00074 0.00024 0.00071
Br1 0.00074 0.00018 -0.00099
Br2 0.00179 0.00023 -0.00057
Br3 -0.00001 -0.00119 -0.00023
Br4 -0.01482 -0.00206 0.10093
Br5 0.00100 0.00057 -0.00018
Br6 0.00042 0.00032 0.00009
Br7 0.00015 -0.00023 -0.00033
Br8 0.00005 -0.00059 0.00181
Br9 0.00064 0.00019 -0.00085
Br10 0.00025 0.00054 -0.00054
Br11 -0.00034 0.00032 0.00120
Br12 -0.00045 0.00045 0.00049
Br13 0.00033 0.00069 -0.00009
Br14 0.00136 -0.00170 0.00136
Br15 0.00022 0.00007 0.00071
Br16 -0.00107 -0.00048 0.00084
Br17 -0.00078 -0.00076 -0.00043
Br18 -0.00471 -0.00586 -0.00005
Br19 0.01587 0.00607 0.09847
Br20 0.00045 -0.00165 0.00031
Br21 -0.00189 -0.00045 -0.00045
Br22 -0.00184 0.00022 0.00085
Br23 -0.00057 0.00054 0.00022
Br24 0.00054 0.00089 0.00029
Br25 0.00012 0.00079 0.00032
Br26 -0.00165 -0.00069 -0.00064
Br27 0.00018 -0.00047 -0.00307
Br28 -0.00031 0.00029 -0.00179
Br29 0.00100 0.00024 0.00306
Br30 -0.00057 -0.00002 -0.00027
Br31 0.00039 -0.00074 -0.00089
Br32 -0.00004 0.00034 -0.00036
Br33 0.00034 -0.00047 0.00262
Br34 -0.00076 -0.00024 -0.00026
Br35 0.00008 0.00090 -0.00046
Br36 0.00028 -0.00084 0.00005
Pd1 -0.00047 -0.00008 -0.00037
Pd2 -0.00029 -0.00080 0.00033
Hg1 0.00006 0.00167 0.00196
Hg2 0.00122 0.00013 0.00076
Hg3 -0.00464 0.00110 -0.19795
Hg4 0.00291 -0.00180 -0.00292
Hg5 0.00104 -0.00113 -0.00230
Hg6 -0.00039 -0.00163 0.00239

Hg3 moved by 0.00391 0.00589 -0.01323; energy -272350.998338
Na1 -0.00004 0.00048 -0.00060
Na2 0.00073 0.00111 -0.00096
Na3 -0.00049 -0.00041 -0.00029
Na4 0.00502 0.00129 -0.00115
Na5 -0.00025 -0.00038 -0.00021
Na6 0.00042 0.00004 -0.00102
Na7 -0.00075 -0.00008 0.00085
Na8 -0.00431 -0.00304 0.00154
Na9 0.00022 0.00063 0.00074
Ca1 -0.00606 -0.00358 0.00517
Cu1 -0.00029 -0.00056 -0.00040
Cu2 -0.00056 0.00021 -0.00134
Cu3 0.00020 0.00032 -0.00026
Cu4 0.00112 0.00159 0.00066
Cu5 0.00119 -0.00002 0.00027
Cu6 0.00115 0.00181 0.00066
Cu7 0.00028 0.00010 -0.00081
Cu8 0.00232 0.00142 -0.00241
Cu9 -0.00061 0.00029 -0.00071
Br1 -0.00057 -0.00077 0.00046
Br2 -0.00021 0.00005 -0.00007
Br3 -0.00035 -0.00201 0.00015
Br4 0.01515 0.00256 -0.09455
Br5 0.00058 0.00057 0.00020
Br6 -0.00032 0.00011 0.00037
Br7 0.00027 -0.00019 -0.00030
Br8 0.00089 0.00057 -0.00101
Br9 -0.00034 0.00023 -0.00041
Br10 -0.00129 -0.00045 0.00037
Br11 -0.00124 -0.00092 -0.00015
Br12 0.00133 -0.00049 -0.00058
Br13 0.00032 0.00064 -0.00012
Br14 -0.00193 0.00145 0.00001
Br15 0.00028 0.00076 -0.00003
Br16 -0.00030 -0.00045 0.00011
Br17 0.00022 -0.00040 -0.00007
Br18 0.00168 0.00377 0.00159
Br19 -0.01539 -0.00656 -0.10323
Br20 -0.00081 -0.00106 0.00005
Br21 0.00021 0.00095 0.00004
Br22 -0.00110 -0.00057 0.00025
Br23 0.00105 -0.00063 -0.00007
Br24 -0.00021 -0.00068 0.00021
Br25 0.00009 0.00011 -0.00014
Br26 0.00101 0.00132 -0.00007
Br27 0.00025 -0.00062 0.00121
Br28 -0.00004 0.00064 -0.00093
Br29 -0.00002 0.00033 -0.00271
Br30 0.00116 0.00005 0.00040
Br31 0.00038 -0.00034 0.00000
Br32 0.00027 -0.00012 0.00118
Br33 0.00029 0.00068 -0.00264
Br34 -0.00037 -0.00031 0.00021
Br35 -0.00037 0.00067 0.00089
Br36 0.00053 -0.00097 0.00039
Pd1 -0.00037 0.00001 0.00040
Pd2 0.00024 0.00000 0.00007
Hg1 -0.00082 -0.00028 -0.00024
Hg2 0.00018 -0.00072 0.00032
Hg3 0.00590 -0.00014 0.19546
Hg4 -0.00417 0.00083 0.00241
Hg5 -0.00252 0.00019 0.00200
Hg6 0.00118 0.00101 -0.00116

Hg4 moved by 0.01500 0.00000 0.00001; energy -272350.999422
Na1 -0.00066 0.00024 0.00044
Na2 0.00101 -0.00076 -0.00126
Na3 -0.00064 -0.00019 0.00029
Na4 -0.00093 0.00075 -0.00120
Na5 0.00196 0.00108 -0.00334
Na6 0.00028 -0.00035 -0.00030
Na7 0.00315 0.00127 0.00323
Na8 0.00140 -0.00066 0.00275
Na9 0.00104 -0.00049 0.00056
Ca1 -0.00119 0.00158 0.00231
Cu1 -0.00046 -0.00037 -0.00013
Cu2 -0.00036 -0.00017 -0.00075
Cu3 0.00048 0.00042 0.00036
Cu4 0.00358 0.00213 0.00046
Cu5 0.00125 0.00035 -0.00071
Cu6 0.00208 0.00164 0.00160
Cu7 0.00092 0.00031 -0.00208
Cu8 0.00339 0.00197 -0.00379
Cu9 -0.00029 0.00009 -0.00015
Br1 0.00115 0.00003 0.00090
Br2 0.00058 -0.00008 -0.00001
Br3 -0.00048 -0.00206 -0.00038
Br4 0.00182 0.00081 -0.00108
Br5 0.00141 0.00079 0.00046
Br6 -0.00039 0.00022 0.00051
Br7 -0.00027 -0.00018 -0.00038
Br8 0.00297 0.00021 0.00194
Br9 0.00000 0.00030 -0.00045
Br10 -0.00045 0.00003 -0.00001
Br11 -0.00217 -0.00044 0.00034
Br12 0.00116 0.00032 -0.00045
Br13 0.00063 0.00070 -0.00034
Br14 -0.00022 0.00127 0.00068
Br15 0.00120 0.00095 0.00098
Br16 -0.00144 -0.00131 0.00062
Br17 -0.00042 -0.00058 -0.00037
Br18 0.01035 -0.00364 0.00104
Br19 0.00243 0.00095 0.00100
Br20 -0.00244 -0.00128 0.00048
Br21 -0.00052 0.00027 -0.00064
Br22 0.00138 0.00322 0.00077
Br23 0.00367 0.00010 0.00920
Br24 -0.00063 -0.00028 0.00030
Br25 -0.00215 0.00083 -0.00012
Br26 -0.00044 -0.00001 -0.00042
Br27 0.00020 -0.00067 -0.00092
Br28 -0.00016 0.00043 -0.00115
Br29 0.00072 0.00033 0.00014
Br30 -0.00001 -0.00022 -0.00029
Br31 0.00039 -0.00070 0.00033
Br32 0.00011 0.00016 0.00038
Br33 0.00170 -0.00127 -0.00079
Br34 -0.00124 -0.00048 -0.00039
Br35 -0.00028 0.00082 0.00027
Br36 0.00016 -0.00024 -0.00042
Pd1 -0.00026 -0.00046 0.00041
Pd2 -0.00033 -0.00037 0.00049
Hg1 -0.00077 0.00133 -0.00005
Hg2 0.00105 -0.00041 0.00077
Hg3 -0.00478 -0.00563 -0.00025
Hg4 -0.02594 -0.00128 -0.01072
Hg5 -0.00468 -0.00124 -0.00006
Hg6 0.00136 -0.00010 -0.00064

Hg4 moved by -0.01500 0.00000 -0.00001; energy -272350.999443
Na1 0.00026 0.00007 0.00019
Na2 0.00001 0.00057 0.00028
Na3 -0.00004 -0.00022 0.00051
Na4 -0.00006 -0.00084 0.00061
Na5 -0.00321 -0.00085 0.00288
Na6 0.00014 0.00005 0.00011
Na7 -0.00410 -0.00130 -0.00262
Na8 -0.00008 0.00158 -0.00218
Na9 -0.00001 0.00090 -0.00106
Ca1 0.00012 -0.00238 -0.00150
Cu1 -0.00032 -0.00010 -0.00021
Cu2 -0.00040 0.00008 -0.00068
Cu3 0.00023 0.00070 0.00008
Cu4 -0.00270 0.00022 0.00063
Cu5 0.00074 0.00049 0.00007
Cu6 -0.00002 0.00119 -0.00077
Cu7 -0.00034 -0.00051 0.00056
Cu8 -0.00167 -0.00065 0.00122
Cu9 -0.00105 0.00043 0.00015
Br1 -0.00097 -0.00059 -0.00142
Br2 0.00099 0.00036 -0.00063
Br3 0.00012 -0.00115 0.00030
Br4 -0.00070 -0.00069 0.00121
Br5 0.00018 0.00035 -0.00043
Br6 0.00047 0.00021 -0.00006
Br7 0.00069 -0.00024 -0.00026
Br8 -0.00224 -0.00022 -0.00156
Br9 0.00030 0.00012 -0.00081
Br10 -0.00060 0.00006 -0.00016
Br11 0.00061 -0.00016 0.00069
Br12 -0.00027 -0.00036 0.00035
Br13 0.00003 0.00063 0.00012
Br14 -0.00025 -0.00153 0.00074
Br15 -0.00070 -0.00012 -0.00030
Br16 0.00006 0.00039 0.00033
Br17 -0.00014 -0.00057 -0.00013
Br18 -0.01266 0.00109 0.00035
Br19 -0.00047 -0.00044 -0.00112
Br20 0.00207 -0.00142 -0.00010
Br21 -0.00115 0.00023 0.00022
Br22 -0.00429 -0.00348 0.00033
Br23 -0.00324 -0.00017 -0.00883
Br24 0.00096 0.00049 0.00021
Br25 0.00233 0.00007 0.00031
Br26 -0.00020 0.00064 -0.00029
Br27 0.00024 -0.00042 -0.00095
Br28 -0.00019 0.00050 -0.00157
Br29 0.00028 0.00026 0.00022
Br30 0.00060 0.00024 0.00042
Br31 0.00039 -0.00039 -0.00119
Br32 0.00012 0.00005 0.00045
Br33 -0.00110 0.00145 0.00078
Br34 0.00009 -0.00007 0.00035
Br35 -0.00001 0.00075 0.00016
Br36 0.00064 -0.00154 0.00083
Pd1 -0.00057 0.00037 -0.00037
Pd2 0.00027 -0.00043 -0.00009
Hg1 -0.00002 0.00010 0.00175
Hg2 0.00036 -0.00018 0.00032
Hg3 0.00369 0.00609 -0.00057
Hg4 0.02419 0.00061 0.01043
Hg5 0.00317 0.00025 -0.00022
Hg6 -0.00056 -0.00053 0.00186

Hg4 moved by -0.00517 0.01408 0.00000; energy -272350.999459
Na1 -0.00002 -0.00002 0.00028
Na2 0.00016 0.00032 -0.00031
Na3 -0.00023 -0.00023 0.00056
Na4 -0.00010 0.00079 -0.00109
Na5 -0.00074 -0.00134 -0.00057
Na6 0.00014 0.00003 0.00013
Na7 -0.00073 -0.00151 0.00068
Na8 -0.00020 0.00132 -0.00144
Na9 0.00000 0.00055 -0.00050
Ca1 0.00029 0.00148 0.00201
Cu1 -0.00043 0.00001 -0.00049
Cu2 -0.00042 0.00009 -0.00042
Cu3 0.00023 0.00050 0.00020
Cu4 -0.00115 0.00034 0.00047
Cu5 0.00082 0.00093 -0.00009
Cu6 0.00261 0.00151 0.00204
Cu7 0.00159 0.00032 -0.00235
Cu8 -0.00082 -0.00078 0.00072
Cu9 -0.00071 0.00048 0.00019
Br1 -0.00051 -0.00037 -0.00111
Br2 0.00075 0.00015 -0.00009
Br3 -0.00069 -0.00233 -0.00055
Br4 0.00044 -0.00083 0.00098
Br5 0.00107 0.00081 0.00027
Br6 0.00005 0.00021 0.00010
Br7 0.00029 -0.00024 0.00006
Br8 -0.00047 0.00440 0.00440
Br9 0.00024 0.00005 -0.00074
Br10 -0.00073 -0.00010 -0.00011
Br11 -0.00049 0.00018 0.00039
Br12 0.00078 -0.00038 -0.00029
Br13 0.00039 0.00062 -0.00026
Br14 0.00047 -0.00229 0.00074
Br15 0.00082 -0.00017 0.00045
Br16 -0.00148 -0.00172 0.00048
Br17 -0.00021 -0.00059 -0.00023
Br18 -0.00913 0.00121 -0.00017
Br19 0.00057 -0.00073 -0.00110
Br20 0.00129 -0.00144 -0.00016
Br21 -0.00075 0.00043 0.00015
Br22 0.00198 0.00460 0.00095
Br23 -0.00019 0.00378 0.00017
Br24 0.00001 0.00108 0.00044
Br25 0.00116 0.00111 0.00029
Br26 -0.00073 0.00003 -0.00061
Br27 0.00013 -0.00029 -0.00080
Br28 -0.00010 0.00045 -0.00112
Br29 0.00060 -0.00072 0.00025
Br30 0.00019 -0.00001 -0.00046
Br31 0.00040 -0.00086 -0.00068
Br32 0.00000 0.00032 0.00014
Br33 0.00027 -0.00004 -0.00059
Br34 -0.00030 -0.00009 0.00013
Br35 -0.00002 0.00065 -0.00020
Br36 0.00054 -0.00113 0.00009
Pd1 -0.00044 0.00028 -0.00019
Pd2 0.00020 -0.00049 0.00050
Hg1 0.00040 0.00053 0.00032
Hg2 0.00051 -0.00046 0.00037
Hg3 -0.00069 0.00652 -0.00045
Hg4 0.00689 -0.02003 -0.00403
Hg5 -0.00345 0.00377 0.00053
Hg6 -0.00031 -0.00066 0.00169

Hg4 moved by 0.00517 -0.01408 0.00000; energy -272350.999466
Na1 -0.00039 0.00033 0.00036
Na2 0.00086 -0.00052 -0.00067
Na3 -0.00045 -0.00018 0.00024
Na4 -0.00088 -0.00088 0.00050
Na5 -0.00047 0.00160 0.00005
Na6 0.00027 -0.00034 -0.00032
Na7 -0.00018 0.00152 -0.00001
Na8 0.00152 -0.00038 0.00200
Na9 0.00103 -0.00015 0.00001
Ca1 -0.00137 -0.00229 -0.00119
Cu1 -0.00034 -0.00047 0.00015
Cu2 -0.00034 -0.00018 -0.00100
Cu3 0.00047 0.00061 0.00024
Cu4 0.00205 0.00202 0.00063
Cu5 0.00116 -0.00008 -0.00055
Cu6 -0.00054 0.00131 -0.00118
Cu7 -0.00100 -0.00052 0.00081
Cu8 0.00251 0.00209 -0.00325
Cu9 -0.00063 0.00004 -0.00020
Br1 0.00071 -0.00020 0.00057
Br2 0.00082 0.00013 -0.00055
Br3 0.00033 -0.00088 0.00046
Br4 0.00067 0.00095 -0.00083
Br5 0.00052 0.00034 -0.00024
Br6 0.00003 0.00022 0.00036
Br7 0.00013 -0.00019 -0.00070
Br8 0.00132 -0.00446 -0.00401
Br9 0.00006 0.00037 -0.00052
Br10 -0.00031 0.00019 -0.00005
Br11 -0.00108 -0.00078 0.00065
Br12 0.00011 0.00034 0.00020
Br13 0.00027 0.00071 0.00005
Br14 -0.00094 0.00200 0.00068
Br15 -0.00032 0.00100 0.00022
Br16 0.00010 0.00079 0.00047
Br17 -0.00035 -0.00057 -0.00027
Br18 0.00642 -0.00353 0.00160
Br19 0.00139 0.00123 0.00096
Br20 -0.00166 -0.00128 0.00053
Br21 -0.00091 0.00007 -0.00056
Br22 -0.00478 -0.00479 0.00015
Br23 0.00062 -0.00384 0.00041
Br24 0.00031 -0.00086 0.00006
Br25 -0.00096 -0.00021 -0.00011
Br26 0.00010 0.00060 -0.00010
Br27 0.00030 -0.00079 -0.00107
Br28 -0.00026 0.00048 -0.00159
Br29 0.00040 0.00131 0.00010
Br30 0.00040 0.00003 0.00059
Br31 0.00038 -0.00023 -0.00017
Br32 0.00023 -0.00011 0.00069
Br33 0.00036 0.00024 0.00057
Br34 -0.00084 -0.00046 -0.00018
Br35 -0.00026 0.00092 0.00063
Br36 0.00026 -0.00066 0.00031
Pd1 -0.00039 -0.00037 0.00023
Pd2 -0.00026 -0.00031 -0.00009
Hg1 -0.00118 0.00089 0.00138
Hg2 0.00089 -0.00013 0.00071
Hg3 -0.00033 -0.00605 -0.00037
Hg4 -0.00861 0.01901 0.00348
Hg5 0.00193 -0.00470 -0.00080
Hg6 0.00110 0.00003 -0.00046

Hg4 moved by -0.00391 -0.00589 0.01323; energy -272350.998006
Na1 -0.00040 -0.00005 0.00120
Na2 0.00011 0.00015 -0.00050
Na3 -0.00007 0.00012 0.00118
Na4 -0.00077 -0.00105 0.00020
Na5 -0.00651 -0.00151 0.00125
Na6 0.00020 0.00019 0.00039
Na7 0.00279 0.00175 -0.00159
Na8 0.00141 0.00024 -0.00041
Na9 0.00083 0.00016 -0.00074
Ca1 -0.00016 -0.00120 -0.00166
Cu1 -0.00018 -0.00069 0.00033
Cu2 -0.00049 0.00024 -0.00024
Cu3 0.00043 0.00018 0.00065
Cu4 -0.00036 0.00096 0.00033
Cu5 0.00101 0.00032 -0.00031
Cu6 0.00002 0.00152 -0.00119
Cu7 -0.00048 -0.00058 -0.00017
Cu8 0.00030 0.00084 -0.00146
Cu9 -0.00060 0.00085 0.00077
Br1 0.00113 0.00005 -0.00037
Br2 0.00164 0.00068 -0.00077
Br3 0.00029 -0.00104 0.00037
Br4 -0.00022 0.00071 0.00111
Br5 0.00129 0.00091 -0.00010
Br6 0.00132 0.00042 -0.00016
Br7 0.00029 0.00027 -0.00053
Br8 -0.00803 0.00272 0.12766
Br9 0.00039 0.00027 -0.00087
Br10 -0.00058 0.00003 -0.00021
Br11 -0.00042 -0.00040 0.00112
Br12 -0.00008 -0.00065 0.00057
Br13 -0.00023 0.00062 0.00029
Br14 -0.00064 0.00009 0.00095
Br15 -0.00028 0.00098 0.00042
Br16 -0.00018 0.00035 0.00064
Br17 -0.00023 -0.00067 -0.00030
Br18 -0.00378 -0.00161 0.00090
Br19 0.00065 -0.00012 0.00055
Br20 -0.00006 -0.00135 0.00042
Br21 -0.00217 -0.00023 -0.00024
Br22 -0.00387 -0.00326 0.00024
Br23 0.01590 -0.00032 0.11799
Br24 0.00065 -0.00004 0.00054
Br25 0.00082 0.00006 0.00169
Br26 -0.00055 0.00050 -0.00054
Br27 0.00013 -0.00015 -0.00158
Br28 -0.00040 0.00085 -0.00214
Br29 0.00038 0.00066 0.00051
Br30 -0.00022 -0.00082 -0.00013
Br31 0.00013 0.00013 -0.00241
Br32 0.00029 -0.00028 0.00014
Br33 -0.00036 0.00076 0.00259
Br34 -0.00163 -0.00041 -0.00033
Br35 0.00006 0.00049 -0.00034
Br36 0.00009 -0.00020 -0.00041
Pd1 -0.00067 -0.00077 0.00038
Pd2 0.00051 -0.00028 -0.00010
Hg1 -0.00090 -0.00078 0.00254
Hg2 0.00082 -0.00032 0.00079
Hg3 0.00143 0.00032 -0.00295
Hg4 -0.00199 0.00107 -0.24457
Hg5 0.00192 -0.00132 -0.00267
Hg6 0.00027 -0.00036 0.00130

Hg4 moved by 0.00391 0.00589 -0.01323; energy -272350.998011
Na1 0.00000 0.00036 -0.00057
Na2 0.00090 -0.00035 -0.00050
Na3 -0.00061 -0.00053 -0.00037
Na4 -0.00021 0.00095 -0.00079
Na5 0.00520 0.00174 -0.00174
Na6 0.00021 -0.00049 -0.00058
Na7 -0.00375 -0.00176 0.00227
Na8 -0.00008 0.00070 0.00095
Na9 0.00020 0.00025 0.00025
Ca1 -0.00091 0.00039 0.00247
Cu1 -0.00060 0.00023 -0.00068
Cu2 -0.00027 -0.00032 -0.00118
Cu3 0.00027 0.00094 -0.00021
Cu4 0.00126 0.00140 0.00077
Cu5 0.00098 0.00053 -0.00032
Cu6 0.00205 0.00130 0.00203
Cu7 0.00107 0.00038 -0.00135
Cu8 0.00139 0.00046 -0.00106
Cu9 -0.00074 -0.00032 -0.00078
Br1 -0.00096 -0.00062 -0.00017
Br2 -0.00005 -0.00039 0.00013
Br3 -0.00065 -0.00217 -0.00045
Br4 0.00132 -0.00060 -0.00094
Br5 0.00028 0.00022 0.00013
Br6 -0.00123 0.00001 0.00062
Br7 0.00013 -0.00070 -0.00011
Br8 0.00869 -0.00189 -0.11956
Br9 -0.00009 0.00014 -0.00039
Br10 -0.00047 0.00006 0.00005
Br11 -0.00116 -0.00019 -0.00006
Br12 0.00096 0.00061 -0.00067
Br13 0.00088 0.00071 -0.00050
Br14 0.00017 -0.00038 0.00047
Br15 0.00078 -0.00015 0.00026
Br16 -0.00120 -0.00127 0.00031
Br17 -0.00033 -0.00048 -0.00019
Br18 0.00058 -0.00060 0.00055
Br19 0.00129 0.00062 -0.00069
Br20 -0.00030 -0.00137 -0.00006
Br21 0.00050 0.00073 -0.00017
Br22 0.00097 0.00296 0.00094
Br23 -0.01700 -0.00052 -0.12391
Br24 -0.00032 0.00026 -0.00004
Br25 -0.00061 0.00083 -0.00151
Br26 -0.00009 0.00012 -0.00017
Br27 0.00031 -0.00094 -0.00029
Br28 0.00004 0.00008 -0.00057
Br29 0.00061 -0.00006 -0.00015
Br30 0.00081 0.00085 0.00026
Br31 0.00064 -0.00122 0.00155
Br32 -0.00006 0.00050 0.00069
Br33 0.00097 -0.00056 -0.00261
Br34 0.00050 -0.00014 0.00028
Br35 -0.00035 0.00108 0.00076
Br36 0.00071 -0.00160 0.00083
Pd1 -0.00016 0.00069 -0.00035
Pd2 -0.00056 -0.00052 0.00050
Hg1 0.00014 0.00220 -0.00083
Hg2 0.00057 -0.00027 0.00029
Hg3 -0.00244 0.00024 0.00213
Hg4 0.00271 -0.00219 0.24270
Hg5 -0.00343 0.00037 0.00239
Hg6 0.00052 -0.00028 -0.00005

Hg5 moved by 0.01500 0.00000 0.00001; energy -272350.999422
Na1 -0.00009 0.00009 0.00017
Na2 0.00326 0.00103 -0.00141
Na3 -0.00035 -0.00036 0.00048
Na4 0.00005 -0.00041 -0.00068
Na5 -0.00102 0.00051 -0.00040
Na6 0.00068 -0.00018 -0.00033
Na7 -0.00074 0.00036 0.00051
Na8 0.00039 0.00100 0.00172
Na9 0.00315 0.00123 0.00078
Ca1 0.00092 -0.00116 0.00125
Cu1 -0.00276 -0.00111 0.00332
Cu2 -0.00318 -0.00096 -0.00354
Cu3 0.00039 0.00116 0.00030
Cu4 0.00181 0.00140 0.00047
Cu5 0.00165 0.00133 -0.00199
Cu6 0.00472 0.00127 0.00382
Cu7 0.00255 0.00134 -0.00466
Cu8 0.00105 0.00042 -0.00155
Cu9 -0.00101 0.00079 -0.00033
Br1 0.00001 -0.00011 0.00017
Br2 0.00106 0.00011 -0.00040
Br3 -0.00115 -0.00150 -0.00098
Br4 0.00146 0.00062 -0.00101
Br5 0.00290 0.00133 0.00067
Br6 -0.00045 0.00021 -0.00002
Br7 -0.00003 -0.00046 -0.00082
Br8 0.00152 0.00052 -0.00076
Br9 0.00057 0.00008 -0.00027
Br10 -0.00099 0.00006 0.00010
Br11 -0.00275 0.00058 -0.00042
Br12 0.00618 0.00226 -0.02045
Br13 0.00094 0.00104 -0.00058
Br14 0.00377 0.00528 0.00072
Br15 0.00246 0.00205 0.01438
Br16 -0.00197 -0.00147 0.00098
Br17 0.00018 -0.00079 -0.00027
Br18 -0.00105 -0.00065 0.00089
Br19 0.00144 0.00074 0.00060
Br20 -0.00064 -0.00196 0.00028
Br21 -0.00139 0.00030 -0.00064
Br22 0.01417 -0.00885 -0.00017
Br23 0.00121 0.00035 0.00114
Br24 -0.00172 0.00083 0.00114
Br25 -0.00090 -0.00104 -0.00003
Br26 -0.00141 0.00007 -0.00061
Br27 0.00013 -0.00042 -0.00091
Br28 -0.00121 0.00081 -0.00485
Br29 -0.00110 0.00175 -0.00048
Br30 0.00046 -0.00009 0.00031
Br31 0.00031 -0.00058 -0.00038
Br32 -0.00016 0.00061 0.00003
Br33 0.00033 0.00047 -0.00002
Br34 -0.00104 -0.00039 0.00007
Br35 -0.00101 0.00123 0.00332
Br36 0.00043 -0.00105 0.00019
Pd1 -0.00084 0.00016 0.00042
Pd2 0.00021 -0.00111 0.00127
Hg1 0.00023 0.00055 -0.00091
Hg2 0.00174 -0.00128 0.00250
Hg3 -0.00443 -0.00164 -0.00040
Hg4 -0.00456 -0.00481 -0.00030
Hg5 -0.02584 0.00000 0.00939
Hg6 0.00149 -0.00154 -0.00081

Hg5 moved by -0.01500 0.00000 -0.00001; energy -272350.999450
Na1 -0.00030 0.00022 0.00046
Na2 -0.00224 -0.00124 0.00045
Na3 -0.00033 -0.00005 0.00033
Na4 -0.00103 0.00033 0.00009
Na5 -0.00026 -0.00027 -0.00012
Na6 -0.00026 -0.00012 0.00014
Na7 -0.00023 -0.00037 0.00017
Na8 0.00093 -0.00007 -0.00118
Na9 -0.00210 -0.00083 -0.00130
Ca1 -0.00198 0.00037 -0.00044
Cu1 0.00198 0.00065 -0.00366
Cu2 0.00240 0.00088 0.00210
Cu3 0.00031 -0.00003 0.00014
Cu4 -0.00090 0.00095 0.00062
Cu5 0.00032 -0.00048 0.00137
Cu6 -0.00261 0.00155 -0.00296
Cu7 -0.00193 -0.00154 0.00310
Cu8 0.00064 0.00088 -0.00097
Cu9 -0.00034 -0.00026 0.00033
Br1 0.00018 -0.00046 -0.00071
Br2 0.00052 0.00018 -0.00024
Br3 0.00078 -0.00172 0.00088
Br4 -0.00036 -0.00051 0.00117
Br5 -0.00134 -0.00017 -0.00063
Br6 0.00054 0.00022 0.00048
Br7 0.00045 0.00003 0.00018
Br8 -0.00058 -0.00054 0.00155
Br9 -0.00027 0.00034 -0.00099
Br10 -0.00007 0.00003 -0.00027
Br11 0.00117 -0.00117 0.00148
Br12 -0.00518 -0.00227 0.02036
Br13 -0.00029 0.00029 0.00036
Br14 -0.00435 -0.00551 0.00070
Br15 -0.00191 -0.00120 -0.01363
Br16 0.00058 0.00053 -0.00002
Br17 -0.00073 -0.00036 -0.00023
Br18 -0.00207 -0.00157 0.00054
Br19 0.00049 -0.00024 -0.00074
Br20 0.00029 -0.00074 0.00008
Br21 -0.00029 0.00020 0.00024
Br22 -0.01602 0.00780 0.00107
Br23 -0.00073 -0.00043 -0.00098
Br24 0.00204 -0.00061 -0.00063
Br25 0.00110 0.00193 0.00021
Br26 0.00076 0.00056 -0.00010
Br27 0.00030 -0.00066 -0.00096
Br28 0.00086 0.00012 0.00212
Br29 0.00209 -0.00117 0.00084
Br30 0.00013 0.00012 -0.00018
Br31 0.00046 -0.00050 -0.00051
Br32 0.00039 -0.00039 0.00080
Br33 0.00030 -0.00026 0.00000
Br34 -0.00009 -0.00016 -0.00012
Br35 0.00074 0.00034 -0.00290
Br36 0.00038 -0.00077 0.00025
Pd1 0.00000 -0.00022 -0.00038
Pd2 -0.00026 0.00031 -0.00086
Hg1 -0.00098 0.00085 0.00262
Hg2 -0.00033 0.00068 -0.00141
Hg3 0.00344 0.00217 -0.00041
Hg4 0.00329 0.00380 -0.00022
Hg5 0.02319 -0.00036 -0.00950
Hg6 -0.00070 0.00090 0.00205

Hg5 moved by -0.00517 0.01408 0.00000; energy -272350.999393
Na1 -0.00029 0.00027 0.00047
Na2 0.00029 -0.00090 -0.00033
Na3 -0.00041 -0.00010 0.00018
Na4 -0.00130 -0.00015 0.00003
Na5 -0.00012 0.00067 -0.00039
Na6 0.00008 -0.00002 -0.00034
Na7 0.00004 0.00039 0.00043
Na8 0.00024 0.00283 0.00225
Na9 0.00016 -0.00046 -0.00034
Ca1 -0.00178 -0.00016 -0.00021
Cu1 0.00018 -0.00057 -0.00048
Cu2 0.00004 -0.00019 -0.00052
Cu3 0.00063 0.00059 0.00047
Cu4 0.00073 0.00213 0.00097
Cu5 0.00431 0.00144 -0.00387
Cu6 -0.00188 0.00107 -0.00261
Cu7 -0.00180 -0.00220 0.00233
Cu8 0.00062 0.00155 -0.00132
Cu9 -0.00032 0.00020 -0.00038
Br1 0.00022 -0.00043 -0.00023
Br2 0.00078 0.00017 -0.00038
Br3 0.00048 -0.00118 0.00037
Br4 0.00204 -0.00066 -0.00111
Br5 -0.00020 0.00058 -0.00055
Br6 0.00044 0.00024 0.00043
Br7 -0.00031 -0.00066 -0.00103
Br8 0.00013 -0.00119 0.00076
Br9 -0.00016 0.00033 0.00016
Br10 -0.00022 0.00021 -0.00018
Br11 0.00040 -0.00110 0.00152
Br12 -0.00050 -0.00129 0.00397
Br13 0.00016 0.00079 0.00032
Br14 0.01082 0.01870 0.00149
Br15 0.00088 -0.00092 -0.00089
Br16 -0.00077 0.00102 0.00100
Br17 -0.00056 -0.00062 -0.00068
Br18 -0.00061 -0.00396 0.00117
Br19 0.00227 0.00006 0.00108
Br20 -0.00062 -0.00350 0.00052
Br21 -0.00098 -0.00008 -0.00028
Br22 -0.01561 0.00835 0.00152
Br23 -0.00011 -0.00080 -0.00055
Br24 0.00180 -0.00096 -0.00054
Br25 -0.00079 0.00002 -0.00029
Br26 0.00023 0.00068 -0.00003
Br27 0.00032 -0.00069 -0.00123
Br28 -0.00023 0.00033 -0.00161
Br29 0.00138 0.00054 0.00047
Br30 0.00041 -0.00002 0.00034
Br31 0.00035 -0.00036 -0.00031
Br32 0.00028 -0.00021 0.00079
Br33 0.00056 -0.00074 -0.00006
Br34 -0.00047 -0.00034 -0.00018
Br35 -0.00011 0.00054 0.00041
Br36 0.00020 -0.00063 0.00010
Pd1 -0.00019 -0.00041 0.00019
Pd2 -0.00054 -0.00033 -0.00016
Hg1 -0.00130 0.00054 0.00194
Hg2 0.00041 0.00041 0.00017
Hg3 -0.00711 0.00548 -0.00145
Hg4 0.00003 0.00495 0.00041
Hg5 0.00717 -0.02941 -0.00440
Hg6 0.00022 0.00017 0.00065

Hg5 moved by 0.00517 -0.01408 0.00000; energy -272350.999400
Na1 -0.00011 0.00004 0.00017
Na2 0.00077 0.00071 -0.00065
Na3 -0.00027 -0.00031 0.00063
Na4 0.00032 0.00005 -0.00062
Na5 -0.00115 -0.00043 -0.00013
Na6 0.00034 -0.00028 0.00015
Na7 -0.00101 -0.00039 0.00025
Na8 0.00108 -0.00188 -0.00170
Na9 0.00092 0.00088 -0.00016
Ca1 0.00072 -0.00065 0.00103
Cu1 -0.00099 0.00009 0.00019
Cu2 -0.00085 0.00009 -0.00095
Cu3 0.00007 0.00054 -0.00003
Cu4 0.00018 0.00023 0.00012
Cu5 -0.00230 -0.00058 0.00320
Cu6 0.00396 0.00176 0.00347
Cu7 0.00239 0.00200 -0.00387
Cu8 0.00107 -0.00024 -0.00121
Cu9 -0.00104 0.00034 0.00038
Br1 -0.00003 -0.00014 -0.00032
Br2 0.00080 0.00012 -0.00026
Br3 -0.00085 -0.00204 -0.00046
Br4 -0.00092 0.00077 0.00126
Br5 0.00180 0.00057 0.00058
Br6 -0.00035 0.00019 0.00003
Br7 0.00073 0.00023 0.00039
Br8 0.00081 0.00117 0.00005
Br9 0.00047 0.00009 -0.00142
Br10 -0.00083 -0.00011 0.00002
Br11 -0.00199 0.00051 -0.00047
Br12 0.00141 0.00119 -0.00454
Br13 0.00049 0.00055 -0.00053
Br14 -0.01074 -0.01791 -0.00008
Br15 -0.00042 0.00171 0.00192
Br16 -0.00063 -0.00195 -0.00004
Br17 0.00000 -0.00053 0.00018
Br18 -0.00251 0.00173 0.00026
Br19 -0.00031 0.00044 -0.00122
Br20 0.00025 0.00077 -0.00015
Br21 -0.00069 0.00057 -0.00014
Br22 0.01356 -0.00906 -0.00058
Br23 0.00059 0.00072 0.00071
Br24 -0.00148 0.00119 0.00105
Br25 0.00100 0.00086 0.00047
Br26 -0.00088 -0.00005 -0.00069
Br27 0.00012 -0.00039 -0.00064
Br28 -0.00014 0.00061 -0.00117
Br29 -0.00039 0.00007 -0.00012
Br30 0.00019 0.00004 -0.00021
Br31 0.00042 -0.00072 -0.00058
Br32 -0.00006 0.00042 0.00004
Br33 0.00008 0.00096 0.00004
Br34 -0.00067 -0.00022 0.00013
Br35 -0.00018 0.00104 0.00005
Br36 0.00061 -0.00119 0.00033
Pd1 -0.00065 0.00035 -0.00016
Pd2 0.00049 -0.00047 0.00057
Hg1 0.00055 0.00086 -0.00022
Hg2 0.00100 -0.00101 0.00093
Hg3 0.00602 -0.00489 0.00061
Hg4 -0.00128 -0.00597 -0.00095
Hg5 -0.01005 0.02781 0.00447
Hg6 0.00058 -0.00081 0.00058

Hg5 moved by -0.00391 -0.00589 0.01323; energy -272350.998452
Na1 -0.00022 0.00062 0.00093
Na2 -0.00389 -0.00156 -0.00134
Na3 -0.00030 -0.00070 0.00094
Na4 -0.00057 0.00033 -0.00072
Na5 -0.00095 -0.00055 -0.00045
Na6 -0.00023 -0.00069 0.00101
Na7 -0.00035 -0.00002 0.00018
Na8 0.00115 -0.00050 -0.00147
Na9 0.00316 0.00136 -0.00103
Ca1 -0.00009 -0.00055 0.00009
Cu1 -0.00312 -0.00165 0.00407
Cu2 0.00478 0.00219 0.00599
Cu3 0.00039 0.00114 0.00095
Cu4 -0.00009 0.00072 0.00027
Cu5 -0.00056 -0.00075 0.00139
Cu6 0.00045 0.00128 -0.00089
Cu7 -0.00032 0.00031 -0.00070
Cu8 0.00094 0.00052 -0.00112
Cu9 -0.00095 -0.00071 0.00123
Br1 0.00051 -0.00033 -0.00081
Br2 0.00043 0.00004 -0.00031
Br3 -0.00007 -0.00207 0.00044
Br4 -0.00039 -0.00039 0.00200
Br5 0.00202 0.00056 -0.00055
Br6 0.00179 0.00132 -0.00015
Br7 0.00071 0.00011 0.00026
Br8 -0.00007 0.00087 0.00168
Br9 0.00098 0.00128 -0.00182
Br10 -0.00006 -0.00020 -0.00024
Br11 -0.00019 -0.00027 0.00108
Br12 -0.03161 -0.00795 0.09210
Br13 -0.00103 0.00028 -0.00015
Br14 -0.00699 -0.01037 -0.00085
Br15 0.02482 0.00629 0.07369
Br16 0.00002 -0.00045 0.00035
Br17 -0.00130 -0.00101 -0.00069
Br18 -0.00216 -0.00021 0.00066
Br19 -0.00017 0.00062 -0.00031
Br20 0.00006 -0.00043 0.00009
Br21 -0.00150 0.00023 -0.00029
Br22 -0.00702 0.00271 0.00015
Br23 0.00015 -0.00048 0.00034
Br24 0.00025 -0.00005 0.00050
Br25 0.00079 0.00104 0.00152
Br26 -0.00088 0.00031 -0.00075
Br27 0.00047 -0.00118 -0.00147
Br28 -0.00039 0.00084 -0.00333
Br29 0.00056 -0.00031 0.00205
Br30 -0.00013 0.00025 -0.00059
Br31 0.00037 -0.00010 -0.00134
Br32 0.00011 0.00027 0.00019
Br33 0.00020 0.00040 0.00039
Br34 -0.00136 -0.00100 -0.00059
Br35 0.00084 0.00020 -0.00434
Br36 0.00050 -0.00110 -0.00001
Pd1 0.00023 0.00006 -0.00028
Pd2 0.00025 0.00041 -0.00050
Hg1 -0.00069 0.00050 0.00213
Hg2 0.00003 -0.00149 0.00129
Hg3 0.00417 -0.00178 -0.00232
Hg4 0.00077 -0.00038 -0.00275
Hg5 0.01579 0.01056 -0.16823
Hg6 -0.00004 0.00159 0.00242

Hg5 moved by 0.00391 0.00589 -0.01323; energy -272350.998465
Na1 -0.00017 -0.00031 -0.00029
Na2 0.00489 0.00136 0.00037
Na3 -0.00038 0.00029 -0.00014
Na4 -0.00041 -0.00043 0.00012
Na5 -0.00032 0.00078 -0.00007
Na6 0.00065 0.00040 -0.00120
Na7 -0.00062 0.00001 0.00050
Na8 0.00017 0.00145 0.00202
Na9 -0.00214 -0.00096 0.00055
Ca1 -0.00098 -0.00026 0.00073
Cu1 0.00236 0.00119 -0.00444
Cu2 -0.00553 -0.00227 -0.00740
Cu3 0.00031 -0.00002 -0.00051
Cu4 0.00099 0.00164 0.00083
Cu5 0.00256 0.00161 -0.00203
Cu6 0.00161 0.00154 0.00172
Cu7 0.00091 -0.00052 -0.00081
Cu8 0.00075 0.00079 -0.00140
Cu9 -0.00039 0.00125 -0.00124
Br1 -0.00033 -0.00025 0.00026
Br2 0.00115 0.00024 -0.00033
Br3 -0.00029 -0.00114 -0.00053
Br4 0.00150 0.00050 -0.00184
Br5 -0.00045 0.00059 0.00058
Br6 -0.00169 -0.00088 0.00061
Br7 -0.00029 -0.00054 -0.00090
Br8 0.00100 -0.00089 -0.00088
Br9 -0.00068 -0.00088 0.00057
Br10 -0.00099 0.00029 0.00008
Br11 -0.00138 -0.00033 -0.00002
Br12 0.03046 0.00781 -0.08615
Br13 0.00167 0.00106 -0.00006
Br14 0.00663 0.01035 0.00247
Br15 -0.02586 -0.00620 -0.07611
Br16 -0.00141 -0.00047 0.00060
Br17 0.00074 -0.00016 0.00019
Br18 -0.00096 -0.00202 0.00077
Br19 0.00212 -0.00012 0.00017
Br20 -0.00042 -0.00228 0.00027
Br21 -0.00018 0.00027 -0.00012
Br22 0.00391 -0.00300 0.00104
Br23 0.00033 0.00040 -0.00019
Br24 0.00008 0.00027 0.00000
Br25 -0.00058 -0.00014 -0.00134
Br26 0.00024 0.00031 0.00004
Br27 -0.00004 0.00010 -0.00041
Br28 0.00003 0.00010 0.00058
Br29 0.00045 0.00090 -0.00170
Br30 0.00073 -0.00022 0.00072
Br31 0.00040 -0.00098 0.00045
Br32 0.00012 -0.00006 0.00064
Br33 0.00044 -0.00018 -0.00041
Br34 0.00023 0.00045 0.00054
Br35 -0.00113 0.00138 0.00480
Br36 0.00031 -0.00072 0.00045
Pd1 -0.00107 -0.00013 0.00031
Pd2 -0.00030 -0.00121 0.00089
Hg1 -0.00007 0.00090 -0.00041
Hg2 0.00137 0.00089 -0.00020
Hg3 -0.00521 0.00234 0.00151
Hg4 -0.00200 -0.00060 0.00222
Hg5 -0.01365 -0.01106 0.16469
Hg6 0.00083 -0.00224 -0.00118

Hg6 moved by 0.01500 0.00000 0.00001; energy -272350.998930
Na1 0.00400 -0.00193 0.00369
Na2 0.00007 0.00025 -0.00037
Na3 -0.00012 -0.00051 0.00009
Na4 -0.00017 -0.00019 -0.00020
Na5 -0.00035 -0.00003 -0.00019
Na6 -0.00136 0.00289 0.00291
Na7 0.00139 -0.00257 0.00358
Na8 -0.00001 0.00088 -0.00021
Na9 -0.00099 0.00306 0.00278
Ca1 0.00039 -0.00082 0.00116
Cu1 0.00081 -0.00019 -0.00005
Cu2 0.00029 -0.00011 -0.00212
Cu3 0.00429 0.00332 -0.00494
Cu4 -0.00104 0.00148 -0.00009
Cu5 0.00090 0.00026 -0.00053
Cu6 0.00106 0.00126 0.00013
Cu7 0.00055 -0.00054 -0.00118
Cu8 0.00218 0.00267 -0.01830
Cu9 -0.00090 -0.00166 0.00074
Br1 0.03618 0.01464 -0.00359
Br2 -0.00013 0.00009 -0.00043
Br3 -0.00019 -0.00148 0.00018
Br4 0.00059 -0.00007 0.00019
Br5 0.00021 0.00132 0.00039
Br6 0.00007 -0.00012 0.00030
Br7 0.00039 -0.00052 -0.00007
Br8 0.00019 0.00006 0.00065
Br9 0.00050 -0.00005 -0.00073
Br10 -0.00144 -0.00044 -0.00106
Br11 -0.00059 -0.00030 0.00100
Br12 0.00021 -0.00002 0.00081
Br13 0.00013 0.00054 0.00007
Br14 0.00010 -0.00065 0.00077
Br15 -0.00058 0.00001 -0.00011
Br16 -0.00047 -0.00010 0.00053
Br17 -0.00093 -0.00061 0.00063
Br18 -0.00243 -0.00161 0.00222
Br19 0.00032 -0.00013 0.00047
Br20 0.00143 -0.00191 0.00046
Br21 -0.00012 0.00014 -0.00004
Br22 -0.00191 0.00000 0.00080
Br23 -0.00119 0.00011 -0.00022
Br24 0.00149 -0.00047 -0.00089
Br25 0.00027 0.00055 -0.00111
Br26 0.00067 0.00050 0.00003
Br27 0.00091 -0.00582 0.00773
Br28 -0.00100 -0.00144 -0.00040
Br29 0.00055 0.00004 0.00016
Br30 -0.00034 0.00133 -0.00031
Br31 0.00023 0.00069 -0.00068
Br32 -0.00045 -0.00008 -0.00038
Br33 0.00004 0.00029 -0.00010
Br34 0.04751 0.01678 0.00978
Br35 0.00178 -0.00543 -0.00604
Br36 -0.00118 -0.00044 0.00098
Pd1 0.00042 0.00029 -0.00063
Pd2 0.00082 -0.00063 0.00024
Hg1 -0.00009 -0.00408 -0.00105
Hg2 -0.00028 0.00066 -0.00021
Hg3 -0.00071 0.00118 -0.00095
Hg4 0.00034 -0.00089 -0.00029
Hg5 0.00035 -0.00027 -0.00021
Hg6 -0.09263 -0.01915 0.00420

Hg6 moved by -0.01500 0.00000 -0.00001; energy -272350.998922
Na1 -0.00445 0.00227 -0.00311
Na2 0.00095 -0.00045 -0.00062
Na3 -0.00056 0.00010 0.00071
Na4 -0.00081 0.00010 -0.00040
Na5 -0.00092 0.00027 -0.00034
Na6 0.00178 -0.00322 -0.00312
Na7 -0.00234 0.00254 -0.00287
Na8 0.00133 0.00006 0.00075
Na9 0.00202 -0.00263 -0.00324
Ca1 -0.00147 0.00001 -0.00032
Cu1 -0.00159 -0.00026 -0.00029
Cu2 -0.00105 0.00002 0.00070
Cu3 -0.00355 -0.00217 0.00532
Cu4 0.00194 0.00088 0.00118
Cu5 0.00108 0.00058 -0.00010
Cu6 0.00101 0.00155 0.00071
Cu7 0.00004 0.00034 -0.00034
Cu8 -0.00052 -0.00142 0.01630
Cu9 -0.00046 0.00219 -0.00074
Br1 -0.03800 -0.01627 0.00334
Br2 0.00171 0.00020 -0.00021
Br3 -0.00017 -0.00173 -0.00026
Br4 0.00051 0.00018 -0.00003
Br5 0.00137 -0.00019 -0.00038
Br6 0.00002 0.00055 0.00017
Br7 0.00003 0.00010 -0.00057
Br8 0.00075 -0.00008 0.00015
Br9 -0.00020 0.00047 -0.00054
Br10 0.00040 0.00054 0.00091
Br11 -0.00099 -0.00029 0.00006
Br12 0.00067 -0.00003 -0.00091
Br13 0.00052 0.00080 -0.00028
Br14 -0.00057 0.00036 0.00065
Br15 0.00108 0.00081 0.00078
Br16 -0.00091 -0.00082 0.00042
Br17 0.00037 -0.00055 -0.00110
Br18 -0.00069 -0.00063 -0.00081
Br19 0.00162 0.00063 -0.00062
Br20 -0.00180 -0.00079 -0.00013
Br21 -0.00155 0.00035 -0.00036
Br22 -0.00104 -0.00034 0.00030
Br23 0.00166 -0.00019 0.00036
Br24 -0.00113 0.00066 0.00137
Br25 -0.00006 0.00034 0.00128
Br26 -0.00129 0.00012 -0.00074
Br27 -0.00032 0.00475 -0.00960
Br28 0.00064 0.00236 -0.00232
Br29 0.00045 0.00055 0.00019
Br30 0.00092 -0.00129 0.00043
Br31 0.00055 -0.00177 -0.00021
Br32 0.00068 0.00029 0.00123
Br33 0.00060 -0.00008 0.00009
Br34 -0.04575 -0.01600 -0.00915
Br35 -0.00222 0.00693 0.00640
Br36 0.00200 -0.00138 -0.00054
Pd1 -0.00126 -0.00035 0.00064
Pd2 -0.00087 -0.00017 0.00015
Hg1 -0.00067 0.00547 0.00276
Hg2 0.00168 -0.00125 0.00128
Hg3 -0.00031 -0.00063 0.00015
Hg4 -0.00158 -0.00009 -0.00021
Hg5 -0.00184 -0.00069 -0.00006
Hg6 0.09252 0.01836 -0.00428

Hg6 moved by -0.00517 0.01408 0.00000; energy -272350.999308
Na1 -0.00398 -0.00175 0.00002
Na2 0.00101 -0.00004 -0.00014
Na3 -0.00053 0.00096 0.00031
Na4 -0.00083 -0.00024 -0.00042
Na5 -0.00081 0.00026 -0.00029
Na6 0.00328 0.00126 0.00013
Na7 -0.00155 -0.00062 -0.00016
Na8 0.00114 0.00034 -0.00001
Na9 0.00223 0.00041 0.00021
Ca1 -0.00109 0.00122 0.00041
Cu1 -0.00049 0.00075 0.00007
Cu2 -0.00329 -0.00170 0.00366
Cu3 0.00053 0.00015 0.00000
Cu4 0.00111 -0.00093 0.00118
Cu5 0.00069 0.00104 -0.00066
Cu6 0.00086 0.00156 0.00104
Cu7 -0.00066 0.00105 -0.00064
Cu8 0.00147 -0.00271 -0.00178
Cu9 -0.00185 0.00463 -0.00177
Br1 0.00146 0.00098 -0.00037
Br2 0.00222 0.00040 -0.00005
Br3 -0.00025 -0.00133 -0.00031
Br4 0.00027 -0.00005 0.00080
Br5 0.00158 -0.00024 -0.00069
Br6 -0.00049 -0.00016 -0.00006
Br7 0.00009 -0.00017 -0.00023
Br8 0.00050 -0.00001 0.00046
Br9 -0.00015 -0.00122 -0.00015
Br10 -0.00011 0.00062 0.00000
Br11 -0.00086 -0.00027 -0.00046
Br12 0.00084 -0.00003 -0.00261
Br13 0.00115 0.00096 -0.00060
Br14 -0.00058 0.00007 0.00075
Br15 0.00033 0.00028 -0.00014
Br16 -0.00053 -0.00122 0.00034
Br17 0.00034 -0.00063 -0.00044
Br18 -0.00192 -0.00116 0.00095
Br19 0.00092 0.00020 -0.00008
Br20 -0.00104 0.00069 -0.00048
Br21 -0.00178 0.00011 -0.00023
Br22 -0.00041 -0.00039 -0.00027
Br23 -0.00003 0.00014 0.00015
Br24 -0.00055 0.00368 0.00337
Br25 -0.00006 0.00075 -0.00008
Br26 -0.00049 -0.00155 -0.00127
Br27 -0.00438 0.01467 -0.02422
Br28 -0.00017 0.00081 -0.00164
Br29 0.00036 0.00015 -0.00018
Br30 0.00175 -0.00123 0.00095
Br31 0.00130 -0.00356 0.00025
Br32 0.00013 -0.00029 0.00051
Br33 0.00061 -0.00010 0.00018
Br34 -0.00007 -0.00114 0.00026
Br35 -0.00508 0.01438 0.01298
Br36 0.00021 -0.00079 0.00068
Pd1 -0.00132 0.00004 -0.00009
Pd2 -0.00058 -0.00069 -0.00003
Hg1 -0.00455 0.01104 0.00540
Hg2 0.00213 -0.00011 0.00088
Hg3 0.00026 0.00035 -0.00124
Hg4 -0.00075 -0.00062 -0.00036
Hg5 -0.00227 -0.00048 0.00161
Hg6 0.01476 -0.03851 0.00462

Hg6 moved by 0.00517 -0.01408 0.00000; energy -272350.999322
Na1 0.00358 0.00204 0.00062
Na2 0.00001 -0.00016 -0.00085
Na3 -0.00014 -0.00137 0.00050
Na4 -0.00015 0.00015 -0.00018
Na5 -0.00046 -0.00002 -0.00023
Na6 -0.00290 -0.00154 -0.00031
Na7 0.00059 0.00064 0.00083
Na8 0.00018 0.00060 0.00055
Na9 -0.00118 -0.00003 -0.00071
Ca1 0.00004 -0.00202 0.00043
Cu1 -0.00029 -0.00122 -0.00041
Cu2 0.00255 0.00163 -0.00511
Cu3 0.00015 0.00095 0.00046
Cu4 -0.00019 0.00330 -0.00008
Cu5 0.00130 -0.00020 0.00003
Cu6 0.00121 0.00126 -0.00021
Cu7 0.00124 -0.00125 -0.00088
Cu8 0.00028 0.00404 -0.00098
Cu9 0.00051 -0.00413 0.00179
Br1 -0.00119 -0.00150 -0.00014
Br2 -0.00063 -0.00011 -0.00058
Br3 -0.00011 -0.00188 0.00023
Br4 0.00083 0.00016 -0.00063
Br5 0.00000 0.00139 0.00072
Br6 0.00060 0.00059 0.00052
Br7 0.00033 -0.00025 -0.00041
Br8 0.00043 -0.00001 0.00034
Br9 0.00046 0.00165 -0.00112
Br10 -0.00093 -0.00053 -0.00017
Br11 -0.00072 -0.00032 0.00151
Br12 0.00004 -0.00002 0.00255
Br13 -0.00051 0.00037 0.00039
Br14 0.00011 -0.00036 0.00067
Br15 0.00017 0.00056 0.00082
Br16 -0.00085 0.00030 0.00061
Br17 -0.00090 -0.00053 -0.00005
Br18 -0.00118 -0.00107 0.00048
Br19 0.00101 0.00029 -0.00005
Br20 0.00069 -0.00341 0.00085
Br21 0.00010 0.00038 -0.00018
Br22 -0.00252 0.00004 0.00137
Br23 0.00050 -0.00023 0.00002
Br24 0.00087 -0.00342 -0.00275
Br25 0.00026 0.00014 0.00026
Br26 -0.00015 0.00217 0.00055
Br27 0.00442 -0.01487 0.02114
Br28 -0.00018 0.00013 -0.00109
Br29 0.00063 0.00044 0.00053
Br30 -0.00118 0.00126 -0.00083
Br31 -0.00053 0.00249 -0.00114
Br32 0.00010 0.00050 0.00032
Br33 0.00002 0.00031 -0.00020
Br34 -0.00125 0.00052 -0.00027
Br35 0.00514 -0.01358 -0.01349
Br36 0.00061 -0.00103 -0.00025
Pd1 0.00048 -0.00012 0.00013
Pd2 0.00053 -0.00011 0.00043
Hg1 0.00375 -0.00956 -0.00368
Hg2 -0.00073 -0.00048 0.00021
Hg3 -0.00128 0.00020 0.00042
Hg4 -0.00050 -0.00036 -0.00018
Hg5 0.00078 -0.00048 -0.00191
Hg6 -0.01386 0.03767 -0.00122

Hg6 moved by -0.00391 -0.00589 0.01323; energy -272350.999149
Na1 0.00271 0.00298 -0.00176
Na2 0.00071 0.00012 -0.00008
Na3 -0.00100 -0.00066 0.00047
Na4 -0.00042 0.00001 0.00026
Na5 -0.00058 -0.00004 0.00029
Na6 0.00193 -0.00091 -0.00222
Na7 0.00059 0.00078 -0.00071
Na8 0.00074 -0.00003 0.00150
Na9 0.00156 0.00027 -0.00138
Ca1 -0.00060 -0.00082 -0.00083
Cu1 -0.00070 -0.00040 -0.00032
Cu2 -0.00161 -0.00011 0.00116
Cu3 -0.00082 -0.00006 0.00075
Cu4 0.00200 0.00228 0.00253
Cu5 0.00062 -0.00104 -0.00071
Cu6 0.00083 0.00163 0.00084
Cu7 -0.00160 0.00076 -0.00060
Cu8 -0.00982 -0.00471 0.01945
Cu9 -0.00082 0.00172 -0.00232
Br1 -0.02207 -0.00987 0.00260
Br2 0.00008 0.00000 -0.00049
Br3 -0.00015 -0.00160 -0.00021
Br4 0.00110 0.00057 -0.00157
Br5 0.00079 0.00080 0.00135
Br6 -0.00063 -0.00009 0.00019
Br7 0.00018 -0.00027 -0.00062
Br8 0.00084 -0.00018 -0.00048
Br9 -0.00018 0.00049 0.00013
Br10 -0.00099 -0.00025 0.00011
Br11 -0.00086 -0.00045 -0.00039
Br12 0.00074 0.00005 -0.00084
Br13 0.00070 0.00067 -0.00031
Br14 0.00028 0.00075 0.00055
Br15 0.00043 0.00056 0.00077
Br16 -0.00069 -0.00077 0.00068
Br17 0.00058 -0.00031 -0.00035
Br18 0.00123 0.00060 -0.00152
Br19 0.00157 0.00066 0.00014
Br20 0.00047 -0.00351 0.00272
Br21 0.00041 0.00063 -0.00035
Br22 -0.00100 -0.00047 0.00045
Br23 0.00095 -0.00025 0.00026
Br24 -0.00116 0.00444 0.00584
Br25 -0.00045 -0.00007 0.00003
Br26 -0.00016 0.00120 0.00129
Br27 0.00621 -0.01761 0.02502
Br28 -0.00003 0.00033 -0.00082
Br29 0.00033 0.00010 0.00008
Br30 0.00075 0.00013 0.00126
Br31 0.00008 0.00042 -0.00015
Br32 0.00053 0.00049 0.00106
Br33 0.00000 0.00040 -0.00015
Br34 -0.01435 -0.00483 -0.00434
Br35 -0.00308 0.00874 0.00687
Br36 0.00020 -0.00099 0.00038
Pd1 -0.00069 -0.00003 -0.00040
Pd2 0.00004 -0.00036 -0.00011
Hg1 0.00280 -0.00601 -0.00825
Hg2 0.00026 -0.00065 0.00067
Hg3 -0.00177 -0.00167 0.00094
Hg4 -0.00206 0.00033 0.00040
Hg5 -0.00182 -0.00100 0.00039
Hg6 0.03684 0.02710 -0.04915

Hg6 moved by 0.00391 0.00589 -0.01323; energy -272350.999139
Na1 -0.00311 -0.00269 0.00242
Na2 0.00031 -0.00032 -0.00092
Na3 0.00032 0.00026 0.00033
Na4 -0.00056 -0.00011 -0.00086
Na5 -0.00069 0.00028 -0.00081
Na6 -0.00152 0.00063 0.00205
Na7 -0.00154 -0.00078 0.00138
Na8 0.00057 0.00097 -0.00096
Na9 -0.00052 0.00012 0.00088
Ca1 -0.00046 0.00002 0.00165
Cu1 -0.00008 -0.00007 -0.00002
Cu2 0.00084 0.00002 -0.00258
Cu3 0.00152 0.00117 -0.00029
Cu4 -0.00109 0.00010 -0.00141
Cu5 0.00136 0.00188 0.00007
Cu6 0.00123 0.00119 0.00000
Cu7 0.00218 -0.00096 -0.00092
Cu8 0.01046 0.00565 -0.02020
Cu9 -0.00052 -0.00118 0.00233
Br1 0.02159 0.00906 -0.00327
Br2 0.00151 0.00029 -0.00015
Br3 -0.00021 -0.00161 0.00013
Br4 0.00000 -0.00046 0.00174
Br5 0.00079 0.00034 -0.00133
Br6 0.00072 0.00052 0.00027
Br7 0.00024 -0.00015 -0.00003
Br8 0.00009 0.00016 0.00129
Br9 0.00048 -0.00007 -0.00139
Br10 -0.00006 0.00035 -0.00028
Br11 -0.00072 -0.00015 0.00145
Br12 0.00014 -0.00009 0.00074
Br13 -0.00004 0.00067 0.00010
Br14 -0.00074 -0.00104 0.00087
Br15 0.00007 0.00028 -0.00009
Br16 -0.00069 -0.00015 0.00027
Br17 -0.00115 -0.00085 -0.00014
Br18 -0.00433 -0.00283 0.00295
Br19 0.00037 -0.00017 -0.00028
Br20 -0.00077 0.00070 -0.00226
Br21 -0.00209 -0.00014 -0.00006
Br22 -0.00194 0.00012 0.00065
Br23 -0.00048 0.00017 -0.00010
Br24 0.00148 -0.00410 -0.00526
Br25 0.00064 0.00095 0.00015
Br26 -0.00047 -0.00057 -0.00201
Br27 -0.00652 0.01777 -0.02798
Br28 -0.00032 0.00061 -0.00190
Br29 0.00066 0.00049 0.00027
Br30 -0.00017 -0.00011 -0.00114
Br31 0.00069 -0.00151 -0.00074
Br32 -0.00031 -0.00028 -0.00023
Br33 0.00062 -0.00018 0.00013
Br34 0.01314 0.00416 0.00449
Br35 0.00280 -0.00732 -0.00638
Br36 0.00061 -0.00083 0.00004
Pd1 -0.00014 -0.00004 0.00044
Pd2 -0.00009 -0.00044 0.00051
Hg1 -0.00357 0.00744 0.01002
Hg2 0.00114 0.00007 0.00042
Hg3 0.00074 0.00221 -0.00177
Hg4 0.00082 -0.00131 -0.00094
Hg5 0.00032 0.00003 -0.00068
Hg6 -0.03359 -0.02817 0.04934
```

The force constants are Φ(iα, jβ) = −ΔF(jβ)/Δu(iα), with the forces at rest taken off. In the first cell the force on Na1 changes by -0.03879 eV/Å along its shift, so its spring that way is 0.03879/0.015 = 2.586 eV/Å² from this one sense. The two senses are averaged, and symmetry supplies the other atoms.

An exact Φ is symmetric, and each row sums to zero over the atoms, since moving the whole crystal costs nothing. The raw one is asymmetric by 0.00016 eV/Å² in root mean square and 0.0057 at most, and its sums miss zero by up to 0.00098. Both faults were taken out. That repair, weighted by the masses and applied to a mode's eigenvector, measures the mode's noise, which is taken as no less than the root-mean-square asymmetry divided by the mode's mean mass, weighted by the squared displacements. For the lowest mode its size is 9.1e-06 eV/Å²/amu, which is worth 521.47 × √9.1e-06 = 1.6 cm⁻¹. A mode whose frequency is under its own noise can't be told from zero.

Each site's own block of Φ gives the springs that hold it when all other atoms stand still, and the frequencies at which it would rattle alone:

| Site | Atoms | Principal springs (eV/Å²) | Lone frequencies (cm⁻¹) |
| --- | --- | --- | --- |
| Na1 | 1 | 1.39 2.06 2.76 | 128 156 181 |
| Na2 | 1 | 1.36 1.94 2.02 | 127 152 154 |
| Na3 | 1 | 1.83 1.97 2.91 | 147 153 185 |
| Na4 | 1 | 1.83 1.92 2.53 | 147 151 173 |
| Na5 | 1 | 1.50 1.80 2.60 | 133 146 175 |
| Na6 | 1 | 1.18 1.95 2.30 | 118 152 165 |
| Na7 | 1 | 1.84 2.20 2.69 | 148 161 178 |
| Na8 | 1 | 1.11 2.09 3.04 | 115 157 190 |
| Na9 | 1 | 1.79 2.00 2.57 | 145 154 174 |
| Ca1 | 1 | 4.67 5.32 5.62 | 178 190 195 |
| Cu1 | 1 | 1.69 3.74 4.41 | 85 126 137 |
| Cu2 | 1 | 1.22 2.68 4.96 | 72 107 146 |
| Cu3 | 1 | 0.80 4.59 5.11 | 59 140 148 |
| Cu4 | 1 | 0.48 2.02 5.34 | 45 93 151 |
| Cu5 | 1 | 1.85 2.41 4.62 | 89 102 141 |
| Cu6 | 1 | 0.28 4.58 5.33 | 34 140 151 |
| Cu7 | 1 | 2.87 3.88 4.70 | 111 129 142 |
| Cu8 | 1 | 2.34 3.64 4.31 | 100 125 136 |
| Cu9 | 1 | 1.15 2.99 3.86 | 70 113 128 |
| Br1 | 1 | 1.91 3.15 5.86 | 81 104 141 |
| Br2 | 1 | 1.68 4.19 7.07 | 76 119 155 |
| Br3 | 1 | 2.25 4.93 7.91 | 88 130 164 |
| Br4 | 1 | 0.83 3.22 7.93 | 53 105 164 |
| Br5 | 1 | 2.58 4.47 6.63 | 94 123 150 |
| Br6 | 1 | 1.75 2.85 6.15 | 77 99 145 |
| Br7 | 1 | 1.45 4.47 6.61 | 70 123 150 |
| Br8 | 1 | 0.81 2.19 10.04 | 53 86 185 |
| Br9 | 1 | 3.00 5.21 6.11 | 101 133 144 |
| Br10 | 1 | 2.39 3.42 6.40 | 90 108 148 |
| Br11 | 1 | 1.74 4.49 7.47 | 77 124 159 |
| Br12 | 1 | 0.68 2.79 8.38 | 48 97 169 |
| Br13 | 1 | 2.15 5.12 8.04 | 85 132 165 |
| Br14 | 1 | 1.74 3.64 6.29 | 77 111 146 |
| Br15 | 1 | 0.69 3.68 8.70 | 49 112 172 |
| Br16 | 1 | 1.45 5.30 6.21 | 70 134 145 |
| Br17 | 1 | 2.22 5.20 7.65 | 87 133 161 |
| Br18 | 1 | 2.13 2.90 4.85 | 85 99 129 |
| Br19 | 1 | 0.85 3.21 8.79 | 54 105 173 |
| Br20 | 1 | 1.95 4.39 6.46 | 81 122 148 |
| Br21 | 1 | 0.82 3.44 7.23 | 53 108 157 |
| Br22 | 1 | 2.73 4.21 6.13 | 96 120 144 |
| Br23 | 1 | 0.80 2.62 9.98 | 52 94 184 |
| Br24 | 1 | 2.09 3.55 5.56 | 84 110 138 |
| Br25 | 1 | 2.50 2.65 3.32 | 92 95 106 |
| Br26 | 1 | 2.51 3.42 4.60 | 92 108 125 |
| Br27 | 1 | 2.02 3.03 4.08 | 83 102 118 |
| Br28 | 1 | 1.34 5.56 7.08 | 67 138 155 |
| Br29 | 1 | 0.89 2.95 4.03 | 55 100 117 |
| Br30 | 1 | 2.11 3.35 5.35 | 85 107 135 |
| Br31 | 1 | 2.01 4.63 4.86 | 83 126 129 |
| Br32 | 1 | 1.47 4.25 6.79 | 71 120 152 |
| Br33 | 1 | 0.94 2.89 4.19 | 57 99 119 |
| Br34 | 1 | 2.04 3.84 6.25 | 83 114 146 |
| Br35 | 1 | 2.19 3.93 4.91 | 86 116 129 |
| Br36 | 1 | 2.13 4.20 7.38 | 85 120 159 |
| Pd1 | 1 | 3.57 12.92 13.89 | 96 182 188 |
| Pd2 | 1 | 3.39 12.97 14.15 | 93 182 190 |
| Hg1 | 1 | 2.21 4.62 6.66 | 55 79 95 |
| Hg2 | 1 | 1.12 2.32 12.90 | 39 56 132 |
| Hg3 | 1 | 1.16 1.75 15.53 | 40 49 145 |
| Hg4 | 1 | 1.39 1.65 18.89 | 43 47 160 |
| Hg5 | 1 | 1.60 2.03 12.47 | 47 52 130 |
| Hg6 | 1 | 2.66 3.50 6.67 | 60 69 95 |

### The modes

Dividing Φ by the square roots of the two masses gives the dynamical matrix, whose eigenvalues are the squared frequencies. Three are the crystal's rigid translations, which leaves 186 optical modes. The matrix was first split by the point group's representations, so that each mode has a label however close two frequencies lie. By symmetry the optical modes are 186A, allowed in both Raman and infrared spectra.

For the highest mode the eigenvalue is 0.2216 eV/Å²/amu, and 521.47 × √0.2216 = 245.5 cm⁻¹. These are transverse frequencies, without the field of a long polar wave. The number of atoms that take part is the inverse of the sum of the squares of their shares of the kinetic energy.

| Mode | cm⁻¹ | THz | Symmetry | Allowed in | Atoms taking part | Kinetic energy and motion |
| --- | --- | --- | --- | --- | --- | --- |
| 1 | 12.3 | 0.37 | A | Raman and infrared | 4.9 | Hg 39%, Cu 37%, Br 22% |
| 2 | 16.9 | 0.51 | A | Raman and infrared | 8.6 | Hg 61%, Br 26% |
| 3 | 18.5 | 0.56 | A | Raman and infrared | 5.0 | Hg 56%, Cu 24%, Br 19% |
| 4 | 21.2 | 0.63 | A | Raman and infrared | 9.7 | Hg 57%, Br 29% |
| 5 | 23.0 | 0.69 | A | Raman and infrared | 14.3 | Br 64%, Hg 24% |
| 6 | 23.9 | 0.72 | A | Raman and infrared | 18.5 | Hg 45%, Br 36% |
| 7 | 24.6 | 0.74 | A | Raman and infrared | 9.8 | Hg 39%, Br 31%, Cu 27% |
| 8 | 25.9 | 0.78 | A | Raman and infrared | 10.5 | Hg 47%, Br 27%, Cu 24% |
| 9 | 27.2 | 0.82 | A | Raman and infrared | 16.9 | Hg 39%, Br 33%, Cu 26% |
| 10 | 27.9 | 0.84 | A | Raman and infrared | 9.7 | Hg 56%, Br 35% |
| 11 | 28.5 | 0.85 | A | Raman and infrared | 21.4 | Hg 44%, Br 38% |
| 12 | 29.3 | 0.88 | A | Raman and infrared | 24.8 | Br 48%, Hg 26%, Cu 19% |
| 13 | 29.7 | 0.89 | A | Raman and infrared | 21.3 | Br 41%, Hg 35%, Cu 20% |
| 14 | 31.0 | 0.93 | A | Raman and infrared | 15.5 | Br 39%, Hg 39%, Cu 17% |
| 15 | 31.8 | 0.95 | A | Raman and infrared | 24.7 | Br 44%, Hg 36%, Cu 15% |
| 16 | 32.6 | 0.98 | A | Raman and infrared | 29.5 | Br 44%, Hg 27%, Cu 20% |
| 17 | 33.1 | 0.99 | A | Raman and infrared | 31.4 | Br 53%, Hg 27% |
| 18 | 33.9 | 1.02 | A | Raman and infrared | 21.9 | Br 40%, Hg 29%, Cu 27% |
| 19 | 34.7 | 1.04 | A | Raman and infrared | 22.5 | Br 39%, Hg 31%, Cu 24% |
| 20 | 35.2 | 1.06 | A | Raman and infrared | 21.7 | Br 42%, Hg 33%, Cu 23% |
| 21 | 36.1 | 1.08 | A | Raman and infrared | 31.4 | Br 56%, Cu 22% |
| 22 | 36.9 | 1.11 | A | Raman and infrared | 21.1 | Br 50%, Hg 24%, Cu 19% |
| 23 | 37.1 | 1.11 | A | Raman and infrared | 29.1 | Br 54%, Hg 22%, Cu 19% |
| 24 | 37.6 | 1.13 | A | Raman and infrared | 29.5 | Br 56%, Hg 26% |
| 25 | 38.0 | 1.14 | A | Raman and infrared | 23.8 | Br 52%, Hg 23%, Cu 21% |
| 26 | 38.6 | 1.16 | A | Raman and infrared | 29.7 | Br 59%, Hg 19% |
| 27 | 39.1 | 1.17 | A | Raman and infrared | 28.8 | Br 52%, Hg 21%, Cu 16% |
| 28 | 39.4 | 1.18 | A | Raman and infrared | 26.2 | Br 48%, Hg 29%, Cu 20% |
| 29 | 40.6 | 1.22 | A | Raman and infrared | 20.0 | Br 52%, Hg 25%, Cu 17% |
| 30 | 41.6 | 1.25 | A | Raman and infrared | 19.5 | Br 46%, Hg 26%, Cu 23% |
| 31 | 42.1 | 1.26 | A | Raman and infrared | 17.7 | Br 49%, Cu 25%, Hg 21% |
| 32 | 42.2 | 1.27 | A | Raman and infrared | 36.9 | Br 56%, Hg 20%, Cu 17% |
| 33 | 43.4 | 1.30 | A | Raman and infrared | 28.9 | Br 57%, Cu 19%, Hg 17% |
| 34 | 43.9 | 1.32 | A | Raman and infrared | 25.4 | Br 65% |
| 35 | 44.7 | 1.34 | A | Raman and infrared | 32.6 | Br 59%, Cu 24% |
| 36 | 45.4 | 1.36 | A | Raman and infrared | 27.0 | Br 63%, Cu 18% |
| 37 | 45.9 | 1.38 | A | Raman and infrared | 23.9 | Br 65%, Cu 18% |
| 38 | 47.3 | 1.42 | A | Raman and infrared | 39.1 | Br 64%, Cu 18% |
| 39 | 48.4 | 1.45 | A | Raman and infrared | 25.4 | Br 55%, Cu 22%, Hg 16% |
| 40 | 49.3 | 1.48 | A | Raman and infrared | 28.1 | Br 66%, Cu 19% |
| 41 | 49.7 | 1.49 | A | Raman and infrared | 33.3 | Br 64%, Cu 19% |
| 42 | 50.0 | 1.50 | A | Raman and infrared | 16.8 | Br 75%, Cu 17% |
| 43 | 50.6 | 1.52 | A | Raman and infrared | 27.6 | Br 63%, Cu 25% |
| 44 | 51.1 | 1.53 | A | Raman and infrared | 31.6 | Br 64%, Cu 18% |
| 45 | 52.1 | 1.56 | A | Raman and infrared | 32.2 | Br 67%, Cu 20% |
| 46 | 52.8 | 1.58 | A | Raman and infrared | 29.7 | Br 71%, Cu 15% |
| 47 | 53.5 | 1.60 | A | Raman and infrared | 19.6 | Br 67%, Cu 21% |
| 48 | 54.3 | 1.63 | A | Raman and infrared | 20.4 | Br 68%, Cu 20% |
| 49 | 54.7 | 1.64 | A | Raman and infrared | 21.7 | Br 70%, Cu 18% |
| 50 | 55.4 | 1.66 | A | Raman and infrared | 30.8 | Br 64%, Cu 22% |
| 51 | 57.1 | 1.71 | A | Raman and infrared | 30.5 | Br 71% |
| 52 | 58.0 | 1.74 | A | Raman and infrared | 18.2 | Br 68%, Cu 22% |
| 53 | 58.4 | 1.75 | A | Raman and infrared | 18.1 | Br 66%, Cu 20% |
| 54 | 59.2 | 1.77 | A | Raman and infrared | 28.4 | Br 71% |
| 55 | 61.2 | 1.84 | A | Raman and infrared | 29.5 | Br 70% |
| 56 | 61.5 | 1.84 | A | Raman and infrared | 27.4 | Br 74% |
| 57 | 63.0 | 1.89 | A | Raman and infrared | 30.8 | Br 72% |
| 58 | 64.9 | 1.95 | A | Raman and infrared | 17.0 | Br 74% |
| 59 | 65.6 | 1.97 | A | Raman and infrared | 21.0 | Br 76% |
| 60 | 66.0 | 1.98 | A | Raman and infrared | 26.4 | Br 72%, Cu 16% |
| 61 | 67.0 | 2.01 | A | Raman and infrared | 24.4 | Br 75% |
| 62 | 67.3 | 2.02 | A | Raman and infrared | 36.0 | Br 71% |
| 63 | 68.3 | 2.05 | A | Raman and infrared | 23.0 | Br 76% |
| 64 | 69.1 | 2.07 | A | Raman and infrared | 31.0 | Br 68%, Cu 19% |
| 65 | 70.4 | 2.11 | A | Raman and infrared | 18.8 | Br 79% |
| 66 | 71.2 | 2.13 | A | Raman and infrared | 23.1 | Br 69%, Cu 15% |
| 67 | 71.9 | 2.15 | A | Raman and infrared | 17.7 | Br 80% |
| 68 | 73.4 | 2.20 | A | Raman and infrared | 21.7 | Br 82% |
| 69 | 74.3 | 2.23 | A | Raman and infrared | 23.0 | Br 72% |
| 70 | 75.3 | 2.26 | A | Raman and infrared | 16.8 | Br 75% |
| 71 | 75.6 | 2.27 | A | Raman and infrared | 22.0 | Br 80% |
| 72 | 77.3 | 2.32 | A | Raman and infrared | 21.4 | Br 83% |
| 73 | 78.1 | 2.34 | A | Raman and infrared | 20.4 | Br 79% |
| 74 | 79.7 | 2.39 | A | Raman and infrared | 17.9 | Br 78% |
| 75 | 81.0 | 2.43 | A | Raman and infrared | 25.9 | Br 79% |
| 76 | 82.8 | 2.48 | A | Raman and infrared | 25.3 | Br 77% |
| 77 | 84.8 | 2.54 | A | Raman and infrared | 21.1 | Br 83% |
| 78 | 85.5 | 2.56 | A | Raman and infrared | 15.7 | Br 78% |
| 79 | 86.8 | 2.60 | A | Raman and infrared | 19.0 | Br 75% |
| 80 | 87.2 | 2.61 | A | Raman and infrared | 24.1 | Br 80% |
| 81 | 88.5 | 2.65 | A | Raman and infrared | 21.7 | Br 79% |
| 82 | 89.7 | 2.69 | A | Raman and infrared | 21.9 | Br 75% |
| 83 | 91.0 | 2.73 | A | Raman and infrared | 24.2 | Br 79% |
| 84 | 92.3 | 2.77 | A | Raman and infrared | 11.4 | Br 73% |
| 85 | 93.5 | 2.80 | A | Raman and infrared | 21.2 | Br 68%, Cu 17% |
| 86 | 94.1 | 2.82 | A | Raman and infrared | 26.0 | Br 72% |
| 87 | 94.5 | 2.83 | A | Raman and infrared | 22.7 | Br 67% |
| 88 | 96.0 | 2.88 | A | Raman and infrared | 16.1 | Br 80% |
| 89 | 97.5 | 2.92 | A | Raman and infrared | 23.6 | Br 73% |
| 90 | 98.5 | 2.95 | A | Raman and infrared | 25.6 | Br 70% |
| 91 | 100.2 | 3.00 | A | Raman and infrared | 15.3 | Br 74% |
| 92 | 101.6 | 3.05 | A | Raman and infrared | 17.7 | Br 78% |
| 93 | 102.7 | 3.08 | A | Raman and infrared | 23.0 | Br 69% |
| 94 | 104.6 | 3.14 | A | Raman and infrared | 14.2 | Br 62%, Pd 22% |
| 95 | 105.2 | 3.15 | A | Raman and infrared | 25.6 | Br 74% |
| 96 | 106.0 | 3.18 | A | Raman and infrared | 20.7 | Br 78% |
| 97 | 106.6 | 3.19 | A | Raman and infrared | 23.4 | Br 71% |
| 98 | 107.8 | 3.23 | A | Raman and infrared | 21.7 | Br 67% |
| 99 | 108.2 | 3.24 | A | Raman and infrared | 13.3 | Br 55%, Pd 31% |
| 100 | 109.8 | 3.29 | A | Raman and infrared | 14.8 | Br 86% |
| 101 | 111.5 | 3.34 | A | Raman and infrared | 17.9 | Br 69%, Cu 21% |
| 102 | 111.7 | 3.35 | A | Raman and infrared | 23.6 | Br 75% |
| 103 | 114.4 | 3.43 | A | Raman and infrared | 10.9 | Br 76% |
| 104 | 117.0 | 3.51 | A | Raman and infrared | 23.0 | Br 72% |
| 105 | 117.5 | 3.52 | A | Raman and infrared | 17.2 | Br 81% |
| 106 | 118.2 | 3.54 | A | Raman and infrared | 16.9 | Br 77% |
| 107 | 120.5 | 3.61 | A | Raman and infrared | 13.9 | Br 61%, Cu 23% |
| 108 | 122.1 | 3.66 | A | Raman and infrared | 8.3 | Br 74% |
| 109 | 124.4 | 3.73 | A | Raman and infrared | 11.8 | Br 60%, Na 27% |
| 110 | 126.8 | 3.80 | A | Raman and infrared | 19.3 | Br 62%, Cu 21%, Na 15% |
| 111 | 127.3 | 3.82 | A | Raman and infrared | 10.9 | Br 53%, Na 34% |
| 112 | 128.8 | 3.86 | A | Raman and infrared | 9.4 | Br 60%, Na 27% |
| 113 | 131.4 | 3.94 | A | Raman and infrared | 13.1 | Br 77% |
| 114 | 131.6 | 3.95 | A | Raman and infrared | 17.3 | Br 55%, Na 32% |
| 115 | 134.7 | 4.04 | A | Raman and infrared | 12.3 | Br 62%, Cu 22% |
| 116 | 134.8 | 4.04 | A | Raman and infrared | 5.3 | Na 60%, Br 34% |
| 117 | 135.7 | 4.07 | A | Raman and infrared | 20.8 | Br 63%, Na 21% |
| 118 | 137.0 | 4.11 | A | Raman and infrared | 18.8 | Br 58%, Na 33% |
| 119 | 138.4 | 4.15 | A | Raman and infrared | 17.4 | Br 73% |
| 120 | 139.9 | 4.19 | A | Raman and infrared | 23.0 | Br 52%, Na 26%, Cu 18%; stretches Cu–Br |
| 121 | 141.4 | 4.24 | A | Raman and infrared | 12.7 | Br 61% |
| 122 | 142.5 | 4.27 | A | Raman and infrared | 23.3 | Br 59%, Na 23%, Cu 16% |
| 123 | 142.7 | 4.28 | A | Raman and infrared | 12.6 | Br 61%, Na 28% |
| 124 | 144.2 | 4.32 | A | Raman and infrared | 13.3 | Br 69%, Cu 17%; stretches Cu–Br |
| 125 | 144.8 | 4.34 | A | Raman and infrared | 16.3 | Br 79% |
| 126 | 146.2 | 4.38 | A | Raman and infrared | 14.6 | Na 54%, Br 37% |
| 127 | 148.2 | 4.44 | A | Raman and infrared | 29.7 | Br 59%, Na 23%, Cu 16% |
| 128 | 148.8 | 4.46 | A | Raman and infrared | 23.5 | Br 59%, Na 21%, Cu 18% |
| 129 | 150.5 | 4.51 | A | Raman and infrared | 28.1 | Br 61%, Na 20%, Cu 17% |
| 130 | 151.1 | 4.53 | A | Raman and infrared | 26.4 | Br 67%, Cu 19% |
| 131 | 151.8 | 4.55 | A | Raman and infrared | 18.3 | Br 58%, Na 25%, Cu 15% |
| 132 | 153.1 | 4.59 | A | Raman and infrared | 19.5 | Br 47%, Na 28%, Cu 24%; stretches Cu–Br |
| 133 | 153.8 | 4.61 | A | Raman and infrared | 20.9 | Br 53%, Na 23%, Cu 18% |
| 134 | 154.8 | 4.64 | A | Raman and infrared | 17.5 | Br 52%, Na 30%, Cu 16% |
| 135 | 155.8 | 4.67 | A | Raman and infrared | 27.0 | Br 54%, Na 32% |
| 136 | 156.1 | 4.68 | A | Raman and infrared | 15.2 | Na 58%, Br 30% |
| 137 | 157.9 | 4.73 | A | Raman and infrared | 21.9 | Br 60%, Na 21%, Cu 18%; stretches Cu–Br |
| 138 | 160.1 | 4.80 | A | Raman and infrared | 15.6 | Na 52%, Br 38% |
| 139 | 160.6 | 4.81 | A | Raman and infrared | 12.5 | Na 44%, Br 40%, Cu 15% |
| 140 | 161.5 | 4.84 | A | Raman and infrared | 16.8 | Na 53%, Br 37% |
| 141 | 162.9 | 4.88 | A | Raman and infrared | 22.7 | Br 59%, Na 27% |
| 142 | 163.2 | 4.89 | A | Raman and infrared | 7.7 | Na 58%, Br 36% |
| 143 | 164.5 | 4.93 | A | Raman and infrared | 10.7 | Na 54%, Br 41% |
| 144 | 165.2 | 4.95 | A | Raman and infrared | 22.5 | Br 52%, Na 33% |
| 145 | 166.1 | 4.98 | A | Raman and infrared | 14.1 | Br 53%, Na 35% |
| 146 | 166.4 | 4.99 | A | Raman and infrared | 16.7 | Br 53%, Na 37% |
| 147 | 167.3 | 5.02 | A | Raman and infrared | 13.1 | Na 52%, Br 36% |
| 148 | 168.0 | 5.04 | A | Raman and infrared | 24.7 | Br 57%, Na 28% |
| 149 | 169.1 | 5.07 | A | Raman and infrared | 29.5 | Br 64%, Na 17% |
| 150 | 169.7 | 5.09 | A | Raman and infrared | 23.8 | Br 53%, Na 29%, Cu 16% |
| 151 | 170.6 | 5.11 | A | Raman and infrared | 18.1 | Br 44%, Na 38%, Cu 16% |
| 152 | 171.5 | 5.14 | A | Raman and infrared | 14.5 | Na 46%, Br 38% |
| 153 | 173.1 | 5.19 | A | Raman and infrared | 15.2 | Na 59%, Br 35% |
| 154 | 173.7 | 5.21 | A | Raman and infrared | 13.1 | Br 51%, Na 26%, Cu 22%; stretches Cu–Br |
| 155 | 175.4 | 5.26 | A | Raman and infrared | 12.4 | Br 60%, Na 28% |
| 156 | 176.5 | 5.29 | A | Raman and infrared | 13.0 | Na 45%, Br 39% |
| 157 | 177.6 | 5.32 | A | Raman and infrared | 7.1 | Na 49%, Br 38% |
| 158 | 179.2 | 5.37 | A | Raman and infrared | 18.2 | Br 52%, Cu 31%; stretches Cu–Br |
| 159 | 181.2 | 5.43 | A | Raman and infrared | 7.7 | Br 63%, Na 28% |
| 160 | 181.6 | 5.44 | A | Raman and infrared | 20.2 | Br 42%, Na 34%, Cu 21% |
| 161 | 182.8 | 5.48 | A | Raman and infrared | 20.0 | Br 52%, Na 23%, Cu 22%; stretches Cu–Br |
| 162 | 184.8 | 5.54 | A | Raman and infrared | 13.8 | Br 51%, Na 31%, Cu 15% |
| 163 | 185.6 | 5.56 | A | Raman and infrared | 4.6 | Br 44%, Cu 44%; stretches Cu–Br |
| 164 | 186.8 | 5.60 | A | Raman and infrared | 4.1 | Br 49%, Cu 43%; stretches Cu–Br |
| 165 | 187.5 | 5.62 | A | Raman and infrared | 6.3 | Na 70%, Br 22% |
| 166 | 188.1 | 5.64 | A | Raman and infrared | 16.6 | Br 43%, Na 34%, Cu 19%; stretches Cu–Br |
| 167 | 188.5 | 5.65 | A | Raman and infrared | 15.1 | Br 41%, Na 40%, Cu 16% |
| 168 | 191.5 | 5.74 | A | Raman and infrared | 6.9 | Br 46%, Cu 35%, Na 16%; stretches Cu–Br |
| 169 | 192.9 | 5.78 | A | Raman and infrared | 5.3 | Na 52%, Br 33% |
| 170 | 194.3 | 5.82 | A | Raman and infrared | 6.1 | Na 48%, Br 33%, Cu 15% |
| 171 | 195.9 | 5.87 | A | Raman and infrared | 17.0 | Br 45%, Cu 32%, Na 20%; stretches Cu–Br |
| 172 | 197.3 | 5.91 | A | Raman and infrared | 11.4 | Br 41%, Na 30%, Cu 27%; stretches Cu–Br |
| 173 | 199.1 | 5.97 | A | Raman and infrared | 7.2 | Na 39%, Br 30%, Ca 24% |
| 174 | 199.9 | 5.99 | A | Raman and infrared | 2.7 | Na 66%, Br 25% |
| 175 | 203.2 | 6.09 | A | Raman and infrared | 4.5 | Ca 36%, Na 34%, Br 26% |
| 176 | 205.4 | 6.16 | A | Raman and infrared | 4.8 | Br 51%, Cu 44%; stretches Cu–Br |
| 177 | 206.5 | 6.19 | A | Raman and infrared | 4.1 | Br 53%, Hg 33%; stretches Hg–Br |
| 178 | 213.9 | 6.41 | A | Raman and infrared | 4.0 | Ca 47%, Br 33% |
| 179 | 214.4 | 6.43 | A | Raman and infrared | 6.1 | Br 53%, Hg 21%, Ca 19%; stretches Hg–Br |
| 180 | 218.5 | 6.55 | A | Raman and infrared | 2.1 | Ca 69%, Br 17% |
| 181 | 226.0 | 6.78 | A | Raman and infrared | 5.5 | Br 43%, Pd 35% |
| 182 | 226.8 | 6.80 | A | Raman and infrared | 2.9 | Pd 58%, Br 38% |
| 183 | 227.2 | 6.81 | A | Raman and infrared | 6.8 | Br 47%, Pd 27%, Hg 19%; stretches Hg–Br |
| 184 | 232.2 | 6.96 | A | Raman and infrared | 2.6 | Pd 59%, Br 35% |
| 185 | 235.8 | 7.07 | A | Raman and infrared | 2.5 | Pd 58%, Br 37% |
| 186 | 245.5 | 7.36 | A | Raman and infrared | 3.1 | Br 57%, Hg 41%; stretches Hg–Br |

The eigenvectors of the lowest and highest modes follow, weighted by mass and of unit length, with one partner of any degenerate set:

| Atom | 12 cm⁻¹ (A) | 17 cm⁻¹ (A) | 19 cm⁻¹ (A) | 236 cm⁻¹ (A) | 246 cm⁻¹ (A) |
| --- | --- | --- | --- | --- | --- |
| Na1 | -0.010 -0.007 -0.023 | -0.016 0.039 0.014 | 0.020 -0.014 -0.015 | -0.009 0.012 0.001 | -0.005 -0.008 0.015 |
| Na2 | 0.042 -0.006 -0.010 | -0.033 0.031 0.001 | 0.026 -0.013 0.009 | -0.001 0.000 -0.018 | -0.004 0.003 -0.003 |
| Na3 | -0.030 0.016 -0.006 | 0.000 0.021 0.000 | 0.001 -0.008 -0.012 | -0.063 -0.008 -0.024 | 0.005 0.007 0.015 |
| Na4 | -0.034 -0.003 -0.015 | -0.004 0.036 0.009 | 0.000 -0.015 -0.011 | -0.040 0.001 -0.028 | -0.005 -0.006 -0.001 |
| Na5 | -0.012 0.006 -0.004 | -0.011 0.032 0.002 | 0.024 -0.012 -0.014 | 0.002 -0.012 -0.008 | -0.061 -0.026 0.000 |
| Na6 | -0.031 0.016 -0.002 | 0.001 0.023 0.007 | 0.003 -0.011 0.009 | 0.035 0.008 0.004 | -0.001 0.007 0.010 |
| Na7 | 0.000 0.003 -0.016 | -0.006 0.035 0.003 | 0.021 -0.012 0.003 | 0.004 -0.004 0.013 | 0.070 0.023 -0.015 |
| Na8 | -0.023 0.022 0.002 | -0.011 -0.012 0.012 | 0.019 -0.057 -0.001 | -0.002 -0.012 -0.007 | 0.011 -0.003 0.000 |
| Na9 | 0.025 0.018 -0.005 | -0.017 0.018 -0.001 | -0.022 -0.014 -0.008 | 0.002 -0.001 0.015 | 0.004 -0.005 -0.008 |
| Ca1 | -0.023 -0.003 -0.014 | -0.010 0.043 -0.002 | 0.031 -0.007 -0.004 | -0.050 0.009 0.075 | 0.010 0.014 -0.021 |
| Cu1 | -0.024 -0.014 0.109 | -0.032 0.087 -0.004 | 0.013 0.008 -0.035 | 0.004 0.000 0.003 | 0.003 -0.002 0.003 |
| Cu2 | -0.036 0.065 0.090 | -0.022 0.008 -0.065 | 0.044 0.047 0.161 | -0.015 0.026 0.002 | 0.000 -0.001 0.004 |
| Cu3 | -0.035 0.032 0.011 | 0.037 0.069 0.020 | 0.048 0.042 0.048 | 0.003 -0.019 -0.009 | 0.007 -0.010 -0.005 |
| Cu4 | 0.068 -0.031 -0.042 | -0.021 0.024 0.022 | 0.062 -0.093 0.009 | 0.003 -0.004 -0.006 | -0.001 0.000 -0.001 |
| Cu5 | -0.016 0.000 -0.027 | -0.004 0.024 0.053 | -0.014 -0.057 0.071 | 0.006 -0.003 0.005 | 0.000 0.000 -0.001 |
| Cu6 | 0.430 0.156 -0.338 | -0.187 -0.038 0.200 | 0.226 0.119 -0.328 | 0.033 0.146 0.088 | 0.001 0.000 -0.002 |
| Cu7 | 0.024 -0.027 -0.049 | 0.006 0.015 0.002 | -0.069 -0.009 0.014 | 0.004 0.011 0.004 | -0.003 -0.003 -0.007 |
| Cu8 | -0.019 -0.004 -0.006 | 0.019 -0.004 -0.004 | 0.052 0.003 0.009 | 0.008 0.001 0.009 | -0.005 0.000 -0.006 |
| Cu9 | -0.044 0.009 0.008 | -0.019 0.086 -0.010 | 0.015 0.006 0.022 | 0.000 -0.003 -0.006 | 0.004 0.009 0.009 |
| Br1 | -0.047 0.025 -0.004 | 0.005 0.058 -0.008 | 0.050 0.002 0.000 | -0.012 -0.007 -0.007 | 0.014 0.004 0.001 |
| Br2 | -0.023 0.008 -0.021 | -0.032 0.060 0.014 | 0.024 -0.008 -0.016 | 0.003 0.007 0.005 | 0.017 0.014 -0.007 |
| Br3 | -0.133 0.048 0.011 | 0.024 0.029 -0.012 | -0.037 0.002 0.014 | 0.089 -0.329 0.307 | -0.001 0.003 -0.005 |
| Br4 | -0.026 -0.031 -0.025 | 0.056 -0.169 0.010 | -0.024 0.030 -0.022 | 0.012 0.003 -0.029 | -0.006 0.001 0.026 |
| Br5 | -0.010 -0.006 -0.023 | -0.038 0.084 0.013 | -0.027 -0.027 -0.030 | -0.005 -0.003 -0.003 | 0.014 0.008 0.003 |
| Br6 | -0.009 -0.003 0.034 | -0.031 0.060 -0.011 | 0.007 -0.038 0.007 | -0.003 0.005 0.007 | 0.009 0.000 -0.003 |
| Br7 | -0.033 0.030 0.000 | -0.024 0.036 0.002 | 0.022 -0.008 -0.019 | -0.003 0.015 -0.006 | 0.005 0.017 -0.014 |
| Br8 | -0.014 0.000 -0.016 | 0.069 -0.160 -0.002 | 0.014 0.038 -0.013 | 0.000 0.002 0.015 | -0.023 0.025 0.533 |
| Br9 | -0.054 0.004 -0.005 | 0.007 0.079 0.039 | 0.027 -0.008 0.039 | -0.007 0.000 -0.008 | 0.001 0.001 0.000 |
| Br10 | -0.077 -0.023 -0.066 | 0.004 0.070 0.028 | -0.014 -0.032 -0.028 | 0.065 -0.027 0.055 | -0.006 -0.002 -0.003 |
| Br11 | 0.099 -0.072 -0.027 | -0.054 0.044 0.005 | 0.064 0.015 -0.073 | 0.009 -0.003 0.016 | 0.001 -0.001 0.002 |
| Br12 | -0.009 0.060 0.027 | 0.039 -0.156 -0.030 | -0.007 0.035 0.112 | -0.004 0.000 0.004 | -0.003 -0.004 0.013 |
| Br13 | -0.092 0.074 0.105 | 0.022 0.012 -0.057 | -0.030 0.044 0.089 | 0.144 -0.032 0.041 | -0.015 -0.004 -0.001 |
| Br14 | 0.040 0.030 0.019 | 0.056 -0.119 0.062 | -0.040 -0.131 0.025 | -0.010 0.003 0.001 | 0.001 0.000 0.000 |
| Br15 | 0.061 -0.017 0.139 | -0.051 0.092 -0.014 | 0.022 -0.135 -0.036 | 0.000 0.000 -0.004 | 0.003 0.002 0.014 |
| Br16 | -0.029 -0.016 -0.047 | 0.000 0.014 0.009 | 0.029 -0.014 -0.006 | 0.013 0.000 -0.019 | -0.005 0.000 0.002 |
| Br17 | -0.048 0.072 0.037 | -0.008 0.007 -0.010 | 0.008 0.051 0.063 | 0.001 0.010 0.002 | 0.012 0.008 -0.002 |
| Br18 | -0.016 -0.043 -0.027 | 0.033 -0.128 -0.025 | 0.065 -0.032 0.015 | 0.000 -0.002 0.000 | -0.002 0.001 -0.011 |
| Br19 | -0.005 -0.066 -0.011 | 0.007 0.015 0.008 | 0.055 -0.081 -0.019 | 0.004 0.000 -0.073 | 0.001 -0.001 0.031 |
| Br20 | 0.000 -0.003 -0.054 | 0.015 0.019 0.031 | 0.030 -0.050 -0.012 | -0.004 0.006 0.001 | -0.009 -0.005 0.004 |
| Br21 | -0.012 0.046 -0.004 | -0.024 0.022 0.005 | 0.014 0.029 -0.086 | 0.000 0.009 0.008 | -0.011 -0.004 -0.001 |
| Br22 | 0.135 -0.080 0.001 | 0.027 -0.095 -0.012 | -0.067 0.046 -0.009 | -0.032 -0.002 -0.023 | 0.001 0.003 -0.008 |
| Br23 | 0.005 -0.017 -0.014 | 0.004 0.013 -0.002 | 0.069 -0.100 -0.008 | 0.003 0.001 0.009 | 0.058 -0.002 0.528 |
| Br24 | 0.030 -0.007 -0.025 | -0.012 0.011 -0.003 | -0.035 0.006 -0.021 | 0.002 -0.003 -0.002 | -0.001 0.000 0.001 |
| Br25 | 0.058 -0.002 -0.031 | -0.028 0.052 0.014 | 0.050 -0.007 -0.012 | -0.003 0.002 0.000 | 0.001 0.001 0.004 |
| Br26 | -0.036 0.001 -0.026 | -0.040 0.046 0.003 | -0.031 -0.018 -0.018 | 0.017 -0.006 -0.012 | -0.003 0.000 -0.001 |
| Br27 | -0.022 -0.003 -0.044 | -0.044 0.094 0.003 | -0.014 0.094 0.005 | 0.001 0.000 0.000 | 0.000 0.003 -0.005 |
| Br28 | -0.032 0.025 0.092 | -0.021 0.086 -0.015 | -0.052 0.065 0.045 | 0.000 0.019 -0.001 | -0.003 0.004 -0.007 |
| Br29 | -0.109 -0.025 -0.007 | -0.032 0.039 -0.009 | 0.029 -0.034 -0.002 | 0.005 0.000 -0.009 | 0.001 -0.002 0.007 |
| Br30 | -0.037 0.002 -0.005 | -0.007 0.061 -0.006 | 0.030 -0.017 -0.001 | 0.003 0.003 -0.009 | -0.005 -0.010 -0.003 |
| Br31 | -0.052 0.030 -0.020 | -0.026 0.096 -0.016 | -0.020 0.034 -0.024 | 0.011 0.000 0.009 | -0.003 0.001 -0.026 |
| Br32 | -0.054 0.023 -0.023 | -0.005 0.054 0.016 | 0.002 -0.011 -0.020 | 0.084 -0.180 0.270 | -0.003 0.000 -0.006 |
| Br33 | -0.022 -0.001 -0.020 | -0.019 0.038 0.009 | 0.023 -0.026 -0.008 | 0.005 -0.008 -0.015 | 0.000 0.002 0.004 |
| Br34 | -0.023 0.014 0.008 | -0.003 0.057 -0.015 | 0.036 -0.017 0.019 | 0.000 0.001 -0.003 | -0.013 -0.001 0.000 |
| Br35 | -0.069 0.024 0.042 | -0.010 0.080 -0.023 | -0.011 0.030 0.061 | -0.008 -0.001 0.007 | 0.002 -0.003 -0.006 |
| Br36 | -0.028 0.046 0.005 | -0.020 0.031 0.002 | 0.024 0.041 0.022 | -0.008 0.016 -0.012 | -0.008 0.022 -0.028 |
| Pd1 | -0.042 0.054 0.014 | -0.026 0.038 -0.001 | 0.015 0.035 0.021 | -0.002 -0.028 0.017 | -0.022 -0.035 0.035 |
| Pd2 | -0.104 -0.002 -0.029 | 0.016 0.065 0.013 | -0.024 -0.025 -0.017 | -0.300 0.358 -0.600 | 0.019 0.001 0.008 |
| Hg1 | -0.042 0.009 -0.107 | -0.092 0.176 -0.002 | -0.135 0.179 0.088 | -0.010 0.002 -0.002 | -0.002 -0.006 0.007 |
| Hg2 | 0.010 -0.029 0.163 | -0.059 0.100 -0.079 | 0.005 0.011 -0.047 | 0.003 -0.012 -0.010 | 0.002 0.000 0.002 |
| Hg3 | -0.005 -0.142 -0.023 | 0.192 -0.473 0.019 | 0.135 -0.014 -0.034 | 0.007 0.002 0.058 | -0.002 -0.001 -0.035 |
| Hg4 | -0.041 -0.111 -0.018 | 0.144 -0.352 -0.007 | 0.171 -0.002 -0.016 | -0.002 -0.001 -0.014 | -0.025 -0.019 -0.638 |
| Hg5 | 0.522 -0.044 0.172 | 0.114 -0.327 -0.044 | -0.583 -0.238 0.046 | 0.005 0.001 -0.001 | 0.000 0.001 -0.017 |
| Hg6 | -0.062 0.062 0.009 | -0.026 0.154 -0.032 | -0.022 0.221 -0.029 | 0.005 0.000 -0.001 | 0.000 0.000 0.003 |

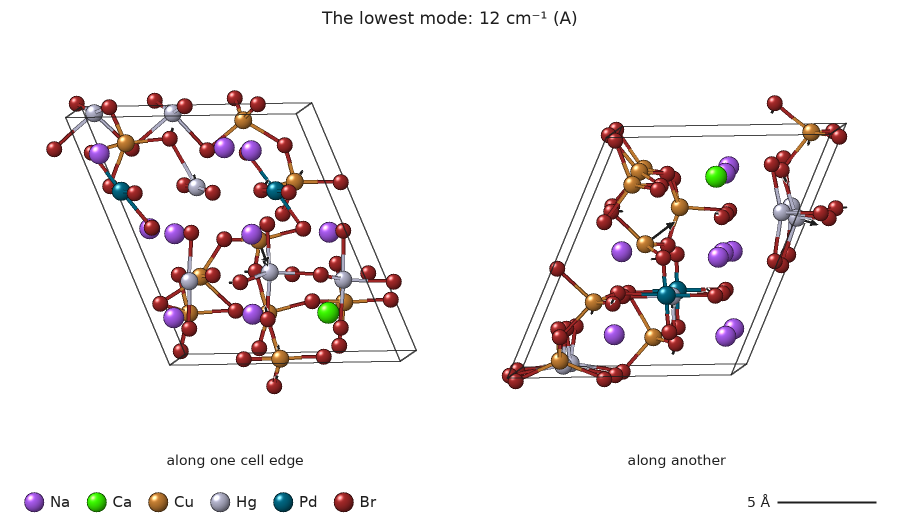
The lowest mode of polymorph F1 of Na9CaCu9Hg6Pd2Br36, at 12 cm⁻¹ (A). Its kinetic energy and motion: Hg 39%, Cu 37%, Br 22%. The arrows give the atoms' displacements, much enlarged and seen along two edges of the cell. Those under 15% of the largest are left out.

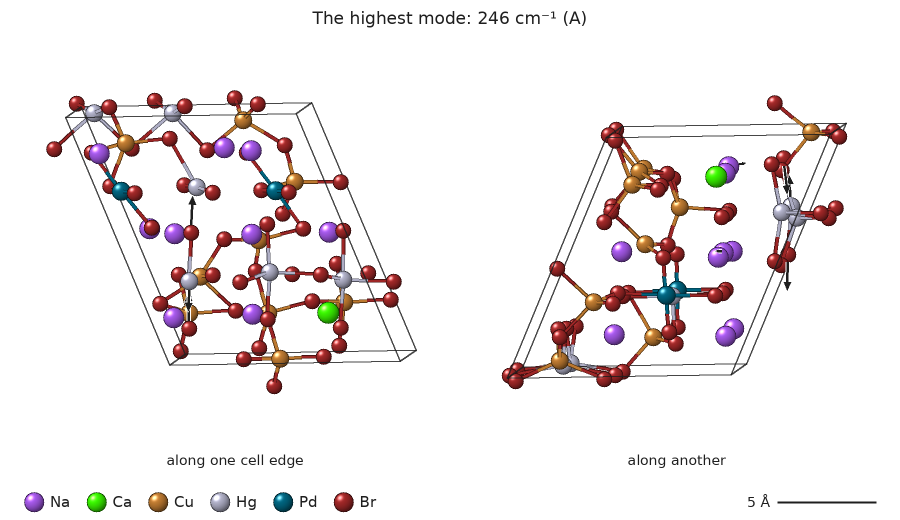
The highest mode of polymorph F1 of Na9CaCu9Hg6Pd2Br36, at 246 cm⁻¹ (A). Its kinetic energy and motion: Br 57%, Hg 41%; stretches Hg–Br. The arrows give the atoms' displacements, much enlarged and seen along two edges of the cell. Those under 15% of the largest are left out.

### Convergence and error bars

To test the settings, a mode was frozen in, by 0.03 Å for the atom that moves most, in both senses. The table has its normal coordinate Q in Å √amu, and the returned forces projected on it, in eV/(Å √amu). The frequency is 521.47 times the root of (F₋ − F₊)/2Q.

| Mode | k-mesh | Cutoff (eV) | Q | F₊ | F₋ | cm⁻¹ |
| --- | --- | --- | --- | --- | --- | --- |
| 12 cm⁻¹ (A) | 4×4×3 | 500 | 0.42069 | -0.000247 | 0.000235 | 12.48 |
| 12 cm⁻¹ (A) | 5×5×4 | 500 | 0.42069 | -0.000247 | 0.000235 | 12.48 |
| 12 cm⁻¹ (A) | 4×4×3 | 650 | 0.42069 | -0.000260 | 0.000235 | 12.66 |
| 246 cm⁻¹ (A) | 4×4×3 | 500 | 0.50230 | -0.112141 | 0.112009 | 246.32 |
| 246 cm⁻¹ (A) | 5×5×4 | 500 | 0.50230 | -0.112140 | 0.112009 | 246.32 |
| 246 cm⁻¹ (A) | 4×4×3 | 650 | 0.50230 | -0.112142 | 0.112024 | 246.33 |

So the mode at 12 cm⁻¹ (A) moves by 0.00 for the finer mesh, 0.17 for the higher cutoff, 0.14 for freezing the mode in place of single atoms and 0.10 for the noise in the force constants, which add in quadrature to ±0.3 cm⁻¹.

So the mode at 246 cm⁻¹ (A) moves by 0.00 for the finer mesh, 0.01 for the higher cutoff, 0.82 for freezing the mode in place of single atoms and 0.01 for the noise in the force constants, which add in quadrature to ±0.9 cm⁻¹.

The error bars are numerical, and rounded up. They leave out the functional's own error, which is usually the larger, and all effects of temperature.

### Against the learned potential

The search kept no frequencies for this cell, so they can't be compared.

```
Our DFT code, r²SCAN+rVV10, a relaxation of the cell and the atoms: 63 atoms (P1 at rest), 4×4×3 k-points, 500 eV, 32 s on one NVIDIA H100 GPU
Our DFT code, r²SCAN+rVV10, the forces and stress at rest: 63 atoms (P1 at rest), 4×4×3 k-points, 500 eV, 10 s on one NVIDIA H100 GPU
Our DFT code, r²SCAN+rVV10, the forces of a displaced cell: 63 atoms (P1 at rest), 4×4×3 k-points, 500 eV, 10 s (median of 378 runs) on one NVIDIA H100 GPU
Our DFT code, r²SCAN+rVV10, the forces of a frozen mode: 63 atoms (P1 at rest), 4×4×3 k-points, 500 eV, 10 s (median of 4 runs) on one NVIDIA H100 GPU
Our DFT code, r²SCAN+rVV10, the forces of a frozen mode: 63 atoms (P1 at rest), 5×5×4 k-points, 500 eV, 16 s (median of 4 runs) on one NVIDIA H100 GPU
Our DFT code, r²SCAN+rVV10, the forces of a frozen mode: 63 atoms (P1 at rest), 4×4×3 k-points, 650 eV, 14 s (median of 4 runs) on one NVIDIA H100 GPU
```

### Limits

Only Γ was calculated, so these modes say nothing of distortions that enlarge the cell. They are harmonic, at 0 K.

## Permittivity and Born charges: polymorph F1 of Na9CaCu9Hg6Pd2Br36

The state of this polymorph that was run is F1-1.

### The electrons' response

A steady field polarises the electrons while the nuclei stay where they are. Density-functional perturbation theory gives that response, local fields included, here in r²SCAN in our DFT code, starting from a mesh of 3×3×2 k-points. The cell is the one that was relaxed for the vibrations, in r²SCAN+rVV10, and the axes are its Cartesian ones. The gap in this run is 0.44 eV.

It returned the following, as our script lays it out, with the sites numbered from 0 in the order Na1, Na2, Na3, Na4, Na5, Na6, Na7, Na8, Na9, Ca1, Cu1, Cu2, Cu3, Cu4, Cu5, Cu6, Cu7, Cu8, Cu9, Br1, Br2, Br3, Br4, Br5, Br6, Br7, Br8, Br9, Br10, Br11, Br12, Br13, Br14, Br15, Br16, Br17, Br18, Br19, Br20, Br21, Br22, Br23, Br24, Br25, Br26, Br27, Br28, Br29, Br30, Br31, Br32, Br33, Br34, Br35, Br36, Pd1, Pd2, Hg1, Hg2, Hg3, Hg4, Hg5, Hg6.

```
  ε∞ (high-frequency dielectric tensor):
        4.768554    -0.016763    -0.054128
       -0.016763     4.644878    -0.371573
       -0.054128    -0.371573     5.013924
  Born effective charges Z* (e; rows j = field, columns β = displacement):
    site 0:
          1.301202    -0.026371     0.564944
         -0.078597     1.007457     0.230141
          0.261410     0.218163     1.187457
    site 1:
          1.304716     0.099914    -0.197691
          0.076871     1.213064    -0.061865
         -0.128447    -0.100964     1.115874
    site 2:
          1.011601     0.007951    -0.402210
          0.078520     1.151137    -0.139741
         -0.286936    -0.227731     1.131154
    site 3:
          1.217941     0.049437    -0.400454
          0.177625     1.094468    -0.119704
         -0.385534    -0.083647     1.125905
    site 4:
          1.236680     0.061363    -0.283363
          0.079121     1.146649    -0.094790
         -0.347124    -0.123900     1.191811
    site 5:
          1.325565     0.073385     0.495905
         -0.014816     1.176602     0.145475
          0.217748     0.000768     1.178573
    site 6:
          1.232584    -0.028770     0.067544
         -0.015764     1.089209     0.015379
          0.155173     0.048483     1.070465
    site 7:
          0.945268    -0.012132     0.277186
         -0.094215     1.096354     0.107902
          0.404410     0.148221     1.257518
    site 8:
          1.285651     0.094336     0.150880
          0.079019     1.155125     0.041582
          0.108460     0.082789     1.031618
    site 9:
          2.563803     0.202883     0.447959
          0.175868     2.280133     0.121918
          0.367924     0.004223     2.171062
    site 10:
          1.020788     0.286422     0.176334
          0.125779     1.020268     0.070451
          0.347717     0.031732     1.060421
    site 11:
          0.846399     0.100246    -0.053873
          0.260249     0.508022    -0.022311
         -0.052042     0.111105     1.323856
    site 12:
          0.861253     0.198845    -0.031910
          0.078270     1.098529     0.162078
         -0.259883     0.149563     0.791411
    site 13:
          1.198888     0.061101    -0.119361
         -0.089103     0.884208     0.480675
          0.046764     0.402155     0.936449
    site 14:
          0.910547    -0.136054    -0.046282
         -0.104472     1.267025     0.104193
         -0.013515     0.006413     0.993210
    site 15:
          0.841937    -0.317895     0.003875
         -0.278603     0.939905     0.220042
          0.285383     0.136433     0.805986
    site 16:
          0.917129    -0.277234     0.186129
         -0.349880     1.283001     0.094873
          0.255794     0.094237     0.710925
    site 17:
          0.816280    -0.053434     0.174997
         -0.091110     1.154705    -0.002823
          0.260407    -0.079364     0.620321
    site 18:
          1.066170     0.165622    -0.143043
          0.196806     1.048353    -0.016928
         -0.099581    -0.090391     0.972875
    site 19:
         -1.219514    -0.137528    -0.248909
         -0.066067    -0.768040    -0.124506
         -0.150275    -0.103804    -1.064812
    site 20:
         -1.427246    -0.207818     0.129806
         -0.361902    -0.499279    -0.037772
          0.174209    -0.012677    -0.470709
    site 21:
         -0.215497     0.087589     0.091104
          0.036819    -0.983467     0.041642
         -0.079496     0.382934    -0.645437
    site 22:
         -1.121335    -0.196491     0.505098
         -0.168843    -0.597753     0.080334
          0.153884     0.030052    -1.210856
    site 23:
         -0.960065    -0.288379    -0.153175
          0.266126    -0.622023    -0.072234
         -0.434081    -0.254654    -0.917951
    site 24:
         -1.210223    -0.237783     0.064736
         -0.272521    -1.006910    -0.064602
          0.245586     0.154682    -0.886199
    site 25:
         -0.406349    -0.019446     0.185515
          0.293996    -1.009235    -0.017201
         -0.068234     0.142453    -0.865071
    site 26:
         -0.856734    -0.097925     0.250276
         -0.111355    -0.580563     0.048933
          0.159859    -0.038251    -1.040235
    site 27:
         -0.968606    -0.214037    -0.094063
         -0.257407    -1.096120     0.046203
          0.102933     0.142072    -1.077080
    site 28:
         -1.460588    -0.316071    -0.004536
         -0.109603    -0.633020    -0.153808
         -0.081504    -0.190580    -0.574829
    site 29:
         -0.954212     0.372478    -0.056423
          0.293877    -1.064335     0.093505
         -0.084326    -0.005930    -1.385908
    site 30:
         -1.165595    -0.202751     0.367255
         -0.217616    -0.577035     0.134316
          0.277451     0.053656    -1.819367
    site 31:
         -0.788814    -0.332841     0.211187
         -0.086944    -0.171937     0.025458
          0.163268    -0.028318    -0.310854
    site 32:
         -1.285822     0.183865    -0.068343
          0.211031    -1.662397    -0.024101
          0.120758    -0.012780    -0.705314
    site 33:
         -1.087377    -0.154769    -0.470080
         -0.100812    -0.574457    -0.080549
         -0.465015    -0.111822    -1.291832
    site 34:
         -1.231244     0.056408     0.081590
         -0.151372    -1.510734    -0.194284
         -0.014667     0.013409    -0.750186
    site 35:
         -0.742010    -0.167891    -0.178962
         -0.544112    -0.199837    -0.170624
          0.064261    -0.145425    -0.329267
    site 36:
         -1.604217    -0.149356     0.271911
         -0.106725    -1.496084     0.276557
          0.333118     0.250150    -0.971473
    site 37:
         -1.185493    -0.272441    -0.397951
         -0.258679    -0.541763    -0.162805
         -0.161699    -0.102774    -1.030697
    site 38:
         -0.988141     0.055003     0.017377
          0.360633    -1.512928    -0.035842
         -0.008920     0.019500    -0.836023
    site 39:
         -1.112491    -0.048585     0.029162
         -0.009455    -0.802703    -0.183901
         -0.229196    -0.119593    -0.793323
    site 40:
         -1.429849     0.123347     0.324605
          0.145003    -1.127021    -0.016322
          0.037181     0.110226    -0.873774
    site 41:
         -0.853657    -0.110306    -0.223641
         -0.109796    -0.548193     0.029288
         -0.134535    -0.091455    -1.232246
    site 42:
         -1.242072     0.596742    -0.091413
          0.466916    -1.824006     0.187781
         -0.168860     0.095766    -0.995663
    site 43:
         -1.580608    -0.134106    -0.025921
         -0.060235    -1.127300    -0.086494
          0.008994    -0.053255    -1.033379
    site 44:
         -1.345436    -0.287509    -0.334480
         -0.253934    -1.163553    -0.113603
          0.017269     0.043199    -0.984273
    site 45:
         -1.144671     0.732293    -0.124592
          0.398094    -1.763681    -0.009634
          0.060852    -0.292648    -1.240897
    site 46:
         -0.848572    -0.078515    -0.340061
         -0.050131    -1.274606     0.301395
         -0.346158     0.239179    -1.730108
    site 47:
         -1.110723     0.070852    -0.135577
          0.017312    -1.381111     0.178914
         -0.056337     0.184319    -1.182601
    site 48:
         -1.030083     0.055789    -0.242635
          0.104986    -1.091432     0.056091
         -0.369454     0.040844    -1.285889
    site 49:
         -0.824245     0.083652     0.007678
          0.102791    -1.304604     0.396881
         -0.066389     0.329813    -1.340090
    site 50:
         -0.634005     0.484062    -0.293017
          0.234978    -1.178014     0.068939
         -0.195070     0.457415    -1.082184
    site 51:
         -1.105331     0.026645     0.022796
          0.005592    -1.506372    -0.189668
          0.037761    -0.207491    -1.198815
    site 52:
         -1.142560    -0.104848    -0.344857
         -0.372779    -0.824621    -0.182567
          0.067892    -0.059339    -0.625035
    site 53:
         -1.054523     0.159557     0.301586
         -0.062274    -1.232134    -0.406006
          0.448690    -0.276026    -1.507323
    site 54:
         -0.732223     0.507199    -0.277036
          0.387300    -0.882162     0.169181
         -0.206709     0.446037    -1.071226
    site 55:
          1.195792     0.107717     0.136622
          0.445496     0.703233    -0.412421
          0.046684    -0.586513     0.813984
    site 56:
          1.309390     0.237733     0.350657
         -0.009298     0.579370    -0.384557
          0.269864    -0.535764     0.773323
    site 57:
          2.506031    -0.069324    -0.318847
         -0.127657     2.552145    -0.239365
         -0.074701    -0.275029     2.522672
    site 58:
          2.180427    -0.163957     0.221227
         -0.118587     2.445389    -0.146088
          0.226186    -0.776850     2.408965
    site 59:
          2.244964     0.178364     0.147694
          0.066018     2.019467    -0.003354
         -0.093306    -0.060934     2.139217
    site 60:
          2.036312     0.042577     0.015327
          0.060780     1.669089    -0.036386
         -0.115690     0.179262     2.159612
    site 61:
          1.990631    -0.313026    -0.000849
         -0.189899     2.118550     0.066690
          0.005971    -0.143304     2.580647
    site 62:
          2.702178    -0.405781    -0.175404
          0.068687     2.437973     0.010040
         -0.556179     0.441958     2.285615
  Z* charge neutrality: 0.01798111 e pre-enforcement
  ε∞ is read to err by 0.024236, Z* by 0.015060 e
```

This build chooses its own k-points for the field. Its relative estimates, times the values, put the error of ε∞ at 0.0242 and that of the charges at 0.0151 e.

The principal values of the electronic permittivity ε∞ are 4.409, 4.771 and 5.247, with a mean of 4.809. Their square roots, 2.100, 2.184 and 2.291, are the refractive indices well below the gap and above the vibrations.

### Born charges

A Born charge Z*(αβ) is the dipole along α that appears for each Å that the atom moves along β, which is also the force along β in a field along α. The charges have to sum to zero over the cell. Our DFT code's raw ones missed that by 0.018 e, which it took off itself. The printed tensors come to the following in e, for one atom of each site:

| Site | Atoms | Mean | Principal values of the symmetric part |
| --- | --- | --- | --- |
| Na1 | 1 | 1.165 | 0.69 1.12 1.68 |
| Na2 | 1 | 1.211 | 1.02 1.16 1.46 |
| Na3 | 1 | 1.098 | 0.70 1.09 1.50 |
| Na4 | 1 | 1.146 | 0.78 1.05 1.61 |
| Na5 | 1 | 1.192 | 0.89 1.11 1.57 |
| Na6 | 1 | 1.227 | 0.88 1.17 1.63 |
| Na7 | 1 | 1.131 | 1.00 1.11 1.29 |
| Na8 | 1 | 1.100 | 0.69 1.11 1.49 |
| Na9 | 1 | 1.157 | 0.97 1.11 1.39 |
| Ca1 | 1 | 2.338 | 1.91 2.22 2.88 |
| Cu1 | 1 | 1.034 | 0.72 0.99 1.39 |
| Cu2 | 1 | 0.893 | 0.43 0.92 1.33 |
| Cu3 | 1 | 0.917 | 0.59 0.98 1.18 |
| Cu4 | 1 | 1.007 | 0.47 1.19 1.36 |
| Cu5 | 1 | 1.057 | 0.87 0.98 1.32 |
| Cu6 | 1 | 0.863 | 0.45 0.94 1.20 |
| Cu7 | 1 | 0.970 | 0.48 0.96 1.46 |
| Cu8 | 1 | 0.864 | 0.48 0.93 1.18 |
| Cu9 | 1 | 1.029 | 0.85 0.95 1.29 |
| Br1 | 1 | -1.017 | -1.39 -0.93 -0.73 |
| Br2 | 1 | -0.799 | -1.53 -0.50 -0.37 |
| Br3 | 1 | -0.615 | -1.09 -0.55 -0.21 |
| Br4 | 1 | -0.977 | -1.53 -0.87 -0.54 |
| Br5 | 1 | -0.833 | -1.26 -0.73 -0.51 |
| Br6 | 1 | -1.034 | -1.43 -0.89 -0.79 |
| Br7 | 1 | -0.760 | -1.05 -0.86 -0.37 |
| Br8 | 1 | -0.826 | -1.18 -0.76 -0.54 |
| Br9 | 1 | -1.047 | -1.30 -1.06 -0.78 |
| Br10 | 1 | -0.889 | -1.52 -0.73 -0.42 |
| Br11 | 1 | -1.135 | -1.45 -1.29 -0.67 |
| Br12 | 1 | -1.187 | -1.97 -1.08 -0.51 |
| Br13 | 1 | -0.424 | -0.91 -0.27 -0.09 |
| Br14 | 1 | -1.218 | -1.75 -1.20 -0.70 |
| Br15 | 1 | -0.985 | -1.69 -0.72 -0.54 |
| Br16 | 1 | -1.164 | -1.53 -1.23 -0.74 |
| Br17 | 1 | -0.424 | -0.94 -0.35 0.02 |
| Br18 | 1 | -1.357 | -1.87 -1.41 -0.79 |
| Br19 | 1 | -0.919 | -1.49 -0.82 -0.44 |
| Br20 | 1 | -1.112 | -1.59 -0.92 -0.84 |
| Br21 | 1 | -0.903 | -1.16 -0.91 -0.64 |
| Br22 | 1 | -1.144 | -1.52 -1.11 -0.80 |
| Br23 | 1 | -0.878 | -1.31 -0.81 -0.51 |
| Br24 | 1 | -1.354 | -2.17 -0.99 -0.90 |
| Br25 | 1 | -1.247 | -1.60 -1.15 -0.99 |
| Br26 | 1 | -1.164 | -1.58 -1.02 -0.89 |
| Br27 | 1 | -1.383 | -2.11 -1.25 -0.79 |
| Br28 | 1 | -1.284 | -1.93 -1.23 -0.69 |
| Br29 | 1 | -1.225 | -1.51 -1.14 -1.02 |
| Br30 | 1 | -1.136 | -1.51 -1.08 -0.82 |
| Br31 | 1 | -1.156 | -1.69 -0.97 -0.80 |
| Br32 | 1 | -0.965 | -1.59 -0.87 -0.44 |
| Br33 | 1 | -1.270 | -1.61 -1.12 -1.08 |
| Br34 | 1 | -0.864 | -1.32 -0.71 -0.57 |
| Br35 | 1 | -1.265 | -1.88 -1.12 -0.79 |
| Br36 | 1 | -0.895 | -1.57 -0.76 -0.35 |
| Pd1 | 1 | 0.904 | 0.18 1.15 1.38 |
| Pd2 | 1 | 0.887 | 0.14 1.06 1.46 |
| Hg1 | 1 | 2.527 | 2.15 2.62 2.81 |
| Hg2 | 1 | 2.345 | 1.94 2.12 2.97 |
| Hg3 | 1 | 2.135 | 1.96 2.15 2.30 |
| Hg4 | 1 | 1.955 | 1.65 2.03 2.18 |
| Hg5 | 1 | 2.230 | 1.79 2.31 2.58 |
| Hg6 | 1 | 2.475 | 2.04 2.36 3.03 |

The mean Born charges are +1.16 on Na (nominally +1), +2.34 on Ca (nominally +2), +0.96 on Cu (nominally +1), -1.02 on Br (nominally -1), +0.90 on Pd (nominally +2) and +2.28 on Hg (nominally +2). A Born charge differs from the ion's own charge because electrons shift along the bonds as their lengths change. The nominal charges are only those assumed for the formula, and needn't be the ions' own.

### The lattice's part

In a slow field the ions move too, along the modes that were calculated for the vibrations at Γ. A mode with the mass-weighted eigenvector e has the dipole p(α) = Σ Z*(αβ) e(β)/√m, summed over the atoms, and adds 4π(e²/4πε₀) p(α) p(β)/(V ω²) to the permittivity, where e²/4πε₀ = 14.400 eV Å.

For the mode that adds most, at 12 cm⁻¹ (A), |p|² is 0.00891 e²/amu, ω² is 0.00056 eV/Å²/amu and V is 1705.51 Å³. So it adds 4π × 14.400 × 0.00891/(1705.51 × 0.00056) = 1.687 to the trace, or 0.562 to the mean. All the real modes that carry a dipole follow.

| cm⁻¹ | Symmetry | Dipole p (e/√amu) | Δε xx | yy | zz | yz | xz | xy | Mean |
| --- | --- | --- | --- | --- | --- | --- | --- | --- | --- |
| 12.3 | A | 0.0896 -0.0272 0.0119 | 1.519 | 0.140 | 0.027 | -0.061 | 0.202 | -0.462 | 0.562 |
| 16.9 | A | 0.0125 -0.0481 -0.0023 | 0.016 | 0.234 | 0.001 | 0.011 | -0.003 | -0.061 | 0.083 |
| 18.5 | A | -0.0147 0.0238 0.0056 | 0.018 | 0.048 | 0.003 | 0.011 | -0.007 | -0.029 | 0.023 |
| 21.2 | A | -0.0622 0.0990 0.0193 | 0.249 | 0.631 | 0.024 | 0.123 | -0.077 | -0.396 | 0.301 |
| 23.0 | A | 0.0030 -0.0417 0.0009 | 0.000 | 0.095 | 0.000 | -0.002 | 0.000 | -0.007 | 0.032 |
| 23.9 | A | 0.0228 0.0566 -0.0126 | 0.026 | 0.162 | 0.008 | -0.036 | -0.014 | 0.065 | 0.065 |
| 24.6 | A | 0.0379 0.0191 -0.0172 | 0.069 | 0.017 | 0.014 | -0.016 | -0.031 | 0.035 | 0.033 |
| 25.9 | A | 0.0100 -0.0782 -0.0228 | 0.004 | 0.262 | 0.022 | 0.077 | -0.010 | -0.034 | 0.096 |
| 27.2 | A | 0.0444 -0.0102 0.0077 | 0.077 | 0.004 | 0.002 | -0.003 | 0.013 | -0.018 | 0.028 |
| 27.9 | A | 0.0439 -0.0928 0.0080 | 0.072 | 0.320 | 0.002 | -0.028 | 0.013 | -0.151 | 0.131 |
| 28.5 | A | -0.0119 -0.0509 -0.0201 | 0.005 | 0.092 | 0.014 | 0.036 | 0.008 | 0.021 | 0.037 |
| 29.3 | A | -0.0279 -0.0133 -0.0095 | 0.026 | 0.006 | 0.003 | 0.004 | 0.009 | 0.012 | 0.012 |
| 29.7 | A | 0.0013 0.0810 -0.0274 | 0.000 | 0.214 | 0.025 | -0.073 | -0.001 | 0.004 | 0.080 |
| 31.0 | A | -0.0026 -0.0429 -0.0036 | 0.000 | 0.055 | 0.000 | 0.005 | 0.000 | 0.003 | 0.019 |
| 31.8 | A | -0.0496 0.0916 0.0179 | 0.070 | 0.239 | 0.009 | 0.047 | -0.025 | -0.130 | 0.106 |
| 32.6 | A | -0.0545 0.0921 -0.0138 | 0.081 | 0.231 | 0.005 | -0.034 | 0.020 | -0.136 | 0.105 |
| 33.1 | A | -0.0149 0.0488 0.0161 | 0.006 | 0.063 | 0.007 | 0.021 | -0.006 | -0.019 | 0.025 |
| 33.9 | A | 0.0211 0.0410 0.0090 | 0.011 | 0.042 | 0.002 | 0.009 | 0.005 | 0.022 | 0.018 |
| 34.7 | A | 0.0002 0.0763 -0.0333 | 0.000 | 0.139 | 0.027 | -0.061 | 0.000 | 0.000 | 0.055 |
| 35.2 | A | 0.0775 -0.0819 0.0099 | 0.139 | 0.156 | 0.002 | -0.019 | 0.018 | -0.147 | 0.099 |
| 36.1 | A | -0.0007 -0.0440 -0.0054 | 0.000 | 0.043 | 0.001 | 0.005 | 0.000 | 0.001 | 0.015 |
| 36.9 | A | -0.0160 0.0395 0.0694 | 0.005 | 0.033 | 0.102 | 0.058 | -0.023 | -0.013 | 0.047 |
| 37.1 | A | -0.0648 0.0593 -0.0064 | 0.088 | 0.074 | 0.001 | -0.008 | 0.009 | -0.080 | 0.054 |
| 37.6 | A | 0.0080 -0.0390 0.0116 | 0.001 | 0.031 | 0.003 | -0.009 | 0.002 | -0.006 | 0.012 |
| 38.0 | A | 0.0317 -0.0704 -0.0136 | 0.020 | 0.099 | 0.004 | 0.019 | -0.009 | -0.045 | 0.041 |
| 38.6 | A | -0.0408 -0.0272 0.0374 | 0.032 | 0.014 | 0.027 | -0.020 | -0.030 | 0.021 | 0.025 |
| 39.1 | A | -0.0120 0.0169 -0.0043 | 0.003 | 0.005 | 0.000 | -0.001 | 0.001 | -0.004 | 0.003 |
| 39.4 | A | 0.0528 0.0597 -0.0484 | 0.052 | 0.066 | 0.043 | -0.054 | -0.047 | 0.058 | 0.054 |
| 40.6 | A | -0.0595 -0.0146 -0.0298 | 0.062 | 0.004 | 0.015 | 0.008 | 0.031 | 0.015 | 0.027 |
| 41.6 | A | 0.0470 -0.0174 -0.0047 | 0.037 | 0.005 | 0.000 | 0.001 | -0.004 | -0.014 | 0.014 |
| 42.1 | A | 0.0298 0.0362 -0.0517 | 0.014 | 0.021 | 0.044 | -0.030 | -0.025 | 0.018 | 0.026 |
| 42.2 | A | 0.0282 0.0343 0.0046 | 0.013 | 0.019 | 0.000 | 0.003 | 0.002 | 0.016 | 0.011 |
| 43.4 | A | 0.0304 -0.0550 0.0539 | 0.014 | 0.046 | 0.045 | -0.045 | 0.025 | -0.026 | 0.035 |
| 43.9 | A | -0.0211 0.0057 -0.0050 | 0.007 | 0.000 | 0.000 | 0.000 | 0.002 | -0.002 | 0.003 |
| 44.7 | A | -0.0207 -0.0177 -0.0105 | 0.006 | 0.005 | 0.002 | 0.003 | 0.003 | 0.005 | 0.004 |
| 45.4 | A | -0.0280 -0.0345 0.0277 | 0.011 | 0.017 | 0.011 | -0.013 | -0.011 | 0.014 | 0.013 |
| 45.9 | A | 0.0020 0.0297 -0.0135 | 0.000 | 0.012 | 0.003 | -0.006 | 0.000 | 0.001 | 0.005 |
| 47.3 | A | 0.0557 0.0058 -0.0444 | 0.040 | 0.000 | 0.025 | -0.003 | -0.032 | 0.004 | 0.022 |
| 48.4 | A | 0.0278 0.0577 0.0748 | 0.009 | 0.041 | 0.069 | 0.053 | 0.026 | 0.020 | 0.040 |
| 49.3 | A | 0.0391 -0.0305 -0.0299 | 0.018 | 0.011 | 0.011 | 0.011 | -0.014 | -0.014 | 0.013 |
| 49.7 | A | -0.0082 -0.0130 0.0181 | 0.001 | 0.002 | 0.004 | -0.003 | -0.002 | 0.001 | 0.002 |
| 50.0 | A | 0.0108 -0.0534 -0.0739 | 0.001 | 0.033 | 0.063 | 0.046 | -0.009 | -0.007 | 0.032 |
| 50.6 | A | 0.0140 0.0125 -0.0028 | 0.002 | 0.002 | 0.000 | 0.000 | 0.000 | 0.002 | 0.001 |
| 51.1 | A | -0.0259 -0.0151 -0.0098 | 0.007 | 0.003 | 0.001 | 0.002 | 0.003 | 0.004 | 0.004 |
| 52.1 | A | -0.0217 0.0127 -0.0390 | 0.005 | 0.002 | 0.016 | -0.005 | 0.009 | -0.003 | 0.008 |
| 52.8 | A | 0.0051 0.0066 0.0239 | 0.000 | 0.000 | 0.006 | 0.002 | 0.001 | 0.000 | 0.002 |
| 53.5 | A | 0.0851 -0.0221 0.0341 | 0.073 | 0.005 | 0.012 | -0.008 | 0.029 | -0.019 | 0.030 |
| 54.3 | A | -0.1530 0.0285 0.0094 | 0.229 | 0.008 | 0.001 | 0.003 | -0.014 | -0.043 | 0.079 |
| 54.7 | A | 0.0719 0.0602 -0.0691 | 0.050 | 0.035 | 0.046 | -0.040 | -0.048 | 0.042 | 0.044 |
| 55.4 | A | 0.0091 -0.0085 0.0520 | 0.001 | 0.001 | 0.025 | -0.004 | 0.004 | -0.001 | 0.009 |
| 57.1 | A | -0.0495 -0.0722 0.0676 | 0.022 | 0.046 | 0.040 | -0.043 | -0.030 | 0.032 | 0.036 |
| 58.0 | A | -0.0388 -0.0199 -0.1033 | 0.013 | 0.003 | 0.092 | 0.018 | 0.034 | 0.007 | 0.036 |
| 58.4 | A | -0.0374 -0.0036 0.0766 | 0.012 | 0.000 | 0.050 | -0.002 | -0.024 | 0.001 | 0.021 |
| 59.2 | A | 0.0232 -0.0461 0.0185 | 0.004 | 0.018 | 0.003 | -0.007 | 0.004 | -0.009 | 0.008 |
| 61.2 | A | -0.0053 -0.1048 0.0595 | 0.000 | 0.084 | 0.027 | -0.048 | -0.002 | 0.004 | 0.037 |
| 61.5 | A | -0.0468 -0.0939 0.0194 | 0.017 | 0.067 | 0.003 | -0.014 | -0.007 | 0.034 | 0.029 |
| 63.0 | A | -0.0113 0.0523 -0.0470 | 0.001 | 0.020 | 0.016 | -0.018 | 0.004 | -0.004 | 0.012 |
| 64.9 | A | -0.0518 0.0557 0.0757 | 0.018 | 0.021 | 0.039 | 0.029 | -0.027 | -0.020 | 0.026 |
| 65.6 | A | -0.0073 0.0048 -0.0182 | 0.000 | 0.000 | 0.002 | -0.001 | 0.001 | 0.000 | 0.001 |
| 66.0 | A | -0.0459 0.0641 0.1180 | 0.014 | 0.027 | 0.092 | 0.050 | -0.036 | -0.019 | 0.044 |
| 67.0 | A | 0.0322 -0.0192 -0.0193 | 0.007 | 0.002 | 0.002 | 0.002 | -0.004 | -0.004 | 0.004 |
| 67.3 | A | -0.0495 -0.0283 -0.0832 | 0.016 | 0.005 | 0.044 | 0.015 | 0.026 | 0.009 | 0.022 |
| 68.3 | A | -0.0081 -0.0513 -0.0914 | 0.000 | 0.016 | 0.052 | 0.029 | 0.005 | 0.003 | 0.023 |
| 69.1 | A | -0.0454 0.0550 -0.0748 | 0.012 | 0.018 | 0.034 | -0.025 | 0.021 | -0.015 | 0.022 |
| 70.4 | A | -0.0755 0.0350 0.0128 | 0.033 | 0.007 | 0.001 | 0.003 | -0.006 | -0.015 | 0.014 |
| 71.2 | A | 0.0036 0.0357 -0.0380 | 0.000 | 0.007 | 0.008 | -0.008 | -0.001 | 0.001 | 0.005 |
| 71.9 | A | 0.0419 -0.0072 0.0401 | 0.010 | 0.000 | 0.009 | -0.002 | 0.009 | -0.002 | 0.006 |
| 73.4 | A | -0.0325 0.0159 -0.0494 | 0.006 | 0.001 | 0.013 | -0.004 | 0.009 | -0.003 | 0.007 |
| 74.3 | A | -0.0518 0.0439 0.0064 | 0.014 | 0.010 | 0.000 | 0.001 | -0.002 | -0.012 | 0.008 |
| 75.3 | A | -0.0170 0.0236 -0.0122 | 0.001 | 0.003 | 0.001 | -0.001 | 0.001 | -0.002 | 0.002 |
| 75.6 | A | -0.0297 -0.0012 -0.0477 | 0.004 | 0.000 | 0.011 | 0.000 | 0.007 | 0.000 | 0.005 |
| 77.3 | A | 0.0229 -0.0369 0.0336 | 0.003 | 0.007 | 0.005 | -0.006 | 0.004 | -0.004 | 0.005 |
| 78.1 | A | -0.0367 0.0624 0.0078 | 0.006 | 0.018 | 0.000 | 0.002 | -0.001 | -0.011 | 0.008 |
| 79.7 | A | 0.0188 -0.0242 -0.0162 | 0.002 | 0.003 | 0.001 | 0.002 | -0.001 | -0.002 | 0.002 |
| 81.0 | A | -0.0230 -0.0866 0.0375 | 0.002 | 0.033 | 0.006 | -0.014 | -0.004 | 0.009 | 0.014 |
| 82.8 | A | 0.1082 -0.1153 0.0574 | 0.049 | 0.056 | 0.014 | -0.028 | 0.026 | -0.052 | 0.040 |
| 84.8 | A | -0.0141 0.0703 -0.0489 | 0.001 | 0.020 | 0.010 | -0.014 | 0.003 | -0.004 | 0.010 |
| 85.5 | A | 0.0990 0.0596 0.0358 | 0.039 | 0.014 | 0.005 | 0.008 | 0.014 | 0.023 | 0.019 |
| 86.8 | A | -0.1112 -0.1445 -0.0692 | 0.047 | 0.080 | 0.018 | 0.038 | 0.029 | 0.062 | 0.049 |
| 87.2 | A | -0.0746 0.0769 0.0800 | 0.021 | 0.022 | 0.024 | 0.023 | -0.023 | -0.022 | 0.023 |
| 88.5 | A | 0.0720 0.1427 0.0010 | 0.019 | 0.075 | 0.000 | 0.001 | 0.000 | 0.038 | 0.031 |
| 89.7 | A | 0.0692 -0.0331 -0.0577 | 0.017 | 0.004 | 0.012 | 0.007 | -0.014 | -0.008 | 0.011 |
| 91.0 | A | -0.0497 -0.0227 0.0847 | 0.009 | 0.002 | 0.025 | -0.007 | -0.015 | 0.004 | 0.012 |
| 92.3 | A | -0.0315 0.0129 -0.0237 | 0.003 | 0.001 | 0.002 | -0.001 | 0.003 | -0.001 | 0.002 |
| 93.5 | A | -0.1066 0.0026 0.0375 | 0.038 | 0.000 | 0.005 | 0.000 | -0.013 | -0.001 | 0.014 |
| 94.1 | A | 0.0709 0.0115 0.1019 | 0.016 | 0.000 | 0.034 | 0.004 | 0.024 | 0.003 | 0.017 |
| 94.5 | A | -0.1363 0.1029 -0.0672 | 0.060 | 0.034 | 0.015 | -0.022 | 0.030 | -0.045 | 0.036 |
| 96.0 | A | 0.0384 -0.0286 -0.0036 | 0.005 | 0.003 | 0.000 | 0.000 | 0.000 | -0.003 | 0.002 |
| 97.5 | A | 0.0907 -0.0859 -0.0584 | 0.025 | 0.022 | 0.010 | 0.015 | -0.016 | -0.024 | 0.019 |
| 98.5 | A | 0.0008 0.0588 0.0959 | 0.000 | 0.010 | 0.027 | 0.017 | 0.000 | 0.000 | 0.013 |
| 100.2 | A | 0.1069 -0.0155 -0.0597 | 0.033 | 0.001 | 0.010 | 0.003 | -0.018 | -0.005 | 0.015 |
| 101.6 | A | 0.1057 0.2111 0.1124 | 0.031 | 0.124 | 0.035 | 0.066 | 0.033 | 0.062 | 0.064 |
| 102.7 | A | 0.0264 0.1487 0.0041 | 0.002 | 0.060 | 0.000 | 0.002 | 0.000 | 0.011 | 0.021 |
| 104.6 | A | -0.0736 0.0825 0.0143 | 0.014 | 0.018 | 0.001 | 0.003 | -0.003 | -0.016 | 0.011 |
| 105.2 | A | -0.0485 0.1212 -0.2211 | 0.006 | 0.038 | 0.127 | -0.070 | 0.028 | -0.015 | 0.057 |
| 106.0 | A | 0.1966 -0.1368 -0.0892 | 0.099 | 0.048 | 0.020 | 0.031 | -0.045 | -0.069 | 0.056 |
| 106.6 | A | -0.0162 0.1328 -0.0196 | 0.001 | 0.045 | 0.001 | -0.007 | 0.001 | -0.005 | 0.015 |
| 107.8 | A | -0.0055 0.0292 -0.1056 | 0.000 | 0.002 | 0.028 | -0.008 | 0.001 | 0.000 | 0.010 |
| 108.2 | A | -0.0438 0.0429 -0.0440 | 0.005 | 0.005 | 0.005 | -0.005 | 0.005 | -0.005 | 0.005 |
| 109.8 | A | 0.0969 0.0111 0.0733 | 0.022 | 0.000 | 0.013 | 0.002 | 0.017 | 0.003 | 0.012 |
| 111.5 | A | -0.0970 -0.1129 0.0101 | 0.022 | 0.030 | 0.000 | -0.003 | -0.002 | 0.025 | 0.017 |
| 111.7 | A | 0.0054 -0.0168 -0.0279 | 0.000 | 0.001 | 0.002 | 0.001 | 0.000 | 0.000 | 0.001 |
| 114.4 | A | 0.0650 -0.0256 0.0894 | 0.009 | 0.001 | 0.018 | -0.005 | 0.013 | -0.004 | 0.009 |
| 117.0 | A | -0.1483 -0.0125 0.1697 | 0.046 | 0.000 | 0.061 | -0.004 | -0.053 | 0.004 | 0.036 |
| 117.5 | A | -0.0503 -0.1632 0.0449 | 0.005 | 0.056 | 0.004 | -0.015 | -0.005 | 0.017 | 0.022 |
| 118.2 | A | 0.1012 -0.0159 0.0353 | 0.021 | 0.001 | 0.003 | -0.001 | 0.007 | -0.003 | 0.008 |
| 120.5 | A | -0.0263 -0.1145 0.0625 | 0.001 | 0.026 | 0.008 | -0.014 | -0.003 | 0.006 | 0.012 |
| 122.1 | A | 0.0856 0.0183 0.0199 | 0.014 | 0.001 | 0.001 | 0.001 | 0.003 | 0.003 | 0.005 |
| 124.4 | A | 0.0369 0.1490 -0.0910 | 0.003 | 0.041 | 0.015 | -0.025 | -0.006 | 0.010 | 0.020 |
| 126.8 | A | 0.1397 0.0343 0.0200 | 0.035 | 0.002 | 0.001 | 0.001 | 0.005 | 0.009 | 0.013 |
| 127.3 | A | -0.1175 0.2300 -0.0731 | 0.025 | 0.094 | 0.010 | -0.030 | 0.015 | -0.048 | 0.043 |
| 128.8 | A | -0.0767 -0.1342 -0.1108 | 0.010 | 0.031 | 0.021 | 0.026 | 0.015 | 0.018 | 0.021 |
| 131.4 | A | -0.0755 0.0303 -0.0694 | 0.010 | 0.002 | 0.008 | -0.004 | 0.009 | -0.004 | 0.006 |
| 131.6 | A | -0.0247 -0.0467 -0.1847 | 0.001 | 0.004 | 0.057 | 0.014 | 0.008 | 0.002 | 0.020 |
| 134.7 | A | -0.0456 -0.1292 0.1548 | 0.003 | 0.027 | 0.038 | -0.032 | -0.011 | 0.009 | 0.023 |
| 134.8 | A | -0.2935 0.1243 -0.0031 | 0.137 | 0.025 | 0.000 | -0.001 | 0.001 | -0.058 | 0.054 |
| 135.7 | A | 0.1464 -0.0955 -0.1317 | 0.034 | 0.014 | 0.027 | 0.020 | -0.030 | -0.022 | 0.025 |
| 137.0 | A | 0.0533 -0.0636 0.0447 | 0.004 | 0.006 | 0.003 | -0.004 | 0.004 | -0.005 | 0.005 |
| 138.4 | A | -0.1205 0.0009 -0.0583 | 0.022 | 0.000 | 0.005 | 0.000 | 0.011 | 0.000 | 0.009 |
| 139.9 | A | 0.0577 0.0038 0.1020 | 0.005 | 0.000 | 0.015 | 0.001 | 0.009 | 0.000 | 0.007 |
| 141.4 | A | -0.2311 -0.1734 -0.0719 | 0.077 | 0.043 | 0.007 | 0.018 | 0.024 | 0.058 | 0.043 |
| 142.5 | A | -0.1164 -0.1788 0.1615 | 0.019 | 0.045 | 0.037 | -0.041 | -0.027 | 0.030 | 0.034 |
| 142.7 | A | -0.0097 0.0231 0.0117 | 0.000 | 0.001 | 0.000 | 0.000 | 0.000 | 0.000 | 0.000 |
| 144.2 | A | -0.0266 0.2642 -0.0625 | 0.001 | 0.097 | 0.005 | -0.023 | 0.002 | -0.010 | 0.034 |
| 144.8 | A | 0.0337 -0.0726 0.0348 | 0.002 | 0.007 | 0.002 | -0.003 | 0.002 | -0.003 | 0.003 |
| 146.2 | A | 0.0620 -0.0483 -0.0060 | 0.005 | 0.003 | 0.000 | 0.000 | -0.001 | -0.004 | 0.003 |
| 148.2 | A | 0.1118 -0.0179 -0.2878 | 0.016 | 0.000 | 0.109 | 0.007 | -0.042 | -0.003 | 0.042 |
| 148.8 | A | 0.1751 -0.1030 -0.0063 | 0.040 | 0.014 | 0.000 | 0.001 | -0.001 | -0.024 | 0.018 |
| 150.5 | A | 0.0773 0.1160 -0.0427 | 0.008 | 0.017 | 0.002 | -0.006 | -0.004 | 0.011 | 0.009 |
| 151.1 | A | 0.2022 -0.0402 0.0310 | 0.052 | 0.002 | 0.001 | -0.002 | 0.008 | -0.010 | 0.018 |
| 151.8 | A | -0.2557 0.0023 0.0658 | 0.082 | 0.000 | 0.005 | 0.000 | -0.021 | -0.001 | 0.029 |
| 153.1 | A | 0.0347 0.1330 -0.0620 | 0.001 | 0.022 | 0.005 | -0.010 | -0.003 | 0.006 | 0.009 |
| 153.8 | A | 0.0195 0.1283 0.2603 | 0.000 | 0.020 | 0.083 | 0.041 | 0.006 | 0.003 | 0.034 |
| 154.8 | A | 0.0858 0.0842 -0.1003 | 0.009 | 0.009 | 0.012 | -0.010 | -0.010 | 0.009 | 0.010 |
| 155.8 | A | 0.0037 -0.1213 -0.2012 | 0.000 | 0.017 | 0.048 | 0.029 | -0.001 | -0.001 | 0.022 |
| 156.1 | A | 0.0585 0.1462 -0.0421 | 0.004 | 0.025 | 0.002 | -0.007 | -0.003 | 0.010 | 0.010 |
| 157.9 | A | 0.0672 0.2005 0.0454 | 0.005 | 0.047 | 0.002 | 0.011 | 0.004 | 0.016 | 0.018 |
| 160.1 | A | 0.0363 0.1652 0.0315 | 0.001 | 0.031 | 0.001 | 0.006 | 0.001 | 0.007 | 0.011 |
| 160.6 | A | -0.0863 0.1203 0.1359 | 0.008 | 0.016 | 0.021 | 0.018 | -0.013 | -0.012 | 0.015 |
| 161.5 | A | 0.1899 -0.1468 0.0782 | 0.040 | 0.024 | 0.007 | -0.013 | 0.016 | -0.031 | 0.023 |
| 162.9 | A | -0.1843 0.0472 0.0814 | 0.037 | 0.002 | 0.007 | 0.004 | -0.016 | -0.009 | 0.016 |
| 163.2 | A | -0.0104 0.0594 0.0157 | 0.000 | 0.004 | 0.000 | 0.001 | 0.000 | -0.001 | 0.001 |
| 164.5 | A | -0.0344 0.0102 0.0495 | 0.001 | 0.000 | 0.003 | 0.001 | -0.002 | 0.000 | 0.001 |
| 165.2 | A | -0.2049 0.0053 -0.1258 | 0.044 | 0.000 | 0.017 | -0.001 | 0.027 | -0.001 | 0.020 |
| 166.1 | A | 0.0835 -0.0420 0.2579 | 0.007 | 0.002 | 0.070 | -0.011 | 0.023 | -0.004 | 0.026 |
| 166.4 | A | -0.1071 -0.0127 0.2648 | 0.012 | 0.000 | 0.073 | -0.004 | -0.030 | 0.001 | 0.028 |
| 167.3 | A | 0.1759 -0.3085 0.1341 | 0.032 | 0.098 | 0.019 | -0.043 | 0.024 | -0.056 | 0.050 |
| 168.0 | A | -0.1089 0.0364 -0.0445 | 0.012 | 0.001 | 0.002 | -0.002 | 0.005 | -0.004 | 0.005 |
| 169.1 | A | 0.0323 0.1098 -0.0821 | 0.001 | 0.012 | 0.007 | -0.009 | -0.003 | 0.004 | 0.007 |
| 169.7 | A | 0.1502 0.1428 0.1422 | 0.023 | 0.020 | 0.020 | 0.020 | 0.021 | 0.021 | 0.021 |
| 170.6 | A | -0.0606 0.1257 0.0149 | 0.004 | 0.016 | 0.000 | 0.002 | -0.001 | -0.008 | 0.007 |
| 171.5 | A | -0.0944 0.0191 -0.0882 | 0.009 | 0.000 | 0.008 | -0.002 | 0.008 | -0.002 | 0.006 |
| 173.1 | A | 0.0465 0.0969 0.0919 | 0.002 | 0.009 | 0.008 | 0.009 | 0.004 | 0.004 | 0.006 |
| 173.7 | A | 0.0625 0.2169 -0.0318 | 0.004 | 0.045 | 0.001 | -0.007 | -0.002 | 0.013 | 0.017 |
| 175.4 | A | -0.0601 -0.0119 0.1549 | 0.003 | 0.000 | 0.022 | -0.002 | -0.009 | 0.001 | 0.009 |
| 176.5 | A | -0.0514 0.2193 0.0644 | 0.002 | 0.045 | 0.004 | 0.013 | -0.003 | -0.010 | 0.017 |
| 177.6 | A | -0.1640 -0.0371 -0.1584 | 0.025 | 0.001 | 0.023 | 0.005 | 0.024 | 0.006 | 0.016 |
| 179.2 | A | -0.1355 -0.1127 -0.1678 | 0.016 | 0.011 | 0.025 | 0.017 | 0.020 | 0.014 | 0.018 |
| 181.2 | A | 0.0496 -0.0492 0.0558 | 0.002 | 0.002 | 0.003 | -0.002 | 0.002 | -0.002 | 0.002 |
| 181.6 | A | 0.0802 0.0945 -0.1166 | 0.006 | 0.008 | 0.012 | -0.010 | -0.008 | 0.007 | 0.008 |
| 182.8 | A | -0.1334 -0.0083 0.0819 | 0.015 | 0.000 | 0.006 | -0.001 | -0.009 | 0.001 | 0.007 |
| 184.8 | A | 0.0880 0.0267 -0.1636 | 0.007 | 0.001 | 0.023 | -0.004 | -0.012 | 0.002 | 0.010 |
| 185.6 | A | 0.0297 -0.0852 -0.0725 | 0.001 | 0.006 | 0.004 | 0.005 | -0.002 | -0.002 | 0.004 |
| 186.8 | A | 0.0409 0.0667 0.1100 | 0.001 | 0.004 | 0.010 | 0.006 | 0.004 | 0.002 | 0.005 |
| 187.5 | A | 0.1034 -0.0573 -0.3011 | 0.009 | 0.003 | 0.074 | 0.014 | -0.026 | -0.005 | 0.029 |
| 188.1 | A | 0.0369 0.1206 -0.1070 | 0.001 | 0.012 | 0.009 | -0.011 | -0.003 | 0.004 | 0.007 |
| 188.5 | A | 0.0280 0.1129 -0.0706 | 0.001 | 0.010 | 0.004 | -0.006 | -0.002 | 0.003 | 0.005 |
| 191.5 | A | -0.2409 -0.1502 -0.0180 | 0.046 | 0.018 | 0.000 | 0.002 | 0.003 | 0.028 | 0.021 |
| 192.9 | A | 0.2984 0.0761 -0.0751 | 0.069 | 0.004 | 0.004 | -0.004 | -0.017 | 0.018 | 0.026 |
| 194.3 | A | -0.3128 -0.1032 -0.1765 | 0.075 | 0.008 | 0.024 | 0.014 | 0.042 | 0.025 | 0.036 |
| 195.9 | A | 0.1666 0.0436 -0.0180 | 0.021 | 0.001 | 0.000 | -0.001 | -0.002 | 0.005 | 0.008 |
| 197.3 | A | -0.1344 0.0945 -0.0720 | 0.013 | 0.007 | 0.004 | -0.005 | 0.007 | -0.009 | 0.008 |
| 199.1 | A | -0.3207 -0.1680 -0.0511 | 0.075 | 0.021 | 0.002 | 0.006 | 0.012 | 0.039 | 0.032 |
| 199.9 | A | -0.0626 -0.0235 0.1055 | 0.003 | 0.000 | 0.008 | -0.002 | -0.005 | 0.001 | 0.004 |
| 203.2 | A | -0.1181 -0.1306 0.1234 | 0.010 | 0.012 | 0.011 | -0.011 | -0.010 | 0.011 | 0.011 |
| 205.4 | A | 0.1433 -0.2479 0.0000 | 0.014 | 0.042 | 0.000 | 0.000 | 0.000 | -0.024 | 0.019 |
| 206.5 | A | -0.0818 -0.0106 0.0702 | 0.005 | 0.000 | 0.003 | -0.001 | -0.004 | 0.001 | 0.003 |
| 213.9 | A | 0.1561 -0.1705 0.1811 | 0.015 | 0.018 | 0.021 | -0.019 | 0.018 | -0.017 | 0.018 |
| 214.4 | A | -0.0884 0.1085 0.0965 | 0.005 | 0.007 | 0.006 | 0.007 | -0.005 | -0.006 | 0.006 |
| 218.5 | A | -0.2324 -0.1489 -0.2915 | 0.033 | 0.013 | 0.051 | 0.026 | 0.041 | 0.021 | 0.032 |
| 226.0 | A | -0.1941 -0.0272 0.1637 | 0.021 | 0.000 | 0.015 | -0.003 | -0.018 | 0.003 | 0.012 |
| 226.8 | A | -0.1378 -0.0128 -0.0291 | 0.011 | 0.000 | 0.000 | 0.000 | 0.002 | 0.001 | 0.004 |
| 227.2 | A | -0.0926 -0.0217 -0.1659 | 0.005 | 0.000 | 0.015 | 0.002 | 0.009 | 0.001 | 0.007 |
| 232.2 | A | -0.0752 -0.1712 0.1328 | 0.003 | 0.016 | 0.009 | -0.012 | -0.005 | 0.007 | 0.009 |
| 235.8 | A | -0.1153 0.1143 -0.0980 | 0.007 | 0.007 | 0.005 | -0.006 | 0.006 | -0.007 | 0.006 |
| 245.5 | A | 0.0019 -0.0110 -0.2269 | 0.000 | 0.000 | 0.025 | 0.001 | 0.000 | 0.000 | 0.008 |

With ε∞, the static permittivity is:

```
10.226  -1.508   0.018
-1.508  10.827  -0.460
 0.018  -0.460   8.089
```

Its principal values are 7.98, 9.06 and 12.10, with a mean of 9.71, of which the lattice gives 50%. It is the value at fixed cell shape, harmonic and at 0 K.

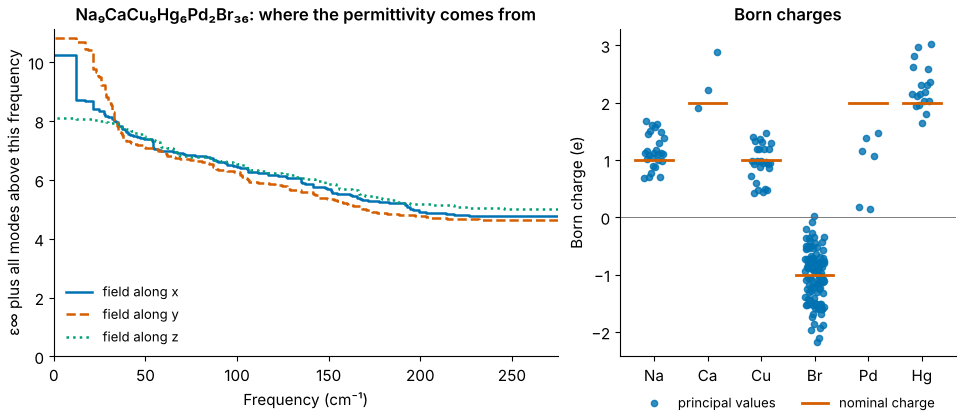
Left: the diagonal entries of the permittivity of polymorph F1 of Na9CaCu9Hg6Pd2Br36, as ε∞ plus what each real polar mode adds, summed from the highest mode down, so that they reach the static values at zero frequency. Right: the three principal values of the Born charge of each site, by element.

### Longitudinal modes

A long longitudinal wave of polarisation carries its own field, which stiffens it. For a wave along the unit vector q, the dynamical matrix gains 4π(e²/4πε₀) (q·p)(q·p)′/(V q·ε∞·q) between any two polar modes. The table has the polar modes' frequencies in cm⁻¹, in order, without that field and for waves along each axis. A row needn't be one mode throughout, since the field mixes them.

| No field | q along x | q along y | q along z |
| --- | --- | --- | --- |
| 12.3 | 13.3 | 12.4 | 12.4 |
| 16.9 | 16.9 | 17.0 | 16.9 |
| 18.5 | 18.5 | 18.6 | 18.5 |
| 21.2 | 21.5 | 21.7 | 21.2 |
| 23.0 | 23.0 | 23.1 | 23.0 |
| 23.9 | 24.0 | 24.1 | 23.9 |
| 24.6 | 24.7 | 24.6 | 24.6 |
| 25.9 | 25.9 | 26.2 | 26.0 |
| 27.2 | 27.3 | 27.2 | 27.2 |
| 27.9 | 28.0 | 28.2 | 27.9 |
| 28.5 | 28.5 | 28.7 | 28.5 |
| 29.3 | 29.4 | 29.3 | 29.3 |
| 29.7 | 29.7 | 30.0 | 29.8 |
| 31.0 | 31.0 | 31.0 | 31.0 |
| 31.8 | 31.9 | 32.1 | 31.8 |
| 32.6 | 32.7 | 32.9 | 32.6 |
| 33.1 | 33.1 | 33.4 | 33.1 |
| 33.9 | 33.9 | 34.0 | 33.9 |
| 34.7 | 34.7 | 34.9 | 34.8 |
| 35.2 | 35.5 | 35.7 | 35.3 |
| 36.1 | 36.1 | 36.3 | 36.1 |
| 36.9 | 36.9 | 37.0 | 37.1 |
| 37.1 | 37.3 | 37.3 | 37.1 |
| 37.6 | 37.7 | 37.7 | 37.7 |
| 38.0 | 38.1 | 38.4 | 38.0 |
| 38.6 | 38.7 | 38.8 | 38.7 |
| 39.1 | 39.1 | 39.2 | 39.1 |
| 39.4 | 39.6 | 39.9 | 39.5 |
| 40.6 | 40.8 | 40.6 | 40.7 |
| 41.6 | 41.7 | 41.6 | 41.6 |
| 42.1 | 42.1 | 42.1 | 42.2 |
| 42.2 | 42.3 | 42.4 | 42.2 |
| 43.4 | 43.4 | 43.6 | 43.5 |
| 43.9 | 44.0 | 43.9 | 43.9 |
| 44.7 | 44.7 | 44.7 | 44.7 |
| 45.4 | 45.4 | 45.5 | 45.4 |
| 45.9 | 45.9 | 46.0 | 45.9 |
| 47.3 | 47.4 | 47.3 | 47.4 |
| 48.4 | 48.5 | 48.6 | 48.6 |
| 49.3 | 49.3 | 49.3 | 49.3 |
| 49.7 | 49.7 | 49.7 | 49.7 |
| 50.0 | 50.0 | 50.1 | 50.2 |
| 50.6 | 50.6 | 50.6 | 50.6 |
| 51.1 | 51.2 | 51.2 | 51.1 |
| 52.1 | 52.1 | 52.1 | 52.2 |
| 52.8 | 52.8 | 52.8 | 52.9 |
| 53.5 | 53.6 | 53.5 | 53.5 |
| 54.3 | 54.6 | 54.4 | 54.3 |
| 54.7 | 55.4 | 54.9 | 54.8 |
| 55.4 | 55.6 | 55.4 | 55.5 |
| 57.1 | 57.2 | 57.2 | 57.2 |
| 58.0 | 58.0 | 58.0 | 58.2 |
| 58.4 | 58.5 | 58.4 | 58.8 |
| 59.2 | 59.2 | 59.2 | 59.2 |
| 61.2 | 61.2 | 61.4 | 61.3 |
| 61.5 | 61.6 | 62.0 | 61.6 |
| 63.0 | 63.0 | 63.1 | 63.0 |
| 64.9 | 65.0 | 65.0 | 65.0 |
| 65.6 | 65.6 | 65.6 | 65.6 |
| 66.0 | 66.1 | 66.2 | 66.4 |
| 67.0 | 67.1 | 67.0 | 67.0 |
| 67.3 | 67.4 | 67.4 | 67.6 |
| 68.3 | 68.3 | 68.4 | 68.6 |
| 69.1 | 69.2 | 69.2 | 69.4 |
| 70.4 | 70.6 | 70.5 | 70.4 |
| 71.2 | 71.2 | 71.3 | 71.3 |
| 71.9 | 71.9 | 71.9 | 71.9 |
| 73.4 | 73.4 | 73.4 | 73.5 |
| 74.3 | 74.4 | 74.3 | 74.3 |
| 75.3 | 75.3 | 75.3 | 75.3 |
| 75.6 | 75.6 | 75.6 | 75.7 |
| 77.3 | 77.3 | 77.3 | 77.3 |
| 78.1 | 78.1 | 78.2 | 78.1 |
| 79.7 | 79.7 | 79.7 | 79.7 |
| 81.0 | 81.0 | 81.1 | 81.0 |
| 82.8 | 83.0 | 83.1 | 82.9 |
| 84.8 | 84.8 | 84.9 | 84.8 |
| 85.5 | 85.7 | 85.5 | 85.5 |
| 86.8 | 87.0 | 87.1 | 86.9 |
| 87.2 | 87.4 | 87.5 | 87.4 |
| 88.5 | 88.6 | 89.1 | 88.5 |
| 89.7 | 89.8 | 89.8 | 89.8 |
| 91.0 | 91.0 | 91.0 | 91.1 |
| 92.3 | 92.3 | 92.3 | 92.3 |
| 93.5 | 93.6 | 93.5 | 93.5 |
| 94.1 | 94.2 | 94.1 | 94.3 |
| 94.5 | 95.0 | 94.7 | 94.7 |
| 96.0 | 96.0 | 96.0 | 96.0 |
| 97.5 | 97.7 | 97.7 | 97.6 |
| 98.5 | 98.5 | 98.6 | 98.7 |
| 100.2 | 100.4 | 100.2 | 100.2 |
| 101.6 | 101.9 | 102.1 | 101.8 |
| 102.7 | 102.7 | 103.3 | 102.7 |
| 104.6 | 104.7 | 104.7 | 104.6 |
| 105.2 | 105.2 | 105.4 | 105.7 |
| 106.0 | 106.5 | 106.2 | 106.4 |
| 106.6 | 106.8 | 107.4 | 106.6 |
| 107.8 | 107.8 | 107.9 | 108.1 |
| 108.2 | 108.3 | 108.3 | 108.3 |
| 109.8 | 110.0 | 109.8 | 109.9 |
| 111.5 | 111.7 | 111.7 | 111.5 |
| 111.7 | 111.7 | 111.9 | 111.7 |
| 114.4 | 114.4 | 114.4 | 114.5 |
| 117.0 | 117.3 | 117.0 | 117.4 |
| 117.5 | 117.6 | 118.0 | 117.7 |
| 118.2 | 118.5 | 118.2 | 118.3 |
| 120.5 | 120.5 | 120.7 | 120.5 |
| 122.1 | 122.2 | 122.1 | 122.1 |
| 124.4 | 124.4 | 124.7 | 124.5 |
| 126.8 | 126.9 | 126.8 | 126.8 |
| 127.3 | 127.6 | 128.0 | 127.4 |
| 128.8 | 128.9 | 129.4 | 128.9 |
| 131.4 | 131.4 | 131.4 | 131.4 |
| 131.6 | 131.6 | 131.7 | 132.1 |
| 134.7 | 134.7 | 134.8 | 134.8 |
| 134.8 | 135.4 | 135.2 | 135.0 |
| 135.7 | 136.5 | 136.0 | 136.1 |
| 137.0 | 137.1 | 137.1 | 137.1 |
| 138.4 | 138.6 | 138.4 | 138.4 |
| 139.9 | 139.9 | 139.9 | 140.0 |
| 141.4 | 142.1 | 141.7 | 141.5 |
| 142.5 | 142.7 | 142.7 | 142.7 |
| 142.7 | 143.0 | 142.9 | 142.9 |
| 144.2 | 144.2 | 144.7 | 144.2 |
| 144.8 | 144.8 | 145.7 | 144.8 |
| 146.2 | 146.3 | 146.4 | 146.2 |
| 148.2 | 148.3 | 148.2 | 148.8 |
| 148.8 | 149.2 | 149.0 | 149.2 |
| 150.5 | 150.6 | 150.7 | 150.5 |
| 151.1 | 151.3 | 151.1 | 151.1 |
| 151.8 | 153.1 | 151.8 | 151.8 |
| 153.1 | 153.5 | 153.3 | 153.2 |
| 153.8 | 153.9 | 154.1 | 154.4 |
| 154.8 | 155.0 | 154.9 | 155.0 |
| 155.8 | 155.8 | 155.9 | 156.1 |
| 156.1 | 156.2 | 156.5 | 156.8 |
| 157.9 | 158.0 | 158.5 | 157.9 |
| 160.1 | 160.1 | 160.4 | 160.1 |
| 160.6 | 160.7 | 160.9 | 160.8 |
| 161.5 | 161.9 | 162.2 | 161.6 |
| 162.9 | 163.2 | 162.9 | 162.9 |
| 163.2 | 163.4 | 163.3 | 163.2 |
| 164.5 | 164.5 | 164.5 | 164.5 |
| 165.2 | 165.7 | 165.2 | 165.3 |
| 166.1 | 166.2 | 166.1 | 166.3 |
| 166.4 | 166.6 | 166.4 | 167.1 |
| 167.3 | 167.7 | 168.0 | 167.9 |
| 168.0 | 168.5 | 168.5 | 168.5 |
| 169.1 | 169.1 | 169.3 | 169.3 |
| 169.7 | 170.3 | 170.2 | 170.5 |
| 170.6 | 170.8 | 171.3 | 170.6 |
| 171.5 | 171.8 | 171.5 | 171.8 |
| 173.1 | 173.2 | 173.2 | 173.3 |
| 173.7 | 173.8 | 174.8 | 173.7 |
| 175.4 | 175.5 | 175.5 | 175.8 |
| 176.5 | 176.6 | 177.6 | 176.6 |
| 177.6 | 178.0 | 178.1 | 178.0 |
| 179.2 | 179.5 | 179.8 | 179.7 |
| 181.2 | 181.2 | 181.2 | 181.2 |
| 181.6 | 181.7 | 182.0 | 181.8 |
| 182.8 | 183.1 | 182.8 | 182.9 |
| 184.8 | 184.9 | 184.8 | 185.1 |
| 185.6 | 185.6 | 185.7 | 185.7 |
| 186.8 | 186.8 | 186.8 | 186.8 |
| 187.5 | 187.6 | 187.5 | 188.0 |
| 188.1 | 188.1 | 188.3 | 188.5 |
| 188.5 | 188.5 | 189.0 | 190.2 |
| 191.5 | 191.8 | 192.0 | 191.5 |
| 192.9 | 193.5 | 193.1 | 193.0 |
| 194.3 | 195.4 | 194.6 | 195.2 |
| 195.9 | 196.6 | 196.0 | 196.0 |
| 197.3 | 197.6 | 197.4 | 197.4 |
| 199.1 | 199.9 | 199.7 | 199.2 |
| 199.9 | 202.2 | 200.0 | 200.2 |
| 203.2 | 204.0 | 203.5 | 203.6 |
| 205.4 | 206.1 | 206.5 | 205.4 |
| 206.5 | 207.3 | 207.0 | 206.6 |
| 213.9 | 214.2 | 214.2 | 214.2 |
| 214.4 | 214.8 | 215.1 | 214.7 |
| 218.5 | 219.9 | 219.2 | 220.1 |
| 226.0 | 226.4 | 226.0 | 226.4 |
| 226.8 | 227.1 | 226.8 | 226.8 |
| 227.2 | 228.2 | 227.2 | 228.0 |
| 232.2 | 232.4 | 232.8 | 232.6 |
| 235.8 | 236.1 | 236.1 | 236.0 |
| 245.5 | 245.5 | 245.5 | 246.4 |

The Lyddane–Sachs–Teller relation checks the bookkeeping: the product of the squared frequencies with the field, over that without it, has to equal ε(0)/ε∞ along q. Along x the product is 2.144, and 10.226/4.769 = 2.144. Along y the product is 2.331, and 10.827/4.645 = 2.331. Along z the product is 1.613, and 8.089/5.014 = 1.613.

Over all directions the highest polar vibration reaches 246 cm⁻¹, against 246 without the field.

### Error bars

The response was calculated again on the same structure in HSE06, from a mesh of 2×2×2, to see how much rests on the functional. That run printed:

```
  ε∞ (high-frequency dielectric tensor):
        3.949920     0.037579    -0.014361
        0.037579     3.749358    -0.134650
       -0.014361    -0.134650     4.027533
  Born effective charges Z* (e; rows j = field, columns β = displacement):
    site 0:
         1.24740   -0.01689    0.49073
        -0.08376    1.03049    0.22755
         0.26937    0.17865    1.19393
    site 1:
         1.27278    0.08980   -0.17307
         0.06657    1.21959   -0.06621
        -0.10572   -0.06931    1.14254
    site 2:
         1.04411    0.01183   -0.39892
         0.09626    1.16112   -0.14017
        -0.31617   -0.18024    1.16543
    site 3:
         1.17581    0.05032   -0.34931
         0.17429    1.11595   -0.11691
        -0.36674   -0.08229    1.14850
    site 4:
         1.21715    0.02491   -0.25182
         0.07399    1.16713   -0.09351
        -0.34161   -0.13950    1.20066
    site 5:
         1.28888    0.05206    0.44053
        -0.04791    1.18133    0.14317
         0.25277    0.03151    1.22157
    site 6:
         1.25602   -0.03316    0.06757
        -0.02063    1.12487    0.02098
         0.15690    0.02726    1.05586
    site 7:
         1.03018   -0.00405    0.31038
        -0.09317    1.11866    0.10814
         0.39165    0.12251    1.26010
    site 8:
         1.27288    0.08466    0.14514
         0.07117    1.16716    0.04010
         0.11764    0.07652    1.04974
    site 9:
         2.49630    0.18126    0.40711
         0.15921    2.24108    0.12864
         0.36363    0.08572    2.13722
    site 10:
         1.09862    0.15046    0.14125
         0.12206    0.99660    0.04914
         0.22091    0.02107    1.05392
    site 11:
         1.09587    0.12352   -0.08581
         0.13645    0.81668    0.04127
        -0.04574    0.11559    1.25930
    site 12:
         0.86041    0.14551   -0.23593
         0.11180    1.09240    0.11709
        -0.25465    0.16918    0.89905
    site 13:
         1.22203    0.00466   -0.00384
        -0.06757    1.06361    0.25251
         0.03417    0.20273    1.12619
    site 14:
         0.90986   -0.13950   -0.13030
        -0.06922    1.28052    0.05151
        -0.04923    0.01719    0.98595
    site 15:
         0.89325   -0.21968    0.14182
        -0.28430    0.94475    0.19446
         0.23142    0.25182    0.91715
    site 16:
         0.89824   -0.18021    0.14180
        -0.29639    1.20144    0.06227
         0.18015    0.10603    0.72851
    site 17:
         0.84386   -0.04997    0.09319
        -0.04547    1.11453   -0.04153
         0.23634   -0.07023    0.68683
    site 18:
         1.01147    0.08742   -0.08851
         0.06325    1.18037   -0.04318
        -0.02389   -0.11087    0.84539
    site 19:
        -1.07704   -0.10116   -0.23286
        -0.11857   -0.79276   -0.10315
        -0.19063   -0.09540   -1.04946
    site 20:
        -1.28735   -0.17587    0.10985
        -0.31054   -0.56186   -0.04089
         0.16841   -0.00947   -0.50561
    site 21:
        -0.23864    0.10825   -0.05187
         0.04459   -1.03280    0.09590
        -0.07218    0.27110   -0.77733
    site 22:
        -1.07536   -0.19640    0.32803
        -0.17508   -0.59124    0.07930
         0.12914    0.02649   -1.18081
    site 23:
        -1.14125   -0.14002   -0.13446
         0.17652   -0.68217   -0.10218
        -0.21830   -0.20959   -0.83662
    site 24:
        -1.17226   -0.21285    0.08231
        -0.23180   -0.99213   -0.08341
         0.17002    0.08445   -0.87619
    site 25:
        -0.48766    0.18613    0.01559
         0.31840   -1.19960    0.15339
        -0.12469    0.34475   -1.03707
    site 26:
        -0.82191   -0.09513    0.21577
        -0.10453   -0.57895    0.02008
         0.15545   -0.01727   -1.10192
    site 27:
        -0.94516   -0.19315   -0.09041
        -0.22607   -1.07028    0.03982
         0.02520    0.11822   -1.02671
    site 28:
        -1.37248   -0.25652   -0.00138
        -0.13554   -0.67143   -0.16570
        -0.04861   -0.18062   -0.60557
    site 29:
        -0.98832    0.35387   -0.07064
         0.31405   -1.10894    0.08376
        -0.04644   -0.00578   -1.39751
    site 30:
        -1.15560   -0.20991    0.14116
        -0.22325   -0.58052    0.05710
         0.12537   -0.02470   -1.67286
    site 31:
        -1.05696   -0.25836    0.23995
        -0.05846   -0.36371   -0.02198
         0.16703   -0.07979   -0.40053
    site 32:
        -1.34493    0.09309    0.04849
         0.13923   -1.63331    0.01940
         0.16396   -0.01471   -0.77715
    site 33:
        -1.06914   -0.14917   -0.29122
        -0.11684   -0.57495   -0.06572
        -0.22366   -0.03060   -1.37964
    site 34:
        -1.27925    0.03711    0.08356
        -0.05128   -1.42457   -0.19081
        -0.00137   -0.09171   -0.76253
    site 35:
        -0.98137   -0.24022   -0.09927
        -0.41984   -0.49472   -0.13441
        -0.02225   -0.14814   -0.44190
    site 36:
        -1.64877   -0.16874    0.26831
        -0.12838   -1.50708    0.29475
         0.29632    0.25862   -0.97935
    site 37:
        -1.12940   -0.25072   -0.28998
        -0.25148   -0.54097   -0.14738
        -0.18037   -0.10104   -1.05633
    site 38:
        -1.00419    0.09102   -0.03638
         0.24166   -1.58489   -0.01552
        -0.04238    0.02409   -0.83249
    site 39:
        -1.11082   -0.04856    0.07188
        -0.04112   -0.81718   -0.20414
        -0.08858   -0.11960   -0.77888
    site 40:
        -1.58857    0.09255    0.24655
         0.13308   -1.12412   -0.00115
         0.02656    0.07341   -1.00273
    site 41:
        -0.84032   -0.10868   -0.20236
        -0.09819   -0.54770    0.07740
        -0.12208   -0.06185   -1.16397
    site 42:
        -1.17889    0.49049   -0.11643
         0.43227   -1.78948    0.16432
        -0.15379    0.10322   -0.99938
    site 43:
        -1.52700   -0.08926   -0.04777
        -0.04071   -1.15643   -0.04584
         0.00488   -0.01964   -1.05261
    site 44:
        -1.26718   -0.24995   -0.28813
        -0.23888   -1.11944   -0.10625
        -0.13704   -0.03592   -1.00002
    site 45:
        -1.05085    0.54067   -0.07508
         0.39020   -1.74060   -0.03087
        -0.01632   -0.14717   -1.20850
    site 46:
        -0.89648   -0.07786   -0.35476
        -0.06307   -1.24346    0.26038
        -0.40587    0.22448   -1.71858
    site 47:
        -1.05844    0.07309   -0.13458
         0.02041   -1.38768    0.17664
        -0.06449    0.15939   -1.19484
    site 48:
        -1.02878    0.07232   -0.22873
         0.09217   -1.07008    0.00046
        -0.29899    0.00058   -1.19193
    site 49:
        -0.82344    0.15455   -0.04574
         0.15368   -1.35119    0.33183
        -0.05570    0.28343   -1.22807
    site 50:
        -0.61945    0.39310   -0.21137
         0.26183   -1.20567    0.09536
        -0.18644    0.41187   -1.07641
    site 51:
        -1.08152    0.03601    0.00524
         0.01751   -1.50390   -0.17971
         0.03709   -0.18972   -1.19338
    site 52:
        -1.37802   -0.28217   -0.07732
        -0.34239   -0.85888   -0.04123
         0.11687    0.01984   -0.81945
    site 53:
        -1.09495    0.17156    0.40576
         0.09305   -1.42384   -0.26175
         0.43153   -0.17381   -1.52801
    site 54:
        -0.65785    0.40904   -0.08943
         0.37750   -0.86039    0.17013
        -0.12878    0.30109   -1.00722
    site 55:
         1.28183    0.12750    0.08508
         0.29730    0.90663   -0.47484
         0.04264   -0.57279    0.93097
    site 56:
         1.37313    0.18026    0.34047
         0.02193    0.75773   -0.37475
         0.30131   -0.49350    0.90968
    site 57:
         2.55258   -0.01618   -0.26773
        -0.09271    2.53742   -0.15570
        -0.05222   -0.21222    2.39660
    site 58:
         2.22083   -0.14862    0.15716
        -0.09443    2.42433   -0.10737
         0.20531   -0.70798    2.38964
    site 59:
         2.18972    0.18402    0.16016
         0.07397    2.01158   -0.01029
        -0.06166   -0.06567    2.13939
    site 60:
         1.97630    0.04985    0.02432
         0.05145    1.67494   -0.04024
        -0.08927    0.12258    2.12976
    site 61:
         2.01478   -0.28733   -0.00669
        -0.18143    2.10775    0.04807
        -0.05204   -0.07120    2.56808
    site 62:
         2.73531   -0.25060   -0.24703
         0.02713    2.54826    0.00189
        -0.43412    0.29895    2.31958
  Z* charge neutrality: 1.246e-5 e pre-enforcement
```

Its mean ε∞ is 3.9089, and its Born charges differ from the first run's by at most 0.309 e. Our DFT code warns that this run's mesh is coarse for a field.

The mean of ε∞ is 4.81 ± 0.03. Worked out again, it changes by 0.024 with ε∞ raised by the program's estimate of its error. With the field's response in HSE06 instead it is 3.91, which the error bar leaves out.

The mean static permittivity is 9.71 ± 0.20. Worked out again, it changes by 0.184 with every frequency raised by 1.78%, as the tests moved the first frozen mode, with its noise added in quadrature; by 0.055 with the Born charges raised by the program's estimate of their error; by 0.024 with ε∞ raised by the program's estimate of its error. In quadrature those give 0.193. With the field's response in HSE06 instead it is 8.83, which the error bar leaves out.

The error bars are numerical, and rounded up. They leave out the functional's own error, which is usually the larger, and all effects of temperature.

```
Our DFT code, r²SCAN, ε∞ and the Born charges: 63 atoms (P1 at rest), 3×3×2 k-points, 500 eV, 16 s on one NVIDIA H100 GPU
Our DFT code, HSE06, ε∞ and the Born charges: 63 atoms (P1 at rest), 2×2×2 k-points, 500 eV, 13.4 min on one NVIDIA H100 GPU
```

### Limits

The static value is harmonic, at 0 K and fixed cell shape, and leaves out any conduction by ions or electrons. The gap in r²SCAN is 0.44 eV. Such functionals usually make gaps too narrow, which makes ε∞ too high.

## Piezoelectricity, polarisation and second harmonics: polymorph F1 of Na9CaCu9Hg6Pd2Br36

The state of this polymorph that was run is F1-1.

### Strained cells

The point group 1 has no inversion centre, so a strain can polarise the crystal. The relaxed cell was strained in each of the six ways, in both senses, with the atoms held at their fractional places. Each cell gave its polarisation as a Berry phase, its stress and its forces, in r²SCAN+rVV10 in our DFT code, on a mesh of 4×4×3 k-points. Shears are engineering strains, and a positive stress is a tension. The phases are along the cell's three vectors, in cycles, and only their changes mean anything. For each cell our DFT code printed the axis, the mesh, and the electronic, ionic and total phases, and returned the stress in GPa, as xx, yy, zz, yz, xz and xy, and the forces in eV/Å:

```
strain xx +1%
b1 4×4×3 -0.40053703 338.03070299 337.63016596
b2 4×4×3 0.98802164 309.70137513 310.68939677
b3 4×4×3 -0.75970339 326.47388500 325.71418161
stress 0.6427 0.2347 0.2819 -0.0066 0.0010 0.0490
Na1 -0.00724 0.00242 0.00436
Na2 0.00052 -0.00843 0.00307
Na3 0.00301 -0.00191 -0.00597
Na4 0.00357 -0.00338 0.00428
Na5 0.00288 0.00510 0.00493
Na6 -0.00863 0.00246 0.00049
Na7 0.00679 0.01128 -0.00077
Na8 0.01241 -0.00314 -0.00067
Na9 0.00995 0.00374 -0.00838
Ca1 -0.00051 -0.01142 -0.01043
Cu1 -0.01285 -0.03696 -0.00594
Cu2 0.00816 -0.03441 -0.01021
Cu3 0.00719 -0.03909 -0.00388
Cu4 0.01563 0.01035 0.00933
Cu5 0.00940 -0.02559 0.01716
Cu6 -0.00513 -0.02504 -0.02347
Cu7 0.00286 -0.01839 -0.03419
Cu8 0.01376 -0.02144 -0.01252
Cu9 0.00009 0.00806 0.00557
Br1 0.06039 0.01819 0.02001
Br2 -0.13749 -0.04609 -0.01241
Br3 0.03722 -0.02150 0.02168
Br4 0.01279 -0.00059 -0.04314
Br5 0.02266 0.05600 0.02518
Br6 -0.09076 -0.02411 0.00184
Br7 -0.00846 0.00769 0.03308
Br8 -0.02047 -0.01289 -0.02767
Br9 0.05248 -0.00549 -0.00835
Br10 -0.12717 -0.04040 -0.00951
Br11 0.00303 0.02199 -0.01009
Br12 0.03485 0.00135 -0.00296
Br13 0.07137 0.07733 0.01129
Br14 -0.00561 0.00048 -0.03234
Br15 0.01424 -0.00332 0.00550
Br16 0.00689 0.03452 -0.02098
Br17 0.13091 0.01599 0.01869
Br18 0.00488 0.00562 -0.02515
Br19 -0.04231 -0.01432 0.04256
Br20 -0.03681 0.04622 -0.00865
Br21 0.11917 0.03855 -0.00241
Br22 0.02436 0.02122 0.01784
Br23 -0.01919 -0.01410 0.03319
Br24 -0.02196 0.01015 -0.00882
Br25 -0.06169 -0.01320 0.00187
Br26 -0.06251 -0.00677 -0.00092
Br27 -0.02155 -0.00976 0.03539
Br28 0.03520 0.00985 0.01115
Br29 -0.00868 0.01040 -0.00701
Br30 -0.04693 -0.02749 -0.01222
Br31 0.02987 0.00997 0.04599
Br32 -0.00671 -0.01132 -0.03336
Br33 0.00393 -0.00160 -0.00290
Br34 -0.03902 -0.00719 -0.03475
Br35 0.00974 -0.00296 0.02061
Br36 -0.02845 0.05646 -0.02233
Pd1 0.02018 0.00205 0.02060
Pd2 -0.00182 0.00814 -0.00361
Hg1 0.00635 -0.00312 0.02508
Hg2 -0.03147 -0.01047 0.00258
Hg3 0.01081 0.00741 0.00353
Hg4 0.01419 -0.00209 -0.00834
Hg5 0.02098 -0.00131 -0.00957
Hg6 0.01071 0.00631 0.01710

strain xx -1%
b1 4×4×3 -0.38567832 338.03070299 337.64502467
b2 4×4×3 0.98342868 309.70137513 310.68480381
b3 4×4×3 -0.75913510 326.47388500 325.71474990
stress -0.7055 -0.2458 -0.2971 0.0084 -0.0014 -0.0617
Na1 0.00818 -0.00232 -0.00389
Na2 0.00034 0.00870 -0.00373
Na3 -0.00306 0.00126 0.00702
Na4 -0.00535 0.00352 -0.00467
Na5 -0.00523 -0.00520 -0.00548
Na6 0.01028 -0.00287 -0.00071
Na7 -0.00835 -0.01180 0.00135
Na8 -0.01383 0.00472 0.00117
Na9 -0.01001 -0.00375 0.00812
Ca1 -0.00021 0.01117 0.01112
Cu1 0.01321 0.04003 0.00798
Cu2 -0.00956 0.03844 0.00934
Cu3 -0.00740 0.04370 0.00349
Cu4 -0.02039 -0.01028 -0.00882
Cu5 -0.01010 0.02917 -0.01909
Cu6 0.00683 0.03125 0.02664
Cu7 -0.00482 0.02173 0.03352
Cu8 -0.01507 0.02610 0.00891
Cu9 -0.00109 -0.00845 -0.01129
Br1 -0.06389 -0.02094 -0.02003
Br2 0.15778 0.05311 0.01213
Br3 -0.04066 0.01593 -0.02290
Br4 -0.01150 0.00062 0.04490
Br5 -0.02349 -0.05863 -0.02483
Br6 0.10194 0.02985 -0.00241
Br7 0.01062 -0.00857 -0.03451
Br8 0.02441 0.01441 0.02923
Br9 -0.05677 0.00347 0.01035
Br10 0.14335 0.04722 0.01032
Br11 -0.00511 -0.02535 0.01093
Br12 -0.03361 -0.00095 0.00176
Br13 -0.08526 -0.08479 -0.01292
Br14 0.00930 -0.00216 0.03444
Br15 -0.01119 0.00555 -0.00558
Br16 -0.01244 -0.04205 0.02269
Br17 -0.14974 -0.02450 -0.01876
Br18 -0.00530 -0.00955 0.02729
Br19 0.04997 0.01686 -0.04486
Br20 0.03699 -0.05275 0.01049
Br21 -0.13529 -0.04390 0.00209
Br22 -0.02425 -0.02361 -0.01867
Br23 0.02258 0.01560 -0.03417
Br24 0.02253 -0.01414 0.00998
Br25 0.06781 0.01613 -0.00170
Br26 0.06880 0.01054 0.00249
Br27 0.02476 0.01005 -0.03825
Br28 -0.03725 -0.01192 -0.01666
Br29 0.00962 -0.00994 0.00752
Br30 0.05209 0.02936 0.01478
Br31 -0.03242 -0.01061 -0.04682
Br32 0.00654 0.01253 0.03466
Br33 -0.00384 0.00192 0.00278
Br34 0.04584 0.00990 0.03683
Br35 -0.00825 0.00421 -0.01971
Br36 0.02765 -0.06147 0.02293
Pd1 -0.02142 -0.00324 -0.02080
Pd2 0.00167 -0.00900 0.00443
Hg1 -0.01032 0.00335 -0.02552
Hg2 0.03608 0.01074 -0.00107
Hg3 -0.01522 -0.00565 -0.00493
Hg4 -0.01845 0.00250 0.00832
Hg5 -0.02608 0.00295 0.01080
Hg6 -0.01295 -0.00821 -0.01808

strain yy +1%
b1 4×4×3 -0.39809240 338.03070299 337.63261059
b2 4×4×3 0.97990055 309.70137513 310.68127567
b3 4×4×3 -0.75701050 326.47388500 325.71687450
stress 0.2342 0.5289 0.2456 0.0005 0.0019 0.0012
Na1 0.00459 0.00201 -0.00123
Na2 -0.01053 -0.00328 -0.00372
Na3 0.00152 -0.00303 -0.00605
Na4 -0.00948 -0.00399 0.00054
Na5 -0.00614 -0.00851 0.00396
Na6 0.00013 0.00549 0.00086
Na7 -0.00429 -0.00957 -0.00366
Na8 0.00033 -0.00266 0.00194
Na9 -0.01123 -0.00258 0.00114
Ca1 -0.01495 -0.00192 0.00924
Cu1 0.03137 0.02844 0.00185
Cu2 0.02028 0.04101 0.00331
Cu3 0.03391 0.05389 0.00097
Cu4 -0.00003 -0.01395 -0.02645
Cu5 0.01410 0.01320 0.00333
Cu6 0.03558 0.04112 0.03343
Cu7 0.02615 0.04280 0.02021
Cu8 0.03115 0.02713 0.01066
Cu9 0.00713 -0.00465 -0.02538
Br1 0.02649 0.01425 -0.00860
Br2 -0.02075 -0.02834 0.00113
Br3 -0.00215 -0.12120 0.03753
Br4 0.00714 0.00600 -0.01596
Br5 -0.00834 0.05784 0.00199
Br6 -0.03623 -0.00702 -0.00001
Br7 0.00583 -0.02399 0.06140
Br8 0.00055 0.00144 -0.01458
Br9 -0.00877 -0.06866 -0.01423
Br10 -0.02674 -0.01303 0.00578
Br11 -0.02687 0.03053 -0.00045
Br12 0.01786 0.01457 -0.00758
Br13 0.00770 0.06265 0.00010
Br14 -0.02323 -0.02447 -0.00763
Br15 0.01815 0.01669 0.00131
Br16 -0.02779 -0.06662 -0.03345
Br17 0.01567 -0.07609 -0.00439
Br18 -0.00935 -0.02360 0.00053
Br19 0.00201 0.00127 0.01251
Br20 -0.04161 0.03011 0.01661
Br21 0.03012 0.01608 0.00028
Br22 -0.00168 0.01327 0.00117
Br23 0.00314 0.00667 0.01152
Br24 -0.02636 -0.04966 -0.01406
Br25 -0.01622 -0.01102 -0.00715
Br26 -0.02513 0.02227 0.01612
Br27 -0.00515 -0.00458 0.05789
Br28 -0.00636 -0.09896 -0.02410
Br29 0.00066 0.01887 -0.01315
Br30 -0.00480 -0.03464 0.00685
Br31 0.00834 0.01409 0.07695
Br32 -0.00539 0.02206 -0.05989
Br33 0.01331 -0.02414 -0.02052
Br34 0.00093 0.00840 -0.00679
Br35 0.00999 0.00144 0.03585
Br36 -0.02429 0.06189 -0.04598
Pd1 -0.00423 0.01061 -0.00267
Pd2 -0.00543 -0.01009 -0.01029
Hg1 0.00316 -0.00376 -0.03403
Hg2 0.00323 0.00275 -0.00259
Hg3 0.01403 0.01058 0.00551
Hg4 0.01094 0.00050 0.00196
Hg5 0.01628 0.03244 -0.00663
Hg6 -0.00822 0.01167 -0.02323

strain yy -1%
b1 4×4×3 -0.38808362 338.03070299 337.64261937
b2 4×4×3 0.99152496 309.70137513 310.69290009
b3 4×4×3 -0.76185984 326.47388500 325.71202516
stress -0.2461 -0.5647 -0.2618 -0.0019 -0.0025 -0.0004
Na1 -0.00512 -0.00144 0.00180
Na2 0.01193 0.00311 0.00323
Na3 -0.00262 0.00277 0.00726
Na4 0.00883 0.00406 -0.00108
Na5 0.00518 0.00912 -0.00480
Na6 0.00035 -0.00600 -0.00113
Na7 0.00340 0.01027 0.00509
Na8 0.00106 0.00392 -0.00132
Na9 0.01230 0.00306 -0.00197
Ca1 0.01390 0.00079 -0.00914
Cu1 -0.03885 -0.03632 -0.00330
Cu2 -0.02467 -0.05206 -0.00431
Cu3 -0.03736 -0.06418 -0.00141
Cu4 0.00065 0.01927 0.03047
Cu5 -0.01576 -0.01911 -0.00430
Cu6 -0.03758 -0.04636 -0.03645
Cu7 -0.02885 -0.05170 -0.02622
Cu8 -0.03191 -0.03379 -0.01451
Cu9 -0.00817 0.00441 0.03049
Br1 -0.02627 -0.01420 0.00988
Br2 0.02292 0.02873 -0.00149
Br3 0.00280 0.12756 -0.03737
Br4 -0.00619 -0.00604 0.01635
Br5 0.01248 -0.05815 -0.00051
Br6 0.03678 0.00700 0.00060
Br7 -0.00577 0.02388 -0.06565
Br8 0.00006 -0.00179 0.01555
Br9 0.01424 0.07829 0.01456
Br10 0.02640 0.01258 -0.00608
Br11 0.02713 -0.03282 0.00015
Br12 -0.01706 -0.01484 0.00815
Br13 -0.00687 -0.06283 -0.00100
Br14 0.02694 0.03026 0.00735
Br15 -0.01736 -0.01597 -0.00124
Br16 0.02915 0.07459 0.03736
Br17 -0.01485 0.08651 0.00444
Br18 0.00865 0.02499 -0.00020
Br19 -0.00064 -0.00100 -0.01290
Br20 0.04409 -0.02872 -0.01808
Br21 -0.03188 -0.01542 -0.00098
Br22 0.00157 -0.01176 0.00042
Br23 -0.00325 -0.00737 -0.01141
Br24 0.02895 0.05800 0.01551
Br25 0.01606 0.01161 0.00764
Br26 0.02508 -0.02285 -0.01811
Br27 0.00543 0.00273 -0.06377
Br28 0.01002 0.11198 0.02454
Br29 0.00020 -0.01883 0.01408
Br30 0.00366 0.03415 -0.00839
Br31 -0.00749 -0.01585 -0.08265
Br32 0.00606 -0.02188 0.06441
Br33 -0.01346 0.02518 0.02181
Br34 -0.00134 -0.00887 0.00548
Br35 -0.01018 0.00158 -0.03975
Br36 0.02626 -0.06486 0.04929
Pd1 0.00320 -0.01067 0.00383
Pd2 0.00564 0.01008 0.00985
Hg1 -0.00425 0.00621 0.04007
Hg2 -0.00178 -0.00373 0.00360
Hg3 -0.01680 -0.01270 -0.00625
Hg4 -0.01344 -0.00252 -0.00255
Hg5 -0.02069 -0.03954 0.00682
Hg6 0.00915 -0.01253 0.02819

strain zz +1%
b1 4×4×3 -0.38113194 338.03070299 337.64957105
b2 4×4×3 0.98892909 309.70137513 310.69030421
b3 4×4×3 -0.76107062 326.47388500 325.71281438
stress 0.2827 0.2475 0.7177 -0.0356 0.0227 0.0139
Na1 -0.00116 0.00609 -0.01112
Na2 0.00377 0.00500 -0.00068
Na3 -0.00395 0.00714 0.00427
Na4 0.00410 0.00300 -0.00172
Na5 0.00150 -0.00206 -0.00176
Na6 0.00388 -0.00380 -0.00257
Na7 0.00284 0.00086 0.00220
Na8 -0.00991 0.00690 0.00371
Na9 0.00592 -0.00077 0.00596
Ca1 0.00968 0.01175 -0.00351
Cu1 -0.05129 -0.02281 0.00804
Cu2 -0.02927 -0.01598 -0.00183
Cu3 0.01411 -0.02464 -0.01022
Cu4 -0.01563 0.01904 0.01719
Cu5 -0.03661 -0.01464 -0.00788
Cu6 -0.00999 0.02038 -0.01106
Cu7 -0.01169 -0.00710 -0.03941
Cu8 -0.01117 -0.00308 -0.02250
Cu9 0.00428 -0.01366 -0.01431
Br1 0.06599 0.02771 0.03843
Br2 -0.01050 -0.01441 -0.01192
Br3 0.01148 -0.08214 0.08026
Br4 0.01548 0.00005 -0.15974
Br5 0.05771 0.02623 0.04531
Br6 -0.04819 -0.01192 -0.00696
Br7 0.01673 -0.05096 0.07715
Br8 0.00498 -0.00671 -0.20528
Br9 0.04287 0.01752 0.05685
Br10 -0.01522 -0.00573 -0.00421
Br11 0.01162 -0.02858 -0.04231
Br12 0.05175 0.01666 -0.10287
Br13 0.01151 -0.00132 0.00517
Br14 0.00891 0.00960 -0.06652
Br15 0.05604 0.02196 0.08085
Br16 -0.02221 -0.01126 -0.00825
Br17 0.01907 0.01099 0.02412
Br18 -0.00141 -0.00956 -0.03412
Br19 0.00834 0.00682 0.17672
Br20 -0.02985 0.01214 0.00658
Br21 0.04732 0.01140 -0.00442
Br22 0.02402 0.01259 0.00167
Br23 0.02151 0.00356 0.20452
Br24 -0.01477 -0.02364 0.00378
Br25 -0.01637 -0.00554 -0.00331
Br26 -0.03638 0.00766 0.02241
Br27 0.00009 -0.00746 0.06033
Br28 0.02107 0.00873 0.01186
Br29 -0.00149 0.01893 -0.02682
Br30 -0.00921 -0.03003 0.02536
Br31 0.00903 -0.00114 0.06685
Br32 -0.01720 0.05475 -0.08652
Br33 0.01305 -0.01406 -0.02652
Br34 -0.00632 0.00586 -0.02899
Br35 0.01936 0.00819 -0.01705
Br36 -0.03767 0.06106 -0.07345
Pd1 -0.01927 0.00267 0.02777
Pd2 -0.00688 -0.00287 -0.01568
Hg1 -0.01920 0.00178 -0.00986
Hg2 0.00666 -0.00341 0.01094
Hg3 -0.02177 -0.00197 -0.00608
Hg4 -0.01655 0.00057 0.00433
Hg5 -0.04612 -0.01060 0.00493
Hg6 -0.01740 0.00427 -0.00814

strain zz -1%
b1 4×4×3 -0.40472181 338.03070299 337.62598118
b2 4×4×3 0.98261316 309.70137513 310.68398829
b3 4×4×3 -0.75776694 326.47388500 325.71611806
stress -0.2964 -0.2600 -0.7865 0.0411 -0.0249 -0.0134
Na1 0.00100 -0.00590 0.01210
Na2 -0.00246 -0.00520 0.00003
Na3 0.00336 -0.00847 -0.00407
Na4 -0.00471 -0.00325 0.00166
Na5 -0.00240 0.00253 0.00182
Na6 -0.00368 0.00381 0.00229
Na7 -0.00338 -0.00061 -0.00215
Na8 0.01175 -0.00732 -0.00281
Na9 -0.00462 0.00137 -0.00684
Ca1 -0.00983 -0.01271 0.00406
Cu1 0.05462 0.02384 -0.00984
Cu2 0.03235 0.01742 -0.00032
Cu3 -0.01145 0.02916 0.01335
Cu4 0.01962 -0.01869 -0.01787
Cu5 0.04531 0.01770 0.01101
Cu6 0.01440 -0.01814 0.01097
Cu7 0.01471 0.00826 0.04243
Cu8 0.01607 0.00545 0.02427
Cu9 -0.00548 0.01481 0.01466
Br1 -0.06814 -0.02922 -0.04220
Br2 0.01230 0.01539 0.01140
Br3 -0.01383 0.08288 -0.08692
Br4 -0.01692 0.00013 0.18080
Br5 -0.05987 -0.02461 -0.04800
Br6 0.04943 0.01223 0.00794
Br7 -0.01784 0.05523 -0.08251
Br8 -0.00586 0.00751 0.23203
Br9 -0.04577 -0.02025 -0.06588
Br10 0.01459 0.00594 0.00428
Br11 -0.01586 0.03164 0.04513
Br12 -0.05708 -0.01846 0.11684
Br13 -0.01406 0.00435 -0.00426
Br14 -0.01174 -0.01092 0.07129
Br15 -0.06172 -0.02319 -0.09314
Br16 0.01982 0.00992 0.00825
Br17 -0.02217 -0.01552 -0.02731
Br18 -0.00328 0.00755 0.03750
Br19 -0.01060 -0.00820 -0.19837
Br20 0.02869 -0.01484 -0.00661
Br21 -0.05056 -0.01077 0.00410
Br22 -0.02954 -0.01444 0.00201
Br23 -0.02529 -0.00458 -0.22997
Br24 0.01368 0.02515 -0.00399
Br25 0.01580 0.00614 0.00348
Br26 0.03609 -0.00834 -0.02396
Br27 -0.00027 0.00684 -0.06337
Br28 -0.02218 -0.01109 -0.01436
Br29 0.00347 -0.01873 0.02812
Br30 0.00791 0.03134 -0.02692
Br31 -0.00904 0.00219 -0.06817
Br32 0.01951 -0.05998 0.09254
Br33 -0.01198 0.01581 0.02721
Br34 0.00355 -0.00762 0.03023
Br35 -0.02081 -0.00819 0.02147
Br36 0.03922 -0.06695 0.07905
Pd1 0.02095 -0.00289 -0.03045
Pd2 0.00795 0.00300 0.01857
Hg1 0.02154 -0.00012 0.00866
Hg2 -0.00570 0.00389 -0.01077
Hg3 0.02618 0.00363 0.00605
Hg4 0.02014 -0.00194 -0.00575
Hg5 0.05384 0.01136 -0.00548
Hg6 0.02031 -0.00530 0.00671

strain yz +2%
b1 4×4×3 -0.39150519 338.03070299 337.63919780
b2 4×4×3 0.99171497 309.70137513 310.69309009
b3 4×4×3 -0.75400958 326.47388500 325.71987542
stress -0.0209 -0.0126 -0.0955 0.3723 -0.0097 0.0070
Na1 0.00170 -0.00101 0.01274
Na2 0.00013 -0.00542 0.00627
Na3 0.00541 -0.01375 0.00742
Na4 -0.00202 0.00654 0.00426
Na5 -0.00040 0.01165 -0.00275
Na6 -0.00373 0.00102 -0.00936
Na7 0.00056 -0.01720 0.00178
Na8 -0.00053 0.00896 0.02891
Na9 0.00129 0.00319 -0.00900
Ca1 -0.00007 0.00696 0.00466
Cu1 0.00525 0.00828 -0.01588
Cu2 0.00128 -0.01119 -0.00969
Cu3 0.03106 0.02179 -0.02343
Cu4 -0.00174 0.00740 0.00356
Cu5 0.01544 0.00993 -0.03266
Cu6 -0.00837 0.03739 -0.00070
Cu7 -0.02049 0.03765 -0.00509
Cu8 -0.00949 0.01479 -0.02887
Cu9 0.03591 -0.04868 -0.01908
Br1 0.01687 -0.03518 0.03401
Br2 0.01314 -0.00471 -0.03102
Br3 -0.02624 0.04894 -0.13089
Br4 -0.00744 -0.01272 0.00550
Br5 0.01551 -0.00445 0.01988
Br6 0.01507 -0.00305 0.00973
Br7 -0.02488 0.11012 -0.12068
Br8 -0.00201 -0.00756 -0.01832
Br9 0.00188 -0.03209 0.02504
Br10 0.00521 0.00693 -0.00827
Br11 0.01865 -0.00633 -0.05637
Br12 0.00288 -0.00243 0.03196
Br13 -0.03191 0.01929 -0.00498
Br14 -0.01991 -0.00540 0.03013
Br15 -0.00080 -0.00537 0.04326
Br16 -0.00778 -0.05607 -0.02022
Br17 -0.00126 -0.01766 0.01054
Br18 -0.00852 0.01155 -0.00371
Br19 0.01344 0.01285 0.02678
Br20 0.00494 0.01628 0.03009
Br21 -0.00411 -0.00273 -0.00183
Br22 0.00087 0.00241 0.03629
Br23 0.00752 0.00388 0.01009
Br24 0.01032 -0.03665 -0.00931
Br25 -0.02851 -0.02240 -0.00168
Br26 -0.00833 0.04037 0.03760
Br27 -0.02110 0.08325 -0.02528
Br28 0.01942 -0.04666 0.03236
Br29 0.01961 -0.03103 0.02436
Br30 -0.02439 0.02975 -0.05788
Br31 -0.03071 0.12523 -0.01714
Br32 0.02000 -0.11068 0.11603
Br33 0.00526 -0.03476 -0.03620
Br34 -0.04848 0.01096 0.02432
Br35 -0.02934 0.06886 0.00514
Br36 0.01045 -0.09081 0.10508
Pd1 0.00472 -0.00933 0.02248
Pd2 0.01365 0.00778 -0.00780
Hg1 0.04431 -0.05098 0.03102
Hg2 -0.01958 0.00594 -0.01321
Hg3 -0.00533 -0.00320 -0.03296
Hg4 -0.01210 0.00157 0.00449
Hg5 0.00321 -0.00445 -0.03692
Hg6 0.04466 -0.04757 0.00536

strain yz -2%
b1 4×4×3 -0.39472687 338.03070299 337.63597613
b2 4×4×3 0.97943704 309.70137513 310.68081217
b3 4×4×3 -0.76481814 326.47388500 325.70906686
stress 0.0090 -0.0173 0.0579 -0.3627 0.0070 -0.0052
Na1 -0.00223 0.00083 -0.01173
Na2 0.00104 0.00492 -0.00664
Na3 -0.00574 0.01328 -0.00568
Na4 0.00081 -0.00712 -0.00497
Na5 -0.00043 -0.01048 0.00184
Na6 0.00359 -0.00137 0.00901
Na7 -0.00056 0.01795 -0.00031
Na8 0.00246 -0.00858 -0.02928
Na9 0.00040 -0.00153 0.00813
Ca1 -0.00074 -0.00812 -0.00448
Cu1 -0.00458 -0.00932 0.01473
Cu2 -0.00023 0.01130 0.00711
Cu3 -0.02549 -0.02087 0.02210
Cu4 0.00520 -0.00255 -0.00216
Cu5 -0.01281 -0.01102 0.03217
Cu6 0.01215 -0.03530 0.00349
Cu7 0.02147 -0.04083 0.00491
Cu8 0.01162 -0.01488 0.02859
Cu9 -0.03814 0.05179 0.02738
Br1 -0.01762 0.03439 -0.02899
Br2 -0.01248 0.00712 0.03234
Br3 0.02188 -0.03714 0.10999
Br4 0.00879 0.01318 -0.00661
Br5 -0.01726 0.00826 -0.01731
Br6 -0.01116 0.00300 -0.00913
Br7 0.02150 -0.09691 0.10010
Br8 0.00229 0.00673 0.01753
Br9 -0.00164 0.02919 -0.02370
Br10 -0.00615 -0.00715 0.00821
Br11 -0.02354 0.01157 0.05867
Br12 -0.00198 0.00284 -0.03243
Br13 0.03120 -0.01497 0.00281
Br14 0.02003 0.00413 -0.03132
Br15 0.00071 0.00637 -0.04117
Br16 0.00565 0.05790 0.02146
Br17 0.00096 0.01262 -0.01014
Br18 0.00409 -0.01251 0.00303
Br19 -0.01130 -0.01140 -0.02544
Br20 -0.00492 -0.02569 -0.03457
Br21 -0.00064 0.00158 0.00384
Br22 -0.00411 -0.00276 -0.03437
Br23 -0.00725 -0.00405 -0.00755
Br24 -0.01154 0.03725 0.00917
Br25 0.02857 0.02307 0.00184
Br26 0.01127 -0.04424 -0.04343
Br27 0.02039 -0.08316 0.01206
Br28 -0.01862 0.04542 -0.02936
Br29 -0.01734 0.03035 -0.02066
Br30 0.02292 -0.02629 0.05287
Br31 0.03030 -0.12724 0.00119
Br32 -0.01566 0.09899 -0.09629
Br33 -0.00538 0.04076 0.04062
Br34 0.04821 -0.01102 -0.02743
Br35 0.02922 -0.06704 -0.01257
Br36 -0.00736 0.07662 -0.08500
Pd1 -0.00728 0.00854 -0.02173
Pd2 -0.01566 -0.01071 0.00966
Hg1 -0.04387 0.05132 -0.01988
Hg2 0.02014 -0.00573 0.01268
Hg3 0.00419 0.00312 0.03233
Hg4 0.01083 -0.00245 -0.00548
Hg5 -0.00495 0.00260 0.03580
Hg6 -0.04322 0.04550 0.00416

strain xz +2%
b1 4×4×3 -0.39155019 338.03070299 337.63915280
b2 4×4×3 0.98856264 309.70137513 310.68993777
b3 4×4×3 -0.74257425 326.47388500 325.73131075
stress -0.0086 0.0007 0.0363 -0.0063 0.3587 -0.0247
Na1 -0.00330 0.00178 0.00155
Na2 0.00358 0.00116 -0.00249
Na3 -0.00831 -0.00090 0.00488
Na4 0.00155 -0.00208 0.00179
Na5 0.00165 -0.00204 -0.00258
Na6 -0.00480 -0.00642 0.00904
Na7 0.00421 0.00090 -0.00380
Na8 0.00489 -0.00345 -0.01195
Na9 -0.00283 0.00281 -0.00571
Ca1 -0.00269 0.00344 -0.00418
Cu1 -0.03304 0.00029 -0.06260
Cu2 0.00653 0.02189 -0.02602
Cu3 0.01490 0.04355 -0.00501
Cu4 0.01696 -0.03369 -0.03285
Cu5 0.04016 0.00452 -0.11330
Cu6 -0.04347 0.00003 -0.01991
Cu7 -0.02836 -0.01923 -0.03163
Cu8 0.00553 -0.00658 -0.04464
Cu9 0.06765 0.03539 0.01360
Br1 0.01900 0.01530 0.06205
Br2 -0.01527 0.02494 -0.01831
Br3 0.04243 -0.03587 0.02761
Br4 -0.03756 -0.00548 0.05599
Br5 0.03063 0.01366 0.06173
Br6 0.00822 0.01002 -0.02668
Br7 0.05019 -0.02127 0.03184
Br8 -0.01587 -0.00301 0.03748
Br9 -0.03282 0.00790 0.07717
Br10 -0.01119 0.02319 -0.02992
Br11 -0.04470 0.03411 0.02702
Br12 -0.01712 -0.00169 0.12140
Br13 0.02140 -0.04387 0.01661
Br14 -0.06377 -0.01636 0.05635
Br15 0.00525 0.00318 0.12513
Br16 -0.03483 -0.00947 -0.01499
Br17 0.01464 -0.01910 0.01982
Br18 -0.03690 -0.01265 0.03203
Br19 0.05204 0.01096 0.05782
Br20 -0.02377 0.03443 -0.01942
Br21 0.00346 0.00311 0.02023
Br22 0.04041 -0.00222 0.07703
Br23 0.02457 0.00545 0.06891
Br24 -0.01830 -0.00865 -0.00700
Br25 0.01170 -0.00828 -0.01465
Br26 -0.02779 -0.01275 -0.02592
Br27 0.03991 -0.02546 -0.00026
Br28 0.06483 0.02784 0.02355
Br29 -0.01306 0.01721 -0.01016
Br30 -0.03991 -0.02409 -0.00699
Br31 0.04786 -0.02788 0.01000
Br32 -0.05332 0.01742 -0.03595
Br33 -0.00067 0.00371 0.01084
Br34 -0.06761 -0.04881 0.03451
Br35 0.01199 -0.03527 0.01909
Br36 -0.02059 -0.00768 -0.04217
Pd1 0.00539 0.00305 -0.02841
Pd2 -0.00419 0.00507 -0.00771
Hg1 0.05659 0.05146 -0.04300
Hg2 -0.01308 -0.02250 0.02793
Hg3 -0.00919 -0.00977 -0.12413
Hg4 -0.01845 -0.00427 -0.11443
Hg5 -0.00782 0.00123 -0.18107
Hg6 0.03649 0.05180 -0.01522

strain xz -2%
b1 4×4×3 -0.39460138 338.03070299 337.63610161
b2 4×4×3 0.98300716 309.70137513 310.68438228
b3 4×4×3 -0.77637500 326.47388500 325.69751000
stress -0.0135 -0.0080 -0.0585 0.0099 -0.3596 0.0251
Na1 0.00243 -0.00177 -0.00109
Na2 -0.00294 -0.00142 0.00139
Na3 0.00823 0.00060 -0.00443
Na4 -0.00294 0.00167 -0.00246
Na5 -0.00289 0.00149 0.00226
Na6 0.00466 0.00645 -0.01022
Na7 -0.00484 -0.00126 0.00426
Na8 -0.00273 0.00438 0.01334
Na9 0.00424 -0.00271 0.00547
Ca1 0.00082 -0.00483 0.00628
Cu1 0.04354 0.00338 0.06359
Cu2 0.00059 -0.01747 0.02261
Cu3 -0.00952 -0.03705 0.00459
Cu4 -0.01366 0.03354 0.03294
Cu5 -0.03228 -0.00067 0.10824
Cu6 0.05470 0.00432 0.02838
Cu7 0.03550 0.02389 0.03680
Cu8 0.00045 0.01199 0.04576
Cu9 -0.06791 -0.03522 -0.01493
Br1 -0.02227 -0.01784 -0.06908
Br2 0.01741 -0.02409 0.01844
Br3 -0.04423 0.03596 -0.03166
Br4 0.03931 0.00566 -0.05542
Br5 -0.03404 -0.01440 -0.06867
Br6 -0.00809 -0.00972 0.02802
Br7 -0.05156 0.02376 -0.03570
Br8 0.01672 0.00278 -0.03782
Br9 0.02717 -0.00944 -0.07960
Br10 0.01134 -0.02251 0.03050
Br11 0.04024 -0.03125 -0.02541
Br12 0.01403 -0.00034 -0.11693
Br13 -0.02177 0.04581 -0.01721
Br14 0.05851 0.01333 -0.04726
Br15 -0.00971 -0.00442 -0.12514
Br16 0.03372 0.00700 0.01671
Br17 -0.01671 0.01653 -0.02265
Br18 0.02890 0.00767 -0.02596
Br19 -0.04766 -0.01041 -0.06068
Br20 0.02454 -0.03674 0.02136
Br21 -0.00441 -0.00226 -0.02084
Br22 -0.05481 -0.00178 -0.07952
Br23 -0.02357 -0.00556 -0.06963
Br24 0.01882 0.00876 0.00734
Br25 -0.01088 0.00861 0.01497
Br26 0.02838 0.01385 0.02462
Br27 -0.03974 0.02422 -0.00401
Br28 -0.07245 -0.03092 -0.03025
Br29 0.01499 -0.01859 0.01153
Br30 0.04369 0.02729 0.00667
Br31 -0.04663 0.02805 -0.01339
Br32 0.05499 -0.02069 0.04021
Br33 0.00127 -0.00387 -0.01089
Br34 0.06351 0.04579 -0.02967
Br35 -0.01820 0.03431 -0.01622
Br36 0.02519 0.00169 0.04650
Pd1 -0.00644 -0.00235 0.02494
Pd2 0.00422 -0.00612 0.00888
Hg1 -0.05708 -0.05070 0.04369
Hg2 0.01436 0.02214 -0.02766
Hg3 0.00624 0.01097 0.12470
Hg4 0.01580 0.00374 0.11555
Hg5 0.00666 -0.00086 0.17890
Hg6 -0.03520 -0.05232 0.01490

strain xy +2%
b1 4×4×3 -0.39391376 338.03070299 337.63678923
b2 4×4×3 0.97226936 309.70137513 310.67364449
b3 4×4×3 -0.76202206 326.47388500 325.71186294
stress 0.0937 -0.0085 0.0207 0.0075 -0.0247 0.3486
Na1 0.00497 0.00606 0.00471
Na2 -0.00192 -0.01011 0.00309
Na3 0.00704 -0.00381 0.00165
Na4 -0.00280 -0.00744 -0.00022
Na5 0.00883 -0.00054 0.00407
Na6 0.00139 -0.00124 -0.00424
Na7 0.01819 0.00929 -0.00177
Na8 -0.01537 -0.01083 0.00078
Na9 0.01805 -0.00585 -0.00608
Ca1 0.00506 -0.01257 0.00054
Cu1 -0.05572 0.07915 -0.00078
Cu2 -0.06486 0.07124 0.00904
Cu3 -0.05874 0.06204 0.04466
Cu4 0.02531 -0.00535 -0.01171
Cu5 -0.04392 0.03598 0.00877
Cu6 -0.08506 0.08864 -0.01387
Cu7 -0.04569 0.05622 -0.02778
Cu8 -0.05809 0.02564 -0.04880
Cu9 0.00616 0.00956 0.02448
Br1 0.03336 0.03596 0.02826
Br2 -0.08843 -0.03386 0.01961
Br3 -0.02052 -0.01870 -0.03128
Br4 -0.00155 0.00939 -0.01587
Br5 0.10077 -0.03280 0.02569
Br6 -0.05097 -0.03810 -0.00166
Br7 -0.01692 0.02335 -0.03113
Br8 -0.02317 -0.00089 -0.01031
Br9 -0.01200 -0.03118 0.00108
Br10 -0.08092 -0.04381 0.02106
Br11 0.07654 -0.06683 0.03956
Br12 -0.00378 0.02003 -0.00411
Br13 0.15269 -0.00669 -0.03873
Br14 0.01706 -0.02994 -0.01713
Br15 -0.02156 0.01490 0.00756
Br16 0.07258 -0.05948 -0.00738
Br17 0.03156 0.01141 -0.01017
Br18 0.02094 -0.00466 -0.01999
Br19 -0.03005 -0.00224 0.02652
Br20 0.06952 -0.05399 0.01848
Br21 0.05603 0.03389 -0.00116
Br22 0.04896 -0.00363 -0.00486
Br23 -0.02668 0.00153 0.01616
Br24 0.05106 -0.05204 -0.00318
Br25 -0.02979 -0.02208 -0.00948
Br26 -0.02088 -0.03080 -0.00060
Br27 -0.01328 -0.00752 -0.02387
Br28 0.00131 -0.00934 -0.00498
Br29 0.01530 -0.01121 0.01896
Br30 -0.05550 0.00510 -0.02062
Br31 0.01832 0.01471 -0.02332
Br32 0.00876 -0.02367 0.01816
Br33 -0.00393 0.01523 0.00262
Br34 -0.02335 0.00210 -0.04265
Br35 -0.00488 0.01647 -0.02477
Br36 0.10288 -0.05050 0.01402
Pd1 0.02971 -0.00452 0.00146
Pd2 0.00047 0.00685 -0.00027
Hg1 -0.00641 -0.00006 0.05504
Hg2 0.00076 -0.00342 0.00728
Hg3 -0.00764 0.01092 -0.01019
Hg4 -0.01394 0.01111 -0.00559
Hg5 -0.02390 0.03538 0.01036
Hg6 0.00868 -0.01239 0.04485

strain xy -2%
b1 4×4×3 -0.39240969 338.03070299 337.63829330
b2 4×4×3 0.99904732 309.70137513 310.70042245
b3 4×4×3 -0.75684294 326.47388500 325.71704207
stress -0.1269 -0.0117 -0.0341 -0.0048 0.0252 -0.3514
Na1 -0.00668 -0.00650 -0.00456
Na2 0.00459 0.01132 -0.00343
Na3 -0.00879 0.00320 -0.00077
Na4 0.00370 0.00901 -0.00001
Na5 -0.00899 0.00097 -0.00442
Na6 -0.00223 0.00031 0.00336
Na7 -0.01942 -0.00963 0.00214
Na8 0.01896 0.01262 0.00021
Na9 -0.01712 0.00593 0.00565
Ca1 -0.00493 0.01267 0.00001
Cu1 0.04683 -0.07643 -0.00015
Cu2 0.05714 -0.06479 -0.00858
Cu3 0.05342 -0.05648 -0.04431
Cu4 -0.02633 0.00662 0.01187
Cu5 0.03812 -0.03249 -0.01076
Cu6 0.07886 -0.07626 0.01509
Cu7 0.03995 -0.05254 0.02493
Cu8 0.05352 -0.02279 0.04391
Cu9 -0.00909 -0.01031 -0.02597
Br1 -0.03445 -0.03671 -0.02788
Br2 0.09897 0.03707 -0.02136
Br3 0.01760 0.01488 0.02814
Br4 0.00112 -0.00979 0.01829
Br5 -0.09304 0.02679 -0.02499
Br6 0.05748 0.04059 0.00157
Br7 0.01607 -0.02395 0.02827
Br8 0.02524 0.00078 0.01264
Br9 0.01370 0.03528 -0.00038
Br10 0.08930 0.04720 -0.02236
Br11 -0.07091 0.05740 -0.03761
Br12 0.00478 -0.01999 0.00391
Br13 -0.15412 -0.00210 0.03748
Br14 -0.01501 0.03180 0.01825
Br15 0.02273 -0.01475 -0.00721
Br16 -0.07040 0.05437 0.00954
Br17 -0.03997 -0.01386 0.01097
Br18 -0.02008 0.00479 0.02048
Br19 0.03360 0.00329 -0.02871
Br20 -0.06537 0.05058 -0.01565
Br21 -0.06294 -0.03477 0.00071
Br22 -0.04475 0.00349 0.00616
Br23 0.02784 -0.00192 -0.01746
Br24 -0.04497 0.04847 0.00417
Br25 0.03117 0.02370 0.01034
Br26 0.02133 0.03183 -0.00044
Br27 0.01506 0.00674 0.01998
Br28 -0.00219 0.01144 0.00148
Br29 -0.01440 0.00997 -0.01747
Br30 0.05814 -0.00230 0.02107
Br31 -0.01950 -0.01487 0.02133
Br32 -0.00732 0.02364 -0.01493
Br33 0.00394 -0.01634 -0.00238
Br34 0.02479 -0.00224 0.04401
Br35 0.00536 -0.01546 0.02469
Br36 -0.09728 0.04253 -0.01370
Pd1 -0.03176 0.00334 -0.00063
Pd2 0.00033 -0.00709 -0.00010
Hg1 0.00606 0.00222 -0.05204
Hg2 -0.00073 0.00188 -0.00557
Hg3 0.00473 -0.01308 0.00930
Hg4 0.00992 -0.01319 0.00524
Hg5 0.01732 -0.03771 -0.00901
Hg6 -0.00891 0.01166 -0.04235
```

A change of one cycle is a polarisation of one electron's charge times that vector over the volume. For the strain zz the phases change by 0.02359, 0.00632, -0.00330 over 2%. Multiplying by the unstrained vectors, dividing by 1705.51 Å³ and by the strain, and taking 1 e/Å² as 16.022 C/m² gives 0.125, 0.043, -0.019 C/m² along x, y and z. Here and below a 3×6 matrix has the polarisation along x, y and z as rows and the strains xx, yy, zz, yz, xz and xy as columns. With the atoms held, and averaged over the symmetry, the piezoelectric tensor e in C/m² is:

```
-0.091  -0.041   0.125  -0.012  -0.026   0.027
 0.026  -0.075   0.043   0.019  -0.029  -0.066
-0.003   0.028  -0.019   0.032   0.099  -0.015
```

Real atoms don't stay put. The strain's forces on them, Λ, shift them by Φ⁻¹Λ, where Φ is the force constants, and the Born charges turn those shifts into a polarisation. The shifts, in Å for a strain of 1, are the following for one atom of each site, along x, y and z:

| Site | xx | yy | zz | yz | xz | xy |
| --- | --- | --- | --- | --- | --- | --- |
| Na1 | -1.83 0.02 0.99 | -0.01 -0.23 0.44 | 0.29 0.24 -1.37 | -0.19 -0.57 0.34 | 0.03 1.47 0.50 | 0.82 0.55 0.73 |
| Na2 | 2.59 0.46 -0.10 | 1.51 -1.06 -0.90 | 0.96 -0.47 -1.12 | 0.45 -0.65 0.06 | -2.35 0.79 -0.41 | -1.04 -1.00 0.38 |
| Na3 | -0.55 0.52 -0.72 | -0.22 -0.23 0.41 | -0.32 1.17 1.80 | -0.51 0.29 0.00 | 1.02 -0.58 0.26 | 1.02 0.05 0.05 |
| Na4 | 0.76 0.06 -0.07 | -1.46 -2.02 -0.70 | -1.50 -1.17 -1.61 | 0.11 -0.49 -0.51 | 0.58 0.97 0.27 | 1.13 -0.78 0.24 |
| Na5 | -1.27 0.05 -0.12 | -0.75 -1.78 -0.03 | -1.06 -1.06 -1.47 | -0.37 -0.12 -0.28 | -0.40 0.29 -0.62 | 0.08 -1.29 -0.20 |
| Na6 | -1.96 0.19 1.04 | -0.08 0.98 -0.93 | 0.12 -0.21 -0.82 | -0.17 -0.87 -0.21 | 0.57 0.16 0.00 | 0.69 -0.93 0.05 |
| Na7 | -0.63 0.49 -0.62 | 0.77 -1.57 -0.94 | -0.30 0.07 0.11 | -0.32 0.29 -0.44 | 0.04 0.18 0.15 | 0.56 -0.32 -0.40 |
| Na8 | 0.71 -0.87 -0.50 | -1.03 -0.33 1.14 | -1.64 3.08 -0.51 | -0.84 0.32 1.25 | 0.44 -1.24 -0.05 | 0.05 -0.61 -0.05 |
| Na9 | 1.35 1.22 -0.84 | 0.70 -0.20 0.48 | 1.81 0.31 -0.32 | 0.06 0.69 0.10 | -1.05 -0.48 -0.07 | -0.04 -1.58 0.02 |
| Ca1 | -1.43 -0.17 -0.11 | -1.49 -1.56 1.00 | -1.68 -0.46 0.75 | -0.04 0.89 -0.26 | 0.48 0.15 0.08 | 0.71 -0.90 0.33 |
| Cu1 | -1.67 -1.44 2.86 | -0.28 0.44 1.21 | -0.61 -0.39 3.74 | 0.61 -0.26 0.59 | 0.72 0.56 -1.60 | -0.90 0.97 -0.44 |
| Cu2 | -0.49 -0.12 2.92 | 0.22 1.52 1.91 | -0.21 0.94 1.63 | -0.25 0.22 -0.28 | 0.90 -1.65 -3.07 | -0.61 -0.13 -1.59 |
| Cu3 | -0.53 0.05 0.75 | 1.35 -0.71 1.25 | -0.04 0.39 0.60 | 2.57 -0.83 0.95 | 2.36 0.77 0.72 | 0.34 0.34 0.01 |
| Cu4 | 1.13 0.39 -1.00 | 0.41 0.12 -2.46 | -0.14 2.35 -3.65 | -0.42 -0.24 -0.36 | -2.17 0.53 0.84 | -1.14 -0.06 0.63 |
| Cu5 | 1.50 -0.09 -1.58 | 0.41 1.78 -2.62 | -1.91 -0.16 -1.20 | 0.24 0.26 0.41 | 0.96 0.60 -0.95 | 0.83 0.71 0.48 |
| Cu6 | 10.15 3.32 -8.28 | 9.53 3.04 -7.20 | 11.72 3.45 -10.58 | 2.40 1.91 -1.94 | -11.80 -4.59 9.94 | -8.20 -2.26 6.26 |
| Cu7 | 1.21 -0.42 -0.22 | 0.45 -0.51 0.26 | 0.45 -1.04 -0.27 | -0.33 0.31 -0.31 | -0.06 0.05 0.76 | -0.17 1.02 0.54 |
| Cu8 | 0.41 0.52 0.56 | 0.02 0.78 0.84 | -0.43 -1.49 -2.36 | -0.44 -0.03 -0.58 | -0.11 0.01 -0.60 | 0.18 -0.26 -0.39 |
| Cu9 | -1.14 0.06 0.17 | -1.25 0.56 0.15 | -0.42 -0.02 -0.88 | 0.18 0.93 0.57 | 1.35 -0.19 1.13 | -0.05 -0.52 0.03 |
| Br1 | 0.72 0.44 0.81 | 0.96 0.32 -0.30 | 0.03 -0.02 -0.98 | 0.22 -1.37 -0.10 | 0.50 0.76 0.14 | 0.60 -0.14 0.14 |
| Br2 | -2.47 -0.86 -0.37 | -0.15 -2.40 -0.91 | -0.10 -1.28 -1.53 | -0.09 -1.22 -1.04 | -0.15 1.11 0.14 | -0.35 -0.68 0.23 |
| Br3 | 0.04 0.56 0.20 | -2.49 -1.52 0.98 | -2.96 -0.88 1.71 | -0.49 0.87 -0.86 | 3.06 -1.19 -0.66 | 2.08 -0.49 -0.58 |
| Br4 | 1.00 -0.58 -1.94 | -1.09 0.35 -0.78 | -0.74 0.07 -3.02 | 0.05 -1.51 0.09 | -0.53 0.48 -0.09 | -0.22 1.98 -0.32 |
| Br5 | 0.25 1.25 0.99 | -0.16 1.56 -0.29 | 0.27 -0.36 1.22 | 0.33 -0.49 -0.03 | 0.69 0.71 1.11 | 0.85 0.68 0.48 |
| Br6 | -2.11 -0.52 1.11 | -0.32 -0.42 -0.14 | -0.30 -0.63 -0.66 | -0.09 -0.88 0.39 | -0.27 1.15 -1.70 | 0.01 -1.29 -0.29 |
| Br7 | -0.76 0.18 0.76 | -1.01 -0.27 1.94 | -0.92 -1.27 2.29 | -0.75 1.15 -0.24 | 0.63 -0.76 -0.17 | 0.01 -0.87 -0.54 |
| Br8 | -1.56 -0.94 -0.86 | -1.39 0.52 0.66 | -0.65 -0.12 -2.01 | -0.16 -1.21 0.00 | -0.78 -0.12 0.08 | -1.17 1.38 -0.34 |
| Br9 | 0.31 -1.34 -0.81 | -2.09 -0.62 -1.38 | 0.18 0.25 0.27 | 0.15 -0.29 0.73 | -0.08 0.61 0.25 | 0.68 -0.30 0.47 |
| Br10 | -3.02 -1.01 -0.44 | -1.37 -1.52 -1.02 | -1.34 -1.00 -2.16 | -0.21 -0.64 -0.38 | 1.03 1.51 0.76 | 0.62 -0.49 1.29 |
| Br11 | 2.96 0.16 -0.66 | 1.25 -1.32 -1.12 | 1.31 -3.55 -0.99 | 0.32 0.14 -0.88 | -2.93 1.11 1.05 | -1.20 0.84 0.65 |
| Br12 | 2.12 0.21 0.59 | 0.70 2.82 -0.15 | 1.27 2.01 -0.74 | 0.15 -1.11 0.52 | -0.11 -0.62 0.18 | -0.69 0.98 -0.36 |
| Br13 | -0.13 2.60 2.49 | -1.60 1.52 3.61 | -1.57 0.43 3.59 | -0.50 0.46 0.04 | 1.99 -2.41 -2.72 | 1.81 -0.33 -2.41 |
| Br14 | -0.24 1.07 -2.78 | 0.11 2.94 -1.73 | 0.09 2.23 -0.90 | 0.67 0.11 1.19 | -1.03 -0.28 -0.91 | -0.36 0.04 -0.74 |
| Br15 | 1.62 -1.99 3.33 | 0.49 2.33 1.84 | 2.21 1.11 3.74 | 0.39 0.36 1.16 | -1.11 0.25 -1.28 | -1.29 0.52 -1.29 |
| Br16 | -0.16 0.42 -0.41 | -2.09 -1.12 -1.75 | -1.64 -0.55 -0.17 | 0.17 -0.33 -0.93 | 0.03 0.12 0.21 | 1.37 -0.22 1.30 |
| Br17 | 1.25 0.18 0.93 | -0.41 -0.49 0.53 | -0.94 1.29 2.27 | -0.21 0.11 0.57 | 1.16 -1.82 -0.37 | 0.90 -0.52 -0.41 |
| Br18 | -0.10 0.09 -0.62 | -0.66 -0.29 0.30 | -0.41 -0.33 -2.70 | -0.20 -0.01 0.02 | -0.46 0.47 0.62 | 0.20 1.02 -0.11 |
| Br19 | -2.50 -1.68 -0.68 | -1.94 0.58 -0.08 | -1.29 -0.61 1.81 | 0.33 0.55 0.31 | 0.64 0.90 -0.36 | -0.78 1.20 -0.24 |
| Br20 | -0.56 0.73 -1.14 | -0.53 0.07 -0.99 | -0.46 0.26 0.09 | -0.13 0.10 0.33 | -0.48 0.71 0.15 | 0.97 -0.46 0.68 |
| Br21 | 2.21 0.57 -0.60 | 0.28 1.01 -0.05 | 1.38 0.43 1.97 | -0.43 0.26 0.46 | 0.72 -2.12 1.64 | 0.48 0.07 -0.15 |
| Br22 | 3.48 -1.34 0.62 | 1.28 -0.03 0.94 | 2.62 -0.45 0.23 | 0.54 -0.31 0.45 | -2.14 0.89 0.84 | -1.55 1.32 -0.42 |
| Br23 | -0.73 -1.30 -0.15 | 0.35 1.92 0.93 | 0.12 0.67 2.57 | -0.10 0.55 0.09 | 0.11 0.62 0.07 | -0.64 1.40 -0.20 |
| Br24 | 0.51 0.75 -0.68 | -0.60 -0.96 -1.33 | 0.75 -1.11 -0.47 | -0.16 -0.42 -0.93 | -0.59 0.00 0.53 | 0.31 -0.60 0.44 |
| Br25 | -0.89 -0.36 -0.66 | -0.02 -1.76 -1.02 | 0.46 0.00 -0.92 | -0.36 -0.55 -0.26 | -1.74 0.08 0.03 | -1.14 -1.18 0.13 |
| Br26 | -2.44 -0.08 -0.48 | -0.12 0.00 1.00 | -0.98 0.40 1.45 | -0.03 1.59 0.52 | 1.21 -0.09 -0.01 | 0.33 -1.11 0.21 |
| Br27 | -2.87 -0.54 0.38 | 0.05 -0.31 1.01 | 0.35 -0.03 2.38 | -0.82 1.83 -0.13 | 1.19 -0.22 -0.11 | 0.06 -0.13 0.32 |
| Br28 | -0.74 0.10 2.69 | 1.24 -2.70 -0.60 | 0.48 0.29 3.05 | 0.85 -0.90 0.65 | 1.95 0.70 -1.16 | 0.31 -0.02 -0.93 |
| Br29 | -2.10 -0.25 -0.41 | -1.57 -0.92 0.11 | -2.61 -1.14 -0.74 | -0.13 -0.35 0.04 | 1.06 0.87 -0.41 | 2.75 -0.22 0.36 |
| Br30 | -2.25 -0.65 0.19 | -0.51 -2.01 1.17 | -1.53 -0.69 1.86 | 0.11 1.75 -1.03 | 0.68 -0.16 0.22 | -0.67 -0.87 0.20 |
| Br31 | 0.98 0.62 -0.02 | -0.25 0.16 2.63 | 0.23 -0.68 1.65 | -0.78 2.29 0.33 | 1.46 -0.49 0.86 | 1.51 0.03 -0.61 |
| Br32 | -1.33 -0.13 -0.51 | 0.03 -0.98 -1.28 | -0.14 0.70 -1.72 | -0.05 -1.45 0.05 | 0.26 0.14 0.08 | 0.63 -0.41 0.51 |
| Br33 | -0.57 0.07 -0.18 | 0.01 -1.24 -0.32 | -1.06 -0.54 -0.57 | -0.35 -0.37 -0.54 | -0.13 0.30 -0.12 | 0.72 -0.18 -0.14 |
| Br34 | -1.82 0.20 -0.76 | 0.43 0.05 0.66 | 0.39 0.03 -0.10 | -0.79 1.44 0.28 | 0.40 -0.32 -0.27 | 0.14 -0.69 -1.24 |
| Br35 | -1.56 0.10 1.00 | 0.34 0.08 1.86 | -0.31 -0.14 -0.34 | -1.12 1.53 0.02 | 1.88 -1.12 -0.20 | 0.33 -0.40 -1.03 |
| Br36 | -0.66 1.56 1.16 | 0.06 -0.18 -0.74 | -0.03 1.07 -0.32 | -0.09 -2.20 0.12 | 0.24 -1.05 -0.83 | 1.38 -0.32 0.31 |
| Pd1 | -0.74 0.23 0.70 | -0.52 -0.64 0.28 | -0.73 0.29 1.36 | -0.37 -0.44 -0.12 | 0.52 -0.81 -0.57 | 0.43 -0.83 -0.19 |
| Pd2 | -1.37 0.04 -0.10 | -1.28 -1.44 -0.12 | -1.44 -1.23 -0.83 | -0.28 -0.37 -0.46 | 1.63 0.27 0.13 | 1.22 0.23 0.34 |
| Hg1 | -0.99 0.29 -0.07 | 0.68 -1.33 -0.31 | -0.55 -0.04 1.10 | 0.45 0.14 -0.35 | 1.67 -0.15 0.58 | 0.23 0.46 0.87 |
| Hg2 | 0.21 -0.66 1.90 | 0.29 -0.25 1.43 | 1.22 -1.39 2.99 | -0.41 -0.15 0.23 | -0.02 0.07 -1.64 | 0.02 -0.05 -1.59 |
| Hg3 | 0.63 -0.34 -1.69 | -1.35 2.71 -0.59 | -0.67 0.32 -0.68 | 0.58 -0.40 0.13 | 0.08 0.96 -0.57 | -0.80 3.35 -0.41 |
| Hg4 | 0.13 -2.04 -0.50 | -0.35 1.56 0.91 | -0.46 0.28 0.35 | -0.57 -0.30 0.06 | -0.23 0.83 -0.21 | -0.85 2.67 -0.28 |
| Hg5 | 8.61 -0.64 2.14 | 5.89 5.16 0.99 | 4.72 1.25 1.90 | 1.56 0.09 0.77 | -4.51 0.45 -1.68 | -3.89 2.36 -1.06 |
| Hg6 | -0.66 0.58 0.39 | 0.64 0.02 -0.08 | 0.68 -0.89 0.24 | 0.05 -0.07 -0.37 | 1.00 -0.14 -0.87 | 0.43 -0.73 0.26 |

They add this to e, in C/m²:

```
 0.310   0.221   0.044   0.066  -0.084  -0.163
-0.060   0.134  -0.008  -0.019   0.053   0.147
 0.024  -0.014  -0.045  -0.041  -0.100   0.012
```

So the whole tensor is:

```
 0.219   0.180   0.169   0.054  -0.110  -0.136
-0.034   0.058   0.035   0.000   0.024   0.082
 0.020   0.015  -0.064  -0.009  -0.001  -0.003
```

Its largest entry has a size of 0.22 ± 0.02 C/m². Worked out again, it changes by 0.013 with every frequency raised by 1.78%, as the tests moved the first frozen mode, with its noise added in quadrature; by 0.002 with the Born charges raised by the program's estimate of their error. In quadrature those give 0.013. With the field's response in HSE06 instead it is 0.20 C/m², which the error bar leaves out.

The same shifts lower the elastic constants by ΛᵀΦ⁻¹Λ/V, from a mean of 65.8 GPa for C₁₁, C₂₂ and C₃₃ with the atoms held to 30.3. At zero field, in GPa, they are:

```
31.2  14.1  14.3  -0.6   0.6   2.7
14.1  28.1  13.7  -0.1   0.3   0.8
14.3  13.7  31.6  -0.9   2.1   1.2
-0.6  -0.1  -0.9   8.1   0.9  -0.2
 0.6   0.3   2.1   0.9   7.6  -1.7
 2.7   0.8   1.2  -0.2  -1.7   7.1
```

The response to a stress is d = e C⁻¹, in pC/N:

```
  7.45    1.61    4.28    9.65  -23.98  -28.34
 -4.28    3.52    0.49   -0.63    6.57   14.19
  1.58    1.40   -3.42   -1.53    0.74   -0.50
```

Over all directions, the largest longitudinal coefficient, the charge on two faces for a force across them, is 24.4 ± 3.1 pC/N, along (0.81, -0.48, -0.33). Worked out again, it changes by 3.03 with every frequency raised by 1.78%, as the tests moved the first frozen mode, with its noise added in quadrature; by 0.17 with the Born charges raised by the program's estimate of their error. In quadrature those give 3.04. With the field's response in HSE06 instead it is 25.7 pC/N, which the error bar leaves out. The strained cells' mesh, cutoff and step weren't tested, and aren't in these error bars. In Kelvin's form, which doubles the shear constants, the lowest eigenvalue of the elastic constants is 10.0 GPa.

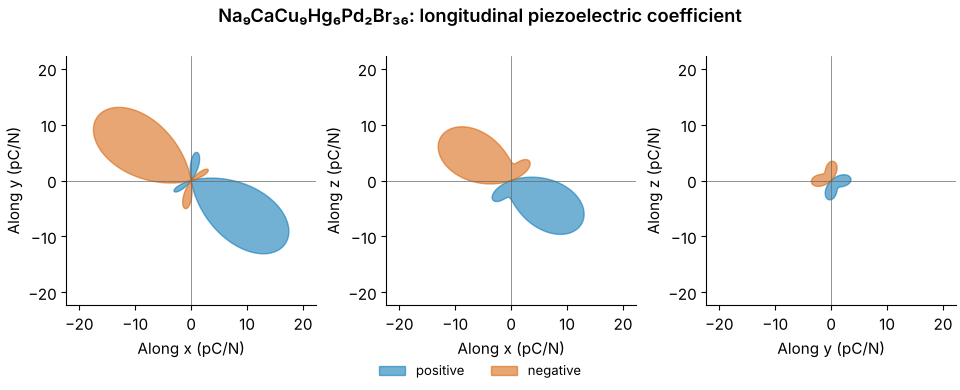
The longitudinal piezoelectric coefficient of polymorph F1 of Na9CaCu9Hg6Pd2Br36 in the three Cartesian planes. The distance from the centre is its size along that direction, and the colour its sign. A plane that looks empty has almost none.

### Polarisation

The point group 1 is polar. A polarisation has a meaning only against a non-polar reference, and no centrosymmetric arrangement was found in this cell, so none is given.

### Second harmonics

The second-harmonic coefficients weren't calculated, since third-order perturbation theory wasn't run for this cell.

The error bars are numerical, and rounded up. They leave out the functional's own error, which is usually the larger, and all effects of temperature.

These are this log's own runs. The modes and the unstrained crystal's tensors are from those of the earlier logs, whose wall times name their builds.

```
Our DFT code, r²SCAN+rVV10, the stress and forces of a strained cell: 63 atoms (P1 at rest), 4×4×3 k-points, 500 eV, 98 s (median of 12 runs) on one NVIDIA H100 GPU
```

### Limits

All values are at 0 K, for a single domain.

## Raman spectrum: polymorph F1 of Na9CaCu9Hg6Pd2Br36

The state of this polymorph that was run is F1-1.

### The Raman tensors

A vibration scatters light if it changes the polarisability. The modes are from r²SCAN+rVV10. Third-order perturbation theory in r²SCAN, in our DFT code, gives how a shift of each atom changes the cell's polarisability. It also gives an estimate of its own error.

It returned these slopes of the polarisability in Å², for a shift of each atom along each axis, and 0.964 Å² as its estimate of any one's error. They were then made to sum to zero over the atoms, and averaged over the symmetry.

| Atom | Shift | xx | yy | zz | yz | xz | xy |
| --- | --- | --- | --- | --- | --- | --- | --- |
| Na1 | x | 4.4472 | -16.3704 | -13.4895 | 8.9284 | -7.0557 | -3.8778 |
| Na1 | y | -9.5405 | 2.0232 | -6.8709 | -0.9180 | -0.5129 | 2.5977 |
| Na1 | z | -10.2870 | -18.6431 | -22.6514 | 11.3797 | -6.8600 | 0.0148 |
| Na2 | x | -4.3079 | 2.7475 | 3.7264 | -3.3316 | 0.3812 | 0.9021 |
| Na2 | y | 8.9932 | 7.8369 | 12.6956 | -7.1331 | 2.2147 | -3.7099 |
| Na2 | z | 10.7009 | 13.1762 | 17.0975 | -9.3698 | 4.7102 | -4.1317 |
| Na3 | x | 20.2750 | 23.4753 | 26.2354 | -6.7806 | 2.9460 | 4.0224 |
| Na3 | y | 1.6646 | -4.9456 | 2.9723 | -2.1509 | 2.5436 | 0.2408 |
| Na3 | z | -13.7461 | -15.2992 | -21.5776 | 7.7218 | -4.0772 | -3.4236 |
| Na4 | x | -3.1680 | -8.5912 | -9.1363 | 6.5720 | -3.0999 | 0.0910 |
| Na4 | y | -6.7112 | 8.3508 | 1.0949 | -1.6582 | -1.5979 | 4.4056 |
| Na4 | z | 9.1957 | 22.2624 | 20.9029 | -10.8553 | 2.9718 | 0.3000 |
| Na5 | x | 0.5437 | -5.4366 | -3.2442 | 2.3931 | -1.2909 | -2.3122 |
| Na5 | y | -3.3160 | -18.4588 | -14.7888 | 9.8403 | -1.7281 | -2.7192 |
| Na5 | z | 5.1913 | 20.0490 | 17.8934 | -10.9851 | 4.1184 | 0.4774 |
| Na6 | x | -23.5169 | -24.0043 | -27.6700 | 7.7378 | -1.4504 | -0.4711 |
| Na6 | y | 15.3384 | 12.8307 | 15.8221 | -4.2772 | -2.5956 | 0.1336 |
| Na6 | z | -18.6058 | -21.3237 | -27.4086 | 10.9120 | -5.9386 | 1.4174 |
| Na7 | x | 5.3981 | 11.0393 | 15.1381 | -7.8004 | 3.2875 | -1.9608 |
| Na7 | y | 7.1019 | 13.0343 | 12.3443 | -1.4746 | -0.8743 | 2.6647 |
| Na7 | z | 4.5032 | 0.7108 | 0.9179 | 2.4495 | -0.3959 | 4.1784 |
| Na8 | x | -1.2643 | 11.3360 | 10.3445 | -5.7170 | 2.5759 | 4.1920 |
| Na8 | y | 3.4527 | -0.7828 | -1.8335 | 3.1195 | -2.2375 | -0.9200 |
| Na8 | z | 7.2134 | 19.7052 | 17.3585 | -10.9162 | 5.0269 | -0.7371 |
| Na9 | x | -3.8058 | 1.7617 | 5.7781 | -3.3521 | 2.9722 | -0.8347 |
| Na9 | y | 2.2960 | 2.3424 | 3.9259 | -4.5305 | 2.9375 | -3.7199 |
| Na9 | z | -0.8927 | -6.8099 | -3.4712 | 2.8493 | -0.0832 | 4.2570 |
| Ca1 | x | 26.1526 | 31.0980 | 34.9434 | -7.4330 | 0.6239 | -2.8622 |
| Ca1 | y | -9.5383 | -13.2516 | -4.5956 | 1.8457 | 1.1962 | -1.5554 |
| Ca1 | z | 13.6935 | 15.0141 | 21.0744 | -4.0043 | -0.0727 | 12.4720 |
| Cu1 | x | 7.8462 | -10.7230 | -49.8815 | 2.2810 | -4.4499 | -10.1582 |
| Cu1 | y | -29.1269 | -15.6166 | -32.2993 | 6.2330 | -5.3862 | 13.8023 |
| Cu1 | z | -0.8872 | -6.3732 | 14.1005 | 3.7481 | -16.5488 | 2.7538 |
| Cu2 | x | 11.4684 | 0.3333 | -22.8497 | -1.6876 | -1.8701 | -12.5672 |
| Cu2 | y | -20.4122 | 33.9024 | -11.6806 | -8.8343 | -0.2040 | 25.1065 |
| Cu2 | z | -0.8919 | -2.2849 | -14.3637 | -2.7001 | -19.6539 | 1.3600 |
| Cu3 | x | 12.0886 | 9.6040 | 18.6211 | -7.2941 | -5.4361 | 1.4408 |
| Cu3 | y | -17.0705 | 2.3378 | -16.0610 | 5.8273 | 11.8677 | -4.2865 |
| Cu3 | z | 9.5368 | -3.9435 | -21.6458 | 2.2887 | -12.0263 | 5.3232 |
| Cu4 | x | -4.0716 | -10.2592 | -16.7099 | 16.8003 | -5.6213 | 6.9516 |
| Cu4 | y | 13.0246 | 3.8473 | -9.0626 | 9.6669 | -1.9960 | -0.7869 |
| Cu4 | z | 5.0241 | 18.6991 | 31.7650 | -23.6171 | 5.9973 | -6.2713 |
| Cu5 | x | 10.8743 | 22.5571 | -6.4263 | 6.5311 | -1.9629 | -13.9679 |
| Cu5 | y | -12.1701 | 22.2673 | -6.1667 | 0.8801 | -7.8301 | 19.6218 |
| Cu5 | z | 15.2634 | 11.3847 | -7.2883 | -0.8867 | -8.9423 | 4.4903 |
| Cu6 | x | 0.3643 | 6.0361 | -10.2612 | 2.8927 | -4.3718 | -0.3504 |
| Cu6 | y | -5.0163 | 1.4924 | 11.7087 | 0.9222 | -0.2862 | 8.3527 |
| Cu6 | z | 0.7778 | 4.4093 | 2.1695 | -0.9339 | -1.0935 | 0.1879 |
| Cu7 | x | 5.3412 | 5.5117 | -11.0486 | 8.8071 | -3.2465 | -3.9589 |
| Cu7 | y | -15.1247 | -12.4176 | -11.0248 | 1.3630 | 5.6130 | -2.5663 |
| Cu7 | z | 13.3408 | -3.7509 | 21.1082 | 0.2330 | -8.0542 | 4.5447 |
| Cu8 | x | -15.1296 | -18.6241 | -31.5944 | 13.8648 | -1.2193 | 1.1634 |
| Cu8 | y | 5.2505 | 10.0552 | -3.4820 | 3.5383 | -1.0588 | -1.0760 |
| Cu8 | z | 6.8887 | 3.0005 | 8.1100 | 0.4738 | -1.8261 | 4.2411 |
| Cu9 | x | 7.3674 | -15.8239 | -11.0054 | 16.9571 | 31.1067 | -18.3286 |
| Cu9 | y | 17.6463 | 22.8916 | 32.3100 | -15.8063 | -1.3149 | 7.1534 |
| Cu9 | z | 3.1272 | -24.5631 | 26.4232 | -2.7618 | -2.4709 | 12.3662 |
| Br1 | x | -48.1538 | -34.7721 | -39.1268 | 0.5373 | 37.3274 | -5.3008 |
| Br1 | y | -19.4161 | -26.4604 | -17.2017 | 0.6674 | 12.6082 | -5.6801 |
| Br1 | z | 4.9339 | 10.5384 | 12.3058 | -9.2307 | -2.0074 | -5.1825 |
| Br2 | x | 45.7645 | 120.2570 | 88.1411 | -46.0697 | 3.3658 | 32.7039 |
| Br2 | y | 19.0587 | 48.5053 | 32.9979 | -10.1401 | 7.0746 | 20.7082 |
| Br2 | z | 5.1106 | -5.3353 | -7.7173 | 10.7773 | 11.5527 | 6.2905 |
| Br3 | x | -9.0127 | -5.1473 | -9.8821 | 0.3729 | -7.5456 | 4.8951 |
| Br3 | y | 54.3191 | 24.9173 | 28.6023 | -17.0195 | 14.5128 | -19.7437 |
| Br3 | z | -49.3935 | -35.8835 | -75.9123 | 30.3796 | -24.8466 | 19.2005 |
| Br4 | x | -7.0424 | 4.2294 | 5.6466 | -2.3037 | 8.1029 | -2.1464 |
| Br4 | y | -0.9021 | -1.7362 | 1.8333 | 2.2303 | 2.1327 | -3.6421 |
| Br4 | z | 27.3549 | -6.5652 | 21.0032 | 11.1289 | -10.6658 | 0.0796 |
| Br5 | x | -56.5533 | -42.8487 | -20.3140 | 6.1228 | 1.1868 | 26.5668 |
| Br5 | y | 14.8283 | -9.0071 | -6.7783 | 1.7094 | -0.0355 | -7.7529 |
| Br5 | z | -2.3782 | 8.8585 | 6.4672 | -7.1356 | -3.6950 | -2.6167 |
| Br6 | x | 32.2365 | 26.4633 | 36.4413 | -12.8221 | 9.7752 | -2.8247 |
| Br6 | y | 6.8523 | 20.8405 | 17.2531 | -8.4885 | 3.4067 | 6.5048 |
| Br6 | z | 0.8907 | -0.2139 | -0.7020 | 3.5149 | 1.0058 | 2.8896 |
| Br7 | x | -4.7057 | -44.2456 | -31.0218 | 17.6509 | -8.0628 | 0.7443 |
| Br7 | y | 20.6347 | 113.0774 | 90.0496 | -55.7161 | 12.5846 | -3.2429 |
| Br7 | z | -23.1586 | -80.6095 | -117.4641 | 56.8136 | -15.8118 | -1.7418 |
| Br8 | x | -1.8345 | 2.9531 | 0.6680 | -1.2646 | 5.3983 | 0.7661 |
| Br8 | y | 2.0640 | 3.9650 | 0.8920 | 0.4773 | 1.2663 | -0.1972 |
| Br8 | z | 20.3363 | 1.0667 | 59.3336 | 9.3357 | -6.8724 | 4.6759 |
| Br9 | x | -5.0083 | 11.0642 | 15.6929 | -2.5307 | -11.4580 | 10.9116 |
| Br9 | y | 0.1898 | -4.9078 | 1.6453 | -4.3670 | 4.5307 | -4.4240 |
| Br9 | z | -7.0236 | -3.9306 | 1.0583 | -1.2260 | 5.0963 | -9.2099 |
| Br10 | x | 87.2993 | 33.7413 | 59.1653 | -15.7776 | 15.7506 | -20.7416 |
| Br10 | y | 8.3221 | 8.0528 | 13.6126 | -0.3361 | 0.5274 | -2.4565 |
| Br10 | z | 2.4228 | 1.3652 | 1.0203 | 3.1739 | 10.6174 | -4.3996 |
| Br11 | x | -2.7779 | -10.5936 | 8.1023 | -3.7152 | -3.2883 | 3.9894 |
| Br11 | y | 1.0063 | 14.0490 | -6.3435 | 2.1968 | -2.0407 | -4.3973 |
| Br11 | z | -12.0187 | -15.1399 | -24.7000 | 15.2471 | -6.4146 | 4.2473 |
| Br12 | x | -21.5038 | -9.0458 | 13.6103 | 8.8078 | 18.9852 | -3.1551 |
| Br12 | y | 5.7884 | -9.5095 | 14.1441 | 3.9312 | 7.2538 | -8.7128 |
| Br12 | z | 17.1596 | -4.5806 | 95.8954 | 9.3122 | -0.3053 | 4.5326 |
| Br13 | x | -94.6488 | -41.1395 | -55.4768 | 10.8130 | -4.9918 | 25.5325 |
| Br13 | y | -26.3802 | -23.3329 | -30.3585 | 9.1058 | -5.6419 | -10.0934 |
| Br13 | z | 6.7124 | 7.4894 | 1.0864 | -2.0405 | -7.8941 | -6.1736 |
| Br14 | x | 22.4999 | 24.3885 | 38.5033 | -10.2526 | -0.4694 | 3.9473 |
| Br14 | y | 14.1739 | -0.7184 | 34.0053 | -6.7726 | 2.3628 | -7.1648 |
| Br14 | z | -22.6879 | -14.9717 | -12.9418 | 10.0019 | 11.1292 | -5.9358 |
| Br15 | x | -16.6804 | -5.4747 | 12.0528 | 0.6505 | -12.7748 | 1.0408 |
| Br15 | y | 1.8616 | 0.7665 | 19.5772 | -2.5702 | -2.8694 | -1.1854 |
| Br15 | z | -33.8860 | -15.6241 | -120.0988 | 8.7032 | -5.8874 | -10.2919 |
| Br16 | x | -24.8717 | -27.7904 | -19.6012 | -0.3646 | -0.8560 | 27.5189 |
| Br16 | y | 21.2908 | 25.5289 | 9.6962 | -7.2348 | 2.3338 | -7.0887 |
| Br16 | z | 1.5558 | 2.3925 | 15.7107 | -6.7780 | 1.7204 | -4.1590 |
| Br17 | x | -61.2205 | -106.5875 | -89.6672 | 33.4381 | -5.3001 | -13.9360 |
| Br17 | y | -9.6032 | -72.8901 | -18.6840 | 18.3498 | 7.1659 | -30.9334 |
| Br17 | z | 1.8933 | -2.7499 | 1.2313 | -3.9427 | -8.8521 | 4.1369 |
| Br18 | x | 14.2920 | 16.3732 | 30.9438 | -10.2881 | 1.6959 | 4.1305 |
| Br18 | y | 15.6294 | 0.5394 | 10.6178 | -1.7295 | 1.1748 | -7.7986 |
| Br18 | z | -11.9206 | -6.9854 | -13.4684 | 8.6841 | 5.3392 | -3.3122 |
| Br19 | x | -8.7318 | -0.5183 | -0.4531 | -3.7415 | -3.8812 | -3.6928 |
| Br19 | y | -3.5350 | -3.3388 | 2.0134 | -5.0830 | -1.1023 | -2.5553 |
| Br19 | z | -30.9085 | -16.9933 | -39.1837 | 0.8772 | -2.9563 | -5.9728 |
| Br20 | x | 15.9336 | -3.8135 | 3.5746 | 3.9309 | -4.0498 | -3.4118 |
| Br20 | y | -21.9717 | -51.6350 | -14.7674 | -4.1101 | 11.4461 | -2.5854 |
| Br20 | z | 7.6433 | -8.7004 | 15.7721 | 1.6180 | -7.7863 | 6.2917 |
| Br21 | x | -30.2292 | -23.0674 | -39.9292 | 10.6549 | -12.6562 | 1.1831 |
| Br21 | y | -9.6461 | -6.1247 | -10.6238 | 1.9720 | -3.7390 | 0.8404 |
| Br21 | z | 3.0756 | 0.8487 | -0.5549 | 0.9846 | -8.6386 | 2.8141 |
| Br22 | x | 16.8794 | 9.7310 | 47.5556 | -6.5376 | 5.0120 | -2.4540 |
| Br22 | y | 8.0162 | -8.3399 | -1.2128 | 1.6331 | -2.1194 | -5.3786 |
| Br22 | z | 6.0401 | -3.9585 | -12.2672 | 3.3917 | 16.2213 | -4.3225 |
| Br23 | x | -3.3216 | -0.3075 | -6.4005 | -2.4683 | -7.0454 | -0.2567 |
| Br23 | y | -1.6591 | -1.0395 | -0.0743 | -4.0124 | 0.0113 | -1.0594 |
| Br23 | z | -30.5274 | -3.9533 | -61.7865 | -6.0567 | -7.4057 | -4.6662 |
| Br24 | x | -6.7932 | -9.8304 | 6.2878 | -6.1860 | 6.0836 | 2.1003 |
| Br24 | y | 6.1555 | -11.7113 | -10.1373 | 11.8836 | -15.7251 | 20.6549 |
| Br24 | z | 20.7247 | 29.6286 | 36.6317 | -28.2597 | 4.5694 | -4.4692 |
| Br25 | x | -3.1533 | -8.2131 | -18.3395 | 2.4596 | 0.4590 | -2.1049 |
| Br25 | y | -5.5377 | 1.2878 | -3.5109 | 0.5408 | 0.7138 | 2.7573 |
| Br25 | z | -3.6430 | -5.1864 | -13.6669 | 6.5862 | -1.7006 | -1.2070 |
| Br26 | x | 38.7738 | 32.3600 | 10.2470 | -3.5337 | -5.8448 | -19.2886 |
| Br26 | y | 10.2836 | 28.2332 | 11.1099 | -2.7347 | -0.0269 | -3.2883 |
| Br26 | z | -0.9002 | 11.6028 | 5.0505 | -2.6180 | 5.2376 | -5.4802 |
| Br27 | x | -4.8817 | -1.8075 | -5.1618 | -3.7279 | 0.8509 | -4.5115 |
| Br27 | y | 11.0422 | 14.9514 | 20.4394 | 3.4669 | -17.2492 | 8.6458 |
| Br27 | z | -24.3667 | -9.6103 | -21.8416 | -3.7495 | 14.7221 | 2.7689 |
| Br28 | x | 7.5801 | 0.5520 | 18.9663 | 1.6370 | 21.4862 | -2.4511 |
| Br28 | y | 2.5127 | 5.9867 | 17.3205 | -12.8159 | 4.5210 | -5.3298 |
| Br28 | z | 36.0573 | 19.1504 | 39.1027 | -6.7703 | 16.2472 | 4.4567 |
| Br29 | x | -0.4786 | -1.6703 | -9.3798 | 1.4668 | 0.4434 | -0.2976 |
| Br29 | y | -1.2393 | -1.6348 | -1.4325 | 1.1696 | -1.0912 | 3.7195 |
| Br29 | z | -9.2725 | -8.8093 | -14.2225 | 5.0386 | -3.9027 | -1.0741 |
| Br30 | x | -17.2403 | -15.0201 | -17.2474 | 2.5190 | -4.6298 | -1.9544 |
| Br30 | y | 1.1379 | 5.8375 | -3.2129 | -4.9337 | -3.4704 | -1.5816 |
| Br30 | z | -21.7079 | -25.3685 | -23.4014 | 4.5043 | 2.0454 | -15.1932 |
| Br31 | x | -23.0471 | -26.4280 | -15.6434 | -8.1170 | -12.0162 | -0.6373 |
| Br31 | y | 27.4284 | 36.0722 | 26.6803 | -1.6482 | -12.0314 | -8.0213 |
| Br31 | z | -17.2022 | 2.3210 | -26.2547 | -3.2151 | 6.0184 | 3.4903 |
| Br32 | x | 24.5973 | 17.5124 | 20.3714 | -7.3320 | 14.5353 | -9.1431 |
| Br32 | y | -36.1208 | -44.2075 | -40.0516 | 20.1073 | -7.2433 | 21.0386 |
| Br32 | z | 45.1097 | 11.8484 | 64.0891 | -14.3705 | 16.7002 | -4.7496 |
| Br33 | x | -2.9573 | -1.0473 | -6.8682 | 0.4770 | 0.6645 | 1.5953 |
| Br33 | y | 0.6704 | 0.0793 | -5.9165 | -1.8878 | 1.2588 | -0.6635 |
| Br33 | z | -9.1259 | -18.8850 | -18.4405 | 6.8252 | -4.2151 | -3.2103 |
| Br34 | x | 52.6203 | 43.8444 | 37.1035 | -3.6840 | -36.0274 | 4.7492 |
| Br34 | y | 31.9820 | 27.7607 | 19.2834 | -4.4875 | -21.1245 | 14.6967 |
| Br34 | z | -29.4739 | -4.6023 | -6.7135 | 10.1255 | 21.0828 | -22.5657 |
| Br35 | x | 15.6990 | 33.9681 | 19.5685 | -11.6767 | -40.6782 | 13.4017 |
| Br35 | y | -40.0853 | -68.0133 | -44.1428 | 30.1283 | 8.4249 | -10.3291 |
| Br35 | z | -24.1331 | 14.0702 | -27.1515 | -12.4763 | 23.7898 | -8.0222 |
| Br36 | x | 4.1191 | 42.4624 | 24.3525 | -14.1208 | 15.9521 | 3.9177 |
| Br36 | y | -14.8437 | -94.3733 | -63.5007 | 41.6712 | -2.8339 | -12.4299 |
| Br36 | z | 35.5663 | 103.6502 | 114.0875 | -59.0572 | 14.5860 | 17.9496 |
| Pd1 | x | 8.8572 | -11.4912 | -4.0452 | 17.7980 | 9.3676 | -14.7024 |
| Pd1 | y | -7.8973 | 8.0990 | -9.4114 | -12.9247 | -2.5577 | 15.0354 |
| Pd1 | z | -2.4686 | -22.6530 | 9.0930 | 13.3821 | -2.6880 | -4.7873 |
| Pd2 | x | 12.9762 | 1.6957 | -0.2854 | -0.0172 | -0.1128 | -1.5931 |
| Pd2 | y | 2.6876 | 12.7306 | 12.2666 | 2.4290 | -7.6053 | 2.3688 |
| Pd2 | z | 4.4081 | 20.0382 | 8.2147 | -11.8020 | 8.8585 | -3.8460 |
| Hg1 | x | 29.4758 | 26.5332 | 29.3913 | -5.5091 | -1.5329 | -1.9784 |
| Hg1 | y | -35.1046 | -53.1349 | -37.9564 | 7.5785 | 6.4662 | -7.5616 |
| Hg1 | z | 12.1765 | 13.4441 | -7.3206 | 5.9072 | 3.3824 | -0.6902 |
| Hg2 | x | -8.9419 | 3.8164 | 0.8403 | -2.2561 | 2.4162 | 3.8132 |
| Hg2 | y | 17.1106 | -17.3974 | -9.0330 | 7.7718 | -5.3805 | -10.1610 |
| Hg2 | z | -8.6513 | -2.2926 | -3.8642 | -6.9708 | 9.9902 | -10.7589 |
| Hg3 | x | -12.3990 | -22.0372 | -20.3866 | 10.2765 | -3.0070 | 1.1481 |
| Hg3 | y | -2.9814 | 10.0403 | -3.3867 | 2.6849 | -2.1720 | 7.7386 |
| Hg3 | z | 8.8650 | 16.1147 | 17.3295 | -7.7825 | 3.8110 | 4.4961 |
| Hg4 | x | -3.5549 | -6.6977 | -8.6437 | 5.1529 | -1.1200 | -1.9334 |
| Hg4 | y | -3.5030 | 1.0073 | 4.3256 | -0.8022 | 2.1331 | 8.6428 |
| Hg4 | z | 6.8289 | -0.1071 | 5.5937 | -2.3017 | 2.9923 | -0.4445 |
| Hg5 | x | 9.4296 | -3.6974 | -15.8998 | 3.6208 | 0.1740 | -6.1925 |
| Hg5 | y | -26.9351 | -7.8893 | -31.6538 | 6.8158 | -3.7801 | 3.0712 |
| Hg5 | z | 17.5397 | 18.6321 | 28.6897 | -14.6341 | 5.9465 | 0.7121 |
| Hg6 | x | -16.1930 | -4.3211 | 5.0775 | -4.4588 | 5.4970 | 2.9390 |
| Hg6 | y | 15.5737 | 27.3348 | 6.0172 | -5.1592 | 7.1792 | -3.7031 |
| Hg6 | z | 23.2970 | 5.2298 | 10.3934 | 9.0789 | -24.8972 | 21.6303 |

Summing over the atoms with a mode's eigenvector, over the roots of the masses, gives its Raman tensor, in Å²/√amu. A degenerate mode has one for each partner.

| cm⁻¹ | Symmetry | xx | yy | zz | yz | xz | xy |
| --- | --- | --- | --- | --- | --- | --- | --- |
| 12.3 | A | -0.015 | -0.319 | -0.998 | 0.167 | -0.266 | -0.582 |
| 16.9 | A | -0.004 | -0.181 | 0.183 | -0.146 | 0.180 | 0.005 |
| 18.5 | A | -0.821 | -0.951 | -0.184 | 0.353 | -0.230 | 0.173 |
| 21.2 | A | -1.365 | -1.053 | -0.822 | 0.152 | 0.708 | -0.455 |
| 23.0 | A | 0.582 | -0.499 | 0.219 | 0.295 | -0.047 | -0.109 |
| 23.9 | A | -0.136 | 0.222 | -0.990 | 0.374 | -0.599 | 0.158 |
| 24.6 | A | 0.393 | -0.229 | -0.963 | 0.580 | -0.378 | 0.152 |
| 25.9 | A | 0.399 | -0.465 | -1.276 | 0.801 | -0.373 | 0.511 |
| 27.2 | A | 0.872 | 1.455 | 1.517 | -1.009 | -1.059 | 0.848 |
| 27.9 | A | 1.354 | 0.518 | 0.683 | -0.191 | 0.050 | 0.132 |
| 28.5 | A | -0.384 | -1.761 | -0.077 | 1.134 | 0.044 | 0.328 |
| 29.3 | A | 0.279 | 1.253 | 1.083 | -1.200 | -0.029 | -0.632 |
| 29.7 | A | -0.555 | -2.268 | -2.648 | 1.526 | -0.729 | -0.058 |
| 31.0 | A | 0.273 | -0.007 | -0.733 | 0.659 | -0.563 | 0.495 |
| 31.8 | A | 1.033 | 1.233 | 0.688 | -0.493 | -0.731 | -0.114 |
| 32.6 | A | 0.589 | -1.129 | -0.175 | 0.709 | -0.644 | 0.209 |
| 33.1 | A | 0.130 | 0.851 | 1.170 | -0.687 | 0.329 | 0.184 |
| 33.9 | A | -0.950 | -0.362 | -1.858 | 0.739 | 0.905 | 0.417 |
| 34.7 | A | 0.034 | -1.570 | -2.145 | 1.263 | 0.199 | -0.249 |
| 35.2 | A | 0.703 | 0.572 | 1.010 | -1.143 | 0.471 | -0.814 |
| 36.1 | A | -0.442 | -0.519 | -1.076 | 0.366 | -0.113 | -0.269 |
| 36.9 | A | 0.906 | 0.677 | 0.241 | -0.385 | -0.894 | 0.418 |
| 37.1 | A | -1.145 | -0.345 | -0.798 | 0.185 | 0.084 | 0.544 |
| 37.6 | A | 0.115 | -1.309 | 0.185 | 0.099 | -0.500 | 0.078 |
| 38.0 | A | -1.182 | -0.715 | -0.268 | -0.411 | 0.184 | -1.218 |
| 38.6 | A | 0.321 | -1.161 | -0.687 | -0.144 | -0.263 | -0.555 |
| 39.1 | A | 1.381 | 2.298 | 0.635 | -0.078 | 0.294 | 0.984 |
| 39.4 | A | -1.681 | -0.129 | -0.886 | -0.444 | 0.104 | 0.856 |
| 40.6 | A | 0.333 | -0.262 | 0.182 | 0.396 | 0.272 | 0.231 |
| 41.6 | A | 1.247 | 1.483 | 2.932 | -1.940 | -0.844 | 0.405 |
| 42.1 | A | -0.362 | -0.763 | -1.606 | 1.171 | -1.118 | -0.095 |
| 42.2 | A | 1.469 | 1.249 | 0.417 | -0.072 | -0.635 | -0.895 |
| 43.4 | A | 0.953 | 2.051 | 0.447 | -0.587 | -0.096 | -0.626 |
| 43.9 | A | -0.583 | 1.138 | -0.580 | -0.077 | 0.412 | -0.216 |
| 44.7 | A | -0.941 | -0.718 | -0.844 | 0.723 | 0.012 | 0.360 |
| 45.4 | A | -0.672 | -2.007 | -0.095 | 0.426 | 0.129 | -0.207 |
| 45.9 | A | 0.532 | 2.694 | 1.635 | -0.717 | -0.760 | -0.123 |
| 47.3 | A | 0.710 | -0.972 | -0.791 | 0.431 | 0.274 | -0.738 |
| 48.4 | A | 0.466 | 3.176 | -0.710 | -0.319 | 0.010 | 0.250 |
| 49.3 | A | 0.724 | 1.054 | 0.463 | -0.484 | -0.091 | 0.761 |
| 49.7 | A | -0.956 | 0.231 | -0.171 | 0.149 | 0.385 | 0.619 |
| 50.0 | A | 0.948 | 0.467 | 0.375 | -0.710 | -0.335 | -0.101 |
| 50.6 | A | -0.397 | -0.245 | -1.582 | 0.583 | -0.112 | -0.193 |
| 51.1 | A | -0.849 | -1.775 | -1.411 | 0.700 | -0.738 | -0.310 |
| 52.1 | A | -0.568 | -0.220 | 0.510 | -0.325 | -0.055 | -0.092 |
| 52.8 | A | 0.114 | -0.148 | -0.526 | 0.313 | 0.850 | -0.606 |
| 53.5 | A | 1.000 | -0.045 | -0.364 | 0.511 | 0.266 | 0.578 |
| 54.3 | A | -1.180 | 0.878 | -1.208 | -0.045 | 0.430 | 0.467 |
| 54.7 | A | 1.201 | 1.045 | 0.516 | -0.379 | -0.345 | -0.600 |
| 55.4 | A | -0.227 | -0.096 | -0.576 | 0.140 | 0.912 | -0.014 |
| 57.1 | A | 0.840 | 2.315 | 0.664 | -0.865 | -0.249 | 0.495 |
| 58.0 | A | 0.522 | 1.330 | 0.197 | -0.813 | -0.325 | -0.019 |
| 58.4 | A | 0.080 | -0.163 | -0.386 | -0.381 | -0.344 | 0.057 |
| 59.2 | A | -1.323 | 1.040 | 0.218 | -0.655 | 0.236 | -0.112 |
| 61.2 | A | 0.536 | 0.270 | -1.279 | 0.466 | 0.235 | -0.635 |
| 61.5 | A | 2.244 | 0.773 | 1.523 | -0.407 | -0.523 | -0.085 |
| 63.0 | A | 0.221 | -1.631 | 0.779 | 0.118 | 0.097 | -0.226 |
| 64.9 | A | -1.202 | -2.499 | -2.337 | 0.941 | 0.857 | -0.809 |
| 65.6 | A | 2.176 | 2.046 | 1.067 | -1.025 | 0.526 | -0.258 |
| 66.0 | A | 0.422 | 1.137 | -0.737 | 0.300 | -0.373 | -0.861 |
| 67.0 | A | 0.837 | -1.410 | -0.229 | 0.213 | -0.868 | 0.707 |
| 67.3 | A | 0.074 | 0.360 | 1.537 | -0.739 | -0.961 | 1.003 |
| 68.3 | A | 0.726 | 2.564 | 0.974 | -0.551 | 0.472 | -0.016 |
| 69.1 | A | 1.072 | 2.276 | 1.445 | -0.509 | -0.116 | -0.989 |
| 70.4 | A | 0.550 | 0.907 | 0.180 | -0.685 | 0.260 | -0.204 |
| 71.2 | A | 0.047 | -0.809 | 0.933 | -0.842 | 0.414 | 0.014 |
| 71.9 | A | -1.554 | -0.600 | -1.172 | -0.628 | -0.564 | -0.671 |
| 73.4 | A | -0.778 | 0.256 | -0.190 | 0.588 | 0.152 | 0.892 |
| 74.3 | A | 0.437 | 0.636 | 0.145 | -0.630 | -1.316 | 0.161 |
| 75.3 | A | 0.799 | -1.821 | -0.733 | 0.460 | 0.440 | -0.242 |
| 75.6 | A | -1.299 | 0.287 | 1.315 | -1.070 | 0.408 | -0.007 |
| 77.3 | A | -0.006 | 0.709 | -1.364 | 0.940 | -0.455 | -0.183 |
| 78.1 | A | -0.049 | 0.610 | 0.594 | -1.263 | 1.124 | -0.003 |
| 79.7 | A | -0.783 | -1.694 | -0.954 | 0.397 | 1.012 | -1.043 |
| 81.0 | A | 0.635 | -1.494 | 0.266 | 0.500 | -1.254 | 0.041 |
| 82.8 | A | -0.976 | -0.978 | -1.660 | -0.221 | 0.379 | -1.141 |
| 84.8 | A | 0.141 | 1.919 | 1.459 | -0.244 | 0.090 | 1.164 |
| 85.5 | A | -2.564 | -3.239 | -3.506 | 1.856 | -0.393 | 1.279 |
| 86.8 | A | 0.839 | 1.002 | 0.591 | -0.371 | 0.667 | -1.042 |
| 87.2 | A | 0.303 | 0.997 | 1.199 | -0.282 | -0.950 | -0.123 |
| 88.5 | A | -0.576 | 0.638 | -1.725 | -0.224 | 0.260 | 0.035 |
| 89.7 | A | 0.753 | 0.521 | -0.494 | 0.401 | -0.252 | -0.431 |
| 91.0 | A | -1.288 | -0.095 | -0.349 | -0.324 | -0.346 | -0.531 |
| 92.3 | A | -0.087 | 0.114 | -0.822 | -0.513 | 0.248 | -0.467 |
| 93.5 | A | 1.164 | -2.582 | 3.814 | 0.442 | 1.966 | 0.379 |
| 94.1 | A | -0.375 | -1.016 | 0.195 | 0.343 | 0.303 | -0.273 |
| 94.5 | A | -0.405 | 0.150 | -0.366 | -0.097 | -1.292 | -0.288 |
| 96.0 | A | 0.445 | 1.334 | 0.613 | -0.293 | -0.512 | -0.137 |
| 97.5 | A | 2.024 | -0.148 | -2.545 | 0.830 | -0.588 | -1.689 |
| 98.5 | A | 0.292 | -0.935 | -3.326 | -0.008 | -1.330 | 1.485 |
| 100.2 | A | 0.993 | 1.888 | 0.311 | -1.000 | -0.715 | -1.128 |
| 101.6 | A | 0.703 | -0.572 | 0.204 | -0.493 | 0.233 | -0.362 |
| 102.7 | A | 2.658 | 1.126 | 0.292 | -1.361 | -1.144 | 0.458 |
| 104.6 | A | -0.654 | 0.426 | -0.437 | -0.266 | 0.016 | -0.345 |
| 105.2 | A | -0.751 | 1.345 | 1.354 | 0.049 | 1.445 | -0.896 |
| 106.0 | A | 0.899 | 0.028 | 1.639 | 0.500 | -0.818 | 0.631 |
| 106.6 | A | 1.461 | 1.495 | -1.603 | 0.303 | -1.881 | 0.303 |
| 107.8 | A | -0.574 | 2.165 | 2.138 | -1.838 | 0.246 | 0.326 |
| 108.2 | A | -0.391 | -1.654 | -0.593 | 0.360 | -0.875 | 0.943 |
| 109.8 | A | 1.829 | 1.640 | -1.477 | -1.124 | -1.173 | -0.698 |
| 111.5 | A | 0.655 | 0.342 | 5.046 | -1.833 | -1.526 | 0.554 |
| 111.7 | A | -1.393 | -3.717 | 0.312 | 0.699 | 0.772 | 0.152 |
| 114.4 | A | -1.584 | -1.377 | 0.804 | 1.096 | 2.594 | 0.128 |
| 117.0 | A | -1.764 | -1.354 | 1.433 | 0.511 | -1.709 | 0.968 |
| 117.5 | A | -0.551 | -2.781 | -2.508 | 0.548 | 0.828 | -0.914 |
| 118.2 | A | 1.312 | -3.399 | -0.545 | 1.685 | -0.029 | -0.789 |
| 120.5 | A | -0.041 | -3.903 | -3.528 | 1.201 | 2.817 | -0.845 |
| 122.1 | A | -1.582 | -2.187 | -1.324 | -0.047 | -0.120 | 0.129 |
| 124.4 | A | 1.058 | 4.523 | 3.496 | -2.795 | -0.998 | 2.032 |
| 126.8 | A | 1.590 | 1.078 | 4.070 | 0.753 | 1.427 | -1.043 |
| 127.3 | A | -0.595 | -1.169 | -1.781 | 0.247 | 0.471 | 0.591 |
| 128.8 | A | -1.716 | -2.848 | -1.100 | -0.126 | 2.808 | -0.249 |
| 131.4 | A | -2.344 | 3.029 | 2.982 | -2.644 | 2.673 | -0.515 |
| 131.6 | A | 3.639 | 7.169 | 8.721 | -3.881 | -0.100 | 1.569 |
| 134.7 | A | 1.326 | 1.307 | 2.059 | 0.107 | -2.516 | -0.688 |
| 134.8 | A | -1.814 | -3.283 | -0.657 | 0.097 | 1.503 | -1.360 |
| 135.7 | A | -1.410 | -5.411 | -4.021 | 2.625 | 1.779 | -1.432 |
| 137.0 | A | -2.850 | -2.396 | -0.177 | 0.093 | -0.883 | -0.553 |
| 138.4 | A | -1.155 | -5.134 | -10.430 | 4.783 | 0.235 | -2.578 |
| 139.9 | A | 0.081 | -2.761 | -2.443 | 1.062 | 0.102 | -2.299 |
| 141.4 | A | 2.965 | 7.221 | 6.251 | -2.859 | 0.148 | -1.176 |
| 142.5 | A | 2.009 | -1.699 | -2.460 | 1.854 | -2.961 | 0.266 |
| 142.7 | A | 3.469 | 5.633 | 3.471 | -0.802 | -0.950 | -0.337 |
| 144.2 | A | -5.842 | -7.466 | -8.630 | 2.652 | -1.157 | 2.077 |
| 144.8 | A | -2.461 | -3.489 | -4.198 | 2.229 | -3.024 | 1.558 |
| 146.2 | A | -1.408 | -2.930 | -3.608 | 1.304 | 0.811 | 0.026 |
| 148.2 | A | -0.266 | -0.616 | -3.595 | 0.605 | -0.245 | -0.968 |
| 148.8 | A | -5.225 | -3.749 | -6.004 | 0.738 | 1.674 | -1.278 |
| 150.5 | A | -3.704 | -3.728 | -6.472 | 2.867 | -1.975 | 0.618 |
| 151.1 | A | -2.736 | 0.125 | -2.492 | 2.126 | -1.319 | 1.981 |
| 151.8 | A | -5.205 | -1.967 | -1.429 | -0.461 | -1.898 | 2.073 |
| 153.1 | A | -2.543 | -1.348 | 1.148 | -0.393 | -1.102 | 1.124 |
| 153.8 | A | 4.213 | 4.172 | 3.676 | -1.329 | -0.012 | -0.378 |
| 154.8 | A | -1.529 | -2.454 | -4.353 | 2.543 | -0.136 | -2.515 |
| 155.8 | A | 1.103 | 1.591 | -3.705 | 0.524 | 0.201 | -0.444 |
| 156.1 | A | 0.554 | -0.492 | -0.950 | 0.171 | 0.876 | -1.005 |
| 157.9 | A | 5.484 | 4.763 | 2.857 | 0.140 | -1.036 | -0.379 |
| 160.1 | A | -1.099 | -2.414 | -1.221 | 0.556 | 1.825 | -2.433 |
| 160.6 | A | 3.550 | 7.441 | 1.577 | -0.703 | -1.063 | 0.980 |
| 161.5 | A | -0.925 | 5.381 | 4.192 | -3.406 | 2.836 | -0.421 |
| 162.9 | A | -3.271 | -4.225 | -4.936 | 1.625 | -0.951 | 0.199 |
| 163.2 | A | 4.228 | 3.538 | 3.659 | -1.437 | 1.871 | -0.901 |
| 164.5 | A | -1.980 | -2.349 | -2.012 | 2.183 | -0.576 | 0.405 |
| 165.2 | A | -6.274 | -3.591 | -7.176 | 2.629 | -0.009 | 0.975 |
| 166.1 | A | -6.249 | -3.310 | -1.563 | -0.062 | -0.002 | -0.021 |
| 166.4 | A | 7.932 | 9.495 | 8.246 | -3.690 | -0.292 | 1.256 |
| 167.3 | A | -5.560 | -9.254 | -11.975 | 5.328 | -1.749 | 1.751 |
| 168.0 | A | -2.001 | -2.280 | -4.164 | -0.415 | 1.773 | -0.869 |
| 169.1 | A | 1.280 | 6.763 | 1.410 | -3.131 | 3.297 | -1.604 |
| 169.7 | A | -2.479 | -0.646 | -0.686 | 0.328 | -0.470 | 0.810 |
| 170.6 | A | -1.593 | -4.279 | -0.483 | 1.611 | -1.114 | 0.178 |
| 171.5 | A | -0.715 | 0.441 | 1.141 | -1.559 | 1.946 | 0.218 |
| 173.1 | A | 0.625 | -0.447 | 0.665 | 1.640 | -0.953 | 1.616 |
| 173.7 | A | -5.945 | -2.739 | -1.180 | 0.810 | 3.336 | 1.033 |
| 175.4 | A | -3.853 | 2.975 | -7.294 | -2.390 | 0.080 | 0.405 |
| 176.5 | A | -1.650 | -7.953 | -4.348 | 3.789 | 1.761 | -2.148 |
| 177.6 | A | 7.443 | 8.329 | 12.091 | -3.562 | 1.590 | 0.042 |
| 179.2 | A | -3.800 | -7.478 | -2.470 | 1.990 | 1.155 | -1.029 |
| 181.2 | A | 1.580 | 0.825 | 6.204 | 0.794 | -1.467 | 1.688 |
| 181.6 | A | -4.668 | -8.363 | -10.724 | 3.039 | -0.316 | -1.556 |
| 182.8 | A | 5.206 | 8.934 | 10.320 | -4.215 | 1.460 | 1.207 |
| 184.8 | A | 6.744 | 6.302 | 14.356 | -1.072 | 1.330 | 0.866 |
| 185.6 | A | 3.794 | -7.907 | -0.856 | 3.182 | 0.016 | -4.999 |
| 186.8 | A | 3.705 | 3.475 | 3.026 | -0.563 | -1.270 | 1.667 |
| 187.5 | A | -1.356 | -1.592 | -1.469 | 2.300 | -0.474 | 0.403 |
| 188.1 | A | -6.375 | -3.847 | -9.490 | 2.609 | -1.894 | 1.282 |
| 188.5 | A | 3.873 | -5.904 | -1.639 | 0.884 | -0.150 | -2.595 |
| 191.5 | A | -5.332 | -1.694 | -5.306 | 0.037 | -0.285 | 1.887 |
| 192.9 | A | -4.630 | -3.535 | -6.067 | 0.626 | -0.558 | 1.244 |
| 194.3 | A | 4.625 | 5.163 | 8.176 | -2.981 | 2.031 | -0.070 |
| 195.9 | A | 1.469 | -1.469 | 4.255 | 0.662 | -1.051 | 2.247 |
| 197.3 | A | -3.709 | 2.577 | 1.383 | -1.019 | 1.218 | 1.687 |
| 199.1 | A | -1.513 | -6.894 | -5.782 | 2.925 | -2.277 | 0.947 |
| 199.9 | A | -4.122 | -6.453 | -5.853 | 2.687 | -0.932 | -1.059 |
| 203.2 | A | 1.606 | 3.547 | 3.602 | -1.784 | 1.053 | 1.270 |
| 205.4 | A | -0.664 | -2.543 | -4.177 | 2.139 | -0.557 | -0.155 |
| 206.5 | A | 0.650 | 1.523 | 0.290 | -0.548 | -0.228 | 0.262 |
| 213.9 | A | 5.267 | 6.514 | 6.937 | -2.107 | 1.204 | 0.086 |
| 214.4 | A | -0.105 | -0.873 | 1.915 | -1.052 | 2.032 | -0.321 |
| 218.5 | A | -4.162 | -2.435 | -5.368 | 0.466 | 0.225 | -1.836 |
| 226.0 | A | -2.642 | -1.078 | -1.813 | -0.300 | 1.066 | 1.179 |
| 226.8 | A | 0.777 | 2.853 | -0.241 | -1.524 | -0.511 | 2.703 |
| 227.2 | A | -2.941 | -1.189 | -2.813 | 0.088 | -0.536 | 0.450 |
| 232.2 | A | -0.364 | -3.055 | 1.417 | 0.511 | 0.233 | -1.612 |
| 235.8 | A | -3.341 | -2.275 | -1.492 | 1.797 | -1.519 | 1.858 |
| 245.5 | A | -0.866 | -0.262 | -0.103 | 0.259 | -1.072 | -0.164 |

### The lines of a powder

A powder sees only a tensor's mean a and its anisotropy γ, summed in squares over any partners. The activity, here for each primitive cell, is 45a² + 7γ², and the depolarisation ratio is 3γ²/(45a² + 4γ²), which is 0.75 unless the mode keeps the whole symmetry. For the strongest line, at 30 cm⁻¹ (A), a² = 3.3251 and γ² = 12.3215 Å⁴/amu, so 45a² + 7γ² = 235.88. A line's area is the activity times (ν₀ − ν)⁴ (n + 1)/ν, where ν₀ is the laser's 18,797 cm⁻¹ and n is the mode's occupation, here 6.529 at 300 K. These modes include polar ones. Light that is sent straight back makes a wave along its own path, whose field mixes those modes and moves some of their scattering to other frequencies. So the waves were found for 300 directions, and each one's scattering was shared among the modes that it is made of, with a weight of 1/(1 + (Δ/15 cm⁻¹)⁴) for its distance Δ from each. That usually lowers a polar line's activity, and mixing can raise it. The depolarisation ratios are those of the plain tensors. For this line the activity that is seen becomes 237.03. As the share of the light that is sent straight back, this line's is 2550 × 10⁻⁹ per cm and steradian.

| cm⁻¹ | Symmetry | a² | γ² | Activity (Å⁴/amu) | Activity seen | Depolarisation | Area (strongest = 100) | Kinetic energy and motion |
| --- | --- | --- | --- | --- | --- | --- | --- | --- |
| 12.3 | A | 0.197 | 2.07 | 23.4 | 25.2 | 0.36 | 59.4 | Hg 39%, Cu 37%, Br 22% |
| 16.9 | A | 0 | 0.260 | 1.82 | 2.23 | 0.75 | 2.8 | Hg 61%, Br 26% |
| 18.5 | A | 0.425 | 1.13 | 27.0 | 24.9 | 0.14 | 26.4 | Hg 56%, Cu 24%, Br 19% |
| 21.2 | A | 1.17 | 2.42 | 69.4 | 62.6 | 0.12 | 51.0 | Hg 57%, Br 29% |
| 23.0 | A | 0.0101 | 1.21 | 8.93 | 9.86 | 0.69 | 6.8 | Br 64%, Hg 24% |
| 23.9 | A | 0.0909 | 2.74 | 23.2 | 19.8 | 0.55 | 12.7 | Hg 45%, Br 36% |
| 24.6 | A | 0.0709 | 2.89 | 23.4 | 26.6 | 0.59 | 16.2 | Hg 39%, Br 31%, Cu 27% |
| 25.9 | A | 0.200 | 5.23 | 45.6 | 49.0 | 0.52 | 26.9 | Hg 47%, Br 27%, Cu 24% |
| 27.2 | A | 1.64 | 8.96 | 137 | 127 | 0.24 | 63.5 | Hg 39%, Br 33%, Cu 26% |
| 27.9 | A | 0.725 | 0.757 | 37.9 | 49.9 | 0.06 | 23.8 | Hg 56%, Br 35% |
| 28.5 | A | 0.548 | 6.60 | 70.9 | 82.4 | 0.39 | 37.8 | Hg 44%, Br 38% |
| 29.3 | A | 0.760 | 6.33 | 78.5 | 63.8 | 0.32 | 27.6 | Br 48%, Hg 26%, Cu 19% |
| 29.7 | A | 3.33 | 12.3 | 236 | 237 | 0.19 | 100.0 | Br 41%, Hg 35%, Cu 20% |
| 31.0 | A | 0.0242 | 3.80 | 27.7 | 28.9 | 0.70 | 11.3 | Br 39%, Hg 39%, Cu 17% |
| 31.8 | A | 0.969 | 2.60 | 61.8 | 58.6 | 0.14 | 21.7 | Br 44%, Hg 36%, Cu 15% |
| 32.6 | A | 0.0569 | 5.11 | 38.3 | 47.4 | 0.67 | 16.7 | Br 44%, Hg 27%, Cu 20% |
| 33.1 | A | 0.514 | 2.69 | 42.0 | 50.0 | 0.24 | 17.1 | Br 53%, Hg 27% |
| 33.9 | A | 1.12 | 6.32 | 94.5 | 77.1 | 0.25 | 25.2 | Br 40%, Hg 29%, Cu 27% |
| 34.7 | A | 1.51 | 8.92 | 130 | 121 | 0.26 | 37.8 | Br 39%, Hg 31%, Cu 24% |
| 35.2 | A | 0.580 | 6.73 | 73.2 | 81.1 | 0.38 | 24.6 | Br 42%, Hg 33%, Cu 23% |
| 36.1 | A | 0.461 | 1.02 | 27.9 | 22.0 | 0.12 | 6.4 | Br 56%, Cu 22% |
| 36.9 | A | 0.370 | 3.71 | 42.6 | 38.9 | 0.35 | 10.8 | Br 50%, Hg 24%, Cu 19% |
| 37.1 | A | 0.582 | 1.49 | 36.6 | 44.5 | 0.14 | 12.2 | Br 54%, Hg 22%, Cu 19% |
| 37.6 | A | 0.113 | 2.93 | 25.6 | 28.9 | 0.52 | 7.7 | Br 56%, Hg 26% |
| 38.0 | A | 0.521 | 5.69 | 63.2 | 52.9 | 0.37 | 13.9 | Br 52%, Hg 23%, Cu 21% |
| 38.6 | A | 0.259 | 2.91 | 32.0 | 34.8 | 0.37 | 8.9 | Br 59%, Hg 19% |
| 39.1 | A | 2.07 | 5.26 | 130 | 134 | 0.14 | 33.2 | Br 52%, Hg 21%, Cu 16% |
| 39.4 | A | 0.807 | 4.63 | 68.8 | 67.0 | 0.25 | 16.4 | Br 48%, Hg 29%, Cu 20% |
| 40.6 | A | 0.0071 | 1.14 | 8.31 | 12.8 | 0.70 | 3.0 | Br 52%, Hg 25%, Cu 17% |
| 41.6 | A | 3.56 | 16.4 | 275 | 280 | 0.22 | 61.9 | Br 46%, Hg 26%, Cu 23% |
| 42.1 | A | 0.829 | 9.10 | 101 | 91.5 | 0.37 | 19.8 | Br 49%, Cu 25%, Hg 21% |
| 42.2 | A | 1.09 | 4.56 | 81.0 | 79.0 | 0.20 | 16.9 | Br 56%, Hg 20%, Cu 17% |
| 43.4 | A | 1.32 | 4.25 | 89.3 | 103 | 0.17 | 20.9 | Br 57%, Cu 19%, Hg 17% |
| 43.9 | A | 0.0001 | 3.62 | 25.4 | 28.5 | 0.75 | 5.7 | Br 65% |
| 44.7 | A | 0.696 | 2.00 | 45.3 | 45.1 | 0.15 | 8.7 | Br 59%, Cu 24% |
| 45.4 | A | 0.855 | 3.61 | 63.7 | 61.6 | 0.20 | 11.5 | Br 63%, Cu 18% |
| 45.9 | A | 2.63 | 6.83 | 166 | 167 | 0.14 | 30.5 | Br 65%, Cu 18% |
| 47.3 | A | 0.123 | 4.98 | 40.4 | 35.7 | 0.59 | 6.2 | Br 64%, Cu 18% |
| 48.4 | A | 0.956 | 12.4 | 130 | 147 | 0.40 | 24.4 | Br 55%, Cu 22%, Hg 16% |
| 49.3 | A | 0.558 | 2.73 | 44.2 | 36.7 | 0.23 | 5.9 | Br 66%, Cu 19% |
| 49.7 | A | 0.0894 | 2.75 | 23.3 | 22.9 | 0.55 | 3.6 | Br 64%, Cu 19% |
| 50.0 | A | 0.356 | 2.16 | 31.2 | 29.2 | 0.26 | 4.5 | Br 75%, Cu 17% |
| 50.6 | A | 0.549 | 2.78 | 44.2 | 46.2 | 0.23 | 7.0 | Br 63%, Cu 25% |
| 51.1 | A | 1.81 | 4.05 | 110 | 112 | 0.12 | 16.7 | Br 64%, Cu 18% |
| 52.1 | A | 0.0086 | 1.26 | 9.20 | 9.30 | 0.70 | 1.3 | Br 67%, Cu 20% |
| 52.8 | A | 0.0347 | 3.87 | 28.7 | 28.8 | 0.68 | 4.0 | Br 71%, Cu 15% |
| 53.5 | A | 0.0388 | 3.53 | 26.4 | 29.9 | 0.67 | 4.1 | Br 67%, Cu 21% |
| 54.3 | A | 0.253 | 5.51 | 49.9 | 54.0 | 0.49 | 7.2 | Br 68%, Cu 20% |
| 54.7 | A | 0.848 | 2.26 | 54.0 | 55.9 | 0.14 | 7.3 | Br 70%, Cu 18% |
| 55.4 | A | 0.0898 | 2.74 | 23.2 | 27.9 | 0.55 | 3.6 | Br 64%, Cu 22% |
| 57.1 | A | 1.62 | 5.63 | 112 | 107 | 0.18 | 12.9 | Br 71% |
| 58.0 | A | 0.467 | 3.32 | 44.2 | 33.0 | 0.29 | 3.9 | Br 68%, Cu 22% |
| 58.4 | A | 0.0244 | 0.964 | 7.85 | 11.9 | 0.58 | 1.4 | Br 66%, Cu 20% |
| 59.2 | A | 0.0005 | 5.81 | 40.7 | 42.1 | 0.75 | 4.8 | Br 71% |
| 61.2 | A | 0.0248 | 4.91 | 35.5 | 54.9 | 0.71 | 5.8 | Br 70% |
| 61.5 | A | 2.29 | 2.96 | 124 | 92.6 | 0.08 | 9.7 | Br 74% |
| 63.0 | A | 0.0443 | 5.00 | 37.0 | 44.1 | 0.68 | 4.4 | Br 72% |
| 64.9 | A | 4.05 | 8.32 | 241 | 230 | 0.12 | 21.9 | Br 74% |
| 65.6 | A | 3.11 | 5.29 | 177 | 177 | 0.10 | 16.5 | Br 76% |
| 66.0 | A | 0.0751 | 5.59 | 42.5 | 53.7 | 0.65 | 4.9 | Br 72%, Cu 16% |
| 67.0 | A | 0.0715 | 7.68 | 57.0 | 59.1 | 0.68 | 5.3 | Br 75% |
| 67.3 | A | 0.431 | 9.23 | 84.0 | 82.1 | 0.49 | 7.3 | Br 71% |
| 68.3 | A | 2.02 | 4.56 | 123 | 119 | 0.13 | 10.3 | Br 76% |
| 69.1 | A | 2.55 | 4.89 | 149 | 151 | 0.11 | 12.8 | Br 68%, Cu 19% |
| 70.4 | A | 0.298 | 2.13 | 28.3 | 24.8 | 0.29 | 2.0 | Br 79% |
| 71.2 | A | 0.0032 | 4.92 | 34.6 | 34.4 | 0.74 | 2.8 | Br 69%, Cu 15% |
| 71.9 | A | 1.23 | 4.18 | 84.5 | 84.7 | 0.17 | 6.7 | Br 80% |
| 73.4 | A | 0.0562 | 4.30 | 32.6 | 34.2 | 0.65 | 2.6 | Br 82% |
| 74.3 | A | 0.165 | 6.65 | 54.0 | 50.1 | 0.59 | 3.7 | Br 72% |
| 75.3 | A | 0.343 | 6.59 | 61.6 | 63.3 | 0.47 | 4.6 | Br 75% |
| 75.6 | A | 0.0102 | 9.14 | 64.4 | 62.5 | 0.74 | 4.5 | Br 80% |
| 77.3 | A | 0.0485 | 6.70 | 49.1 | 46.9 | 0.69 | 3.2 | Br 83% |
| 78.1 | A | 0.148 | 9.00 | 69.7 | 67.8 | 0.63 | 4.6 | Br 79% |
| 79.7 | A | 1.31 | 7.51 | 111 | 108 | 0.25 | 7.0 | Br 78% |
| 81.0 | A | 0.0390 | 9.36 | 67.3 | 71.4 | 0.72 | 4.5 | Br 79% |
| 82.8 | A | 1.45 | 4.95 | 100.0 | 82.0 | 0.17 | 5.0 | Br 77% |
| 84.8 | A | 1.38 | 6.82 | 110 | 119 | 0.23 | 6.9 | Br 83% |
| 85.5 | A | 9.63 | 16.4 | 548 | 489 | 0.10 | 28.0 | Br 78% |
| 86.8 | A | 0.657 | 5.13 | 65.5 | 81.5 | 0.31 | 4.5 | Br 75% |
| 87.2 | A | 0.693 | 3.65 | 56.8 | 74.9 | 0.24 | 4.1 | Br 80% |
| 88.5 | A | 0.307 | 4.55 | 45.7 | 54.9 | 0.43 | 3.0 | Br 79% |
| 89.7 | A | 0.0677 | 2.55 | 20.9 | 20.9 | 0.58 | 1.1 | Br 75% |
| 91.0 | A | 0.334 | 2.70 | 33.9 | 40.0 | 0.31 | 2.0 | Br 79% |
| 92.3 | A | 0.0701 | 2.35 | 19.6 | 20.7 | 0.56 | 1.0 | Br 73% |
| 93.5 | A | 0.638 | 43.6 | 334 | 321 | 0.64 | 15.6 | Br 68%, Cu 17% |
| 94.1 | A | 0.159 | 1.95 | 20.8 | 28.3 | 0.39 | 1.4 | Br 72% |
| 94.5 | A | 0.0428 | 5.57 | 40.9 | 45.5 | 0.69 | 2.2 | Br 67% |
| 96.0 | A | 0.635 | 1.77 | 41.0 | 40.9 | 0.15 | 1.9 | Br 80% |
| 97.5 | A | 0.0496 | 27.3 | 194 | 210 | 0.73 | 9.5 | Br 73% |
| 98.5 | A | 1.75 | 22.1 | 233 | 212 | 0.40 | 9.4 | Br 70% |
| 100.2 | A | 1.13 | 10.2 | 122 | 125 | 0.33 | 5.4 | Br 74% |
| 101.6 | A | 0.0125 | 2.52 | 18.2 | 43.0 | 0.71 | 1.8 | Br 78% |
| 102.7 | A | 1.85 | 14.4 | 184 | 159 | 0.31 | 6.5 | Br 69% |
| 104.6 | A | 0.0490 | 1.55 | 13.1 | 16.9 | 0.55 | 0.7 | Br 62%, Pd 22% |
| 105.2 | A | 0.421 | 13.1 | 111 | 111 | 0.55 | 4.3 | Br 74% |
| 106.0 | A | 0.732 | 5.90 | 74.3 | 108 | 0.31 | 4.2 | Br 78% |
| 106.6 | A | 0.203 | 20.7 | 154 | 128 | 0.68 | 4.9 | Br 71% |
| 107.8 | A | 1.54 | 18.1 | 196 | 183 | 0.38 | 6.9 | Br 67% |
| 108.2 | A | 0.773 | 6.73 | 81.9 | 87.6 | 0.33 | 3.3 | Br 55%, Pd 31% |
| 109.8 | A | 0.441 | 19.7 | 158 | 163 | 0.60 | 5.9 | Br 86% |
| 111.5 | A | 4.06 | 38.7 | 454 | 417 | 0.34 | 14.8 | Br 69%, Cu 21% |
| 111.7 | A | 2.56 | 15.6 | 224 | 261 | 0.26 | 9.2 | Br 75% |
| 114.4 | A | 0.517 | 29.1 | 227 | 224 | 0.63 | 7.6 | Br 76% |
| 117.0 | A | 0.315 | 21.4 | 164 | 190 | 0.64 | 6.2 | Br 72% |
| 117.5 | A | 3.79 | 9.90 | 240 | 211 | 0.14 | 6.8 | Br 81% |
| 118.2 | A | 0.770 | 27.3 | 226 | 200 | 0.57 | 6.4 | Br 77% |
| 120.5 | A | 6.20 | 43.9 | 586 | 597 | 0.29 | 18.4 | Br 61%, Cu 23% |
| 122.1 | A | 2.88 | 0.689 | 134 | 139 | 0.02 | 4.2 | Br 74% |
| 124.4 | A | 9.15 | 48.3 | 750 | 791 | 0.24 | 23.1 | Br 60%, Na 27% |
| 126.8 | A | 5.04 | 18.8 | 358 | 351 | 0.19 | 9.9 | Br 62%, Cu 21%, Na 15% |
| 127.3 | A | 1.40 | 2.95 | 83.5 | 130 | 0.12 | 3.7 | Br 53%, Na 34% |
| 128.8 | A | 3.57 | 26.3 | 344 | 441 | 0.30 | 12.1 | Br 60%, Na 27% |
| 131.4 | A | 1.49 | 71.8 | 570 | 635 | 0.61 | 16.8 | Br 77% |
| 131.6 | A | 42.4 | 73.0 | 2418 | 2326 | 0.10 | 61.5 | Br 55%, Na 32% |
| 134.7 | A | 2.45 | 21.0 | 257 | 245 | 0.32 | 6.2 | Br 62%, Cu 22% |
| 134.8 | A | 3.68 | 17.6 | 288 | 533 | 0.22 | 13.5 | Na 60%, Br 34% |
| 135.7 | A | 13.1 | 48.7 | 929 | 677 | 0.19 | 17.0 | Br 63%, Na 21% |
| 137.0 | A | 3.27 | 9.42 | 213 | 288 | 0.15 | 7.1 | Br 58%, Na 33% |
| 138.4 | A | 31.1 | 154 | 2473 | 2516 | 0.23 | 61.0 | Br 73% |
| 139.9 | A | 2.92 | 26.5 | 317 | 254 | 0.34 | 6.1 | Br 52%, Na 26%, Cu 18%; stretches Cu–Br |
| 141.4 | A | 30.0 | 43.7 | 1656 | 1358 | 0.09 | 31.7 | Br 61% |
| 142.5 | A | 0.514 | 54.0 | 401 | 649 | 0.68 | 15.0 | Br 59%, Na 23%, Cu 16% |
| 142.7 | A | 17.6 | 9.66 | 858 | 836 | 0.03 | 19.2 | Br 61%, Na 28% |
| 144.2 | A | 53.5 | 43.9 | 2714 | 2434 | 0.05 | 55.0 | Br 69%, Cu 17%; stretches Cu–Br |
| 144.8 | A | 11.4 | 51.9 | 878 | 1235 | 0.22 | 27.7 | Br 79% |
| 146.2 | A | 7.02 | 10.9 | 392 | 310 | 0.09 | 6.8 | Na 54%, Br 37% |
| 148.2 | A | 2.23 | 14.1 | 199 | 332 | 0.27 | 7.2 | Br 59%, Na 23%, Cu 16% |
| 148.8 | A | 24.9 | 18.9 | 1254 | 929 | 0.05 | 19.9 | Br 59%, Na 21%, Cu 18% |
| 150.5 | A | 21.5 | 45.1 | 1282 | 1275 | 0.12 | 26.7 | Br 61%, Na 20%, Cu 17% |
| 151.1 | A | 2.89 | 38.1 | 397 | 667 | 0.40 | 13.9 | Br 67%, Cu 19% |
| 151.8 | A | 8.22 | 36.8 | 628 | 599 | 0.21 | 12.4 | Br 58%, Na 25%, Cu 15% |
| 153.1 | A | 0.836 | 18.5 | 167 | 230 | 0.50 | 4.7 | Br 47%, Na 28%, Cu 24%; stretches Cu–Br |
| 153.8 | A | 16.2 | 6.00 | 769 | 444 | 0.02 | 9.0 | Br 53%, Na 23%, Cu 18% |
| 154.8 | A | 7.72 | 44.7 | 660 | 709 | 0.25 | 14.2 | Br 52%, Na 30%, Cu 16% |
| 155.8 | A | 0.113 | 27.2 | 196 | 260 | 0.72 | 5.1 | Br 54%, Na 32% |
| 156.1 | A | 0.0876 | 7.20 | 54.3 | 169 | 0.66 | 3.3 | Na 58%, Br 30% |
| 157.9 | A | 19.1 | 9.23 | 923 | 703 | 0.03 | 13.6 | Br 60%, Na 21%, Cu 18%; stretches Cu–Br |
| 160.1 | A | 2.49 | 30.3 | 324 | 493 | 0.39 | 9.3 | Na 52%, Br 38% |
| 160.6 | A | 17.6 | 34.5 | 1031 | 1029 | 0.11 | 19.3 | Na 44%, Br 40%, Cu 15% |
| 161.5 | A | 8.31 | 93.1 | 1026 | 778 | 0.37 | 14.5 | Na 53%, Br 37% |
| 162.9 | A | 17.2 | 12.8 | 863 | 862 | 0.05 | 15.8 | Br 59%, Na 27% |
| 163.2 | A | 14.5 | 19.5 | 789 | 895 | 0.08 | 16.4 | Na 58%, Br 36% |
| 164.5 | A | 4.47 | 15.9 | 312 | 417 | 0.18 | 7.5 | Na 54%, Br 41% |
| 165.2 | A | 32.3 | 34.0 | 1690 | 2291 | 0.06 | 41.0 | Br 52%, Na 33% |
| 166.1 | A | 13.7 | 16.8 | 736 | 1735 | 0.07 | 30.8 | Br 53%, Na 35% |
| 166.4 | A | 73.2 | 47.9 | 3631 | 2384 | 0.04 | 42.1 | Br 53%, Na 37% |
| 167.3 | A | 79.7 | 135 | 4531 | 2842 | 0.10 | 49.8 | Na 52%, Br 36% |
| 168.0 | A | 7.92 | 16.4 | 471 | 1254 | 0.12 | 21.8 | Br 57%, Na 28% |
| 169.1 | A | 9.93 | 99.1 | 1140 | 1187 | 0.35 | 20.4 | Br 64%, Na 17% |
| 169.7 | A | 1.61 | 6.24 | 116 | 602 | 0.19 | 10.3 | Br 53%, Na 29%, Cu 16% |
| 170.6 | A | 4.49 | 23.0 | 363 | 433 | 0.23 | 7.3 | Br 44%, Na 38%, Cu 16% |
| 171.5 | A | 0.0835 | 21.4 | 154 | 220 | 0.72 | 3.7 | Na 46%, Br 38% |
| 173.1 | A | 0.0789 | 19.8 | 142 | 311 | 0.72 | 5.2 | Na 59%, Br 35% |
| 173.7 | A | 10.8 | 56.3 | 880 | 600 | 0.24 | 9.9 | Br 51%, Na 26%, Cu 22%; stretches Cu–Br |
| 175.4 | A | 7.42 | 99.6 | 1031 | 1141 | 0.41 | 18.4 | Br 60%, Na 28% |
| 176.5 | A | 21.6 | 96.2 | 1647 | 1725 | 0.21 | 27.6 | Na 45%, Br 39% |
| 177.6 | A | 86.3 | 63.9 | 4329 | 4020 | 0.05 | 63.7 | Na 49%, Br 38% |
| 179.2 | A | 21.0 | 39.2 | 1220 | 1211 | 0.11 | 18.9 | Br 52%, Cu 31%; stretches Cu–Br |
| 181.2 | A | 8.23 | 42.4 | 667 | 681 | 0.24 | 10.4 | Br 63%, Na 28% |
| 181.6 | A | 62.7 | 63.2 | 3264 | 2629 | 0.06 | 40.2 | Br 42%, Na 34%, Cu 21% |
| 182.8 | A | 66.5 | 85.0 | 3587 | 4166 | 0.08 | 62.9 | Br 52%, Na 23%, Cu 22%; stretches Cu–Br |
| 184.8 | A | 83.4 | 72.5 | 4262 | 3986 | 0.05 | 59.1 | Br 51%, Na 31%, Cu 15% |
| 185.6 | A | 2.74 | 209 | 1590 | 1463 | 0.65 | 21.5 | Br 44%, Cu 44%; stretches Cu–Br |
| 186.8 | A | 11.6 | 14.5 | 622 | 559 | 0.08 | 8.2 | Br 49%, Cu 43%; stretches Cu–Br |
| 187.5 | A | 2.17 | 17.1 | 217 | 696 | 0.31 | 10.1 | Na 70%, Br 22% |
| 188.1 | A | 43.2 | 60.1 | 2364 | 1749 | 0.08 | 25.2 | Br 43%, Na 34%, Cu 19%; stretches Cu–Br |
| 188.5 | A | 1.50 | 94.7 | 730 | 1008 | 0.64 | 14.5 | Br 41%, Na 40%, Cu 16% |
| 191.5 | A | 16.9 | 24.1 | 929 | 1310 | 0.08 | 18.3 | Br 46%, Cu 35%, Na 16%; stretches Cu–Br |
| 192.9 | A | 22.5 | 11.6 | 1094 | 891 | 0.03 | 12.3 | Na 52%, Br 33% |
| 194.3 | A | 35.9 | 50.0 | 1964 | 1548 | 0.08 | 21.1 | Na 48%, Br 33%, Cu 15% |
| 195.9 | A | 2.01 | 44.4 | 401 | 1017 | 0.50 | 13.7 | Br 45%, Cu 32%, Na 20%; stretches Cu–Br |
| 197.3 | A | 0.0070 | 49.5 | 347 | 829 | 0.75 | 11.0 | Br 41%, Na 30%, Cu 27%; stretches Cu–Br |
| 199.1 | A | 22.4 | 68.1 | 1484 | 1002 | 0.16 | 13.1 | Na 39%, Br 30%, Ca 24% |
| 199.9 | A | 30.0 | 32.0 | 1574 | 1369 | 0.07 | 17.8 | Na 66%, Br 25% |
| 203.2 | A | 8.52 | 21.6 | 534 | 496 | 0.14 | 6.3 | Ca 36%, Na 34%, Br 26% |
| 205.4 | A | 6.06 | 24.0 | 441 | 419 | 0.20 | 5.2 | Br 51%, Cu 44%; stretches Cu–Br |
| 206.5 | A | 0.674 | 2.47 | 47.6 | 237 | 0.18 | 2.9 | Br 53%, Hg 33%; stretches Hg–Br |
| 213.9 | A | 38.9 | 20.0 | 1892 | 1339 | 0.03 | 15.6 | Ca 47%, Br 33% |
| 214.4 | A | 0.0976 | 22.2 | 160 | 442 | 0.71 | 5.1 | Br 53%, Hg 21%, Ca 19%; stretches Hg–Br |
| 218.5 | A | 15.9 | 17.4 | 838 | 832 | 0.07 | 9.4 | Ca 69%, Br 17% |
| 226.0 | A | 3.40 | 9.69 | 221 | 257 | 0.15 | 2.7 | Br 43%, Pd 35% |
| 226.8 | A | 1.28 | 37.1 | 317 | 297 | 0.54 | 3.2 | Pd 58%, Br 38% |
| 227.2 | A | 5.36 | 4.35 | 271 | 303 | 0.05 | 3.2 | Br 47%, Pd 27%, Hg 19%; stretches Hg–Br |
| 232.2 | A | 0.445 | 24.0 | 188 | 173 | 0.62 | 1.8 | Pd 59%, Br 35% |
| 235.8 | A | 5.61 | 29.5 | 459 | 466 | 0.24 | 4.6 | Pd 58%, Br 37% |
| 245.5 | A | 0.168 | 4.22 | 37.1 | 44.4 | 0.52 | 0.4 | Br 57%, Hg 41%; stretches Hg–Br |

The Raman tensors are static ones, which hold for a laser well below the crystal's electronic transitions. On its k-mesh, r²SCAN+rVV10 gives a gap of 0.44 eV and a smallest direct gap of 0.45 eV. The r²SCAN run for the field gives a gap of 0.44 eV on its own mesh. HSE06 gives 1.70 eV, on the mesh of its run in a field. The laser's 2.33 eV is above every gap calculated here, so the crystal is likely to absorb the light and scatter it resonantly.

These gaps are only a guide to where absorption starts, since semilocal functionals tend to make gaps too small, a k-mesh can miss the band edges, and excitons are left out. The modes' frequencies and symmetries don't depend on the laser, but the strengths are those of scattering far from resonance, and a spectrum measured with this laser may have different ones.

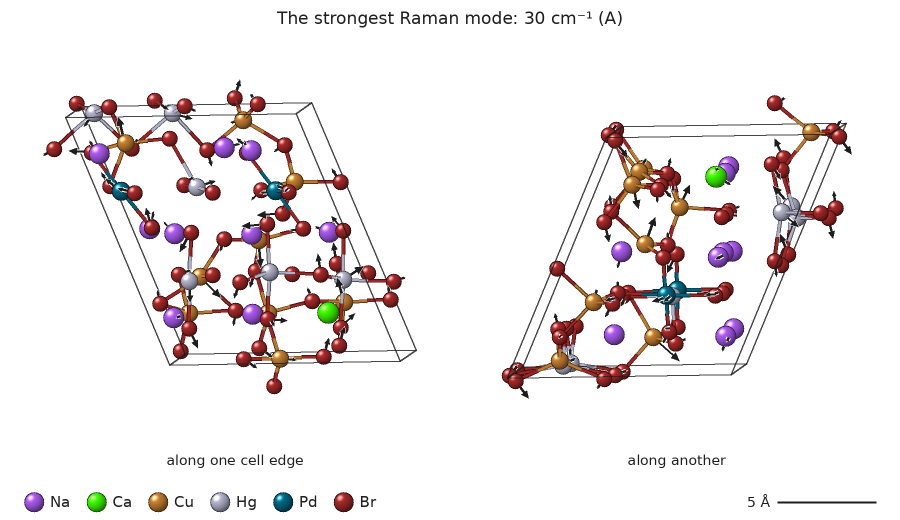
The strongest Raman mode of polymorph F1 of Na9CaCu9Hg6Pd2Br36, at 30 cm⁻¹ (A). Its kinetic energy and motion: Br 41%, Hg 35%, Cu 20%. The arrows give the atoms' displacements, much enlarged and seen along two edges of the cell. Those under 15% of the largest are left out.

With each line a Lorentzian of 6 cm⁻¹, an assumed width, the spectrum's peaks are as follows, in % of the tallest.

| cm⁻¹ | Height |
| --- | --- |
| 13 | 27.3 |
| 29 | 100.0 |
| 39 | 72.8 |
| 41 | 72.9 |
| 66 | 28.3 |
| 86 | 19.8 |
| 94 | 14.5 |
| 98 | 14.7 |
| 112 | 18.1 |
| 132 | 42.7 |
| 144 | 56.9 |
| 150 | 41.7 |
| 166 | 75.3 |
| 178 | 60.4 |
| 183 | 67.7 |
| 214 | 10.4 |
| 226 | 5.1 |
| 235 | 3.2 |

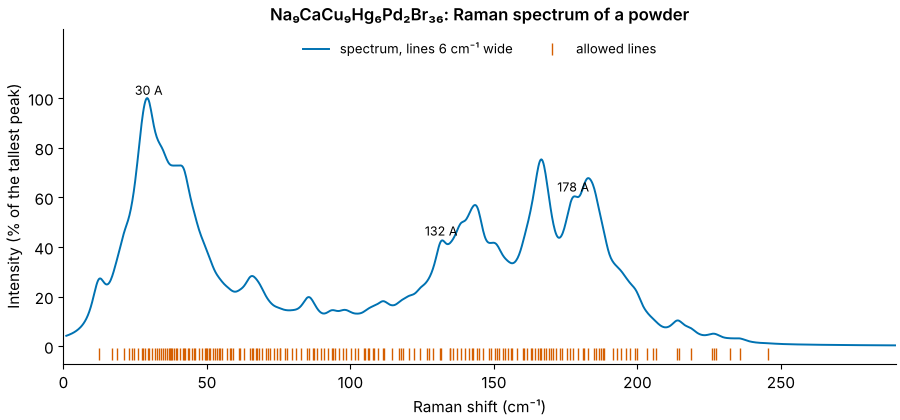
The Stokes Raman spectrum of a powder of polymorph F1 of Na9CaCu9Hg6Pd2Br36, for a laser at 532 nm and 300 K, with resonance left out, with an assumed width of 6 cm⁻¹. The ticks mark every real line that symmetry allows.

### Error bars

The program's estimate of 0.964 Å² is 0.8% of the largest slope, 120 Å². An area goes as a slope's square, so the strongest lines' areas are within about 2%, and weak lines' less well.

The error bars are numerical, and rounded up. They leave out the functional's own error, which is usually the larger, and all effects of temperature.

```
Our DFT code, r²SCAN, the Raman tensors by third-order perturbation theory: 63 atoms (P1 at rest), 3×3×3 k-points as a start, which the program refines itself where it can, 495 eV, 3.8 min on one NVIDIA H100 GPU
```

### Limits

The polarisability is the static one. Widths are assumed, and overtones and longitudinal lines are left out.

## Raman spectra of a single crystal: polymorph F1 of Na9CaCu9Hg6Pd2Br36

The state of this polymorph that was run is F1-1.

The modes are from r²SCAN+rVV10, and the response to a field from r²SCAN, in our DFT code.

A single crystal shows a mode's Raman tensor entry by entry. With the laser polarised along i and the analyser along j, a line's area goes as the square of the entry ij, summed over a degenerate mode's partners, times (ν₀ − ν)⁴ (n + 1)/ν, as in a powder. The tensors are those calculated for the Raman spectrum, in the Cartesian axes of the relaxed cell, and are printed in its log.

The largest area is that of the mode at 185 cm⁻¹ (A) in the geometry zz, where the squared entry is 206.0915 Å⁴/amu. With that as 100, at 532 nm and 300 K, the areas are:

| cm⁻¹ | Symmetry | xx | yy | zz | yz | xz | xy |
| --- | --- | --- | --- | --- | --- | --- | --- |
| 12.3 | A | 0.0 | 7.8 | 76.7 | 2.2 | 5.5 | 26.1 |
| 16.9 | A | 0.0 | 1.4 | 1.4 | 0.9 | 1.3 | 0.0 |
| 18.5 | A | 23.4 | 31.4 | 1.2 | 4.3 | 1.8 | 1.0 |
| 21.2 | A | 49.7 | 29.6 | 18.0 | 0.6 | 13.4 | 5.5 |
| 23.0 | A | 7.7 | 5.7 | 1.1 | 2.0 | 0.1 | 0.3 |
| 23.9 | A | 0.4 | 1.0 | 20.6 | 2.9 | 7.6 | 0.5 |
| 24.6 | A | 3.1 | 1.0 | 18.5 | 6.7 | 2.9 | 0.5 |
| 25.9 | A | 2.9 | 3.9 | 29.3 | 11.5 | 2.5 | 4.7 |
| 27.2 | A | 12.4 | 34.7 | 37.7 | 16.7 | 18.4 | 11.8 |
| 27.9 | A | 28.7 | 4.2 | 7.3 | 0.6 | 0.0 | 0.3 |
| 28.5 | A | 2.2 | 46.5 | 0.1 | 19.3 | 0.0 | 1.6 |
| 29.3 | A | 1.1 | 22.2 | 16.6 | 20.4 | 0.0 | 5.6 |
| 29.7 | A | 4.2 | 71.0 | 96.8 | 32.1 | 7.3 | 0.0 |
| 31.0 | A | 1.0 | 0.0 | 6.8 | 5.5 | 4.0 | 3.1 |
| 31.8 | A | 12.9 | 18.4 | 5.7 | 2.9 | 6.5 | 0.2 |
| 32.6 | A | 4.0 | 14.7 | 0.4 | 5.8 | 4.8 | 0.5 |
| 33.1 | A | 0.2 | 8.1 | 15.3 | 5.3 | 1.2 | 0.4 |
| 33.9 | A | 9.6 | 1.4 | 36.9 | 5.8 | 8.7 | 1.9 |
| 34.7 | A | 0.0 | 25.2 | 47.0 | 16.3 | 0.4 | 0.6 |
| 35.2 | A | 4.9 | 3.2 | 10.1 | 13.0 | 2.2 | 6.6 |
| 36.1 | A | 1.8 | 2.6 | 11.0 | 1.3 | 0.1 | 0.7 |
| 36.9 | A | 7.4 | 4.2 | 0.5 | 1.3 | 7.3 | 1.6 |
| 37.1 | A | 11.8 | 1.1 | 5.7 | 0.3 | 0.1 | 2.7 |
| 37.6 | A | 0.1 | 15.0 | 0.3 | 0.1 | 2.2 | 0.1 |
| 38.0 | A | 12.0 | 4.4 | 0.6 | 1.5 | 0.3 | 12.7 |
| 38.6 | A | 0.9 | 11.2 | 3.9 | 0.2 | 0.6 | 2.6 |
| 39.1 | A | 15.5 | 42.8 | 3.3 | 0.0 | 0.7 | 7.9 |
| 39.4 | A | 22.6 | 0.1 | 6.3 | 1.6 | 0.1 | 5.9 |
| 40.6 | A | 0.8 | 0.5 | 0.2 | 1.2 | 0.6 | 0.4 |
| 41.6 | A | 11.2 | 15.9 | 62.1 | 27.2 | 5.1 | 1.2 |
| 42.1 | A | 0.9 | 4.1 | 18.2 | 9.7 | 8.8 | 0.1 |
| 42.2 | A | 15.1 | 10.9 | 1.2 | 0.0 | 2.8 | 5.6 |
| 43.4 | A | 6.0 | 28.0 | 1.3 | 2.3 | 0.1 | 2.6 |
| 43.9 | A | 2.2 | 8.4 | 2.2 | 0.0 | 1.1 | 0.3 |
| 44.7 | A | 5.6 | 3.2 | 4.5 | 3.3 | 0.0 | 0.8 |
| 45.4 | A | 2.8 | 24.6 | 0.1 | 1.1 | 0.1 | 0.3 |
| 45.9 | A | 1.7 | 43.4 | 16.0 | 3.1 | 3.5 | 0.1 |
| 47.3 | A | 2.8 | 5.3 | 3.5 | 1.1 | 0.4 | 3.1 |
| 48.4 | A | 1.2 | 54.6 | 2.7 | 0.5 | 0.0 | 0.3 |
| 49.3 | A | 2.7 | 5.8 | 1.1 | 1.2 | 0.0 | 3.0 |
| 49.7 | A | 4.7 | 0.3 | 0.2 | 0.1 | 0.8 | 2.0 |
| 50.0 | A | 4.6 | 1.1 | 0.7 | 2.6 | 0.6 | 0.1 |
| 50.6 | A | 0.8 | 0.3 | 12.4 | 1.7 | 0.1 | 0.2 |
| 51.1 | A | 3.5 | 15.4 | 9.7 | 2.4 | 2.7 | 0.5 |
| 52.1 | A | 1.5 | 0.2 | 1.2 | 0.5 | 0.0 | 0.0 |
| 52.8 | A | 0.1 | 0.1 | 1.3 | 0.4 | 3.3 | 1.7 |
| 53.5 | A | 4.5 | 0.0 | 0.6 | 1.2 | 0.3 | 1.5 |
| 54.3 | A | 6.1 | 3.3 | 6.3 | 0.0 | 0.8 | 0.9 |
| 54.7 | A | 6.2 | 4.7 | 1.1 | 0.6 | 0.5 | 1.5 |
| 55.4 | A | 0.2 | 0.0 | 1.4 | 0.1 | 3.5 | 0.0 |
| 57.1 | A | 2.8 | 21.2 | 1.8 | 3.0 | 0.2 | 1.0 |
| 58.0 | A | 1.1 | 6.8 | 0.1 | 2.5 | 0.4 | 0.0 |
| 58.4 | A | 0.0 | 0.1 | 0.6 | 0.6 | 0.5 | 0.0 |
| 59.2 | A | 6.5 | 4.0 | 0.2 | 1.6 | 0.2 | 0.0 |
| 61.2 | A | 1.0 | 0.3 | 5.7 | 0.8 | 0.2 | 1.4 |
| 61.5 | A | 17.3 | 2.1 | 8.0 | 0.6 | 0.9 | 0.0 |
| 63.0 | A | 0.2 | 8.8 | 2.0 | 0.0 | 0.0 | 0.2 |
| 64.9 | A | 4.5 | 19.5 | 17.0 | 2.8 | 2.3 | 2.0 |
| 65.6 | A | 14.5 | 12.8 | 3.5 | 3.2 | 0.8 | 0.2 |
| 66.0 | A | 0.5 | 3.9 | 1.6 | 0.3 | 0.4 | 2.2 |
| 67.0 | A | 2.1 | 5.8 | 0.2 | 0.1 | 2.2 | 1.5 |
| 67.3 | A | 0.0 | 0.4 | 6.9 | 1.6 | 2.7 | 2.9 |
| 68.3 | A | 1.5 | 18.6 | 2.7 | 0.9 | 0.6 | 0.0 |
| 69.1 | A | 3.2 | 14.4 | 5.8 | 0.7 | 0.0 | 2.7 |
| 70.4 | A | 0.8 | 2.2 | 0.1 | 1.3 | 0.2 | 0.1 |
| 71.2 | A | 0.0 | 1.7 | 2.3 | 1.9 | 0.4 | 0.0 |
| 71.9 | A | 6.2 | 0.9 | 3.5 | 1.0 | 0.8 | 1.2 |
| 73.4 | A | 1.5 | 0.2 | 0.1 | 0.9 | 0.1 | 2.0 |
| 74.3 | A | 0.5 | 1.0 | 0.1 | 1.0 | 4.2 | 0.1 |
| 75.3 | A | 1.5 | 7.8 | 1.3 | 0.5 | 0.5 | 0.1 |
| 75.6 | A | 4.0 | 0.2 | 4.1 | 2.7 | 0.4 | 0.0 |
| 77.3 | A | 0.0 | 1.1 | 4.2 | 2.0 | 0.5 | 0.1 |
| 78.1 | A | 0.0 | 0.8 | 0.8 | 3.5 | 2.8 | 0.0 |
| 79.7 | A | 1.3 | 6.1 | 1.9 | 0.3 | 2.2 | 2.3 |
| 81.0 | A | 0.8 | 4.6 | 0.1 | 0.5 | 3.3 | 0.0 |
| 82.8 | A | 1.9 | 1.9 | 5.5 | 0.1 | 0.3 | 2.6 |
| 84.8 | A | 0.0 | 7.0 | 4.0 | 0.1 | 0.0 | 2.6 |
| 85.5 | A | 12.3 | 19.6 | 23.0 | 6.5 | 0.3 | 3.1 |
| 86.8 | A | 1.3 | 1.8 | 0.6 | 0.3 | 0.8 | 2.0 |
| 87.2 | A | 0.2 | 1.8 | 2.6 | 0.1 | 1.6 | 0.0 |
| 88.5 | A | 0.6 | 0.7 | 5.2 | 0.1 | 0.1 | 0.0 |
| 89.7 | A | 1.0 | 0.5 | 0.4 | 0.3 | 0.1 | 0.3 |
| 91.0 | A | 2.8 | 0.0 | 0.2 | 0.2 | 0.2 | 0.5 |
| 92.3 | A | 0.0 | 0.0 | 1.1 | 0.4 | 0.1 | 0.4 |
| 93.5 | A | 2.2 | 10.6 | 23.2 | 0.3 | 6.2 | 0.2 |
| 94.1 | A | 0.2 | 1.6 | 0.1 | 0.2 | 0.1 | 0.1 |
| 94.5 | A | 0.3 | 0.0 | 0.2 | 0.0 | 2.6 | 0.1 |
| 96.0 | A | 0.3 | 2.7 | 0.6 | 0.1 | 0.4 | 0.0 |
| 97.5 | A | 6.0 | 0.0 | 9.5 | 1.0 | 0.5 | 4.2 |
| 98.5 | A | 0.1 | 1.3 | 16.0 | 0.0 | 2.6 | 3.2 |
| 100.2 | A | 1.4 | 5.0 | 0.1 | 1.4 | 0.7 | 1.8 |
| 101.6 | A | 0.7 | 0.4 | 0.1 | 0.3 | 0.1 | 0.2 |
| 102.7 | A | 9.5 | 1.7 | 0.1 | 2.5 | 1.8 | 0.3 |
| 104.6 | A | 0.6 | 0.2 | 0.2 | 0.1 | 0.0 | 0.2 |
| 105.2 | A | 0.7 | 2.3 | 2.4 | 0.0 | 2.7 | 1.0 |
| 106.0 | A | 1.0 | 0.0 | 3.4 | 0.3 | 0.8 | 0.5 |
| 106.6 | A | 2.7 | 2.8 | 3.2 | 0.1 | 4.4 | 0.1 |
| 107.8 | A | 0.4 | 5.8 | 5.6 | 4.2 | 0.1 | 0.1 |
| 108.2 | A | 0.2 | 3.3 | 0.4 | 0.2 | 0.9 | 1.1 |
| 109.8 | A | 4.0 | 3.2 | 2.6 | 1.5 | 1.6 | 0.6 |
| 111.5 | A | 0.5 | 0.1 | 29.5 | 3.9 | 2.7 | 0.4 |
| 111.7 | A | 2.2 | 16.0 | 0.1 | 0.6 | 0.7 | 0.0 |
| 114.4 | A | 2.8 | 2.1 | 0.7 | 1.3 | 7.5 | 0.0 |
| 117.0 | A | 3.3 | 2.0 | 2.2 | 0.3 | 3.1 | 1.0 |
| 117.5 | A | 0.3 | 8.2 | 6.6 | 0.3 | 0.7 | 0.9 |
| 118.2 | A | 1.8 | 12.1 | 0.3 | 3.0 | 0.0 | 0.7 |
| 120.5 | A | 0.0 | 15.4 | 12.6 | 1.5 | 8.0 | 0.7 |
| 122.1 | A | 2.5 | 4.7 | 1.7 | 0.0 | 0.0 | 0.0 |
| 124.4 | A | 1.1 | 19.5 | 11.7 | 7.5 | 1.0 | 3.9 |
| 126.8 | A | 2.3 | 1.1 | 15.3 | 0.5 | 1.9 | 1.0 |
| 127.3 | A | 0.3 | 1.3 | 2.9 | 0.1 | 0.2 | 0.3 |
| 128.8 | A | 2.6 | 7.3 | 1.1 | 0.0 | 7.1 | 0.1 |
| 131.4 | A | 4.8 | 8.0 | 7.7 | 6.1 | 6.2 | 0.2 |
| 131.6 | A | 11.5 | 44.5 | 65.8 | 13.0 | 0.0 | 2.1 |
| 134.7 | A | 1.5 | 1.4 | 3.5 | 0.0 | 5.3 | 0.4 |
| 134.8 | A | 2.7 | 8.9 | 0.4 | 0.0 | 1.9 | 1.5 |
| 135.7 | A | 1.6 | 24.0 | 13.3 | 5.7 | 2.6 | 1.7 |
| 137.0 | A | 6.6 | 4.6 | 0.0 | 0.0 | 0.6 | 0.2 |
| 138.4 | A | 1.1 | 20.9 | 86.3 | 18.1 | 0.0 | 5.3 |
| 139.9 | A | 0.0 | 5.9 | 4.6 | 0.9 | 0.0 | 4.1 |
| 141.4 | A | 6.7 | 39.8 | 29.8 | 6.2 | 0.0 | 1.1 |
| 142.5 | A | 3.0 | 2.2 | 4.6 | 2.6 | 6.6 | 0.1 |
| 142.7 | A | 9.1 | 23.9 | 9.1 | 0.5 | 0.7 | 0.1 |
| 144.2 | A | 25.2 | 41.2 | 55.0 | 5.2 | 1.0 | 3.2 |
| 144.8 | A | 4.4 | 8.9 | 12.9 | 3.6 | 6.7 | 1.8 |
| 146.2 | A | 1.4 | 6.2 | 9.4 | 1.2 | 0.5 | 0.0 |
| 148.2 | A | 0.0 | 0.3 | 9.1 | 0.3 | 0.0 | 0.7 |
| 148.8 | A | 19.1 | 9.8 | 25.2 | 0.4 | 2.0 | 1.1 |
| 150.5 | A | 9.4 | 9.5 | 28.7 | 5.6 | 2.7 | 0.3 |
| 151.1 | A | 5.1 | 0.0 | 4.2 | 3.1 | 1.2 | 2.7 |
| 151.8 | A | 18.3 | 2.6 | 1.4 | 0.1 | 2.4 | 2.9 |
| 153.1 | A | 4.3 | 1.2 | 0.9 | 0.1 | 0.8 | 0.8 |
| 153.8 | A | 11.7 | 11.5 | 8.9 | 1.2 | 0.0 | 0.1 |
| 154.8 | A | 1.5 | 3.9 | 12.4 | 4.2 | 0.0 | 4.1 |
| 155.8 | A | 0.8 | 1.6 | 8.9 | 0.2 | 0.0 | 0.1 |
| 156.1 | A | 0.2 | 0.2 | 0.6 | 0.0 | 0.5 | 0.7 |
| 157.9 | A | 19.0 | 14.3 | 5.2 | 0.0 | 0.7 | 0.1 |
| 160.1 | A | 0.7 | 3.6 | 0.9 | 0.2 | 2.1 | 3.7 |
| 160.6 | A | 7.7 | 34.0 | 1.5 | 0.3 | 0.7 | 0.6 |
| 161.5 | A | 0.5 | 17.6 | 10.7 | 7.1 | 4.9 | 0.1 |
| 162.9 | A | 6.4 | 10.7 | 14.6 | 1.6 | 0.5 | 0.0 |
| 163.2 | A | 10.7 | 7.5 | 8.0 | 1.2 | 2.1 | 0.5 |
| 164.5 | A | 2.3 | 3.3 | 2.4 | 2.8 | 0.2 | 0.1 |
| 165.2 | A | 23.0 | 7.5 | 30.1 | 4.0 | 0.0 | 0.6 |
| 166.1 | A | 22.7 | 6.4 | 1.4 | 0.0 | 0.0 | 0.0 |
| 166.4 | A | 36.4 | 52.1 | 39.3 | 7.9 | 0.0 | 0.9 |
| 167.3 | A | 17.7 | 49.1 | 82.2 | 16.3 | 1.8 | 1.8 |
| 168.0 | A | 2.3 | 3.0 | 9.9 | 0.1 | 1.8 | 0.4 |
| 169.1 | A | 0.9 | 25.7 | 1.1 | 5.5 | 6.1 | 1.4 |
| 169.7 | A | 3.4 | 0.2 | 0.3 | 0.1 | 0.1 | 0.4 |
| 170.6 | A | 1.4 | 10.2 | 0.1 | 1.4 | 0.7 | 0.0 |
| 171.5 | A | 0.3 | 0.1 | 0.7 | 1.3 | 2.1 | 0.0 |
| 173.1 | A | 0.2 | 0.1 | 0.2 | 1.5 | 0.5 | 1.4 |
| 173.7 | A | 19.0 | 4.0 | 0.7 | 0.4 | 6.0 | 0.6 |
| 175.4 | A | 7.9 | 4.7 | 28.2 | 3.0 | 0.0 | 0.1 |
| 176.5 | A | 1.4 | 33.1 | 9.9 | 7.5 | 1.6 | 2.4 |
| 177.6 | A | 28.7 | 36.0 | 75.8 | 6.6 | 1.3 | 0.0 |
| 179.2 | A | 7.4 | 28.6 | 3.1 | 2.0 | 0.7 | 0.5 |
| 181.2 | A | 1.3 | 0.3 | 19.3 | 0.3 | 1.1 | 1.4 |
| 181.6 | A | 10.9 | 34.9 | 57.5 | 4.6 | 0.0 | 1.2 |
| 182.8 | A | 13.4 | 39.4 | 52.6 | 8.8 | 1.1 | 0.7 |
| 184.8 | A | 22.1 | 19.3 | 100.0 | 0.6 | 0.9 | 0.4 |
| 185.6 | A | 6.9 | 30.1 | 0.4 | 4.9 | 0.0 | 12.0 |
| 186.8 | A | 6.5 | 5.8 | 4.4 | 0.2 | 0.8 | 1.3 |
| 187.5 | A | 0.9 | 1.2 | 1.0 | 2.5 | 0.1 | 0.1 |
| 188.1 | A | 19.1 | 7.0 | 42.4 | 3.2 | 1.7 | 0.8 |
| 188.5 | A | 7.0 | 16.4 | 1.3 | 0.4 | 0.0 | 3.2 |
| 191.5 | A | 13.0 | 1.3 | 12.9 | 0.0 | 0.0 | 1.6 |
| 192.9 | A | 9.7 | 5.6 | 16.6 | 0.2 | 0.1 | 0.7 |
| 194.3 | A | 9.6 | 11.9 | 29.9 | 4.0 | 1.8 | 0.0 |
| 195.9 | A | 0.9 | 1.0 | 8.0 | 0.2 | 0.5 | 2.2 |
| 197.3 | A | 6.0 | 2.9 | 0.8 | 0.5 | 0.6 | 1.2 |
| 199.1 | A | 1.0 | 20.4 | 14.3 | 3.7 | 2.2 | 0.4 |
| 199.9 | A | 7.2 | 17.7 | 14.6 | 3.1 | 0.4 | 0.5 |
| 203.2 | A | 1.1 | 5.2 | 5.4 | 1.3 | 0.5 | 0.7 |
| 205.4 | A | 0.2 | 2.6 | 7.1 | 1.9 | 0.1 | 0.0 |
| 206.5 | A | 0.2 | 0.9 | 0.0 | 0.1 | 0.0 | 0.0 |
| 213.9 | A | 10.6 | 16.2 | 18.4 | 1.7 | 0.6 | 0.0 |
| 214.4 | A | 0.0 | 0.3 | 1.4 | 0.4 | 1.6 | 0.0 |
| 218.5 | A | 6.4 | 2.2 | 10.6 | 0.1 | 0.0 | 1.2 |
| 226.0 | A | 2.4 | 0.4 | 1.1 | 0.0 | 0.4 | 0.5 |
| 226.8 | A | 0.2 | 2.8 | 0.0 | 0.8 | 0.1 | 2.5 |
| 227.2 | A | 3.0 | 0.5 | 2.7 | 0.0 | 0.1 | 0.1 |
| 232.2 | A | 0.0 | 3.1 | 0.7 | 0.1 | 0.0 | 0.9 |
| 235.8 | A | 3.6 | 1.7 | 0.7 | 1.1 | 0.8 | 1.1 |
| 245.5 | A | 0.2 | 0.0 | 0.0 | 0.0 | 0.4 | 0.0 |

The polar modes' values are for transverse waves, and a geometry that makes a longitudinal or an oblique wave would shift them.

The Raman tensors are static ones, which hold for a laser well below the crystal's electronic transitions. On its k-mesh, r²SCAN+rVV10 gives a gap of 0.44 eV and a smallest direct gap of 0.45 eV. The r²SCAN run for the field gives a gap of 0.44 eV on its own mesh. HSE06 gives 1.70 eV, on the mesh of its run in a field. The laser's 2.33 eV is above every gap calculated here, so the crystal is likely to absorb the light and scatter it resonantly.

These gaps are only a guide to where absorption starts, since semilocal functionals tend to make gaps too small, a k-mesh can miss the band edges, and excitons are left out. The modes' frequencies and symmetries don't depend on the laser, but the strengths are those of scattering far from resonance, and a spectrum measured with this laser may have different ones.

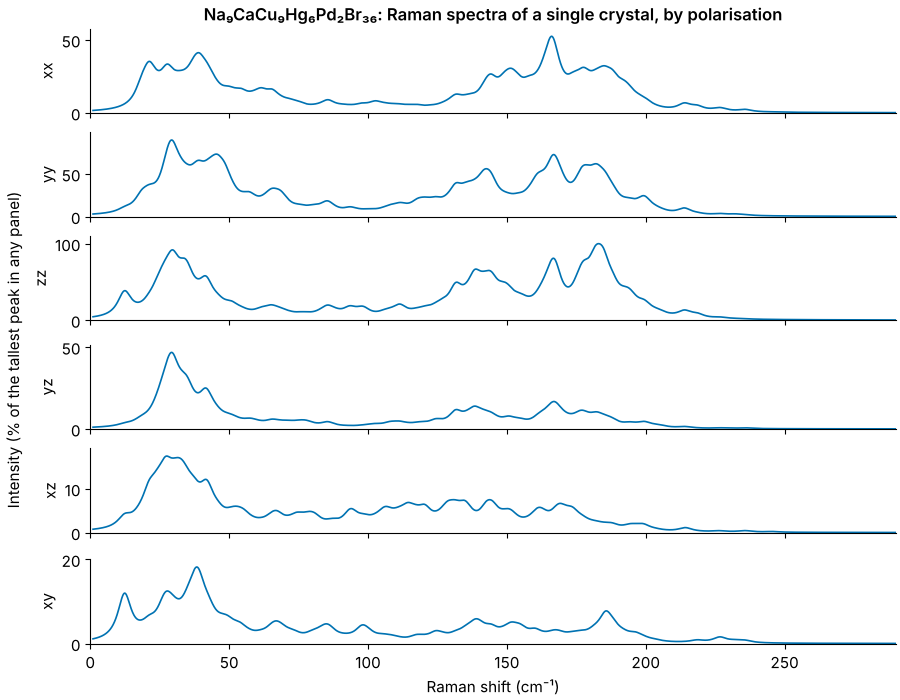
The Raman spectra of a single crystal of polymorph F1 of Na9CaCu9Hg6Pd2Br36 at 532 nm and 300 K, with resonance left out. Each panel's two letters are the Cartesian axes along which the incoming and the scattered light are polarised, and each has its own scale. Lines are drawn 6 cm⁻¹ wide.
